# Simulated properties of GdTlSnS4, polymorph S1 (part 1 of 2)

The nominal charges in GdTlSnS4 are Gd +3, Tl +1, Sn +4 and S -2. A structure search gave the polymorphs and their orderings their names. “The learned potential” is the interatomic potential of that search. PET-MAD and PET-OMat are open learned potentials, and are named wherever they're used. Our DFT code, like VASP, is a plane-wave DFT code. These logs supplement a report on the compound, whose other calculations supply the inputs that aren't derived here.

S1, an ordered state, as partly relaxed in r²SCAN+rVV10 with no U, in fractional coordinates:
Pmc21; a 3.804, b 15.874, c 11.244, α 90.0, β 90.0, γ 90.0
Gd 2b 0.500 0.150 0.432
Gd 2b 0.500 0.915 0.270
Tl 2b 0.500 0.670 0.468
Tl 2b 0.500 0.434 0.263
Sn 2a 0.000 0.376 0.552
Sn 2a 0.000 0.117 0.100
S 2a 0.000 0.180 0.897
S 2b 0.500 0.636 0.188
S 2a 0.000 0.283 0.385
S 2a 0.000 0.152 0.613
S 2a 0.000 0.953 0.807
S 2b 0.500 0.209 0.180
S 2b 0.500 0.015 0.043
S 2a 0.000 0.493 0.951
Gd has 8 S at 2.78–3.26 Å; Tl has 5 or 6 S at 3.07–3.35 Å; Sn has 4 or 6 S at 2.37–2.58 Å.
By those neighbours, the Gd polyhedra share corners and faces with one another and form sheets; the Tl polyhedra share corners, edges and faces with one another and form chains; the Sn polyhedra share corners and edges with one another and form chains. All the bonds between cations and anions together form a three-dimensional network.

A calculation below may use another cell or other axes, or relax the structure again.

## Magnetism of GdTlSnS4, polymorph S1

The report has this polymorph's magnetic study, which fixed its Hubbard U as follows.

Our DFT code, linear response in r²SCAN+U, polymorph S1, in a first state, with U in = Gd 4.0 eV, cell repeated 2×1×1
Crystal: 56 atoms, lattice volume = 1357.971 Å³
Gd (atom 20 and its equivalents): n₀ = 7.0320, χ₀ = -0.0123 eV⁻¹, χ = -0.0119 eV⁻¹, U = 2.727 eV
Gd (atom 22 and its equivalents): n₀ = 7.0314, χ₀ = -0.0121 eV⁻¹, χ = -0.0117 eV⁻¹, U = 2.686 eV

Our DFT code, linear response in r²SCAN+U, polymorph S1, in the lowest state of that study, with U in = Gd 3.8 eV, cell repeated 2×1×1
Crystal: 56 atoms, lattice volume = 1357.971 Å³
Gd (atom 20 and its equivalents): n₀ = 7.0331, χ₀ = -0.0129 eV⁻¹, χ = -0.0124 eV⁻¹, U = 2.814 eV
Gd (atom 22 and its equivalents): n₀ = 7.0325, χ₀ = -0.0127 eV⁻¹, χ = -0.0123 eV⁻¹, U = 2.776 eV

U by element, polymorph S1. The U used comes from the state before the last search, as the mean over that element's sites, and the last column is how far it moves when recalculated in that search's lowest state
element  U used (eV)  from              change (eV)
Gd       3.8          matched to HSE06  0.0

## The Hubbard U of GdTlSnS4, polymorph S1

Semilocal functionals spread the electrons of a partly filled d or f shell too far, because each electron partly repels itself. DFT+U adds a penalty on fractional occupations of that shell, and its strength U has to come from somewhere. Here it is calculated in two ways, in VASP 6.6.1 with r²SCAN.

The structure is polymorph S1. These are its lattice vectors in Å, and its atoms with their fractional coordinates:

```
  -3.8040    0.0000    0.0000
   0.0000    0.0000  -11.2443
   0.0000  -15.8741    0.0000
1 S 0.0000 0.8968 0.8198
2 S 0.5000 0.1882 0.3638
3 S 0.0000 0.3852 0.7167
4 S 0.0000 0.3968 0.1802
5 S 0.0000 0.6130 0.8482
6 S 0.0000 0.8072 0.0473
7 S 0.0000 0.8852 0.2833
8 S 0.5000 0.1800 0.7915
9 S 0.5000 0.0432 0.9849
10 S 0.5000 0.5432 0.0151
11 S 0.0000 0.9506 0.5071
12 S 0.5000 0.6800 0.2085
13 S 0.0000 0.4506 0.4929
14 S 0.0000 0.3072 0.9527
15 S 0.5000 0.6882 0.6362
16 S 0.0000 0.1130 0.1518
17 Sn 0.0000 0.5519 0.6239
18 Sn 0.0000 0.1002 0.8831
19 Sn 0.0000 0.0519 0.3761
20 Sn 0.0000 0.6002 0.1169
21 Gd 0.5000 0.4325 0.8497
22 Gd 0.5000 0.9325 0.1503
23 Gd 0.5000 0.2704 0.0855
24 Gd 0.5000 0.7704 0.9145
25 Tl 0.5000 0.4676 0.3302
26 Tl 0.5000 0.9676 0.6698
27 Tl 0.5000 0.2627 0.5664
28 Tl 0.5000 0.7627 0.4336
```

### The U that matches a hybrid functional

A hybrid functional removes part of the same self-interaction error as a U does, with no parameter for each element. So one way to fix U is to ask at which value r²SCAN+U leaves the same moment on the open shell as HSE06 does. That moment measures how far the shell's electrons are shared with its neighbours. All these runs have the cell of 28 atoms, a 4×1×1 k-mesh and a cutoff of 500 eV, so that they can be compared directly. The U has Dudarev's form, in which it stands for U − J. Every run starts from the orbitals at U = 4 eV, directly or through its neighbours in U, and is restarted if it doesn't settle, sometimes from free atoms. The inputs shown are excerpts, and the cycles shown are the last start's last. HSE06 has PRECFOCK = Fast. In the tables of moments, ion 21 is Gd, ion 22 is Gd, ion 23 is Gd, ion 24 is Gd.

#### r²SCAN+U at U = 0 eV

```
DAV:   9    -0.635590802605E+03    0.15381E-03   -0.15882E-03  4352   0.277E-01    0.363E-01
DAV:  10    -0.635590798829E+03    0.37761E-05   -0.14679E-04  2608   0.105E-01
   1 F= -.63559080E+03 E0= -.63559080E+03  d E =-.375964E-23  mag=    28.0000

 magnetization (x)
# of ion       s       p       d       f       tot
   21       -0.030  -0.361   0.049   6.790   6.448
   22       -0.030  -0.361   0.049   6.790   6.448
   23       -0.030  -0.362   0.049   6.791   6.448
   24       -0.030  -0.362   0.049   6.791   6.448
```

| Spin | Highest filled level (eV) | Lowest empty level (eV) |
| --- | --- | --- |
| 1 | 3.9642 | 5.1849 |
| 2 | 3.8749 | 5.2078 |

The gap is 5.1849 − (3.9642) = 1.2207 eV.

#### r²SCAN+U at U = 2 eV

```
DAV:  14    -0.634845506798E+03    0.70568E-04   -0.71692E-04  3856   0.174E-01    0.420E-02
DAV:  15    -0.634845503524E+03    0.32737E-05   -0.49563E-05  1960   0.856E-02
   1 F= -.63484550E+03 E0= -.63484550E+03  d E =-.348817E-22  mag=    28.0000

 magnetization (x)
# of ion       s       p       d       f       tot
   21       -0.030  -0.361   0.050   6.823   6.482
   22       -0.030  -0.361   0.050   6.823   6.482
   23       -0.030  -0.362   0.049   6.824   6.482
   24       -0.030  -0.362   0.049   6.824   6.482
```

| Spin | Highest filled level (eV) | Lowest empty level (eV) |
| --- | --- | --- |
| 1 | 3.9686 | 5.1893 |
| 2 | 3.8946 | 5.2215 |

The gap is 5.1893 − (3.9686) = 1.2207 eV.

#### r²SCAN+U at U = 4 eV

```
ENCUT = 500
LASPH = True
LMAXMIX = 6
EDIFF = 2.8e-05
ISMEAR = 0
SIGMA = 0.03
ISPIN = 2
LDAU = True
LDAUTYPE = 2
LDAUL = -1 -1 3 -1
LDAUU = 0 0 4 0
LDAUJ = 0 0 0 0
METAGGA = R2SCAN
ISTART = 0
ICHARG = 2
```

```
DAV:  32    -0.634209128778E+03   -0.36265E-04   -0.37863E-04  2440   0.117E-01    0.738E-02
DAV:  33    -0.634209155691E+03   -0.26914E-04   -0.27885E-04  2280   0.925E-02
   1 F= -.63420916E+03 E0= -.63420916E+03  d E =-.426077E-28  mag=    28.0000

 magnetization (x)
# of ion       s       p       d       f       tot
   21       -0.029  -0.358   0.050   6.846   6.508
   22       -0.029  -0.358   0.050   6.846   6.508
   23       -0.029  -0.359   0.049   6.847   6.508
   24       -0.029  -0.359   0.049   6.847   6.508
```

| Spin | Highest filled level (eV) | Lowest empty level (eV) |
| --- | --- | --- |
| 1 | 3.9694 | 5.1913 |
| 2 | 3.9065 | 5.2277 |

The gap is 5.1913 − (3.9694) = 1.2219 eV.

#### r²SCAN+U at U = 6 eV

```
DAV:  14    -0.633654208276E+03   -0.37523E-04   -0.32366E-04  2912   0.104E-01    0.260E-01
DAV:  15    -0.633654199350E+03    0.89256E-05   -0.34492E-05  2040   0.676E-02
   1 F= -.63365420E+03 E0= -.63365420E+03  d E =-.630974E-25  mag=    28.0000

 magnetization (x)
# of ion       s       p       d       f       tot
   21       -0.029  -0.356   0.049   6.865   6.529
   22       -0.029  -0.356   0.049   6.865   6.529
   23       -0.029  -0.356   0.049   6.865   6.528
   24       -0.029  -0.356   0.049   6.865   6.528
```

| Spin | Highest filled level (eV) | Lowest empty level (eV) |
| --- | --- | --- |
| 1 | 3.9692 | 5.1919 |
| 2 | 3.9145 | 5.2306 |

The gap is 5.1919 − (3.9692) = 1.2227 eV.

#### r²SCAN+U at U = 8 eV

```
DAV:  12    -0.633165129289E+03   -0.96818E-05   -0.29970E-04  3000   0.121E-01    0.182E-01
DAV:  13    -0.633165127132E+03    0.21564E-05   -0.43736E-05  2088   0.708E-02
   1 F= -.63316513E+03 E0= -.63316513E+03  d E =-.157652E-49  mag=    28.0000

 magnetization (x)
# of ion       s       p       d       f       tot
   21       -0.029  -0.353   0.049   6.880   6.548
   22       -0.029  -0.353   0.049   6.880   6.548
   23       -0.029  -0.353   0.048   6.880   6.547
   24       -0.029  -0.353   0.048   6.880   6.547
```

| Spin | Highest filled level (eV) | Lowest empty level (eV) |
| --- | --- | --- |
| 1 | 3.9660 | 5.1915 |
| 2 | 3.9184 | 5.2317 |

The gap is 5.1915 − (3.9660) = 1.2255 eV.

#### r²SCAN+U at U = 10 eV

```
DAV:  11    -0.632733619161E+03    0.56719E-03   -0.17134E-03  4024   0.370E-01    0.117E-01
DAV:  12    -0.632733610162E+03    0.89983E-05   -0.27525E-04  2872   0.141E-01
   1 F= -.63273361E+03 E0= -.63273361E+03  d E =-.797662E-23  mag=    28.0000

 magnetization (x)
# of ion       s       p       d       f       tot
   21       -0.028  -0.349   0.049   6.894   6.565
   22       -0.028  -0.349   0.049   6.894   6.565
   23       -0.028  -0.349   0.048   6.894   6.565
   24       -0.028  -0.349   0.048   6.894   6.565
```

| Spin | Highest filled level (eV) | Lowest empty level (eV) |
| --- | --- | --- |
| 1 | 3.9646 | 5.1919 |
| 2 | 3.9230 | 5.2333 |

The gap is 5.1919 − (3.9646) = 1.2273 eV.

#### HSE06

```
ENCUT = 500
LASPH = True
LMAXMIX = 6
EDIFF = 0.000112
ISMEAR = 0
SIGMA = 0.03
ISPIN = 2
GGA = PE
LHFCALC = True
HFSCREEN = 0.20787
PRECFOCK = Fast
ISTART = 1
ICHARG = 0
```

```
DAV:  12    -0.236549393209E+03   -0.15394E-03   -0.15821E-03  2128   0.206E-01    0.316E+00
DAV:  13    -0.236549501945E+03   -0.10874E-03   -0.10952E-03  1944   0.181E-01
   1 F= -.23654950E+03 E0= -.23654950E+03  d E =-.263167E-28  mag=    28.0000

 magnetization (x)
# of ion       s       p       d       f       tot
   21        0.002  -0.053   0.047   6.829   6.825
   22        0.002  -0.053   0.047   6.829   6.825
   23        0.002  -0.053   0.047   6.830   6.826
   24        0.002  -0.053   0.047   6.830   6.826
```

| Spin | Highest filled level (eV) | Lowest empty level (eV) |
| --- | --- | --- |
| 1 | 3.6619 | 5.3691 |
| 2 | 3.5833 | 5.4012 |

The gap is 5.3691 − (3.6619) = 1.7072 eV.

#### Matching

HSE06's gap is 1.7072 eV, and the scan's gaps run from 1.2207 to 1.2273 eV. No two neighbouring runs with a gap and HSE06's spin state lie on either side of it, so the gap fixes no U.

Gd's mean moment is 6.8295 μB in HSE06, and 6.8235 and 6.8465 at U = 2 and 4 eV. So U = 2 + 2 × (6.8295 − 6.8235) / (6.8465 − 6.8235) = 2.52 eV. Atom by atom the same working gives 2.52, 2.52, 2.52, 2.52, and those that match have a standard deviation of 0.00 eV. The moment changes by 0.0115 μB per eV there, so its last printed digit is worth 0.09 eV. In quadrature these give ± 0.09 eV, which is numerical only.

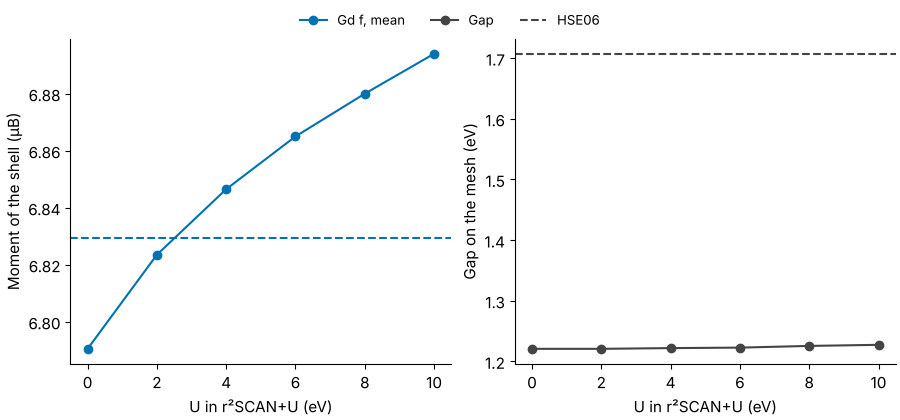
The open shell's moment (left) and the gap (right) in r²SCAN+U against U. The dashed lines are HSE06's values on the same cell and k-mesh.

### Linear response

The exact energy is straight between whole numbers of electrons, and a semilocal functional's is curved. DFT+U assumes that the same should hold for one shell. Linear response measures that curvature. The levels of one atom's shell are lowered by a small amount α, and the shell's electrons N are counted. With the density held the answer is χ₀ = dN/dα, which comes from the orbitals mixing anew, and in a metal also from their refilling. Once the density is self-consistent it is χ, which the electrons' repulsion has made smaller. Then U = 1/χ − 1/χ₀. In VASP the shift is LDAUTYPE = 3, whose LDAUU and LDAUJ lower the two spins' levels. It can't be joined with a U, so the state that answers is plain r²SCAN's. A meta-GGA's potential depends on the kinetic-energy density too, so that is held along with the density. The occupation matrices are held with them, which is why the bare count is read from the table of charges. Only the shifted atom's own answer is inverted, and not the matrix over all sites.

#### Gd (atom 21), in a cell of 28 atoms

The cell is the primitive one, which puts the shifted atom's nearest image 3.8 Å away, and the k-mesh is 4×2×1. The shifted atom is made a species of its own, so these outputs number the ions anew, with it as ion 1. Of the other Gd, ion 26 lies 7.37 Å from it, ion 27 lies 4.16 Å from it, ion 28 lies 3.94 Å from it.

The main lines of the ground state's input and its cycles, both from its last start if it needed several, the shell's occupation matrix for each spin, and the charges and moments:

```
ENCUT = 500
LASPH = True
LMAXMIX = 6
EDIFF = 5.6e-07
ISMEAR = 0
SIGMA = 0.03
ISPIN = 2
METAGGA = R2SCAN
LDAU = True
LDAUTYPE = 3
LDAUL = 3 -1 -1 -1 3
LDAUU = 0 0 0 0 0
LDAUJ = 0 0 0 0 0
ISTART = 0
ICHARG = 2
```

```
       N       E                     dE             d eps       ncg     rms          rms(c)
DAV:   1     0.407751282256E+04    0.40775E+04   -0.10100E+05  8527   0.597E+03
DAV:   2     0.109632162133E+04   -0.29812E+04   -0.25731E+04  7922   0.149E+03
DAV:   3    -0.175485223777E+03   -0.12718E+04   -0.11612E+04  8327   0.509E+02
DAV:   4    -0.589533441375E+03   -0.41405E+03   -0.39035E+03  9151   0.350E+02
DAV:   5    -0.666960359271E+03   -0.77427E+02   -0.75994E+02  8987   0.207E+02
DAV:   6    -0.685207506851E+03   -0.18247E+02   -0.18013E+02  9360   0.951E+01    0.488E+02
DAV:   7    -0.630551284977E+03    0.54656E+02   -0.93429E+01  8304   0.946E+01    0.186E+02
DAV:   8    -0.634246587844E+03   -0.36953E+01   -0.21791E+01  9328   0.339E+01    0.141E+02
DAV:   9    -0.633879517396E+03    0.36707E+00   -0.14597E+01  9192   0.303E+01    0.104E+02
DAV:  10    -0.635329941450E+03   -0.14504E+01   -0.50293E+00  9152   0.169E+01    0.557E+01
DAV:  11    -0.635659710428E+03   -0.32977E+00   -0.14817E+00  9328   0.852E+00    0.399E+01
DAV:  12    -0.635537889767E+03    0.12182E+00   -0.92017E-01  9208   0.685E+00    0.220E+01
DAV:  13    -0.635564117120E+03   -0.26227E-01   -0.38267E-01  9352   0.345E+00    0.977E+00
DAV:  14    -0.635581381895E+03   -0.17265E-01   -0.23898E-01  9360   0.302E+00    0.666E+00
DAV:  15    -0.635594316719E+03   -0.12935E-01   -0.14063E-01  9360   0.210E+00    0.231E+00
DAV:  16    -0.635603052686E+03   -0.87360E-02   -0.99439E-02  9360   0.185E+00    0.547E-01
DAV:  17    -0.635609624485E+03   -0.65718E-02   -0.66351E-02  9360   0.144E+00    0.357E-01
DAV:  18    -0.635614192171E+03   -0.45677E-02   -0.45852E-02  9360   0.124E+00    0.529E-01
DAV:  19    -0.635617415507E+03   -0.32233E-02   -0.32272E-02  9360   0.984E-01    0.405E-01
DAV:  20    -0.635619689912E+03   -0.22744E-02   -0.22828E-02  9360   0.871E-01    0.371E-01
DAV:  21    -0.635621313899E+03   -0.16240E-02   -0.16198E-02  9360   0.700E-01    0.144E-01
DAV:  22    -0.635622468477E+03   -0.11546E-02   -0.11542E-02  9360   0.625E-01    0.566E-02
DAV:  23    -0.635623289209E+03   -0.82073E-03   -0.82355E-03  9360   0.496E-01    0.969E-02
DAV:  24    -0.635623876896E+03   -0.58769E-03   -0.59054E-03  9360   0.449E-01    0.795E-02
DAV:  25    -0.635624298301E+03   -0.42140E-03   -0.42404E-03  9360   0.353E-01    0.795E-02
DAV:  26    -0.635624604541E+03   -0.30624E-03   -0.30812E-03  9360   0.322E-01    0.844E-02
DAV:  27    -0.635624829081E+03   -0.22454E-03   -0.22612E-03  9360   0.259E-01    0.852E-02
DAV:  28    -0.635624983871E+03   -0.15479E-03   -0.16363E-03  9352   0.233E-01    0.746E-02
DAV:  29    -0.635625093292E+03   -0.10942E-03   -0.11882E-03  9320   0.187E-01    0.791E-02
DAV:  30    -0.635625174038E+03   -0.80746E-04   -0.85050E-04  9320   0.169E-01    0.490E-02
DAV:  31    -0.635625237851E+03   -0.63814E-04   -0.62934E-04  9360   0.133E-01    0.417E-02
DAV:  32    -0.635625281280E+03   -0.43428E-04   -0.45847E-04  9280   0.124E-01    0.296E-02
DAV:  33    -0.635625315834E+03   -0.34554E-04   -0.34129E-04  9312   0.974E-02    0.170E-02
DAV:  34    -0.635625339506E+03   -0.23672E-04   -0.24918E-04  9168   0.912E-02    0.883E-03
DAV:  35    -0.635625357658E+03   -0.18152E-04   -0.18356E-04  8960   0.713E-02    0.736E-03
DAV:  36    -0.635625371079E+03   -0.13421E-04   -0.13520E-04  8752   0.666E-02    0.515E-03
DAV:  37    -0.635625380652E+03   -0.95736E-05   -0.99388E-05  8160   0.534E-02    0.606E-03
DAV:  38    -0.635625387663E+03   -0.70107E-05   -0.72483E-05  7512   0.481E-02    0.432E-03
DAV:  39    -0.635625392807E+03   -0.51440E-05   -0.53741E-05  7200   0.388E-02    0.584E-03
DAV:  40    -0.635625396429E+03   -0.36217E-05   -0.39315E-05  6840   0.356E-02    0.439E-03
DAV:  41    -0.635625399414E+03   -0.29849E-05   -0.29139E-05  6360   0.285E-02    0.620E-03
DAV:  42    -0.635625401515E+03   -0.21018E-05   -0.21213E-05  5880   0.262E-02    0.569E-03
DAV:  43    -0.635625403049E+03   -0.15334E-05   -0.15678E-05  5448   0.212E-02    0.632E-03
DAV:  44    -0.635625404167E+03   -0.11179E-05   -0.11352E-05  4960   0.197E-02    0.604E-03
DAV:  45    -0.635625404978E+03   -0.81097E-06   -0.83761E-06  4680   0.159E-02    0.656E-03
DAV:  46    -0.635625405683E+03   -0.70565E-06   -0.60016E-06  4312   0.152E-02    0.610E-03
DAV:  47    -0.635625405844E+03   -0.16063E-06   -0.42913E-06  3984   0.126E-02
   1 F= -.63562541E+03 E0= -.63562541E+03  d E =-.116015E-40  mag=    28.0000
```

```
spin component  1
  0.9797  0.0000  0.0000  0.0002  0.0000  0.0002  0.0000
  0.0000  0.9797  0.0000  0.0000 -0.0003  0.0000 -0.0001
  0.0000  0.0000  0.9796  0.0003  0.0000 -0.0000  0.0000
  0.0002  0.0000  0.0003  0.9796  0.0000  0.0000  0.0000
  0.0000 -0.0003  0.0000  0.0000  0.9792  0.0000  0.0003
  0.0002  0.0000 -0.0000  0.0000  0.0000  0.9797  0.0000
  0.0000 -0.0001  0.0000  0.0000  0.0003  0.0000  0.9792
spin component  2
  0.0081  0.0000 -0.0003  0.0021  0.0000  0.0027  0.0000
  0.0000  0.0099  0.0000  0.0000 -0.0027  0.0000 -0.0000
 -0.0003  0.0000  0.0069  0.0037  0.0000 -0.0005  0.0000
  0.0021  0.0000  0.0037  0.0095  0.0000 -0.0017  0.0000
  0.0000 -0.0027  0.0000  0.0000  0.0099  0.0000  0.0037
  0.0027  0.0000 -0.0005 -0.0017  0.0000  0.0117  0.0000
  0.0000 -0.0000  0.0000  0.0000  0.0037  0.0000  0.0085
```

```
 total charge
# of ion       s       p       d       f       tot
    1        1.944   5.324   0.379   6.917  14.564
   26        1.944   5.324   0.379   6.917  14.564
   27        1.944   5.322   0.376   6.917  14.560
   28        1.944   5.322   0.376   6.917  14.560

 magnetization (x)
# of ion       s       p       d       f       tot
    1       -0.031  -0.362   0.050   6.790   6.447
   26       -0.031  -0.362   0.050   6.790   6.447
   27       -0.030  -0.363   0.049   6.791   6.446
   28       -0.030  -0.363   0.049   6.791   6.446
```

The two traces add to 6.8567 + 0.0645 = 6.9212 f electrons. The table of charges is a slightly different projection, and has 6.917. A run with the density held has this input, and a self-consistent one ICHARG = 1 in place of 11:

```
ENCUT = 500
LASPH = True
LMAXMIX = 6
EDIFF = 5.6e-07
ISMEAR = 0
SIGMA = 0.03
ISPIN = 2
METAGGA = R2SCAN
LDAU = True
LDAUTYPE = 3
LDAUL = 3 -1 -1 -1 3
LDAUU = 0.4 0.0 0.0 0.0 0.0
LDAUJ = 0.4 0.0 0.0 0.0 0.0
ISTART = 1
ICHARG = 11
```

With the density held, and LDAUU = 0 and LDAUJ = 0, which should give back the ground state:

```
DAV:   5    -0.635625406712E+03   -0.34212E-07   -0.33918E-07  3024   0.792E-03
DAV:   6    -0.635625406744E+03   -0.31367E-07   -0.31433E-07  3024   0.759E-03
   1 F= -.63562541E+03 E0= -.63562541E+03  d E =-.344788E-38  mag=    28.0000

 total charge
# of ion       s       p       d       f       tot
    1        1.944   5.324   0.379   6.917  14.564
   26        1.944   5.324   0.379   6.917  14.564
   27        1.944   5.322   0.376   6.917  14.560
   28        1.944   5.322   0.376   6.917  14.560

 magnetization (x)
# of ion       s       p       d       f       tot
    1       -0.031  -0.362   0.050   6.790   6.447
   26       -0.031  -0.362   0.050   6.790   6.447
   27       -0.030  -0.363   0.049   6.791   6.446
   28       -0.030  -0.363   0.049   6.791   6.446
```

With the density held, and LDAUU = 0.4 and LDAUJ = 0.4:

```
DAV:   5    -0.638397616706E+03   -0.44115E-06   -0.44135E-06  3880   0.179E-02
DAV:   6    -0.638397616831E+03   -0.12491E-06   -0.12455E-06  3504   0.135E-02
   1 F= -.63839762E+03 E0= -.63839762E+03  d E =-.338393E-38  mag=    28.0000

 total charge
# of ion       s       p       d       f       tot
    1        1.944   5.324   0.379   6.936  14.583
   26        1.944   5.324   0.379   6.917  14.564
   27        1.944   5.322   0.376   6.917  14.560
   28        1.944   5.322   0.376   6.917  14.560

 magnetization (x)
# of ion       s       p       d       f       tot
    1       -0.031  -0.362   0.050   6.781   6.438
   26       -0.031  -0.362   0.050   6.790   6.447
   27       -0.030  -0.363   0.049   6.791   6.447
   28       -0.030  -0.363   0.049   6.791   6.447
```

With the density held, and LDAUU = -0.4 and LDAUJ = -0.4:

```
DAV:   5    -0.632860236045E+03   -0.53956E-06   -0.53953E-06  4056   0.180E-02
DAV:   6    -0.632860236180E+03   -0.13580E-06   -0.13587E-06  3520   0.136E-02
   1 F= -.63286024E+03 E0= -.63286024E+03  d E =-.325694E-38  mag=    28.0000

 total charge
# of ion       s       p       d       f       tot
    1        1.944   5.324   0.380   6.901  14.549
   26        1.944   5.324   0.379   6.917  14.564
   27        1.944   5.322   0.376   6.917  14.560
   28        1.944   5.322   0.376   6.918  14.560

 magnetization (x)
# of ion       s       p       d       f       tot
    1       -0.031  -0.362   0.049   6.795   6.452
   26       -0.031  -0.362   0.050   6.790   6.447
   27       -0.030  -0.363   0.049   6.791   6.446
   28       -0.030  -0.363   0.049   6.791   6.446
```

Self-consistent, with LDAUU = 0.4 and LDAUJ = 0.4:

```
DAV:  11    -0.638396854509E+03    0.11123E-05   -0.61737E-06  6456   0.184E-02    0.178E+00
DAV:  12    -0.638396854017E+03    0.49237E-06   -0.24427E-06  5680   0.125E-02
   1 F= -.63839685E+03 E0= -.63839685E+03  d E =-.739782E-36  mag=    28.0000

spin component  1
  0.9803  0.0000  0.0000  0.0002  0.0000  0.0002  0.0000
  0.0000  0.9803  0.0000  0.0000 -0.0003  0.0000 -0.0001
  0.0000  0.0000  0.9802  0.0003  0.0000 -0.0000  0.0000
  0.0002  0.0000  0.0003  0.9803  0.0000  0.0000  0.0000
  0.0000 -0.0003  0.0000  0.0000  0.9798  0.0000  0.0003
  0.0002  0.0000 -0.0000  0.0000  0.0000  0.9803  0.0000
  0.0000 -0.0001  0.0000  0.0000  0.0003  0.0000  0.9798
spin component  2
  0.0093  0.0000 -0.0004  0.0024  0.0000  0.0032  0.0000
  0.0000  0.0115  0.0000  0.0000 -0.0032  0.0000  0.0000
 -0.0004  0.0000  0.0080  0.0044  0.0000 -0.0006  0.0000
  0.0024  0.0000  0.0044  0.0110  0.0000 -0.0021  0.0000
  0.0000 -0.0032  0.0000  0.0000  0.0114  0.0000  0.0043
  0.0032  0.0000 -0.0006 -0.0021  0.0000  0.0137  0.0000
  0.0000  0.0000  0.0000  0.0000  0.0043  0.0000  0.0098
```

The traces are 6.8610 + 0.0747 = 6.9357.

Self-consistent, with LDAUU = -0.4 and LDAUJ = -0.4:

```
DAV:  12    -0.632859747819E+03   -0.12401E-05   -0.15275E-06  4808   0.102E-02    0.156E+00
DAV:  13    -0.632859748308E+03   -0.48899E-06   -0.10843E-06  4392   0.908E-03
   1 F= -.63285975E+03 E0= -.63285975E+03  d E =-.115635E-34  mag=    28.0000

spin component  1
  0.9790  0.0000  0.0000  0.0002  0.0000  0.0002  0.0000
  0.0000  0.9791  0.0000  0.0000 -0.0002  0.0000 -0.0001
  0.0000  0.0000  0.9790  0.0002  0.0000 -0.0001  0.0000
  0.0002  0.0000  0.0002  0.9789  0.0000  0.0000  0.0000
  0.0000 -0.0002  0.0000  0.0000  0.9785  0.0000  0.0003
  0.0002  0.0000 -0.0001  0.0000  0.0000  0.9789  0.0000
  0.0000 -0.0001  0.0000  0.0000  0.0003  0.0000  0.9785
spin component  2
  0.0070  0.0000 -0.0003  0.0018  0.0000  0.0022  0.0000
  0.0000  0.0086  0.0000  0.0000 -0.0023  0.0000 -0.0000
 -0.0003  0.0000  0.0059  0.0031  0.0000 -0.0005  0.0000
  0.0018  0.0000  0.0031  0.0081  0.0000 -0.0015  0.0000
  0.0000 -0.0023  0.0000  0.0000  0.0086  0.0000  0.0032
  0.0022  0.0000 -0.0005 -0.0015  0.0000  0.0100  0.0000
  0.0000 -0.0000  0.0000  0.0000  0.0032  0.0000  0.0073
```

The traces are 6.8519 + 0.0555 = 6.9074.

With the density held, and LDAUU = 0.2 and LDAUJ = 0.2:

```
DAV:   5    -0.637010536657E+03   -0.13238E-06   -0.13229E-06  3416   0.146E-02
DAV:   6    -0.637010536750E+03   -0.93351E-07   -0.93673E-07  3120   0.115E-02
   1 F= -.63701054E+03 E0= -.63701054E+03  d E =-.343022E-38  mag=    28.0000

 total charge
# of ion       s       p       d       f       tot
    1        1.944   5.324   0.379   6.926  14.573
   26        1.944   5.324   0.379   6.917  14.564
   27        1.944   5.322   0.376   6.917  14.560
   28        1.944   5.322   0.376   6.917  14.560

 magnetization (x)
# of ion       s       p       d       f       tot
    1       -0.031  -0.362   0.050   6.786   6.443
   26       -0.031  -0.362   0.050   6.790   6.447
   27       -0.030  -0.363   0.049   6.791   6.446
   28       -0.030  -0.363   0.049   6.791   6.447
```

With the density held, and LDAUU = -0.2 and LDAUJ = -0.2:

```
DAV:   5    -0.634242025923E+03   -0.13001E-06   -0.12975E-06  3312   0.150E-02
DAV:   6    -0.634242026019E+03   -0.96210E-07   -0.96322E-07  3144   0.117E-02
   1 F= -.63424203E+03 E0= -.63424203E+03  d E =-.336578E-38  mag=    28.0000

 total charge
# of ion       s       p       d       f       tot
    1        1.944   5.324   0.380   6.909  14.556
   26        1.944   5.324   0.379   6.917  14.564
   27        1.944   5.322   0.376   6.917  14.560
   28        1.944   5.322   0.376   6.917  14.560

 magnetization (x)
# of ion       s       p       d       f       tot
    1       -0.031  -0.362   0.049   6.793   6.449
   26       -0.031  -0.362   0.050   6.790   6.447
   27       -0.030  -0.363   0.049   6.791   6.446
   28       -0.030  -0.363   0.049   6.791   6.446
```

Self-consistent, with LDAUU = 0.2 and LDAUJ = 0.2:

```
DAV:  11    -0.637010361619E+03    0.14234E-05   -0.19277E-06  4624   0.128E-02    0.993E-01
DAV:  12    -0.637010361174E+03    0.44524E-06   -0.29579E-06  4504   0.229E-02
   1 F= -.63701036E+03 E0= -.63701036E+03  d E =-.143338E-35  mag=    28.0000

spin component  1
  0.9799  0.0000  0.0000  0.0002  0.0000  0.0002  0.0000
  0.0000  0.9800  0.0000  0.0000 -0.0002  0.0000 -0.0001
  0.0000  0.0000  0.9798  0.0002  0.0000 -0.0000  0.0000
  0.0002  0.0000  0.0002  0.9799  0.0000  0.0000  0.0000
  0.0000 -0.0002  0.0000  0.0000  0.9794  0.0000  0.0003
  0.0002  0.0000 -0.0000  0.0000  0.0000  0.9799  0.0000
  0.0000 -0.0001  0.0000  0.0000  0.0003  0.0000  0.9794
spin component  2
  0.0086  0.0000 -0.0004  0.0022  0.0000  0.0029  0.0000
  0.0000  0.0106  0.0000  0.0000 -0.0029  0.0000  0.0000
 -0.0004  0.0000  0.0074  0.0040  0.0000 -0.0006  0.0000
  0.0022  0.0000  0.0040  0.0101  0.0000 -0.0019  0.0000
  0.0000 -0.0029  0.0000  0.0000  0.0105  0.0000  0.0040
  0.0029  0.0000 -0.0006 -0.0019  0.0000  0.0125  0.0000
  0.0000  0.0000  0.0000  0.0000  0.0040  0.0000  0.0090
```

The traces are 6.8583 + 0.0687 = 6.9270.

Self-consistent, with LDAUU = -0.2 and LDAUJ = -0.2:

```
DAV:  12    -0.634241901003E+03   -0.64047E-06   -0.37075E-06  5864   0.145E-02    0.973E-01
DAV:  13    -0.634241901226E+03   -0.22324E-06   -0.22540E-06  4912   0.104E-02
   1 F= -.63424190E+03 E0= -.63424190E+03  d E =-.879473E-35  mag=    28.0000

spin component  1
  0.9794  0.0000  0.0000  0.0002  0.0000  0.0002  0.0000
  0.0000  0.9794  0.0000  0.0000 -0.0002  0.0000 -0.0001
  0.0000  0.0000  0.9793  0.0003  0.0000 -0.0000  0.0000
  0.0002  0.0000  0.0003  0.9793  0.0000  0.0000  0.0000
  0.0000 -0.0002  0.0000  0.0000  0.9788  0.0000  0.0003
  0.0002  0.0000 -0.0000  0.0000  0.0000  0.9793  0.0000
  0.0000 -0.0001  0.0000  0.0000  0.0003  0.0000  0.9788
spin component  2
  0.0075  0.0000 -0.0003  0.0019  0.0000  0.0025  0.0000
  0.0000  0.0092  0.0000  0.0000 -0.0025  0.0000 -0.0000
 -0.0003  0.0000  0.0064  0.0034  0.0000 -0.0005  0.0000
  0.0019  0.0000  0.0034  0.0088  0.0000 -0.0016  0.0000
  0.0000 -0.0025  0.0000  0.0000  0.0093  0.0000  0.0035
  0.0025  0.0000 -0.0005 -0.0016  0.0000  0.0108  0.0000
  0.0000 -0.0000  0.0000  0.0000  0.0035  0.0000  0.0079
```

The traces are 6.8543 + 0.0599 = 6.9142.

With the density held, and LDAUU = 0.4 and LDAUJ = -0.4:

```
DAV:   5    -0.638345635595E+03   -0.43788E-06   -0.43811E-06  4024   0.179E-02
DAV:   6    -0.638345635718E+03   -0.12247E-06   -0.12244E-06  3496   0.133E-02
   1 F= -.63834564E+03 E0= -.63834564E+03  d E =-.270520E-38  mag=    28.0000

 total charge
# of ion       s       p       d       f       tot
    1        1.944   5.324   0.380   6.912  14.559
   26        1.944   5.324   0.379   6.917  14.564
   27        1.944   5.322   0.376   6.917  14.560
   28        1.944   5.322   0.376   6.918  14.560

 magnetization (x)
# of ion       s       p       d       f       tot
    1       -0.031  -0.362   0.049   6.806   6.462
   26       -0.031  -0.362   0.050   6.790   6.447
   27       -0.030  -0.363   0.049   6.791   6.446
   28       -0.030  -0.363   0.049   6.791   6.446
```

With the density held, and LDAUU = -0.4 and LDAUJ = 0.4:

```
DAV:   5    -0.632912217156E+03   -0.54282E-06   -0.54277E-06  3912   0.181E-02
DAV:   6    -0.632912217294E+03   -0.13824E-06   -0.13798E-06  3528   0.138E-02
   1 F= -.63291222E+03 E0= -.63291222E+03  d E =-.407307E-38  mag=    28.0000

 total charge
# of ion       s       p       d       f       tot
    1        1.944   5.324   0.379   6.926  14.573
   26        1.944   5.324   0.379   6.917  14.564
   27        1.944   5.322   0.376   6.917  14.560
   28        1.944   5.322   0.376   6.917  14.560

 magnetization (x)
# of ion       s       p       d       f       tot
    1       -0.031  -0.362   0.050   6.770   6.428
   26       -0.031  -0.362   0.050   6.790   6.447
   27       -0.030  -0.363   0.049   6.791   6.447
   28       -0.030  -0.363   0.049   6.791   6.447
```

Self-consistent, with LDAUU = 0.4 and LDAUJ = -0.4:

```
DAV:  10    -0.638345558038E+03   -0.10297E-05   -0.12711E-06  4560   0.105E-02    0.336E-02
DAV:  11    -0.638345558251E+03   -0.21287E-06   -0.51985E-07  3936   0.897E-03
   1 F= -.63834556E+03 E0= -.63834556E+03  d E =-.955413E-36  mag=    28.0000

spin component  1
  0.9805  0.0000  0.0000  0.0002  0.0000  0.0002  0.0000
  0.0000  0.9805  0.0000  0.0000 -0.0003  0.0000 -0.0001
  0.0000  0.0000  0.9804  0.0003  0.0000 -0.0000  0.0000
  0.0002  0.0000  0.0003  0.9804  0.0000  0.0000  0.0000
  0.0000 -0.0003  0.0000  0.0000  0.9800  0.0000  0.0003
  0.0002  0.0000 -0.0000  0.0000  0.0000  0.9805  0.0000
  0.0000 -0.0001  0.0000  0.0000  0.0003  0.0000  0.9800
spin component  2
  0.0069  0.0000 -0.0003  0.0018  0.0000  0.0022  0.0000
  0.0000  0.0084  0.0000  0.0000 -0.0022  0.0000 -0.0000
 -0.0003  0.0000  0.0058  0.0031  0.0000 -0.0005  0.0000
  0.0018  0.0000  0.0031  0.0080  0.0000 -0.0014  0.0000
  0.0000 -0.0022  0.0000  0.0000  0.0085  0.0000  0.0032
  0.0022  0.0000 -0.0005 -0.0014  0.0000  0.0098  0.0000
  0.0000 -0.0000  0.0000  0.0000  0.0032  0.0000  0.0072
```

The traces are 6.8623 + 0.0546 = 6.9169.

Self-consistent, with LDAUU = -0.4 and LDAUJ = 0.4:

```
DAV:   9    -0.632911976444E+03   -0.93276E-06   -0.44338E-06  5728   0.112E-02    0.438E-01
DAV:  10    -0.632911976562E+03   -0.11839E-06   -0.24023E-06  5168   0.138E-02
   1 F= -.63291198E+03 E0= -.63291198E+03  d E =-.108933E-36  mag=    28.0000

spin component  1
  0.9790  0.0000  0.0001  0.0001  0.0000  0.0001  0.0000
  0.0000  0.9789  0.0000  0.0000 -0.0002  0.0000 -0.0001
  0.0001  0.0000  0.9789  0.0002  0.0000 -0.0000  0.0000
  0.0001  0.0000  0.0002  0.9788  0.0000  0.0001  0.0000
  0.0000 -0.0002  0.0000  0.0000  0.9783  0.0000  0.0002
  0.0001  0.0000 -0.0000  0.0001  0.0000  0.9788  0.0000
  0.0000 -0.0001  0.0000  0.0000  0.0002  0.0000  0.9783
spin component  2
  0.0093  0.0000 -0.0004  0.0023  0.0000  0.0032  0.0000
  0.0000  0.0115  0.0000  0.0000 -0.0032  0.0000  0.0000
 -0.0004  0.0000  0.0081  0.0043  0.0000 -0.0006  0.0000
  0.0023  0.0000  0.0043  0.0111  0.0000 -0.0021  0.0000
  0.0000 -0.0032  0.0000  0.0000  0.0115  0.0000  0.0043
  0.0032  0.0000 -0.0006 -0.0021  0.0000  0.0137  0.0000
  0.0000  0.0000  0.0000  0.0000  0.0043  0.0000  0.0099
```

The traces are 6.8510 + 0.0751 = 6.9261.

For shifts of ±0.4 eV, χ₀ = (6.936 − 6.901) / 0.8 = 0.04375 and χ = (6.9357 − 6.9074) / 0.8 = 0.03537 electrons per eV. So U = 1/χ − 1/χ₀ = 28.27 − 22.86 = 5.41 eV, which the rounding of the printed numbers leaves uncertain by 0.31.

The energy falls by Nα + χα²/2, so the last cycles' energies give the same quantities by another road: χ₀ = (2 × (-635.6254067) − (-638.3976168) − (-632.8602362)) / 0.4² = 0.04400, and χ = (2 × (-635.6254058) − (-638.3968540) − (-632.8597483)) / 0.4² = 0.03619. From these U = 4.90 eV.

For shifts of ±0.2 eV, χ₀ = (6.926 − 6.909) / 0.4 = 0.04250 and χ = (6.9270 − 6.9142) / 0.4 = 0.03200 electrons per eV. So U = 1/χ − 1/χ₀ = 31.25 − 23.53 = 7.72 eV, which the rounding of the printed numbers leaves uncertain by 0.68.

The energy falls by Nα + χα²/2, so the last cycles' energies give the same quantities by another road: χ₀ = (2 × (-635.6254067) − (-637.0105368) − (-634.2420260)) / 0.2² = 0.04373, and χ = (2 × (-635.6254058) − (-637.0103612) − (-634.2419012)) / 0.2² = 0.03627. From these U = 4.71 eV.

For Hund's J the two spins are counted apart. With the density held they are half the sum and half the difference of the charge and the moment.

| Run | Lowering of ↑ (eV) | Of ↓ (eV) | ↑ electrons | ↓ electrons |
| --- | --- | --- | --- | --- |
| bare | 0.4 | 0.4 | 6.8585 | 0.0775 |
| bare | -0.4 | -0.4 | 6.8480 | 0.0530 |
| bare | 0.4 | -0.4 | 6.8590 | 0.0530 |
| bare | -0.4 | 0.4 | 6.8480 | 0.0780 |
| screened | 0.4 | 0.4 | 6.8610 | 0.0747 |
| screened | -0.4 | -0.4 | 6.8519 | 0.0555 |
| screened | 0.4 | -0.4 | 6.8623 | 0.0546 |
| screened | -0.4 | 0.4 | 6.8510 | 0.0751 |

Half the sum of the two kinds of shift's slopes is the answer to ↑ alone, and half their difference that to ↓ alone. With a row for each spin that answers and a column for each that is shifted, χ₀ = [[0.0134, -0.0003], [-0.0003, 0.0309]] and χ = [[0.0128, -0.0014], [-0.0008, 0.0248]]. Moving the printed numbers at random by their rounding moves J by more than 0.3 eV, so these matrices give none.

#### Gd (atom 21), in a cell of 56 atoms

The cell is the primitive one repeated 2×1×1, which puts the shifted atom's nearest image 7.61 Å away, and the k-mesh is 2×2×1. The shifted atom is made a species of its own, so these outputs number the ions anew, with it as ion 1. Of the other Gd, ion 50 lies 7.37 Å from it, ion 51 lies 4.16 Å from it, ion 52 lies 3.94 Å from it, ion 53 lies 3.8 Å from it, ion 54 lies 8.3 Å from it, ion 55 lies 5.64 Å from it, ion 56 lies 5.47 Å from it.

The main lines of the ground state's input and its cycles, both from its last start if it needed several, the shell's occupation matrix for each spin, and the charges and moments:

```
ENCUT = 500
LASPH = True
LMAXMIX = 6
EDIFF = 1.12e-06
ISMEAR = 0
SIGMA = 0.03
ISPIN = 2
METAGGA = R2SCAN
LDAU = True
LDAUTYPE = 3
LDAUL = 3 -1 -1 -1 3
LDAUU = 0 0 0 0 0
LDAUJ = 0 0 0 0 0
ISTART = 0
ICHARG = 2
```

```
       N       E                     dE             d eps       ncg     rms          rms(c)
DAV:   1     0.845164259740E+04    0.84516E+04   -0.19948E+05 11385   0.597E+03
DAV:   2     0.263662957485E+04   -0.58150E+04   -0.48032E+04  9570   0.162E+03
DAV:   3    -0.695319431538E+02   -0.27062E+04   -0.24496E+04 10110   0.543E+02
DAV:   4    -0.110177020300E+04   -0.10322E+04   -0.96682E+03 12150   0.381E+02
DAV:   5    -0.131046707826E+04   -0.20870E+03   -0.20552E+03 11610   0.256E+02
DAV:   6    -0.136734715598E+04   -0.56880E+02   -0.56394E+02 12480   0.123E+02    0.904E+02
DAV:   7    -0.126034455388E+04    0.10700E+03   -0.21701E+02 11235   0.977E+01    0.328E+02
DAV:   8    -0.126836967189E+04   -0.80251E+01   -0.48693E+01 12450   0.375E+01    0.246E+02
DAV:   9    -0.126911666358E+04   -0.74699E+00   -0.24330E+01 12360   0.286E+01    0.115E+02
DAV:  10    -0.127061323675E+04   -0.14966E+01   -0.87659E+00 12345   0.155E+01    0.758E+01
DAV:  11    -0.127113118792E+04   -0.51795E+00   -0.26921E+00 12480   0.852E+00    0.591E+01
DAV:  12    -0.127108423021E+04    0.46958E-01   -0.13847E+00 12330   0.624E+00    0.256E+01
DAV:  13    -0.127114001744E+04   -0.55787E-01   -0.65942E-01 12480   0.325E+00    0.924E+00
DAV:  14    -0.127116753619E+04   -0.27519E-01   -0.45322E-01 12480   0.281E+00    0.816E+00
DAV:  15    -0.127119058156E+04   -0.23045E-01   -0.27583E-01 12480   0.208E+00    0.308E+00
DAV:  16    -0.127120924852E+04   -0.18667E-01   -0.19219E-01 12480   0.177E+00    0.101E+00
DAV:  17    -0.127122207325E+04   -0.12825E-01   -0.12946E-01 12480   0.148E+00    0.610E-01
DAV:  18    -0.127123122944E+04   -0.91562E-02   -0.92655E-02 12480   0.121E+00    0.339E-01
DAV:  19    -0.127123778209E+04   -0.65527E-02   -0.65734E-02 12480   0.108E+00    0.378E-01
DAV:  20    -0.127124240532E+04   -0.46232E-02   -0.46179E-02 12480   0.876E-01    0.251E-01
DAV:  21    -0.127124572636E+04   -0.33210E-02   -0.33053E-02 12480   0.737E-01    0.135E-01
DAV:  22    -0.127124809076E+04   -0.23644E-02   -0.23722E-02 12480   0.630E-01    0.110E-01
DAV:  23    -0.127124978745E+04   -0.16967E-02   -0.17034E-02 12480   0.525E-01    0.127E-01
DAV:  24    -0.127125100294E+04   -0.12155E-02   -0.12260E-02 12480   0.450E-01    0.148E-01
DAV:  25    -0.127125186913E+04   -0.86618E-03   -0.87310E-03 12480   0.382E-01    0.121E-01
DAV:  26    -0.127125248540E+04   -0.61627E-03   -0.63099E-03 12480   0.323E-01    0.898E-02
DAV:  27    -0.127125293364E+04   -0.44824E-03   -0.45402E-03 12480   0.272E-01    0.373E-02
DAV:  28    -0.127125326362E+04   -0.32998E-03   -0.33104E-03 12480   0.231E-01    0.353E-02
DAV:  29    -0.127125350522E+04   -0.24160E-03   -0.24295E-03 12480   0.197E-01    0.347E-02
DAV:  30    -0.127125368239E+04   -0.17716E-03   -0.17711E-03 12480   0.169E-01    0.371E-02
DAV:  31    -0.127125381379E+04   -0.13141E-03   -0.13014E-03 12480   0.141E-01    0.447E-02
DAV:  32    -0.127125390777E+04   -0.93979E-04   -0.95183E-04 12480   0.125E-01    0.466E-02
DAV:  33    -0.127125397657E+04   -0.68802E-04   -0.69688E-04 12480   0.102E-01    0.486E-02
DAV:  34    -0.127125402664E+04   -0.50070E-04   -0.51447E-04 12435   0.913E-02    0.488E-02
DAV:  35    -0.127125406307E+04   -0.36428E-04   -0.37947E-04 12195   0.751E-02    0.488E-02
DAV:  36    -0.127125408927E+04   -0.26201E-04   -0.28021E-04 11715   0.676E-02    0.476E-02
DAV:  37    -0.127125410883E+04   -0.19557E-04   -0.20748E-04 11310   0.554E-02    0.481E-02
DAV:  38    -0.127125412312E+04   -0.14289E-04   -0.15336E-04 10410   0.500E-02    0.484E-02
DAV:  39    -0.127125413423E+04   -0.11106E-04   -0.11331E-04 10260   0.408E-02    0.512E-02
DAV:  40    -0.127125414185E+04   -0.76269E-05   -0.83200E-05  9420   0.376E-02    0.511E-02
DAV:  41    -0.127125414763E+04   -0.57807E-05   -0.61922E-05  8760   0.292E-02    0.517E-02
DAV:  42    -0.127125415218E+04   -0.45449E-05   -0.46276E-05  8160   0.273E-02    0.544E-02
DAV:  43    -0.127125415462E+04   -0.24376E-05   -0.34142E-05  7725   0.246E-02    0.517E-02
DAV:  44    -0.127125415649E+04   -0.18753E-05   -0.25462E-05  7035   0.218E-02    0.509E-02
DAV:  45    -0.127125415816E+04   -0.16667E-05   -0.19035E-05  6705   0.169E-02    0.516E-02
DAV:  46    -0.127125415909E+04   -0.92953E-06   -0.14225E-05  6435   0.187E-02    0.522E-02
DAV:  47    -0.127125415987E+04   -0.77930E-06   -0.10716E-05  5970   0.134E-02
   1 F= -.12712542E+04 E0= -.12712542E+04  d E =-.272102E-17  mag=    56.0000
```

```
spin component  1
  0.9797  0.0000  0.0000  0.0002  0.0000  0.0002  0.0000
  0.0000  0.9797  0.0000  0.0000 -0.0003  0.0000 -0.0001
  0.0000  0.0000  0.9796  0.0003  0.0000 -0.0000  0.0000
  0.0002  0.0000  0.0003  0.9796  0.0000  0.0000  0.0000
  0.0000 -0.0003  0.0000  0.0000  0.9792  0.0000  0.0003
  0.0002  0.0000 -0.0000  0.0000  0.0000  0.9797  0.0000
  0.0000 -0.0001  0.0000  0.0000  0.0003  0.0000  0.9792
spin component  2
  0.0081  0.0000 -0.0003  0.0021  0.0000  0.0027  0.0000
  0.0000  0.0099  0.0000  0.0000 -0.0027  0.0000 -0.0000
 -0.0003  0.0000  0.0069  0.0037  0.0000 -0.0005  0.0000
  0.0021  0.0000  0.0037  0.0095  0.0000 -0.0017  0.0000
  0.0000 -0.0027  0.0000  0.0000  0.0099  0.0000  0.0037
  0.0027  0.0000 -0.0005 -0.0017  0.0000  0.0116  0.0000
  0.0000 -0.0000  0.0000  0.0000  0.0037  0.0000  0.0085
```

```
 total charge
# of ion       s       p       d       f       tot
    1        1.944   5.323   0.379   6.917  14.564
   50        1.944   5.323   0.379   6.917  14.564
   51        1.944   5.322   0.376   6.917  14.559
   52        1.944   5.322   0.376   6.917  14.559
   53        1.944   5.323   0.379   6.917  14.564
   54        1.944   5.323   0.379   6.917  14.564
   55        1.944   5.322   0.376   6.917  14.559
   56        1.944   5.322   0.376   6.917  14.559

 magnetization (x)
# of ion       s       p       d       f       tot
    1       -0.031  -0.362   0.050   6.790   6.447
   50       -0.031  -0.362   0.050   6.790   6.447
   51       -0.030  -0.363   0.049   6.791   6.447
   52       -0.030  -0.363   0.049   6.791   6.447
   53       -0.031  -0.362   0.050   6.790   6.447
   54       -0.031  -0.362   0.050   6.790   6.447
   55       -0.030  -0.363   0.049   6.791   6.447
   56       -0.030  -0.363   0.049   6.791   6.447
```

The two traces add to 6.8567 + 0.0644 = 6.9211 f electrons. The table of charges is a slightly different projection, and has 6.917. A run with the density held has this input, and a self-consistent one ICHARG = 1 in place of 11:

```
ENCUT = 500
LASPH = True
LMAXMIX = 6
EDIFF = 1.12e-06
ISMEAR = 0
SIGMA = 0.03
ISPIN = 2
METAGGA = R2SCAN
LDAU = True
LDAUTYPE = 3
LDAUL = 3 -1 -1 -1 3
LDAUU = 0.4 0.0 0.0 0.0 0.0
LDAUJ = 0.4 0.0 0.0 0.0 0.0
ISTART = 1
ICHARG = 11
```

With the density held, and LDAUU = 0 and LDAUJ = 0, which should give back the ground state:

```
DAV:   5    -0.127125416045E+04   -0.72410E-07   -0.72002E-07  4200   0.812E-03
DAV:   6    -0.127125416051E+04   -0.65862E-07   -0.66564E-07  4110   0.740E-03
   1 F= -.12712542E+04 E0= -.12712542E+04  d E =-.246603E-15  mag=    56.0000

 total charge
# of ion       s       p       d       f       tot
    1        1.944   5.323   0.379   6.917  14.564
   50        1.944   5.323   0.379   6.917  14.564
   51        1.944   5.322   0.376   6.917  14.559
   52        1.944   5.322   0.376   6.917  14.559
   53        1.944   5.323   0.379   6.917  14.564
   54        1.944   5.323   0.379   6.917  14.564
   55        1.944   5.322   0.376   6.917  14.559
   56        1.944   5.322   0.376   6.917  14.559

 magnetization (x)
# of ion       s       p       d       f       tot
    1       -0.031  -0.362   0.050   6.790   6.447
   50       -0.031  -0.362   0.050   6.790   6.447
   51       -0.030  -0.363   0.049   6.791   6.447
   52       -0.030  -0.363   0.049   6.791   6.447
   53       -0.031  -0.362   0.050   6.790   6.447
   54       -0.031  -0.362   0.050   6.790   6.447
   55       -0.031  -0.363   0.049   6.791   6.447
   56       -0.030  -0.363   0.049   6.791   6.447
```

With the density held, and LDAUU = 0.4 and LDAUJ = 0.4:

```
DAV:   5    -0.127402637585E+04   -0.60580E-06   -0.60587E-06  4800   0.148E-02
DAV:   6    -0.127402637605E+04   -0.20383E-06   -0.20438E-06  4170   0.129E-02
   1 F= -.12740264E+04 E0= -.12740264E+04  d E =-.185508E-15  mag=    56.0000

 total charge
# of ion       s       p       d       f       tot
    1        1.944   5.323   0.379   6.937  14.583
   50        1.944   5.323   0.379   6.917  14.564
   51        1.944   5.322   0.376   6.917  14.559
   52        1.944   5.322   0.376   6.917  14.559
   53        1.944   5.323   0.379   6.917  14.564
   54        1.944   5.323   0.379   6.917  14.564
   55        1.944   5.322   0.376   6.917  14.559
   56        1.944   5.322   0.376   6.917  14.559

 magnetization (x)
# of ion       s       p       d       f       tot
    1       -0.031  -0.362   0.050   6.781   6.438
   50       -0.031  -0.362   0.050   6.790   6.447
   51       -0.030  -0.363   0.049   6.791   6.447
   52       -0.030  -0.363   0.049   6.791   6.447
   53       -0.031  -0.362   0.050   6.790   6.447
   54       -0.031  -0.362   0.050   6.790   6.447
   55       -0.031  -0.363   0.049   6.791   6.447
   56       -0.030  -0.363   0.049   6.791   6.447
```

With the density held, and LDAUU = -0.4 and LDAUJ = -0.4:

```
DAV:   5    -0.126848902252E+04   -0.65175E-06   -0.65163E-06  4965   0.156E-02
DAV:   6    -0.126848902276E+04   -0.23557E-06   -0.23537E-06  4335   0.127E-02
   1 F= -.12684890E+04 E0= -.12684890E+04  d E =-.175097E-15  mag=    56.0000

 total charge
# of ion       s       p       d       f       tot
    1        1.944   5.323   0.380   6.901  14.548
   50        1.944   5.323   0.379   6.917  14.564
   51        1.944   5.322   0.376   6.917  14.559
   52        1.944   5.322   0.376   6.917  14.560
   53        1.944   5.323   0.380   6.917  14.564
   54        1.944   5.323   0.379   6.917  14.564
   55        1.944   5.322   0.376   6.917  14.560
   56        1.944   5.322   0.376   6.917  14.560

 magnetization (x)
# of ion       s       p       d       f       tot
    1       -0.031  -0.362   0.049   6.795   6.452
   50       -0.031  -0.362   0.050   6.790   6.447
   51       -0.030  -0.363   0.049   6.791   6.447
   52       -0.030  -0.363   0.049   6.791   6.447
   53       -0.031  -0.362   0.050   6.790   6.447
   54       -0.031  -0.362   0.050   6.790   6.447
   55       -0.031  -0.363   0.049   6.791   6.446
   56       -0.030  -0.363   0.049   6.791   6.446
```

Self-consistent, with LDAUU = 0.4 and LDAUJ = 0.4:

```
DAV:   9    -0.127402559473E+04   -0.11081E-05   -0.23255E-05 10260   0.163E-02    0.113E+00
DAV:  10    -0.127402559439E+04    0.34152E-06   -0.44661E-06  7155   0.102E-02
   1 F= -.12740256E+04 E0= -.12740256E+04  d E =-.592656E-15  mag=    56.0000

spin component  1
  0.9803  0.0000  0.0000  0.0002  0.0000  0.0002  0.0000
  0.0000  0.9804  0.0000  0.0000 -0.0002  0.0000 -0.0001
  0.0000  0.0000  0.9802  0.0002  0.0000 -0.0000  0.0000
  0.0002  0.0000  0.0002  0.9802  0.0000  0.0000  0.0000
  0.0000 -0.0002  0.0000  0.0000  0.9798  0.0000  0.0003
  0.0002  0.0000 -0.0000  0.0000  0.0000  0.9803  0.0000
  0.0000 -0.0001  0.0000  0.0000  0.0003  0.0000  0.9798
spin component  2
  0.0093  0.0000 -0.0004  0.0024  0.0000  0.0032  0.0000
  0.0000  0.0115  0.0000  0.0000 -0.0032  0.0000  0.0000
 -0.0004  0.0000  0.0081  0.0044  0.0000 -0.0006  0.0000
  0.0024  0.0000  0.0044  0.0111  0.0000 -0.0021  0.0000
  0.0000 -0.0032  0.0000  0.0000  0.0115  0.0000  0.0043
  0.0032  0.0000 -0.0006 -0.0021  0.0000  0.0137  0.0000
  0.0000  0.0000  0.0000  0.0000  0.0043  0.0000  0.0099
```

The traces are 6.8610 + 0.0751 = 6.9361.

Self-consistent, with LDAUU = -0.4 and LDAUJ = -0.4:

```
DAV:  11    -0.126848849778E+04    0.19720E-05   -0.64612E-06  7350   0.183E-02    0.832E-01
DAV:  12    -0.126848849788E+04   -0.99099E-07   -0.73303E-06  8445   0.114E-02
   1 F= -.12684885E+04 E0= -.12684885E+04  d E =-.322477E-14  mag=    56.0000

spin component  1
  0.9791  0.0000  0.0000  0.0002  0.0000  0.0002  0.0000
  0.0000  0.9791  0.0000  0.0000 -0.0002  0.0000 -0.0001
  0.0000  0.0000  0.9790  0.0003  0.0000 -0.0000  0.0000
  0.0002  0.0000  0.0003  0.9790  0.0000  0.0000  0.0000
  0.0000 -0.0002  0.0000  0.0000  0.9785  0.0000  0.0003
  0.0002  0.0000 -0.0000  0.0000  0.0000  0.9790  0.0000
  0.0000 -0.0001  0.0000  0.0000  0.0003  0.0000  0.9785
spin component  2
  0.0070  0.0000 -0.0003  0.0018  0.0000  0.0022  0.0000
  0.0000  0.0086  0.0000  0.0000 -0.0023  0.0000 -0.0000
 -0.0003  0.0000  0.0059  0.0031  0.0000 -0.0005  0.0000
  0.0018  0.0000  0.0031  0.0082  0.0000 -0.0015  0.0000
  0.0000 -0.0023  0.0000  0.0000  0.0087  0.0000  0.0032
  0.0022  0.0000 -0.0005 -0.0015  0.0000  0.0100  0.0000
  0.0000 -0.0000  0.0000  0.0000  0.0032  0.0000  0.0073
```

The traces are 6.8522 + 0.0557 = 6.9079.

With the density held, and LDAUU = 0.4 and LDAUJ = -0.4:

```
DAV:   5    -0.127397441425E+04   -0.61588E-06   -0.61593E-06  4785   0.152E-02
DAV:   6    -0.127397441446E+04   -0.21239E-06   -0.21185E-06  4290   0.129E-02
   1 F= -.12739744E+04 E0= -.12739744E+04  d E =-.165502E-15  mag=    56.0000

 total charge
# of ion       s       p       d       f       tot
    1        1.944   5.323   0.380   6.912  14.559
   50        1.944   5.323   0.379   6.917  14.564
   51        1.944   5.322   0.376   6.917  14.559
   52        1.944   5.322   0.376   6.917  14.559
   53        1.944   5.323   0.379   6.917  14.564
   54        1.944   5.323   0.379   6.917  14.564
   55        1.944   5.322   0.376   6.917  14.560
   56        1.944   5.322   0.376   6.917  14.560

 magnetization (x)
# of ion       s       p       d       f       tot
    1       -0.031  -0.362   0.049   6.806   6.462
   50       -0.031  -0.362   0.050   6.790   6.447
   51       -0.030  -0.363   0.049   6.791   6.447
   52       -0.030  -0.363   0.049   6.791   6.447
   53       -0.031  -0.362   0.049   6.790   6.447
   54       -0.031  -0.362   0.050   6.790   6.447
   55       -0.031  -0.363   0.049   6.791   6.446
   56       -0.031  -0.363   0.049   6.791   6.446
```

With the density held, and LDAUU = -0.4 and LDAUJ = 0.4:

```
DAV:   5    -0.126854098412E+04   -0.64139E-06   -0.64157E-06  4980   0.152E-02
DAV:   6    -0.126854098435E+04   -0.22814E-06   -0.22790E-06  4215   0.127E-02
   1 F= -.12685410E+04 E0= -.12685410E+04  d E =-.196243E-15  mag=    56.0000

 total charge
# of ion       s       p       d       f       tot
    1        1.944   5.323   0.379   6.926  14.573
   50        1.944   5.323   0.379   6.917  14.564
   51        1.944   5.322   0.376   6.917  14.559
   52        1.944   5.322   0.376   6.917  14.559
   53        1.944   5.323   0.379   6.917  14.564
   54        1.944   5.323   0.379   6.917  14.564
   55        1.944   5.322   0.376   6.917  14.559
   56        1.944   5.322   0.376   6.917  14.559

 magnetization (x)
# of ion       s       p       d       f       tot
    1       -0.031  -0.362   0.050   6.770   6.428
   50       -0.031  -0.362   0.050   6.790   6.447
   51       -0.030  -0.363   0.049   6.791   6.447
   52       -0.030  -0.363   0.049   6.791   6.447
   53       -0.031  -0.362   0.050   6.790   6.447
   54       -0.031  -0.362   0.050   6.790   6.447
   55       -0.031  -0.363   0.049   6.791   6.447
   56       -0.030  -0.363   0.049   6.791   6.447
```

Self-consistent, with LDAUU = 0.4 and LDAUJ = -0.4:

```
DAV:   9    -0.127397430937E+04   -0.13778E-06   -0.21542E-06  6390   0.897E-03    0.953E-02
DAV:  10    -0.127397431000E+04   -0.62956E-06   -0.11159E-06  5790   0.838E-03
   1 F= -.12739743E+04 E0= -.12739743E+04  d E =-.149502E-14  mag=    56.0000

spin component  1
  0.9805  0.0000  0.0000  0.0002  0.0000  0.0002  0.0000
  0.0000  0.9805  0.0000  0.0000 -0.0003  0.0000 -0.0001
  0.0000  0.0000  0.9804  0.0003  0.0000 -0.0000  0.0000
  0.0002  0.0000  0.0003  0.9804  0.0000  0.0000  0.0000
  0.0000 -0.0003  0.0000  0.0000  0.9800  0.0000  0.0004
  0.0002  0.0000 -0.0000  0.0000  0.0000  0.9805  0.0000
  0.0000 -0.0001  0.0000  0.0000  0.0004  0.0000  0.9800
spin component  2
  0.0069  0.0000 -0.0003  0.0018  0.0000  0.0022  0.0000
  0.0000  0.0084  0.0000  0.0000 -0.0022  0.0000 -0.0000
 -0.0003  0.0000  0.0058  0.0031  0.0000 -0.0005  0.0000
  0.0018  0.0000  0.0031  0.0080  0.0000 -0.0014  0.0000
  0.0000 -0.0022  0.0000  0.0000  0.0085  0.0000  0.0032
  0.0022  0.0000 -0.0005 -0.0014  0.0000  0.0098  0.0000
  0.0000 -0.0000  0.0000  0.0000  0.0032  0.0000  0.0072
```

The traces are 6.8623 + 0.0546 = 6.9169.

Self-consistent, with LDAUU = -0.4 and LDAUJ = 0.4:

```
DAV:  11    -0.126854073443E+04    0.14293E-05   -0.47488E-06  6825   0.113E-02    0.884E-02
DAV:  12    -0.126854073338E+04    0.10509E-05   -0.15656E-06  5820   0.872E-03
   1 F= -.12685407E+04 E0= -.12685407E+04  d E =-.145378E-14  mag=    56.0000

spin component  1
  0.9789  0.0000  0.0001  0.0002  0.0000  0.0002  0.0000
  0.0000  0.9789  0.0000  0.0000 -0.0002  0.0000 -0.0001
  0.0001  0.0000  0.9788  0.0002  0.0000 -0.0000  0.0000
  0.0002  0.0000  0.0002  0.9788  0.0000  0.0001  0.0000
  0.0000 -0.0002  0.0000  0.0000  0.9782  0.0000  0.0003
  0.0002  0.0000 -0.0000  0.0001  0.0000  0.9788  0.0000
  0.0000 -0.0001  0.0000  0.0000  0.0003  0.0000  0.9783
spin component  2
  0.0095  0.0000 -0.0004  0.0024  0.0000  0.0033  0.0000
  0.0000  0.0118  0.0000  0.0000 -0.0033  0.0000  0.0000
 -0.0004  0.0000  0.0082  0.0045  0.0000 -0.0006  0.0000
  0.0024  0.0000  0.0045  0.0113  0.0000 -0.0021  0.0000
  0.0000 -0.0033  0.0000  0.0000  0.0117  0.0000  0.0044
  0.0033  0.0000 -0.0006 -0.0021  0.0000  0.0140  0.0000
  0.0000  0.0000  0.0000  0.0000  0.0044  0.0000  0.0101
```

The traces are 6.8507 + 0.0766 = 6.9273.

For shifts of ±0.4 eV, χ₀ = (6.937 − 6.901) / 0.8 = 0.04500 and χ = (6.9361 − 6.9079) / 0.8 = 0.03525 electrons per eV. So U = 1/χ − 1/χ₀ = 28.37 − 22.22 = 6.15 eV, which the rounding of the printed numbers leaves uncertain by 0.30.

The energy falls by Nα + χα²/2, so the last cycles' energies give the same quantities by another road: χ₀ = (2 × (-1271.2541605) − (-1274.0263760) − (-1268.4890228)) / 0.4² = 0.04424, and χ = (2 × (-1271.2541599) − (-1274.0255944) − (-1268.4884979)) / 0.4² = 0.03608. From these U = 5.11 eV.

For Hund's J the two spins are counted apart. With the density held they are half the sum and half the difference of the charge and the moment.

| Run | Lowering of ↑ (eV) | Of ↓ (eV) | ↑ electrons | ↓ electrons |
| --- | --- | --- | --- | --- |
| bare | 0.4 | 0.4 | 6.8590 | 0.0780 |
| bare | -0.4 | -0.4 | 6.8480 | 0.0530 |
| bare | 0.4 | -0.4 | 6.8590 | 0.0530 |
| bare | -0.4 | 0.4 | 6.8480 | 0.0780 |
| screened | 0.4 | 0.4 | 6.8610 | 0.0751 |
| screened | -0.4 | -0.4 | 6.8522 | 0.0557 |
| screened | 0.4 | -0.4 | 6.8623 | 0.0546 |
| screened | -0.4 | 0.4 | 6.8507 | 0.0766 |

Half the sum of the two kinds of shift's slopes is the answer to ↑ alone, and half their difference that to ↓ alone. With a row for each spin that answers and a column for each that is shifted, χ₀ = [[0.0138, 0.0000], [0.0000, 0.0313]] and χ = [[0.0128, -0.0018], [-0.0016, 0.0259]]. Moving the printed numbers at random by their rounding moves J by more than 0.3 eV, so these matrices give none.

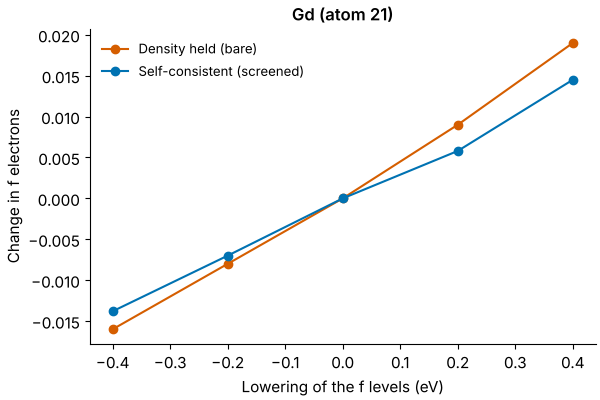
The electrons that one atom's shell gains as its levels are lowered, in the cell of 28 atoms. U is the inverse slope of the screened line less that of the bare one.

#### Results of the linear response

Gd (atom 21) has U = 5.11 eV in the cell of 56 atoms, from the energies, since the counts have too few digits. Its errors are 1.04 eV from the difference between counts and energies, 0.20 eV from halving the shift (by the energies), 0.21 eV from the change from the smaller cell, or 1.07 eV in quadrature.

### The U that is adopted

All of this crystal's polymorphs share one U for each element, so that their results can be compared. It was fixed on polymorph S1, and is rounded to 0.1 eV. Gd takes the U of its linear response, since the gap doesn't fix this shell's own U, and by convention an f shell's response goes before the match of its moment.

| Element | U (eV) | Fixed by |
| --- | --- | --- |
| Gd | 4.9 | linear response |

```
```

### Limits

The open shells' moments start parallel. That need not be the lowest spin order, so gaps in another order or on another k-mesh will differ. There is no spin–orbit coupling, and the atoms are held where r²SCAN+rVV10 put them. The runs leave out rVV10. A U belongs to the projectors on which it acts, here those of VASP's Gd_h, and doesn't carry over to another code or another PAW file. Only the atoms named were shifted. Any other kind of site may answer differently, which the errors leave out. A matched U is a fit to HSE06, and the linear response's is a curvature of r²SCAN's energy, so the two need not agree, and neither's error covers their difference. The response's U is taken from the energies, as the counts have too few digits, for Gd (atom 21). The moment on Gd changes by only 0.0115 μB per eV, so it fixes the Hubbard U poorly.

## Charges and bonding of GdTlSnS4 in polymorph S1

It is one ordered structure, in space group Pmc21.

Bader's analysis divides space at the surfaces across which the electron density has no gradient, so that each nucleus has a basin. The basins were found in the density of all electrons, rebuilt from the projector-augmented waves, with the weights of Yu and Trinkle in critic2. The smooth valence density was then added up in them, since a grid can't resolve the cusps at the nuclei.

The cell has 28 atoms, and these vectors in Å, which fix the axes x, y and z and all fractional coordinates: a₁ = (-3.8040, 0.0000, 0.0000); a₂ = (0.0000, 0.0000, -11.2443); a₃ = (0.0000, -15.8741, 0.0000). The density is that of r²SCAN+rVV10 in VASP at 600 eV, on a 5×2×1 mesh of k-points, and is tabulated on a grid of 60×162×240 points. A Hubbard U − J of 4.9 eV on the f shell of Gd is added, as calculated in VASP for this composition, from linear response, and the structure is kept as it was relaxed, without a U and with the relaxation's own spins. The spins are in the lowest collinear order that was found for a cell of 28 atoms, with opposed sublattices.

```
       N       E                     dE             d eps       ncg     rms          rms(c)
DAV:   1     0.459888709279E+04    0.45989E+04   -0.11430E+05  7764   0.714E+03
DAV:   2     0.138973778215E+04   -0.32091E+04   -0.28433E+04  7360   0.188E+03
DAV:   3    -0.269983855366E+02   -0.14167E+04   -0.13104E+04  7928   0.625E+02
DAV:   4    -0.532847600410E+03   -0.50585E+03   -0.47427E+03  8476   0.406E+02
DAV:   5    -0.638038675401E+03   -0.10519E+03   -0.10264E+03  8336   0.253E+02
DAV:   6    -0.661987093502E+03   -0.23948E+02   -0.23619E+02  8640   0.118E+02    0.438E+02
DAV:   7    -0.617198127909E+03    0.44789E+02   -0.99716E+01  7448   0.136E+02    0.162E+02
DAV:   8    -0.623682647343E+03   -0.64845E+01   -0.37911E+01  8616   0.421E+01    0.134E+02
DAV:   9    -0.623404500674E+03    0.27815E+00   -0.19413E+01  8624   0.374E+01    0.107E+02
DAV:  10    -0.625406367975E+03   -0.20019E+01   -0.63661E+00  8488   0.222E+01    0.577E+01
DAV:  11    -0.625609666010E+03   -0.20330E+00   -0.17412E+00  8640   0.100E+01    0.366E+01
DAV:  12    -0.625638780522E+03   -0.29115E-01   -0.69253E-01  8624   0.738E+00    0.230E+01
DAV:  13    -0.625650312581E+03   -0.11532E-01   -0.46895E-01  8640   0.449E+00    0.109E+01
DAV:  14    -0.625674780474E+03   -0.24468E-01   -0.25942E-01  8640   0.316E+00    0.346E+00
DAV:  15    -0.625687553971E+03   -0.12773E-01   -0.15746E-01  8640   0.249E+00    0.249E+00
DAV:  16    -0.625697984790E+03   -0.10431E-01   -0.11193E-01  8640   0.201E+00    0.122E+00
DAV:  17    -0.625705522145E+03   -0.75374E-02   -0.78238E-02  8640   0.181E+00    0.117E+00
DAV:  18    -0.625710989498E+03   -0.54674E-02   -0.56561E-02  8640   0.138E+00    0.977E-01
DAV:  19    -0.625715032317E+03   -0.40428E-02   -0.40668E-02  8640   0.126E+00    0.646E-01
DAV:  20    -0.625718059743E+03   -0.30274E-02   -0.30376E-02  8640   0.100E+00    0.415E-01
DAV:  21    -0.625720277941E+03   -0.22182E-02   -0.22306E-02  8640   0.924E-01    0.227E-01
DAV:  22    -0.625721939725E+03   -0.16618E-02   -0.16606E-02  8640   0.746E-01    0.791E-02
DAV:  23    -0.625723159661E+03   -0.12199E-02   -0.12284E-02  8640   0.678E-01    0.136E-01
DAV:  24    -0.625724070794E+03   -0.91113E-03   -0.91512E-03  8640   0.545E-01    0.170E-01
DAV:  25    -0.625724746505E+03   -0.67571E-03   -0.68025E-03  8632   0.497E-01    0.164E-01
DAV:  26    -0.625725249992E+03   -0.50349E-03   -0.50652E-03  8616   0.410E-01    0.119E-01
DAV:  27    -0.625725625019E+03   -0.37503E-03   -0.37715E-03  8616   0.363E-01    0.986E-02
DAV:  28    -0.625725905138E+03   -0.28012E-03   -0.28230E-03  8448   0.298E-01    0.902E-02
DAV:  29    -0.625726116532E+03   -0.21139E-03   -0.21256E-03  8424   0.265E-01    0.856E-02
DAV:  30    -0.625726276450E+03   -0.15992E-03   -0.15932E-03  8280   0.224E-01    0.870E-02
DAV:  31    -0.625726397561E+03   -0.12111E-03   -0.12083E-03  8064   0.192E-01    0.693E-02
DAV:  32    -0.625726487329E+03   -0.89768E-04   -0.90570E-04  7416   0.172E-01    0.673E-02
DAV:  33    -0.625726554434E+03   -0.67106E-04   -0.68220E-04  6888   0.140E-01    0.639E-02
DAV:  34    -0.625726604791E+03   -0.50357E-04   -0.51099E-04  6264   0.127E-01    0.638E-02
DAV:  35    -0.625726642189E+03   -0.37398E-04   -0.38473E-04  5832   0.105E-01    0.606E-02
DAV:  36    -0.625726670051E+03   -0.27862E-04   -0.28673E-04  5304   0.941E-02    0.601E-02
DAV:  37    -0.625726691098E+03   -0.21046E-04   -0.21493E-04  4944   0.775E-02    0.604E-02
DAV:  38    -0.625726706949E+03   -0.15851E-04   -0.15992E-04  4512   0.715E-02    0.583E-02
DAV:  39    -0.625726718767E+03   -0.11818E-04   -0.11980E-04  4176   0.598E-02    0.593E-02
DAV:  40    -0.625726726851E+03   -0.80835E-05   -0.89455E-05  3816   0.564E-02    0.559E-02
DAV:  41    -0.625726732594E+03   -0.57436E-05   -0.68721E-05  3792   0.482E-02
   1 F= -.62572673E+03 E0= -.62572673E+03  d E =-.162576-102  mag=     0.0000
```

This is critic2's table, with the atoms in order of atomic number. Volumes are in bohr³, each of 0.14818 Å³. The last column has the valence electrons in each basin, and the columns cp, ncp and mult, which label the sites, aren't used. Nor are Pop and Lap, the sums of the whole density and its Laplacian, which the cusps spoil.

```
* Integrated atomic properties
# Integrable properties 1 to 4
# Id   cp   ncp   Name  Z   mult     Volume            Pop             Lap          electrons
  1    1    1      S    16  --   1.81559693E+02  1.71335195E+01  1.93022973E-01  7.07750363E+00
  2    2    2      S    16  --   2.04299975E+02  1.65486135E+01 -1.30685559E+00  6.86232045E+00
  3    3    3      S    16  --   1.76305306E+02  1.70439783E+01  1.56460168E-02  6.99389980E+00
  4    4    1      S    16  --   1.81559694E+02  1.71335191E+01  1.92966236E-01  7.07750517E+00
  5    5    4      S    16  --   1.82173415E+02  1.69897941E+01  1.49624493E-01  7.23897417E+00
  6    6    5      S    16  --   1.63784755E+02  1.71779072E+01 -2.77273618E-01  7.19956924E+00
  7    7    3      S    16  --   1.76305308E+02  1.70439775E+01  1.56249959E-02  6.99389815E+00
  8    8    6      S    16  --   1.73633966E+02  1.84096904E+01 -5.60214460E+00  6.95395496E+00
  9    9    7      S    16  --   1.59999327E+02  1.72897454E+01  2.83541625E-01  7.05693067E+00
  10   10   7      S    16  --   1.59999338E+02  1.72897442E+01  2.83522523E-01  7.05693397E+00
  11   11   8      S    16  --   2.00622354E+02  1.74609843E+01 -1.22846533E-01  6.93394460E+00
  12   12   6      S    16  --   1.73634001E+02  1.84096905E+01 -5.60236559E+00  6.95395757E+00
  13   13   8      S    16  --   2.00622338E+02  1.74609829E+01 -1.22856649E-01  6.93394596E+00
  14   14   5      S    16  --   1.63784731E+02  1.71779055E+01 -2.77283572E-01  7.19957022E+00
  15   15   2      S    16  --   2.04299959E+02  1.65486127E+01 -1.30685075E+00  6.86231933E+00
  16   16   4      S    16  --   1.82173331E+02  1.69897950E+01  1.49642748E-01  7.23897207E+00
  17   17   9      Sn   50  --   1.20207140E+02  4.67559102E+01  3.45774995E-02  1.24591730E+01
  18   18   10     Sn   50  --   9.78512368E+01  5.17701263E+01 -7.22666564E-02  1.23143701E+01
  19   19   9      Sn   50  --   1.20207136E+02  4.67559086E+01  3.45769080E-02  1.24591733E+01
  20   20   10     Sn   50  --   9.78512109E+01  5.17701245E+01 -7.22544086E-02  1.23143669E+01
  21   21   11     Gd   64  --   1.09381677E+02  1.52732914E+02  5.32700067E+00  1.60701343E+01
  22   22   11     Gd   64  --   1.09381714E+02  1.52732913E+02  5.32724057E+00  1.60701361E+01
  23   23   12     Gd   64  --   1.11493982E+02  6.05802052E+01  1.71503154E-01  1.60623652E+01
  24   24   12     Gd   64  --   1.11493901E+02  6.05802039E+01  1.71419761E-01  1.60623687E+01
  25   25   13     Tl   81  --   1.98810330E+02  8.20085338E+01  1.11190149E+00  1.43690949E+01
  26   26   13     Tl   81  --   1.98810308E+02  8.20085333E+01  1.11188699E+00  1.43690954E+01
  27   27   14     Tl   81  --   2.10886154E+02  7.85371983E+01  9.46347199E-02  1.44077628E+01
  28   28   14     Tl   81  --   2.10886171E+02  7.85371967E+01  9.46645887E-02  1.44077643E+01
------------------------------------------------------------------------------------------------
  Sum                            4.58201845E+03  1.22087823E+03  1.10207093E-10  2.84000005E+02
```

critic2 took 7.0 s, reading the grids included, with 16 threads (AMD EPYC).

The basins hold 284.000 of the cell's 284 valence electrons, and fill 678.98 of its 678.99 Å³. An atom's charge is the valence count that the calculation gives it, less the electrons N in its basin. Its radius is that of a sphere of the basin's volume.

The moments are sums of VASP's spin density in soft-edged spheres round the atoms, as large as can be without overlapping (radii Gd 1.26 Å). They miss the spin between the spheres, so they can lie below VASP's projected moments.

| Site | Atoms | Fractional position | Valence | N | Charge (e) | Volume (Å³) | Radius (Å) | Moment in a sphere (μB) |
| --- | --- | --- | --- | --- | --- | --- | --- | --- |
| Gd1 | 2 | 0.500 0.432 0.850 | 18 | 16.070 | +1.930 | 16.21 | 1.57 | +7.04, +7.04 |
| Gd2 | 2 | 0.500 0.270 0.085 | 18 | 16.062 | +1.938 | 16.52 | 1.58 | -7.04, -7.04 |
| Tl1 | 2 | 0.500 0.468 0.330 | 15 | 14.369 | +0.631 | 29.46 | 1.92 | 0.00, 0.00 |
| Tl2 | 2 | 0.500 0.263 0.566 | 15 | 14.408 | +0.592 | 31.25 | 1.95 | 0.00, 0.00 |
| Sn1 | 2 | 0.000 0.552 0.624 | 14 | 12.459 | +1.541 | 17.81 | 1.62 | 0.00, 0.00 |
| Sn2 | 2 | 0.000 0.100 0.883 | 14 | 12.314 | +1.686 | 14.50 | 1.51 | 0.00, 0.00 |
| S1 | 2 | 0.000 0.897 0.820 | 6 | 7.077 | -1.077 | 26.90 | 1.86 | +0.03, +0.03 |
| S2 | 2 | 0.500 0.188 0.364 | 6 | 6.862 | -0.862 | 30.27 | 1.93 | 0.00, 0.00 |
| S3 | 2 | 0.000 0.385 0.717 | 6 | 6.994 | -0.994 | 26.13 | 1.84 | -0.02, -0.02 |
| S4 | 2 | 0.000 0.613 0.848 | 6 | 7.239 | -1.239 | 27.00 | 1.86 | 0.00, 0.00 |
| S5 | 2 | 0.000 0.807 0.047 | 6 | 7.200 | -1.200 | 24.27 | 1.80 | 0.00, 0.00 |
| S6 | 2 | 0.500 0.180 0.791 | 6 | 6.954 | -0.954 | 25.73 | 1.83 | -0.01, -0.01 |
| S7 | 2 | 0.500 0.043 0.985 | 6 | 7.057 | -1.057 | 23.71 | 1.78 | +0.01, +0.01 |
| S8 | 2 | 0.000 0.951 0.507 | 6 | 6.934 | -0.934 | 29.73 | 1.92 | 0.00, 0.00 |

For an error bar the charges were found again in r²SCAN+U with lighter settings: 500 eV, a 3×1×1 mesh, a grid of 48×144×192 points and no rVV10.

```
* Integrated atomic properties
# Integrable properties 1 to 4
# Id   cp   ncp   Name  Z   mult     Volume            Pop             Lap          electrons
  1    1    1      S    16  --   1.81590768E+02  1.70622462E+01 -5.20683534E-01  7.08082045E+00
  2    2    2      S    16  --   2.04711798E+02  1.92614429E+01  1.00424776E+00  6.86732741E+00
  3    3    3      S    16  --   1.75640851E+02  1.64691255E+01 -1.59863871E-02  6.99101983E+00
  4    4    1      S    16  --   1.81590768E+02  1.70622462E+01 -5.20683534E-01  7.08082045E+00
  5    5    4      S    16  --   1.82350372E+02  1.80549108E+01  4.62144521E-01  7.24660035E+00
  6    6    5      S    16  --   1.63765488E+02  1.86435578E+01 -2.95403715E-03  7.20266779E+00
  7    7    3      S    16  --   1.75640851E+02  1.64691255E+01 -1.59863871E-02  6.99101983E+00
  8    8    6      S    16  --   1.73817866E+02  2.17608751E+01  1.48603914E+00  6.95328688E+00
  9    9    7      S    16  --   1.59914511E+02  1.85334432E+01  9.37798286E-01  7.05580548E+00
  10   10   7      S    16  --   1.59914511E+02  1.85334432E+01  9.37798286E-01  7.05580548E+00
  11   11   8      S    16  --   2.00245418E+02  1.71292598E+01 -4.46374043E-02  6.93606171E+00
  12   12   6      S    16  --   1.73817866E+02  2.17608751E+01  1.48603914E+00  6.95328688E+00
  13   13   8      S    16  --   2.00245418E+02  1.71292598E+01 -4.46374046E-02  6.93606171E+00
  14   14   5      S    16  --   1.63765488E+02  1.86435578E+01 -2.95403721E-03  7.20266779E+00
  15   15   2      S    16  --   2.04711798E+02  1.92614429E+01  1.00424776E+00  6.86732741E+00
  16   16   4      S    16  --   1.82350372E+02  1.80549108E+01  4.62144521E-01  7.24660035E+00
  17   17   9      Sn   50  --   1.20597483E+02  4.70373478E+01 -3.69998526E-02  1.24627548E+01
  18   18   10     Sn   50  --   9.79012477E+01  4.58875481E+01 -2.43251508E-01  1.23145057E+01
  19   19   9      Sn   50  --   1.20597483E+02  4.70373478E+01 -3.69998528E-02  1.24627548E+01
  20   20   10     Sn   50  --   9.79012477E+01  4.58875481E+01 -2.43251508E-01  1.23145057E+01
  21   21   11     Gd   64  --   1.09339364E+02  6.49514635E+01 -1.05928001E+00  1.60656640E+01
  22   22   11     Gd   64  --   1.09339364E+02  6.49514635E+01 -1.05928001E+00  1.60656640E+01
  23   23   12     Gd   64  --   1.11639986E+02  6.16372853E+01 -4.17517424E-01  1.60596787E+01
  24   24   12     Gd   64  --   1.11639986E+02  6.16372853E+01 -4.17517423E-01  1.60596787E+01
  25   25   13     Tl   81  --   1.98559189E+02  7.44816461E+01 -5.83501352E-02  1.43622069E+01
  26   26   13     Tl   81  --   1.98559189E+02  7.44816461E+01 -5.83501351E-02  1.43622069E+01
  27   27   14     Tl   81  --   2.10934884E+02  8.66797557E+01 -1.49056942E+00  1.44015910E+01
  28   28   14     Tl   81  --   2.10934884E+02  8.66797557E+01 -1.49056941E+00  1.44015910E+01
------------------------------------------------------------------------------------------------
  Sum                            4.58201845E+03  1.05517982E+03 -1.05346842E-11  2.83999982E+02
```

critic2 took 3.4 s, reading the grids included, with 16 threads (AMD EPYC).

Then they were found with those settings in the hybrid HSE06, with no U.

```
       N       E                     dE             d eps       ncg     rms          rms(c)
DAV:   1    -0.236222520564E+03   -0.23622E+03   -0.85835E+00  1928   0.162E+01    0.836E+01
DAV:   2    -0.236355077943E+03   -0.13256E+00   -0.10831E+00  2512   0.857E+00    0.629E+01
DAV:   3    -0.236367178914E+03   -0.12101E-01   -0.14533E-01  2376   0.336E+00    0.444E+01
DAV:   4    -0.236369943803E+03   -0.27649E-02   -0.46260E-02  2136   0.173E+00    0.330E+01
DAV:   5    -0.236370844542E+03   -0.90074E-03   -0.20241E-02  1504   0.106E+00    0.246E+01
DAV:   6    -0.236371418593E+03   -0.57405E-03   -0.13388E-02  1384   0.773E-01    0.184E+01
DAV:   7    -0.236371900615E+03   -0.48202E-03   -0.88730E-03  1048   0.637E-01    0.138E+01
DAV:   8    -0.236372318344E+03   -0.41773E-03   -0.67851E-03  1000   0.563E-01    0.103E+01
DAV:   9    -0.236372698675E+03   -0.38033E-03   -0.53909E-03   992   0.566E-01    0.772E+00
DAV:  10    -0.236373048221E+03   -0.34955E-03   -0.44186E-03   952   0.532E-01    0.578E+00
DAV:  11    -0.236373348620E+03   -0.30040E-03   -0.35254E-03   928   0.514E-01    0.432E+00
DAV:  12    -0.236373606656E+03   -0.25804E-03   -0.28781E-03   928   0.494E-01    0.323E+00
DAV:  13    -0.236373829598E+03   -0.22294E-03   -0.23970E-03   928   0.462E-01    0.240E+00
DAV:  14    -0.236374016198E+03   -0.18660E-03   -0.19500E-03   928   0.446E-01
   1 F= -.23637402E+03 E0= -.23637402E+03  d E =-.645652E-81  mag=     0.0000
```

```
* Integrated atomic properties
# Integrable properties 1 to 4
# Id   cp   ncp   Name  Z   mult     Volume            Pop             Lap          electrons
  1    1    1      S    16  --   1.81775348E+02  1.70727726E+01 -5.00665601E-01  7.09086600E+00
  2    2    2      S    16  --   2.05048110E+02  1.92708852E+01  1.00352862E+00  6.87717608E+00
  3    3    3      S    16  --   1.75911451E+02  1.64791921E+01 -1.89793968E-02  7.00104236E+00
  4    4    1      S    16  --   1.81775311E+02  1.70727697E+01 -5.00685320E-01  7.09086296E+00
  5    5    4      S    16  --   1.82443780E+02  1.80663392E+01  5.22215971E-01  7.25712344E+00
  6    6    5      S    16  --   1.63636425E+02  1.86491712E+01  6.35071452E-03  7.20721160E+00
  7    7    3      S    16  --   1.75911697E+02  1.64791975E+01 -1.89781882E-02  7.00105050E+00
  8    8    6      S    16  --   1.74031989E+02  2.17740286E+01  1.51875641E+00  6.96576895E+00
  9    9    7      S    16  --   1.59894341E+02  1.85418920E+01  9.27954938E-01  7.06322447E+00
  10   10   7      S    16  --   1.59894200E+02  1.85418937E+01  9.27941235E-01  7.06322375E+00
  11   11   8      S    16  --   2.00877332E+02  1.71458624E+01 -1.42750722E-02  6.95314598E+00
  12   12   6      S    16  --   1.74031931E+02  2.17740263E+01  1.51878886E+00  6.96576581E+00
  13   13   8      S    16  --   2.00877282E+02  1.71458618E+01 -1.42694478E-02  6.95313892E+00
  14   14   5      S    16  --   1.63636358E+02  1.86491717E+01  6.35805233E-03  7.20721317E+00
  15   15   2      S    16  --   2.05047802E+02  1.92708821E+01  1.00356533E+00  6.87716799E+00
  16   16   4      S    16  --   1.82443919E+02  1.80663380E+01  5.22201519E-01  7.25712687E+00
  17   17   9      Sn   50  --   1.20056616E+02  4.70252287E+01 -8.66647438E-02  1.24510570E+01
  18   18   10     Sn   50  --   9.77056736E+01  4.58724113E+01 -2.41460047E-01  1.22992679E+01
  19   19   9      Sn   50  --   1.20055591E+02  4.70250738E+01 -8.66644460E-02  1.24510333E+01
  20   20   10     Sn   50  --   9.77062195E+01  4.58725139E+01 -2.41452495E-01  1.22992844E+01
  21   21   11     Gd   64  --   1.09467822E+02  6.49421075E+01 -1.00570173E+00  1.60565726E+01
  22   22   11     Gd   64  --   1.09467494E+02  6.49421090E+01 -1.00575071E+00  1.60565653E+01
  23   23   12     Gd   64  --   1.11705597E+02  6.16258901E+01 -4.57516957E-01  1.60483906E+01
  24   24   12     Gd   64  --   1.11705571E+02  6.16258860E+01 -4.57516924E-01  1.60483875E+01
  25   25   13     Tl   81  --   1.98102703E+02  7.44651021E+01 -6.50651084E-02  1.43465722E+01
  26   26   13     Tl   81  --   1.98102708E+02  7.44651012E+01 -6.50718589E-02  1.43465705E+01
  27   27   14     Tl   81  --   2.10352710E+02  8.66593108E+01 -1.58842909E+00  1.43825866E+01
  28   28   14     Tl   81  --   2.10352471E+02  8.66593073E+01 -1.58851452E+00  1.43825851E+01
------------------------------------------------------------------------------------------------
  Sum                            4.58201845E+03  1.05518033E+03 -2.53121968E-11  2.83999982E+02
```

The error bar is the root of the sum of the squares of the two changes in each element's mean. It covers the settings and the choice between these two functionals, and not the choice of how to divide space.

| Element | First run (e) | Lighter settings (e) | HSE06 (e) | ± |
| --- | --- | --- | --- | --- |
| Gd | +1.934 | +1.937 | +1.947 | 0.011 |
| Tl | +0.612 | +0.618 | +0.635 | 0.018 |
| Sn | +1.613 | +1.611 | +1.625 | 0.014 |
| S | -1.040 | -1.042 | -1.052 | 0.010 |

Hirshfeld's rule divides space otherwise. It shares the density at each point among the atoms in proportion to their free, neutral densities, and usually gives smaller charges. Here it was applied to the smooth valence density of the first run.

```
* Integrated atomic properties
# Integrable properties 1 to 4
# Id   cp   ncp   Name  Z   mult     Volume            Pop             Lap          electrons
  1    1    1      S    16  --   1.35910329E+02  1.63006672E+01 -1.06995056E+00  6.25125733E+00
  2    2    2      S    16  --   1.56279021E+02  1.58524369E+01 -7.77728527E-01  6.16716382E+00
  3    3    3      S    16  --   1.34253485E+02  1.62587131E+01 -9.47314355E-01  6.21458695E+00
  4    4    1      S    16  --   1.35910329E+02  1.63006661E+01 -1.06994947E+00  6.25125843E+00
  5    5    4      S    16  --   1.30575009E+02  1.60222673E+01 -1.28733646E+00  6.28465012E+00
  6    6    5      S    16  --   1.19088123E+02  1.61746492E+01 -1.31824593E+00  6.20813963E+00
  7    7    3      S    16  --   1.34253485E+02  1.62587126E+01 -9.47314611E-01  6.21458553E+00
  8    8    6      S    16  --   1.35318783E+02  1.76626437E+01 -9.38344903E-01  6.21032593E+00
  9    9    7      S    16  --   1.20617175E+02  1.63950413E+01 -1.17958406E+00  6.16963008E+00
  10   10   7      S    16  --   1.20617175E+02  1.63950401E+01 -1.17958396E+00  6.16963157E+00
  11   11   8      S    16  --   1.55177667E+02  1.68167461E+01 -7.51518050E-01  6.28969482E+00
  12   12   6      S    16  --   1.35318783E+02  1.76626437E+01 -9.38345248E-01  6.21032730E+00
  13   13   8      S    16  --   1.55177667E+02  1.68167447E+01 -7.51517576E-01  6.28969546E+00
  14   14   5      S    16  --   1.19088123E+02  1.61746479E+01 -1.31824472E+00  6.20814128E+00
  15   15   2      S    16  --   1.56279021E+02  1.58524365E+01 -7.77727993E-01  6.16716317E+00
  16   16   4      S    16  --   1.30575009E+02  1.60222693E+01 -1.28733523E+00  6.28464949E+00
  17   17   9      Sn   50  --   1.85931790E+02  4.79364050E+01  1.03434697E+00  1.36382738E+01
  18   18   10     Sn   50  --   1.53076447E+02  5.30959711E+01  1.28393758E+00  1.36388949E+01
  19   19   9      Sn   50  --   1.85931790E+02  4.79364036E+01  1.03434765E+00  1.36382740E+01
  20   20   10     Sn   50  --   1.53076447E+02  5.30959696E+01  1.28393774E+00  1.36388936E+01
  21   21   11     Gd   64  --   1.91592725E+02  1.54384766E+02  2.28764925E+00  1.76976535E+01
  22   22   11     Gd   64  --   1.91592725E+02  1.54384764E+02  2.28764911E+00  1.76976546E+01
  23   23   12     Gd   64  --   1.97296407E+02  6.22179674E+01  2.46187469E+00  1.76763626E+01
  24   24   12     Gd   64  --   1.97296407E+02  6.22179660E+01  2.46187724E+00  1.76763664E+01
  25   25   13     Tl   81  --   2.35393293E+02  8.24108018E+01  6.25227894E-01  1.47722444E+01
  26   26   13     Tl   81  --   2.35393293E+02  8.24108015E+01  6.25228185E-01  1.47722449E+01
  27   27   14     Tl   81  --   2.40498972E+02  7.89100437E+01  5.76982640E-01  1.47811203E+01
  28   28   14     Tl   81  --   2.40498972E+02  7.89100419E+01  5.76982715E-01  1.47811214E+01
------------------------------------------------------------------------------------------------
  Sum                            4.58201845E+03  1.22087823E+03  6.73528344E-10  2.84000005E+02
```

critic2 took 17.5 s, reading the grids included, with 16 threads (AMD EPYC).

| Element | Valence | Mean N | Hirshfeld charge (e) | Bader charge (e) |
| --- | --- | --- | --- | --- |
| Gd | 18 | 17.687 | +0.313 | +1.934 |
| Tl | 15 | 14.777 | +0.223 | +0.612 |
| Sn | 14 | 13.639 | +0.361 | +1.613 |
| S | 6 | 6.224 | -0.224 | -1.040 |

The nominal charges are oxidation states that were assumed with the composition, and not calculated, so they need not be this structure's. Against them the mean Bader charges are Gd +1.93 for +3 (64%), Tl +0.61 for +1 (61%), Sn +1.61 for +4 (40%) and S -1.04 for -2 (52%).

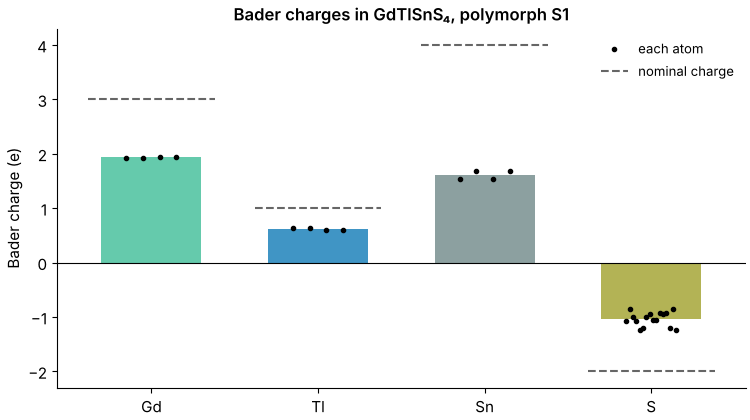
The Bader charge of each atom (dots) and each element's mean (bars), with the assumed nominal charges (dashed).

Neighbours are pairs with no third atom in the sphere that they span, and within 1.2 times either atom's nearest distance, with each distance scaled by the two covalent radii. A contact with under a fifth of the density of the densest one between the same elements is left out, as is one whose line dips twice. Along each pair's straight line the density of all electrons was interpolated, and its least value found. That lies close to the bond critical point of an unbent bond. It is low where closed shells touch, and higher where electrons are shared. Its place divides the distance into two radii.

| Pair | Distance (Å) | In the cell | Least density (e/Å³) | First radius (Å) | Second radius (Å) |
| --- | --- | --- | --- | --- | --- |
| Sn1–S8 | 2.370 | 2 | 0.614 | 1.14 | 1.23 |
| Sn1–S3 | 2.385 | 2 | 0.603 | 1.14 | 1.24 |
| Sn1–S2 | 2.451 | 4 | 0.535 | 1.18 | 1.27 |
| Sn2–S1 | 2.498 | 2 | 0.498 | 1.17 | 1.32 |
| Sn2–S6 | 2.557 | 4 | 0.450 | 1.20 | 1.36 |
| Sn2–S5 | 2.576 | 2 | 0.427 | 1.21 | 1.37 |
| Sn2–S7 | 2.577 | 4 | 0.428 | 1.21 | 1.37 |
| Gd1–S4 | 2.781 | 4 | 0.291 | 1.36 | 1.42 |
| Gd2–S4 | 2.804 | 4 | 0.278 | 1.37 | 1.43 |
| Gd2–S1 | 2.811 | 4 | 0.283 | 1.35 | 1.46 |
| Gd2–S5 | 2.869 | 4 | 0.241 | 1.38 | 1.49 |
| Gd1–S5 | 2.876 | 4 | 0.237 | 1.38 | 1.50 |
| Gd1–S3 | 2.891 | 4 | 0.237 | 1.39 | 1.50 |
| Gd1–S7 | 2.905 | 2 | 0.220 | 1.39 | 1.51 |
| Gd1–S6 | 2.986 | 2 | 0.201 | 1.43 | 1.55 |
| Gd2–S7 | 3.013 | 2 | 0.183 | 1.45 | 1.57 |
| Gd2–S7 | 3.264 | 2 | 0.106 | 1.53 | 1.73 |
| Tl1–S6 | 3.072 | 2 | 0.171 | 1.51 | 1.57 |
| Tl2–S8 | 3.073 | 4 | 0.177 | 1.51 | 1.57 |
| Tl1–S1 | 3.149 | 4 | 0.147 | 1.54 | 1.61 |
| Tl1–S2 | 3.187 | 2 | 0.129 | 1.59 | 1.59 |
| Tl1–S8 | 3.214 | 4 | 0.129 | 1.61 | 1.61 |
| Tl2–S2 | 3.323 | 2 | 0.111 | 1.63 | 1.69 |
| Tl2–S3 | 3.348 | 4 | 0.102 | 1.64 | 1.71 |
| Gd1–Gd1 | 3.804 | 2 | 0.072 | 1.90 | 1.90 |
| Gd2–Gd2 | 3.804 | 2 | 0.075 | 1.90 | 1.90 |
| Gd1–Gd2 | 3.937 | 2 | 0.074 | 2.01 | 1.93 |
| Tl2–Sn1 | 3.876 | 4 | 0.066 | 1.86 | 2.02 |
| Tl1–Tl2 | 3.702 | 2 | 0.063 | 1.81 | 1.89 |
| Tl1–Tl1 | 3.804 | 2 | 0.050 | 1.90 | 1.90 |
| Tl2–Tl2 | 3.804 | 2 | 0.050 | 1.90 | 1.90 |

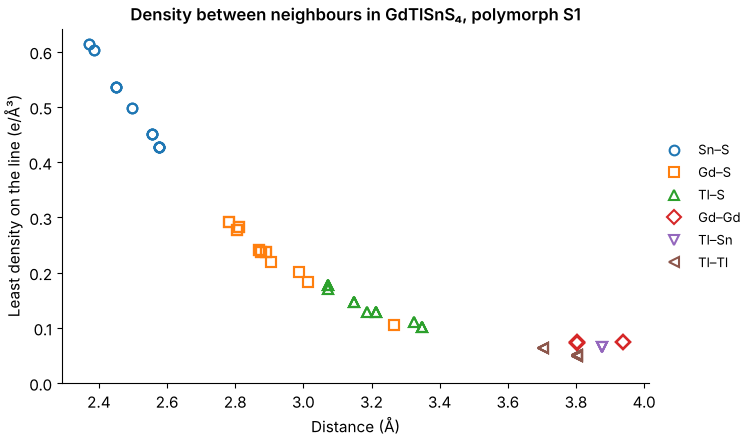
The least electron density on the straight line between each pair of neighbours, against their distance.

This is the density in e/Å³ along the densest contact of each pair of elements, against the share of the way from the first atom to the second.

| Share | Sn–S, 2.37 Å | Gd–S, 2.78 Å | Tl–S, 3.07 Å | Gd–Gd, 3.80 Å | Tl–Sn, 3.88 Å | Tl–Tl, 3.70 Å |
| --- | --- | --- | --- | --- | --- | --- |
| 0.15 | 26.7 | 23 | 17.1 | 6.34 | 8.32 | 9.72 |
| 0.20 | 14.9 | 6.92 | 6.78 | 2.41 | 2.51 | 3.1 |
| 0.25 | 6.42 | 3.32 | 2.61 | 0.887 | 0.851 | 1.09 |
| 0.30 | 2.68 | 1.69 | 1.08 | 0.332 | 0.343 | 0.454 |
| 0.35 | 1.27 | 0.842 | 0.513 | 0.147 | 0.162 | 0.214 |
| 0.40 | 0.782 | 0.463 | 0.283 | 0.0926 | 0.0939 | 0.114 |
| 0.45 | 0.631 | 0.315 | 0.194 | 0.0779 | 0.0696 | 0.0726 |
| 0.50 | 0.619 | 0.294 | 0.178 | 0.0753 | 0.0672 | 0.0629 |
| 0.55 | 0.68 | 0.347 | 0.212 | 0.0779 | 0.079 | 0.0784 |
| 0.60 | 0.796 | 0.463 | 0.295 | 0.0926 | 0.106 | 0.126 |
| 0.65 | 0.953 | 0.646 | 0.446 | 0.147 | 0.157 | 0.231 |
| 0.70 | 1.13 | 0.891 | 0.683 | 0.332 | 0.265 | 0.475 |
| 0.75 | 1.34 | 1.17 | 0.994 | 0.887 | 0.559 | 1.11 |
| 0.80 | 2.13 | 1.5 | 1.33 | 2.41 | 1.7 | 3.1 |
| 0.85 | 7.77 | 3.57 | 2.38 | 6.34 | 6.97 | 9.72 |

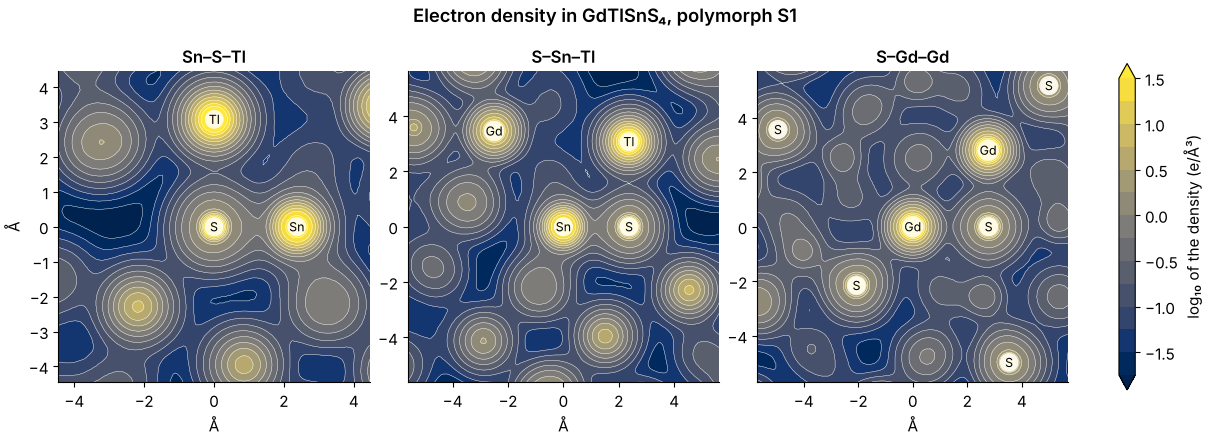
The density of all electrons in planes through Sn–S–Tl, S–Sn–Tl and S–Gd–Gd, with contours a quarter of a decade apart. Atoms within 0.35 Å of a plane are labelled.

The electron localisation function, ELF, is near 1 where electrons pair, 0.5 in a uniform gas, and near 0 between closed shells. It was found from the smooth valence orbitals, as the mean of the two spins', on a grid of 24×70×96 points, so it is only qualitative near a nucleus, and means nothing inside the cores. These are its values along the same lines.

| Share | Sn–S | Gd–S | Tl–S | Gd–Gd | Tl–Sn | Tl–Tl |
| --- | --- | --- | --- | --- | --- | --- |
| 0.25 | 0.10 | 0.80 | 0.23 | 0.61 | 0.38 | 0.39 |
| 0.30 | 0.21 | 0.73 | 0.35 | 0.26 | 0.33 | 0.41 |
| 0.35 | 0.30 | 0.54 | 0.33 | 0.06 | 0.20 | 0.35 |
| 0.40 | 0.35 | 0.27 | 0.22 | 0.04 | 0.10 | 0.23 |
| 0.45 | 0.42 | 0.15 | 0.15 | 0.05 | 0.06 | 0.10 |
| 0.50 | 0.56 | 0.25 | 0.20 | 0.06 | 0.07 | 0.07 |
| 0.55 | 0.72 | 0.53 | 0.41 | 0.05 | 0.10 | 0.15 |
| 0.60 | 0.79 | 0.76 | 0.69 | 0.04 | 0.15 | 0.34 |
| 0.65 | 0.80 | 0.85 | 0.83 | 0.06 | 0.20 | 0.42 |
| 0.70 | 0.77 | 0.86 | 0.88 | 0.26 | 0.22 | 0.45 |
| 0.75 | 0.68 | 0.84 | 0.88 | 0.61 | 0.29 | 0.41 |

| Pair | Mean ELF where the density is least |
| --- | --- |
| Sn–S | 0.46 |
| Gd–S | 0.17 |
| Tl–S | 0.13 |
| Gd–Gd | 0.06 |
| Tl–Sn | 0.06 |
| Tl–Tl | 0.05 |

Its maxima above 0.6 that lie over 0.45 Å from every nucleus mark bonding pairs, lone pairs, or the closed outer shell of an anion or a cation. One this close to a heavy atom can lie inside its core. In a void with almost no density the function is unreliable. Those over 0.5 Å beyond the nearest atom's covalent radius aren't listed. This is the highest beside each site.

| Nearest site | ELF | Fractional position | Distance (Å) | Next nearest | Its distance (Å) |
| --- | --- | --- | --- | --- | --- |
| S2 | 0.93 | 0.500 0.714 0.688 | 0.87 | Sn1 | 2.82 |
| S3 | 0.92 | 0.000 0.329 0.688 | 0.79 | Sn1 | 2.71 |
| S6 | 0.92 | 0.500 0.157 0.740 | 0.86 | Tl1 | 2.40 |
| S7 | 0.90 | 0.500 0.486 0.979 | 0.86 | Gd1 | 2.14 |
| S1 | 0.90 | 0.208 0.871 0.833 | 0.87 | Gd2 | 2.04 |
| S8 | 0.90 | 0.125 0.986 0.542 | 0.83 | Tl1 | 2.49 |
| S4 | 0.90 | 0.000 0.129 0.208 | 0.91 | Sn1 | 2.80 |
| S5 | 0.89 | 0.833 0.314 0.990 | 0.87 | Gd2 | 2.04 |
| Gd2 | 0.82 | 0.500 0.757 0.875 | 0.65 | S4 | 2.54 |
| Gd1 | 0.82 | 0.500 0.457 0.812 | 0.65 | S3 | 2.57 |

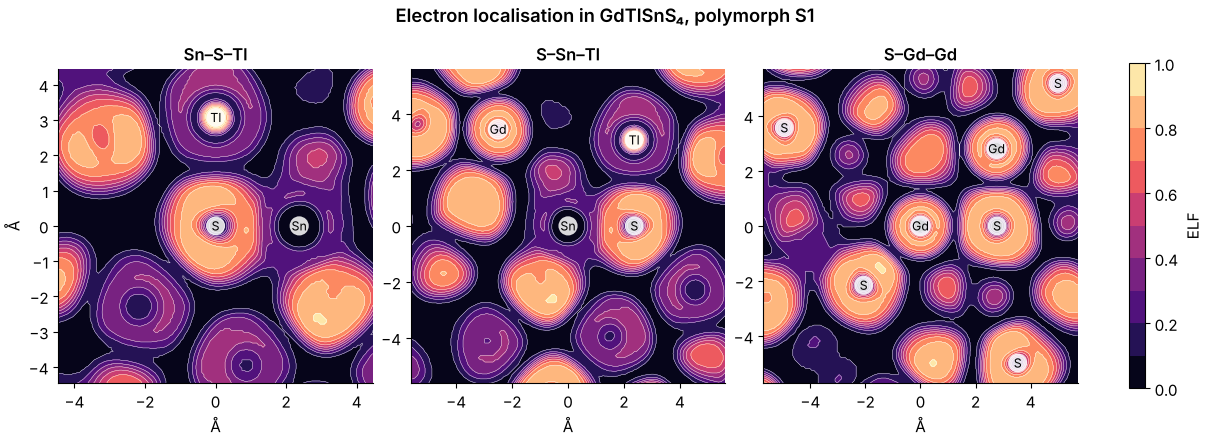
The electron localisation function of the valence electrons in planes through Sn–S–Tl, S–Sn–Tl and S–Gd–Gd. Atoms within 0.35 Å of a plane are labelled, and values inside their cores mean nothing. Any specks or ragged edges where the density is low are numerical noise.

VASP averages an electron's electrostatic energy in the smooth density over a small sphere round each nucleus. Between atoms of one element, a lower energy tends to bind the core electrons more tightly. It isn't a core level, which also feels exchange and correlation, and the true shape of the atom's own shells inside its sphere. So calculated core levels can split by more or less. These are VASP's values in eV, with the atoms in order of atomic number.

```
 average (electrostatic) potential at core
       1-139.3129       2-140.4186       3-139.7014       4-139.3129       5-138.9163
       6-139.5778       7-139.7014       8-139.4862       9-139.5945      10-139.5945
      11-139.4728      12-139.4862      13-139.4728      14-139.5778      15-140.4186
      16-138.9164      17 -82.4560      18 -81.9920      19 -82.4560      20 -81.9919
      21 -86.9580      22 -86.9579      23 -86.9731      24 -86.9731      25 -54.0418
      26 -54.0418      27 -54.1668      28 -54.1668
```

| Site | Energy at the core (eV) | Below the element's mean (eV) | Madelung potential of the Bader charges (V) | Of the nominal charges (V) |
| --- | --- | --- | --- | --- |
| Gd1 | -86.958 | -0.01 | -14.94 | -24.32 |
| Gd2 | -86.973 | +0.01 | -14.96 | -23.93 |
| Tl1 | -54.042 | -0.06 | -6.84 | -12.89 |
| Tl2 | -54.167 | +0.06 | -5.34 | -9.72 |
| Sn1 | -82.456 | +0.23 | -13.17 | -31.38 |
| Sn2 | -81.992 | -0.23 | -14.67 | -31.81 |
| S1 | -139.313 | -0.25 | +9.52 | +17.55 |
| S2 | -140.419 | +0.86 | +7.38 | +18.83 |
| S3 | -139.701 | +0.14 | +9.07 | +18.53 |
| S4 | -138.916 | -0.64 | +11.65 | +17.99 |
| S5 | -139.578 | +0.02 | +12.67 | +21.66 |
| S6 | -139.486 | -0.07 | +8.25 | +18.12 |
| S7 | -139.595 | +0.03 | +10.78 | +21.78 |
| S8 | -139.473 | -0.09 | +7.27 | +16.16 |

The Madelung potentials are Ewald sums over point charges at the other nuclei. A higher one binds electrons more tightly, but it leaves out the atom's own charge and the shapes of its neighbours, so it need not follow small shifts. Their energy, E = ½ Σ qV, is -6.84 eV per atom with the Bader charges and -25.76 with the nominal ones.

## Elastic constants of GdTlSnS4, polymorph S1

The elastic tensor says how hard the crystal is to deform in each way, and so whether it is mechanically stable, how stiff a polycrystal or a film of it would be, and how fast sound travels in it. It is found here by straining the cell a little, relaxing the atoms and reading the stress.

### The set-up

The calculations are in VASP, with the projector augmented-wave method, plane waves up to 600 eV and r²SCAN+rVV10 with a Hubbard U of 4.9 eV on Gd's f shell (from linear response). The cell has 28 atoms, and its k-mesh is 5×2×2, centred on Γ. There is no spin–orbit coupling. Every distorted cell keeps that mesh and the same Fourier grids, of which the finer is 60×162×240, so that the errors of the grids cancel between cells. VASP calculates one fixed geometry at a time, which is called a point, and a quasi-Newton optimiser outside it moves the atoms between points, with a first guess at the curvatures that it corrects as it goes. The U comes from a separate calculation on this compound, and is held fixed as the cell is strained. No error bar here covers its uncertainty. The spins are in the lowest collinear order that was found for this structure. The cell's moment is 0.00 μB, and the moments within the atoms' spheres are 7.04, 7.04, -7.04, -7.04 μB on Gd.

The U and these settings move the minimum a little, so the cell was relaxed again, from where an earlier relaxation had ended, and then the atoms alone. The points' volumes were 678.99, 692.65, 681.56, 681.69, 681.69, 681.69, 681.69, 681.69, 681.69, 681.69, 681.69, 681.69, 681.69, 681.69, 681.69, 681.69, 681.69, 681.69, 681.69, 681.69, 681.69, 681.69, 681.69 and 681.69 Å³. The second is a deliberate change, which tests the stress against the energy. A soft crystal's stress depends strongly on where its atoms sit, so the limit on forces is 3 meV/Å, or 6 after eight points. A relaxation that never meets its limits ends by calculating its best geometry again. VASP's input for the last of these points was:

```
ENCUT = 600
PREC = Normal
LASPH = True
GGA_COMPAT = False
LMAXMIX = 6
LREAL = False
ISIF = 2
ALGO = Normal
EDIFF = 1.4e-06
NELM = 100
NELMIN = 14
NBANDS = 180
ISMEAR = 0
SIGMA = 0.03
NGXF = 60
NGYF = 162
NGZF = 240
NGX = 24
NGY = 72
NGZ = 100
AMIX = 0.2
AMIX_MAG = 0.6
BMIX_MAG = 0.3
AMIN = 0.03
ISPIN = 2
MAGMOM = 0.0 0.0 0.0 0.0 0.0 0.0 0.0 0.0 0.0 0.0 0.0 0.0 0.0 0.0 0.0 0.0 0.0 0.0 0.0 0.0 6.448 6.448 -6.447 -6.447 0.0 0.0 0.0 0.0
LDAU = True
LDAUTYPE = 2
LDAUL = -1 -1 3 -1
LDAUU = 0.0 0.0 4.9 0.0
LDAUJ = 0 0 0 0
METAGGA = R2SCAN
LUSE_VDW = True
IVDW_NL = 2
BPARAM = 11.95
CPARAM = 0.0093
```

The run was last resumed at point 8, which starts the electrons afresh. There they settled in these cycles, whose columns are the step, the energy in eV, its change, the change of the band energy, the number of evaluations, and the residuals of the orbitals and of the density:

```
DAV:   1     0.458025804983E+04    0.45803E+04   -0.11368E+05 15508   0.709E+03
DAV:   2     0.139949991919E+04   -0.31808E+04   -0.28135E+04 14636   0.186E+03
DAV:   3    -0.214927550517E+02   -0.14210E+04   -0.13133E+04 15716   0.625E+02
DAV:   4    -0.531101481484E+03   -0.50961E+03   -0.47627E+03 16992   0.406E+02
DAV:   5    -0.637906341658E+03   -0.10680E+03   -0.10434E+03 16704   0.253E+02
DAV:   6    -0.660754741380E+03   -0.22848E+02   -0.22517E+02 17280   0.117E+02    0.369E+02
DAV:   7    -0.616975680439E+03    0.43779E+02   -0.97896E+01 15000   0.132E+02    0.135E+02
DAV:   8    -0.623679313409E+03   -0.67036E+01   -0.37656E+01 17264   0.424E+01    0.119E+02
DAV:   9    -0.624937256763E+03   -0.12579E+01   -0.13339E+01 17280   0.317E+01    0.663E+01
DAV:  10    -0.625446499992E+03   -0.50924E+00   -0.45783E+00 17160   0.163E+01    0.426E+01
DAV:  11    -0.625624770999E+03   -0.17827E+00   -0.16399E+00 17280   0.102E+01    0.176E+01
DAV:  12    -0.625651745210E+03   -0.26974E-01   -0.63842E-01 17256   0.598E+00    0.174E+01
DAV:  13    -0.625675463782E+03   -0.23719E-01   -0.34517E-01 17240   0.421E+00    0.272E+00
DAV:  14    -0.625685343011E+03   -0.98792E-02   -0.23867E-01 17280   0.295E+00    0.570E+00
DAV:  15    -0.625697658341E+03   -0.12315E-01   -0.15501E-01 17280   0.234E+00    0.164E+00
DAV:  16    -0.625708005100E+03   -0.10347E-01   -0.10682E-01 17184   0.191E+00    0.120E+00
DAV:  17    -0.625715055372E+03   -0.70503E-02   -0.74004E-02 17280   0.167E+00    0.114E+00
DAV:  18    -0.625720312004E+03   -0.52566E-02   -0.53316E-02 17264   0.133E+00    0.723E-01
DAV:  19    -0.625724098646E+03   -0.37866E-02   -0.38164E-02 17280   0.116E+00    0.417E-01
DAV:  20    -0.625726901355E+03   -0.28027E-02   -0.28203E-02 17280   0.968E-01    0.266E-01
DAV:  21    -0.625728984230E+03   -0.20829E-02   -0.20695E-02 17280   0.852E-01    0.109E-01
DAV:  22    -0.625730517805E+03   -0.15336E-02   -0.15355E-02 17280   0.713E-01    0.200E-01
DAV:  23    -0.625731668772E+03   -0.11510E-02   -0.11526E-02 17280   0.610E-01    0.210E-01
DAV:  24    -0.625732545426E+03   -0.87665E-03   -0.87127E-03 17280   0.528E-01    0.169E-01
DAV:  25    -0.625733182783E+03   -0.63736E-03   -0.64738E-03 17280   0.459E-01    0.161E-01
DAV:  26    -0.625733661069E+03   -0.47829E-03   -0.48432E-03 17280   0.386E-01    0.171E-01
DAV:  27    -0.625734018619E+03   -0.35755E-03   -0.36231E-03 17280   0.338E-01    0.175E-01
DAV:  28    -0.625734283757E+03   -0.26514E-03   -0.27297E-03 17280   0.290E-01    0.173E-01
DAV:  29    -0.625734481719E+03   -0.19796E-03   -0.20428E-03 17280   0.252E-01    0.166E-01
DAV:  30    -0.625734611923E+03   -0.13020E-03   -0.15822E-03 16776   0.235E-01    0.159E-01
DAV:  31    -0.625734715171E+03   -0.10325E-03   -0.11356E-03 16888   0.190E-01    0.134E-01
DAV:  32    -0.625734795591E+03   -0.80420E-04   -0.83210E-04 17232   0.162E-01    0.119E-01
DAV:  33    -0.625734857176E+03   -0.61585E-04   -0.62492E-04 17000   0.136E-01    0.105E-01
DAV:  34    -0.625734903504E+03   -0.46329E-04   -0.47729E-04 16688   0.120E-01    0.943E-02
DAV:  35    -0.625734937866E+03   -0.34362E-04   -0.36215E-04 16672   0.105E-01    0.932E-02
DAV:  36    -0.625734965307E+03   -0.27440E-04   -0.27414E-04 16552   0.903E-02    0.100E-01
DAV:  37    -0.625734986160E+03   -0.20853E-04   -0.20733E-04 15704   0.764E-02    0.928E-02
DAV:  38    -0.625735002126E+03   -0.15966E-04   -0.15735E-04 14352   0.666E-02    0.917E-02
DAV:  39    -0.625735014118E+03   -0.11992E-04   -0.11990E-04 13848   0.572E-02    0.884E-02
DAV:  40    -0.625735023285E+03   -0.91667E-05   -0.90557E-05 12552   0.501E-02    0.894E-02
DAV:  41    -0.625735030453E+03   -0.71685E-05   -0.69660E-05 11904   0.426E-02    0.826E-02
DAV:  42    -0.625735035782E+03   -0.53283E-05   -0.52298E-05 10488   0.393E-02    0.826E-02
DAV:  43    -0.625735039774E+03   -0.39924E-05   -0.39739E-05  9768   0.310E-02    0.817E-02
DAV:  44    -0.625735042777E+03   -0.30033E-05   -0.29962E-05  8856   0.299E-02    0.813E-02
DAV:  45    -0.625735045070E+03   -0.22924E-05   -0.22737E-05  8256   0.241E-02    0.810E-02
DAV:  46    -0.625735046820E+03   -0.17508E-05   -0.17260E-05  7728   0.237E-02    0.810E-02
DAV:  47    -0.625735048165E+03   -0.13446E-05   -0.13354E-05  7608   0.193E-02
```

For each point the next listing has VASP's last cycle, its energy in eV and its stress, and then the largest force. The stress is in kbar, in the order xx, yy, zz, xy, yz, zx, and is positive in compression. Below, stresses are multiplied by −0.1, to be in GPa and positive in tension, and are put in the order xx, yy, zz, yz, xz, xy.

```
point 1
DAV:  48    -0.625719794851E+03   -0.12209E-05   -0.93114E-06  7488   0.201E-02
   1 F= -.62571979E+03 E0= -.62571979E+03  d E =-.151427E-93  mag=     0.0000
  in kB       1.16863     2.39757     0.39257     0.00000     0.00000     0.00000
  largest force 159.4 meV/Å
point 2
DAV:  35    -0.625695059326E+03   -0.11782E-05   -0.11781E-05  8184   0.180E-02
   1 F= -.62569506E+03 E0= -.62569506E+03  d E =-.928772E-66  mag=    -0.0000
  in kB      -7.81004    -6.34637    -8.53075     0.00000     0.00000     0.00000
  largest force 165.9 meV/Å
point 3
DAV:  40    -0.625734704019E+03   -0.11226E-05   -0.92333E-06  7704   0.151E-02
   1 F= -.62573470E+03 E0= -.62573470E+03  d E =-.744028E-60  mag=    -0.0000
  in kB      -1.98894    -2.19278    -1.81066     0.00000     0.00000     0.00000
  largest force 39.9 meV/Å
point 4
DAV:  32    -0.625734885779E+03    0.88090E-06   -0.32356E-06  7288   0.137E-02
   1 F= -.62573489E+03 E0= -.62573489E+03  d E =-.125339E-59  mag=    -0.0000
  in kB      -1.77695    -1.83089    -1.78286     0.00000     0.00000     0.00000
  largest force 9.5 meV/Å
point 5
DAV:   6    -0.625734938464E+03   -0.67012E-07   -0.92140E-07  6448   0.135E-02
   1 F= -.62573494E+03 E0= -.62573494E+03  d E =-.130249E-59  mag=    -0.0000
  in kB      -1.87091    -1.91631    -1.95898     0.00000     0.00000     0.00000
  largest force 15.8 meV/Å
point 6
DAV:  26    -0.625735056585E+03   -0.11772E-05   -0.11347E-05  7392   0.160E-02
   1 F= -.62573506E+03 E0= -.62573506E+03  d E =-.248367E-59  mag=    -0.0000
  in kB      -1.84851    -2.02042    -2.03032     0.00000     0.00000     0.00000
  largest force 18.9 meV/Å
point 7
DAV:  23    -0.625735069813E+03   -0.11828E-05   -0.12396E-05  7240   0.154E-02
   1 F= -.62573507E+03 E0= -.62573507E+03  d E =-.645584E-59  mag=    -0.0000
  in kB      -1.85084    -1.89439    -2.00561     0.00000     0.00000     0.00000
  largest force 20.0 meV/Å
point 8
DAV:  47    -0.625735048165E+03   -0.13446E-05   -0.13354E-05  7608   0.193E-02
   1 F= -.62573505E+03 E0= -.62573505E+03  d E =-.413485E-86  mag=    -0.0000
  in kB      -1.38883    -1.64430    -1.61600     0.00000     0.00000     0.00000
  largest force 7.0 meV/Å
point 9
DAV:  18    -0.625735099659E+03   -0.11184E-05   -0.10821E-05  7536   0.163E-02
   1 F= -.62573510E+03 E0= -.62573510E+03  d E =-.166772E-59  mag=    -0.0000
  in kB      -1.85592    -2.00778    -1.99372     0.00000     0.00000     0.00000
  largest force 12.0 meV/Å
point 10
DAV:  17    -0.625735100515E+03   -0.11384E-05   -0.11539E-05  7488   0.171E-02
   1 F= -.62573510E+03 E0= -.62573510E+03  d E =-.280916E-58  mag=    -0.0000
  in kB      -1.86242    -2.07739    -2.00159     0.00000     0.00000     0.00000
  largest force 17.1 meV/Å
point 11
DAV:  14    -0.625735091259E+03   -0.12396E-05   -0.12272E-05  7464   0.176E-02
   1 F= -.62573509E+03 E0= -.62573509E+03  d E =-.201860E-57  mag=    -0.0000
  in kB      -1.86297    -2.00918    -2.03463     0.00000     0.00000     0.00000
  largest force 12.6 meV/Å
point 12
DAV:  14    -0.625735094195E+03   -0.50171E-06   -0.51395E-06  6912   0.140E-02
   1 F= -.62573509E+03 E0= -.62573509E+03  d E =-.262620E-57  mag=    -0.0000
  in kB      -1.85072    -1.97031    -1.95758     0.00000     0.00000     0.00000
  largest force 16.0 meV/Å
point 13
DAV:  14    -0.625735041213E+03   -0.27075E-06   -0.28622E-06  7560   0.120E-02
   1 F= -.62573504E+03 E0= -.62573504E+03  d E =-.103943E-56  mag=    -0.0000
  in kB      -1.85870    -1.93979    -1.90399     0.00000     0.00000     0.00000
  largest force 5.3 meV/Å
point 14
DAV:  14    -0.625735091869E+03   -0.47201E-06   -0.49112E-06  7104   0.134E-02
   1 F= -.62573509E+03 E0= -.62573509E+03  d E =-.977672E-57  mag=    -0.0000
  in kB      -1.86495    -2.01253    -1.98097     0.00000     0.00000     0.00000
  largest force 16.2 meV/Å
point 15
DAV:  16    -0.625735094967E+03   -0.13461E-05   -0.13395E-05  7512   0.170E-02
   1 F= -.62573509E+03 E0= -.62573509E+03  d E =-.731131E-57  mag=    -0.0000
  in kB      -1.87531    -2.03810    -2.01858     0.00000     0.00000     0.00000
  largest force 16.5 meV/Å
point 16
DAV:  15    -0.625735099703E+03   -0.10980E-05   -0.10893E-05  6880   0.171E-02
   1 F= -.62573510E+03 E0= -.62573510E+03  d E =-.666084E-57  mag=    -0.0000
  in kB      -1.84794    -2.00839    -1.99239     0.00000     0.00000     0.00000
  largest force 16.8 meV/Å
point 17
DAV:  14    -0.625735098744E+03   -0.26868E-06   -0.29324E-06  6096   0.123E-02
   1 F= -.62573510E+03 E0= -.62573510E+03  d E =-.141594E-56  mag=    -0.0000
  in kB      -1.87251    -2.01685    -1.98925     0.00000     0.00000     0.00000
  largest force 10.2 meV/Å
point 18
DAV:  14    -0.625735090831E+03   -0.90251E-07   -0.96275E-07  5424   0.111E-02
   1 F= -.62573509E+03 E0= -.62573509E+03  d E =-.124388E-56  mag=    -0.0000
  in kB      -1.88032    -2.01232    -1.97543     0.00000     0.00000     0.00000
  largest force 4.7 meV/Å
point 19
DAV:  19    -0.625733979357E+03   -0.11753E-05   -0.11595E-05  7632   0.158E-02
   1 F= -.62573398E+03 E0= -.62573398E+03  d E =-.915029E-57  mag=    -0.0000
  in kB      -2.07297    -2.12418    -2.02043     0.00000     0.00000     0.00000
  largest force 34.1 meV/Å
point 20
DAV:  18    -0.625735048112E+03   -0.11216E-05   -0.11595E-05  7320   0.140E-02
   1 F= -.62573505E+03 E0= -.62573505E+03  d E =-.164038E-56  mag=    -0.0000
  in kB      -1.91474    -2.04320    -2.00432     0.00000     0.00000     0.00000
  largest force 16.4 meV/Å
point 21
DAV:  14    -0.625734955437E+03   -0.87651E-06   -0.84737E-06  7440   0.141E-02
   1 F= -.62573496E+03 E0= -.62573496E+03  d E =-.837383E-57  mag=    -0.0000
  in kB      -1.92166    -2.09269    -2.02655     0.00000     0.00000     0.00000
  largest force 20.6 meV/Å
point 22
DAV:  14    -0.625735049026E+03   -0.38464E-06   -0.36475E-06  6104   0.130E-02
   1 F= -.62573505E+03 E0= -.62573505E+03  d E =-.144072E-56  mag=    -0.0000
  in kB      -1.90908    -2.04925    -2.01000     0.00000     0.00000     0.00000
  largest force 7.0 meV/Å
point 23
DAV:  14    -0.625735088793E+03   -0.59043E-06   -0.54691E-06  7320   0.132E-02
   1 F= -.62573509E+03 E0= -.62573509E+03  d E =-.171113E-56  mag=    -0.0000
  in kB      -1.88975    -2.02189    -1.98632     0.00000     0.00000     0.00000
  largest force 10.7 meV/Å
point 24
DAV:  14    -0.625735090317E+03   -0.35798E-08   -0.30820E-07  4784   0.910E-03
   1 F= -.62573509E+03 E0= -.62573509E+03  d E =-.180874E-56  mag=    -0.0000
  in kB      -1.87835    -2.00995    -1.97448     0.00000     0.00000     0.00000
  largest force 5.1 meV/Å
```

The last point's cell, and its atoms' positions in Å and forces in eV/Å, follow. The atoms are in the order 16 S, 4 Sn, 4 Gd and 4 Tl.

```
  volume of cell :      681.69
      direct lattice vectors                 reciprocal lattice vectors
     3.808439600  0.000000000  0.000000000     0.262574730  0.000000000 -0.000000000
     0.000000000  0.000000000 11.225892100    -0.000000000  0.000000000  0.089079780
     0.000000000-15.944767100  0.000000000     0.000000000 -0.062716501  0.000000000

 POSITION                                       TOTAL-FORCE (eV/Angst)
 -----------------------------------------------------------------------------------
      0.00000    -13.04770     10.05490        -0.000000      0.000733     -0.000647
      1.90422     -5.78329      2.13693        -0.000000      0.002392     -0.000918
      0.00000    -11.41544      4.32983         0.000000     -0.000076     -0.001410
      0.00000     -2.89707      4.44195         0.000000     -0.000733     -0.000647
      0.00000    -13.52616      6.87652         0.000000      0.000007     -0.000662
      0.00000     -0.75403      9.03310        -0.000000      0.001003     -0.000393
      0.00000     -4.52933      9.94278        -0.000000      0.000076     -0.001410
      1.90422    -12.62726      2.02409        -0.000000     -0.001164     -0.000462
      1.90422    -15.68235      0.43072         0.000000     -0.000679     -0.000868
      1.90422     -0.26242      6.04366        -0.000000      0.000679     -0.000868
      0.00000     -8.07355     10.71074         0.000000     -0.000145      0.000586
      1.90422     -3.31751      7.63704        -0.000000      0.001164     -0.000462
      0.00000     -7.87122      5.09779         0.000000      0.000145      0.000586
      0.00000    -15.19074      3.42015        -0.000000     -0.001003     -0.000393
      1.90422    -10.16148      7.74987        -0.000000     -0.002392     -0.000918
      0.00000     -2.41860      1.26357         0.000000     -0.000007     -0.000662
      0.00000     -9.96321      6.21919        -0.000000      0.000494     -0.000760
      0.00000    -14.07217      1.10127         0.000000      0.001163     -0.000459
      0.00000     -5.98156      0.60624        -0.000000     -0.000494     -0.000760
      0.00000     -1.87260      6.71422         0.000000     -0.001163     -0.000459
      1.90422    -13.54295      4.82861        -0.000000     -0.001917      0.004761
      1.90422     -2.40182     10.44156        -0.000000      0.001917      0.004761
      1.90422     -1.36099      3.03600         0.000000      0.000871      0.001195
      1.90422    -14.58378      8.64894         0.000000     -0.000871      0.001195
      1.90422     -5.28050      5.28008        -0.000000     -0.001734      0.000983
      1.90422    -10.66426     10.89303        -0.000000      0.001734      0.000983
      1.90422     -9.00402      2.97222         0.000000      0.002885     -0.000945
      1.90422     -6.94075      8.58517         0.000000     -0.002885     -0.000945
 -----------------------------------------------------------------------------------
    total drift:                                0.000000      0.000005      0.009930
```

This is the unstrained structure of polymorph S1. Reduced by its symmetry, with the conventional cell in Å and degrees and one atom of each site, it is:

```
Pmc21; a 3.808, b 15.945, c 11.226, α 90.0, β 90.0, γ 90.0
Gd 2b 0.500 0.151 0.430
Gd 2b 0.500 0.915 0.270
Tl 2b 0.500 0.669 0.470
Tl 2b 0.500 0.435 0.265
Sn 2a 0.000 0.375 0.554
Sn 2a 0.000 0.117 0.098
S 2a 0.000 0.182 0.896
S 2b 0.500 0.637 0.190
S 2a 0.000 0.284 0.386
S 2a 0.000 0.152 0.613
S 2a 0.000 0.953 0.805
S 2b 0.500 0.208 0.180
S 2b 0.500 0.016 0.038
S 2a 0.000 0.494 0.954
Gd has 8 S at 2.80–3.20 Å; Tl has 5 or 6 S at 3.07–3.36 Å; Sn has 4 or 6 S at 2.37–2.58 Å.
```

Tensors and directions refer to the frame that has x along a, y along b and z along c. In it the conventional cell's vectors, in Å, are:

```
a = 3.8084 0.0000 0.0000
b = 0.0000 15.9448 0.0000
c = 0.0000 0.0000 11.2259
```

### The strained cells

Hooke's law in Voigt's notation is σ = C ε, where the indices 1 to 6 stand for xx, yy, zz, yz, xz and xy, and a shear is the engineering strain, twice the tensor's entry. The symmetry of this cell leaves 9 independent constants. Each strain gives six stresses, and 3 strains fix them all. Each is taken with both signs, and half the difference of the two stresses is used, which cancels the stress at rest and the term of second order. In each run the first point has the atoms carried along by the strain, and the later ones relax them at a fixed cell. The last geometry is calculated again, from its own orbitals, since the stress settles later than the energy. The forces' change between such repeats is their noise, and can take them a little over the limit.

Strain 1 is ε₁ = 1%, ε₄ = 1.5%.

```
point 1
DAV:  47    -0.625687103827E+03   -0.10906E-05   -0.11600E-05  7512   0.209E-02
   1 F= -.62568710E+03 E0= -.62568710E+03  d E =-.183482E-52  mag=    -0.0000
  in kB     -14.48648    -5.54282    -6.41667     0.00000    -6.53540     0.00000
  largest force 248.5 meV/Å
point 2
DAV:  33    -0.625706076330E+03   -0.10232E-05   -0.10011E-05  7512   0.152E-02
   1 F= -.62570608E+03 E0= -.62570608E+03  d E =-.112005E-45  mag=    -0.0000
  in kB     -12.59459    -4.38286    -4.93026     0.00000    -2.06340     0.00000
  largest force 31.2 meV/Å
point 3
DAV:  22    -0.625707620419E+03   -0.11887E-05   -0.11768E-05  8064   0.190E-02
   1 F= -.62570762E+03 E0= -.62570762E+03  d E =-.399859E-43  mag=    -0.0000
  in kB     -12.65088    -4.75919    -4.95640     0.00000    -1.52990     0.00000
  largest force 35.4 meV/Å
point 4
DAV:  31    -0.625706551302E+03   -0.12071E-05   -0.12131E-05  7584   0.157E-02
   1 F= -.62570655E+03 E0= -.62570655E+03  d E =-.675461E-40  mag=     0.0000
  in kB     -12.63821    -5.20822    -4.96549     0.00000    -0.32579     0.00000
  largest force 29.5 meV/Å
point 5
DAV:  27    -0.625708192923E+03   -0.11378E-05   -0.11270E-05  7704   0.153E-02
   1 F= -.62570819E+03 E0= -.62570819E+03  d E =-.203994E-40  mag=    -0.0000
  in kB     -12.68389    -4.86491    -4.94303     0.00000    -1.25506     0.00000
  largest force 32.9 meV/Å
point 6
DAV:  37    -0.625706798457E+03   -0.84723E-06   -0.82864E-06  7368   0.195E-02
   1 F= -.62570680E+03 E0= -.62570680E+03  d E =-.100558E-38  mag=    -0.0000
  in kB     -12.72517    -5.02020    -4.87390     0.00000    -0.85176     0.00000
  largest force 80.3 meV/Å
point 7
DAV:  32    -0.625708272445E+03   -0.10592E-05   -0.10875E-05  7416   0.157E-02
   1 F= -.62570827E+03 E0= -.62570827E+03  d E =-.800201E-39  mag=     0.0000
  in kB     -12.66604    -4.89412    -4.95996     0.00000    -1.09623     0.00000
  largest force 18.8 meV/Å
point 8
DAV:  31    -0.625707640819E+03   -0.12074E-05   -0.97444E-06  7336   0.180E-02
   1 F= -.62570764E+03 E0= -.62570764E+03  d E =-.560816E-38  mag=     0.0000
  in kB     -12.68676    -5.05385    -4.87114     0.00000    -0.81353     0.00000
  largest force 47.9 meV/Å
point 9
DAV:  29    -0.625708224744E+03   -0.10005E-05   -0.88933E-06  7384   0.185E-02
   1 F= -.62570822E+03 E0= -.62570822E+03  d E =-.271826E-38  mag=     0.0000
  in kB     -12.67588    -4.92779    -4.93440     0.00000    -1.05116     0.00000
  largest force 13.4 meV/Å
point 10
DAV:  24    -0.625708021624E+03   -0.11136E-05   -0.10661E-05  7104   0.146E-02
   1 F= -.62570802E+03 E0= -.62570802E+03  d E =-.445597E-38  mag=     0.0000
  in kB     -12.66519    -4.99107    -4.89379     0.00000    -1.00054     0.00000
  largest force 42.3 meV/Å
point 11
DAV:  21    -0.625708208350E+03   -0.13548E-05   -0.12196E-05  7224   0.156E-02
   1 F= -.62570821E+03 E0= -.62570821E+03  d E =-.393263E-38  mag=     0.0000
  in kB     -12.64759    -4.94719    -4.96493     0.00000    -1.01464     0.00000
  largest force 12.0 meV/Å
point 12
DAV:  20    -0.625708110167E+03   -0.12137E-05   -0.12149E-05  7096   0.146E-02
   1 F= -.62570811E+03 E0= -.62570811E+03  d E =-.393063E-38  mag=     0.0000
  in kB     -12.69115    -5.01201    -4.87984     0.00000    -1.00336     0.00000
  largest force 40.8 meV/Å
point 13
DAV:  17    -0.625708197594E+03   -0.13711E-05   -0.13813E-05  7164   0.162E-02
   1 F= -.62570820E+03 E0= -.62570820E+03  d E =-.354641E-38  mag=     0.0000
  in kB     -12.67558    -4.98942    -4.94855     0.00000    -1.01411     0.00000
  largest force 19.8 meV/Å
point 14
DAV:  20    -0.625708099199E+03   -0.12845E-05   -0.11463E-05  7080   0.132E-02
   1 F= -.62570810E+03 E0= -.62570810E+03  d E =-.337304E-38  mag=     0.0000
  in kB     -12.67865    -5.04862    -4.85388     0.00000    -0.99714     0.00000
  largest force 42.1 meV/Å
point 15
DAV:  47    -0.625708214111E+03   -0.12158E-05   -0.11612E-05  7512   0.206E-02
   1 F= -.62570821E+03 E0= -.62570821E+03  d E =-.881159E-68  mag=     0.0000
  in kB     -12.68549    -4.95934    -4.94658     0.00000    -1.02550     0.00000
  largest force 10.4 meV/Å
point 16
DAV:  24    -0.625708288435E+03   -0.58774E-06   -0.10941E-05  7488   0.179E-02
   1 F= -.62570829E+03 E0= -.62570829E+03  d E =-.465505E-53  mag=     0.0000
  in kB     -12.67026    -4.94403    -4.99683     0.00000    -1.11499     0.00000
  largest force 26.5 meV/Å
point 17
DAV:  22    -0.625708256567E+03   -0.85605E-06   -0.11089E-05  7368   0.151E-02
   1 F= -.62570826E+03 E0= -.62570826E+03  d E =-.494536E-49  mag=     0.0000
  in kB     -12.66771    -4.95389    -4.92794     0.00000    -1.04207     0.00000
  largest force 36.6 meV/Å
point 18
DAV:  17    -0.625708295777E+03   -0.13991E-05   -0.12557E-05  7128   0.170E-02
   1 F= -.62570830E+03 E0= -.62570830E+03  d E =-.353756E-47  mag=     0.0000
  in kB     -12.65688    -4.93818    -4.95645     0.00000    -1.06694     0.00000
  largest force 13.6 meV/Å
point 19
DAV:  14    -0.625708299016E+03   -0.27264E-06   -0.27621E-06  6480   0.118E-02
   1 F= -.62570830E+03 E0= -.62570830E+03  d E =-.542181E-46  mag=     0.0000
  in kB     -12.67686    -4.96152    -4.94105     0.00000    -1.07654     0.00000
  largest force 11.6 meV/Å
point 20
DAV:  14    -0.625708243660E+03   -0.67004E-06   -0.67963E-06  7992   0.155E-02
   1 F= -.62570824E+03 E0= -.62570824E+03  d E =-.421118E-45  mag=     0.0000
  in kB     -12.66664    -4.90644    -4.94350     0.00000    -1.17758     0.00000
  largest force 16.1 meV/Å
point 21
DAV:  14    -0.625708296712E+03   -0.78871E-06   -0.78320E-06  7752   0.137E-02
   1 F= -.62570830E+03 E0= -.62570830E+03  d E =-.444327E-44  mag=     0.0000
  in kB     -12.67122    -4.93086    -4.94603     0.00000    -1.10330     0.00000
  largest force 13.6 meV/Å
point 22
DAV:  14    -0.625708288267E+03   -0.13510E-05   -0.13646E-05  7320   0.173E-02
   1 F= -.62570829E+03 E0= -.62570829E+03  d E =-.194618E-43  mag=     0.0000
  in kB     -12.68071    -4.95992    -4.93562     0.00000    -1.11195     0.00000
  largest force 19.7 meV/Å
point 23
DAV:  14    -0.625708288783E+03   -0.13136E-05   -0.12604E-05  7272   0.172E-02
   1 F= -.62570829E+03 E0= -.62570829E+03  d E =-.112572E-42  mag=     0.0000
  in kB     -12.69356    -4.93507    -4.94880     0.00000    -1.12691     0.00000
  largest force 19.1 meV/Å
point 24
DAV:  14    -0.625708292425E+03   -0.78848E-06   -0.79910E-06  6896   0.154E-02
   1 F= -.62570829E+03 E0= -.62570829E+03  d E =-.392789E-42  mag=     0.0000
  in kB     -12.68500    -4.95368    -4.94833     0.00000    -1.14041     0.00000
  largest force 21.9 meV/Å
point 25
DAV:  14    -0.625708299649E+03   -0.90993E-07   -0.10153E-06  6744   0.986E-03
   1 F= -.62570830E+03 E0= -.62570830E+03  d E =-.154642E-41  mag=     0.0000
  in kB     -12.67015    -4.95277    -4.93112     0.00000    -1.07861     0.00000
  largest force 5.6 meV/Å
point 26
DAV:  14    -0.625708300004E+03   -0.17077E-07   -0.15443E-07  4740   0.583E-03
   1 F= -.62570830E+03 E0= -.62570830E+03  d E =-.527188E-41  mag=     0.0000
  in kB     -12.67641    -4.96099    -4.93859     0.00000    -1.07831     0.00000
  largest force 7.4 meV/Å
```

The last point's cell, positions and forces are:

```
  volume of cell :      688.47
      direct lattice vectors                 reciprocal lattice vectors
     3.846524000  0.000000000  0.000000000     0.259974980  0.000000000  0.000000000
    -0.000000000  0.084194200 11.225892100     0.000000000 -0.000668136  0.089084791
     0.000000000-15.944767100 -0.119585800     0.000000000 -0.062720029  0.000470400

 POSITION                                       TOTAL-FORCE (eV/Angst)
 -----------------------------------------------------------------------------------
      0.00000    -12.98673      9.91845        -0.000000      0.000120      0.000187
      1.92326     -5.72487      2.16869         0.000000      0.000855      0.000363
      0.00000    -11.38772      4.19061         0.000000      0.000297     -0.000092
      0.00000     -2.86284      4.45736         0.000000      0.000463     -0.000056
      0.00000    -13.49237      6.74219         0.000000      0.000244      0.000098
      0.00000     -0.68616      9.03418        -0.000000      0.000488      0.000232
      0.00000     -4.44614      9.96014        -0.000000      0.000492      0.000027
      1.92326    -12.62224      1.87674         0.000000      0.000363     -0.000082
      1.92326    -15.68183      0.31074         0.000000      0.000235     -0.000188
      1.92326     -0.22119      6.04324        -0.000000      0.000245     -0.000169
      0.00000     -7.97924     10.81584         0.000000      0.000285      0.000320
      1.92326     -3.25130      7.65870         0.000000      0.000583     -0.000408
      0.00000     -7.81555      4.90742        -0.000000      0.000402     -0.000587
      0.00000    -15.16745      3.29805         0.000000      0.000557      0.000002
      1.92326    -10.08818      7.57140         0.000000      0.000539     -0.000436
      0.00000     -2.40147      1.27277         0.000000      0.000474     -0.000331
      0.00000     -9.89038      6.04953        -0.000000      0.000353     -0.000007
      0.00000    -14.07562      0.97599         0.000000      0.001809     -0.001356
      0.00000     -5.93523      0.65801        -0.000000      0.001986     -0.000659
      0.00000     -1.82683      6.72302         0.000000     -0.000572      0.000479
      1.92326    -13.50478      4.69738         0.000000     -0.000887      0.000111
      1.92326     -2.31733     10.45173         0.000000     -0.000529      0.000642
      1.92326     -1.34307      3.04546         0.000000     -0.002586     -0.004730
      1.92326    -14.52834      8.51282        -0.000000     -0.005630      0.004738
      1.92326     -5.28075      5.31313         0.000000     -0.000053      0.001436
      1.92326    -10.63063     10.72387        -0.000000     -0.001658      0.000975
      1.92326     -8.98586      2.78681        -0.000000     -0.002279      0.000356
      1.92326     -6.88872      8.68168        -0.000000      0.003400     -0.000866
 -----------------------------------------------------------------------------------
    total drift:                                0.000000     -0.009598      0.001184
```

Strain 1 reversed is ε₁ = −1%, ε₄ = −1.5%.

```
point 1
DAV:  47    -0.625685477704E+03   -0.12717E-05   -0.13395E-05  7632   0.206E-02
   1 F= -.62568548E+03 E0= -.62568548E+03  d E =-.426118-115  mag=    -0.0000
  in kB      11.59616     1.99909     2.88389     0.00000     6.79237     0.00000
  largest force 243.4 meV/Å
point 2
DAV:  33    -0.625703796264E+03   -0.13150E-05   -0.91419E-06  7344   0.165E-02
   1 F= -.62570380E+03 E0= -.62570380E+03  d E =-.209516E-78  mag=    -0.0000
  in kB       9.39396    -0.20157     1.17747     0.00000     2.05219     0.00000
  largest force 67.5 meV/Å
point 3
DAV:  27    -0.625705043111E+03   -0.12901E-05   -0.94994E-06  7560   0.156E-02
   1 F= -.62570504E+03 E0= -.62570504E+03  d E =-.225366E-70  mag=     0.0000
  in kB       9.81560     0.64520     1.22051     0.00000     1.58398     0.00000
  largest force 54.1 meV/Å
point 4
DAV:  25    -0.625705866395E+03   -0.11105E-05   -0.10723E-05  7488   0.140E-02
   1 F= -.62570587E+03 E0= -.62570587E+03  d E =-.207522E-71  mag=    -0.0000
  in kB       9.86353     0.21191     1.34038     0.00000     1.80151     0.00000
  largest force 43.4 meV/Å
point 5
DAV:  28    -0.625706147365E+03   -0.13273E-05   -0.11854E-05  7440   0.168E-02
   1 F= -.62570615E+03 E0= -.62570615E+03  d E =-.311998E-70  mag=     0.0000
  in kB       9.81009    -0.10359     1.44907     0.00000     1.64948     0.00000
  largest force 27.3 meV/Å
point 6
DAV:  20    -0.625706305647E+03   -0.68007E-06   -0.13967E-05  7488   0.153E-02
   1 F= -.62570631E+03 E0= -.62570631E+03  d E =-.103454E-68  mag=     0.0000
  in kB       9.81352     0.12560     1.36102     0.00000     1.54281     0.00000
  largest force 40.4 meV/Å
point 7
DAV:  22    -0.625706352964E+03   -0.12236E-05   -0.12408E-05  7416   0.148E-02
   1 F= -.62570635E+03 E0= -.62570635E+03  d E =-.138031E-67  mag=     0.0000
  in kB       9.87002     0.17700     1.34230     0.00000     1.33501     0.00000
  largest force 18.6 meV/Å
point 8
DAV:  18    -0.625706375996E+03   -0.13704E-05   -0.13637E-05  7488   0.159E-02
   1 F= -.62570638E+03 E0= -.62570638E+03  d E =-.752278E-68  mag=     0.0000
  in kB       9.82536     0.05263     1.36471     0.00000     1.48990     0.00000
  largest force 21.5 meV/Å
point 9
DAV:  17    -0.625706402056E+03   -0.13881E-05   -0.12590E-05  7488   0.165E-02
   1 F= -.62570640E+03 E0= -.62570640E+03  d E =-.199937E-67  mag=     0.0000
  in kB       9.82819    -0.01142     1.34097     0.00000     1.43137     0.00000
  largest force 20.0 meV/Å
point 10
DAV:  16    -0.625706388878E+03   -0.13129E-05   -0.13102E-05  7488   0.155E-02
   1 F= -.62570639E+03 E0= -.62570639E+03  d E =-.237907E-66  mag=     0.0000
  in kB       9.85500     0.16712     1.35508     0.00000     1.36883     0.00000
  largest force 20.9 meV/Å
point 11
DAV:  15    -0.625706406679E+03   -0.11810E-05   -0.11801E-05  7464   0.146E-02
   1 F= -.62570641E+03 E0= -.62570641E+03  d E =-.944161E-67  mag=     0.0000
  in kB       9.83580     0.05310     1.37301     0.00000     1.42365     0.00000
  largest force 20.2 meV/Å
point 12
DAV:  16    -0.625706365219E+03   -0.10202E-05   -0.10132E-05  7344   0.147E-02
   1 F= -.62570637E+03 E0= -.62570637E+03  d E =-.844358E-67  mag=     0.0000
  in kB       9.83057     0.01247     1.31648     0.00000     1.46391     0.00000
  largest force 24.6 meV/Å
point 13
DAV:  15    -0.625706406213E+03   -0.10905E-05   -0.10607E-05  7464   0.168E-02
   1 F= -.62570641E+03 E0= -.62570641E+03  d E =-.403080E-66  mag=     0.0000
  in kB       9.84073     0.05760     1.33225     0.00000     1.40531     0.00000
  largest force 17.9 meV/Å
point 14
DAV:  14    -0.625706378325E+03   -0.74058E-06   -0.73373E-06  7992   0.135E-02
   1 F= -.62570638E+03 E0= -.62570638E+03  d E =-.352593E-65  mag=     0.0000
  in kB       9.82732     0.09152     1.37432     0.00000     1.31801     0.00000
  largest force 20.5 meV/Å
point 15
DAV:  14    -0.625706417263E+03   -0.22493E-06   -0.23498E-06  7704   0.108E-02
   1 F= -.62570642E+03 E0= -.62570642E+03  d E =-.127548E-65  mag=     0.0000
  in kB       9.83421     0.06898     1.34930     0.00000     1.40879     0.00000
  largest force 8.6 meV/Å
point 16
DAV:  14    -0.625706414214E+03   -0.70767E-06   -0.71155E-06  7656   0.147E-02
   1 F= -.62570641E+03 E0= -.62570641E+03  d E =-.255884E-65  mag=     0.0000
  in kB       9.84666     0.02426     1.36461     0.00000     1.34071     0.00000
  largest force 15.8 meV/Å
point 17
DAV:  14    -0.625706426621E+03   -0.44075E-06   -0.44572E-06  6432   0.118E-02
   1 F= -.62570643E+03 E0= -.62570643E+03  d E =-.465522E-65  mag=     0.0000
  in kB       9.84363     0.05446     1.37188     0.00000     1.35208     0.00000
  largest force 10.2 meV/Å
point 18
DAV:  14    -0.625706381107E+03   -0.24176E-06   -0.24563E-06  7680   0.109E-02
   1 F= -.62570638E+03 E0= -.62570638E+03  d E =-.497041E-65  mag=     0.0000
  in kB       9.82962     0.10893     1.39528     0.00000     1.43757     0.00000
  largest force 14.3 meV/Å
point 19
DAV:  14    -0.625706417142E+03   -0.23923E-06   -0.22971E-06  7332   0.108E-02
   1 F= -.62570642E+03 E0= -.62570642E+03  d E =-.614943E-65  mag=     0.0000
  in kB       9.83353     0.07185     1.35087     0.00000     1.40949     0.00000
  largest force 9.1 meV/Å
point 20
DAV:  14    -0.625706417814E+03   -0.11154E-07   -0.13009E-07  4584   0.592E-03
   1 F= -.62570642E+03 E0= -.62570642E+03  d E =-.889053E-65  mag=     0.0000
  in kB       9.83023     0.06615     1.34584     0.00000     1.40965     0.00000
  largest force 7.1 meV/Å
```

The last point's cell, positions and forces are:

```
  volume of cell :      674.83
      direct lattice vectors                 reciprocal lattice vectors
     3.770355200  0.000000000  0.000000000     0.265227000  0.000000000  0.000000000
    -0.000000000 -0.084194200 11.225892100    -0.000000000  0.000668136  0.089084791
    -0.000000000-15.944767100  0.119585800     0.000000000 -0.062720029 -0.000470400

 POSITION                                       TOTAL-FORCE (eV/Angst)
 -----------------------------------------------------------------------------------
      0.00000    -13.10374     10.18383         0.000000     -0.000296     -0.000602
      1.88518     -5.81525      2.11987         0.000000      0.000637     -0.000463
      0.00000    -11.44323      4.46187         0.000000      0.000010     -0.000921
      0.00000     -2.93957      4.42442         0.000000      0.000296     -0.000276
      0.00000    -13.56373      7.00149        -0.000000      0.000571     -0.000367
      0.00000     -0.82089      9.02494         0.000000     -0.000105     -0.000352
      0.00000     -4.61444      9.92916         0.000000      0.000178     -0.000862
      1.88518    -12.63168      2.16224         0.000000     -0.000121     -0.000126
      1.88518    -15.68081      0.54084         0.000000     -0.000264      0.000070
      1.88518     -0.30794      6.03468         0.000000      0.000004      0.000282
      0.00000     -8.16223     10.64934         0.000000     -0.000204     -0.000244
      1.88518     -3.38577      7.61505         0.000000     -0.000161     -0.000017
      0.00000     -7.92900      5.29623        -0.000000      0.000651      0.000187
      0.00000    -15.21488      3.53373        -0.000000     -0.000053     -0.000369
      1.88518    -10.24700      7.92334         0.000000     -0.000453     -0.000421
      0.00000     -2.43160      1.25067        -0.000000     -0.000026     -0.000407
      0.00000    -10.04357      6.38683         0.000000      0.000024      0.000758
      0.00000    -14.06807      1.21773         0.000000     -0.001467      0.000381
      0.00000     -6.00982      0.57428        -0.000000     -0.001159      0.000370
      0.00000     -1.92266      6.70128         0.000000     -0.001891     -0.000375
      1.88518    -13.58073      4.94982         0.000000     -0.004534      0.005455
      1.88518     -2.48470     10.42698         0.000000      0.000541      0.000397
      1.88518     -1.38181      3.02705        -0.000000      0.001309     -0.003920
      1.88518    -14.63896      8.77581        -0.000000      0.006495      0.002237
      1.88518     -5.29844      5.25354         0.000000      0.000017     -0.000305
      1.88518    -10.69540     11.05571         0.000000      0.000391     -0.001037
      1.88518     -9.01971      3.15334        -0.000000     -0.000025      0.001298
      1.88518     -6.99504      8.52030        -0.000000     -0.000366     -0.000370
 -----------------------------------------------------------------------------------
    total drift:                                0.000000      0.000849      0.007367
```

Strain 2 is ε₂ = 1%, ε₅ = 1.5%.

```
point 1
DAV:  48    -0.625689294419E+03   -0.12895E-05   -0.11291E-05  7512   0.203E-02
   1 F= -.62568929E+03 E0= -.62568929E+03  d E =-.233627E-61  mag=    -0.0000
  in kB      -5.15062   -13.59303    -6.32038     0.00000     0.00000    -6.27874
  largest force 239.3 meV/Å
point 2
DAV:  38    -0.625706965195E+03   -0.39515E-06   -0.58731E-06  7488   0.144E-02
   1 F= -.62570697E+03 E0= -.62570697E+03  d E =-.275183E-53  mag=    -0.0000
  in kB      -3.77548    -7.32015    -4.37754     0.00000     0.00000    -3.77385
  largest force 42.3 meV/Å
point 3
DAV:  34    -0.625706425977E+03   -0.10963E-05   -0.11240E-05  7488   0.164E-02
   1 F= -.62570643E+03 E0= -.62570643E+03  d E =-.484833E-54  mag=    -0.0000
  in kB      -4.06079    -7.66858    -4.23846     0.00000     0.00000    -4.10149
  largest force 49.4 meV/Å
point 4
DAV:  44    -0.625707989656E+03   -0.66821E-06   -0.10420E-06  6008   0.132E-02
   1 F= -.62570799E+03 E0= -.62570799E+03  d E =-.533314E-53  mag=    -0.0000
  in kB      -3.88175    -8.04640    -4.38235     0.00000     0.00000    -3.92299
  largest force 22.1 meV/Å
point 5
DAV:  21    -0.625708114700E+03   -0.11964E-05   -0.10157E-05  7560   0.157E-02
   1 F= -.62570811E+03 E0= -.62570811E+03  d E =-.113209E-52  mag=    -0.0000
  in kB      -4.12515    -8.20345    -4.59809     0.00000     0.00000    -4.14465
  largest force 23.7 meV/Å
point 6
DAV:  20    -0.625708180787E+03   -0.13392E-05   -0.13403E-05  7440   0.164E-02
   1 F= -.62570818E+03 E0= -.62570818E+03  d E =-.106841E-52  mag=    -0.0000
  in kB      -4.07635    -8.13861    -4.54043     0.00000     0.00000    -4.08366
  largest force 24.5 meV/Å
point 7
DAV:  47    -0.625708129801E+03   -0.67712E-06   -0.12885E-05  7560   0.204E-02
   1 F= -.62570813E+03 E0= -.62570813E+03  d E =-.118123E-67  mag=    -0.0000
  in kB      -4.32583    -8.37852    -4.76840     0.00000     0.00000    -4.14190
  largest force 12.2 meV/Å
point 8
DAV:  21    -0.625708264687E+03   -0.12929E-05   -0.12766E-05  7488   0.183E-02
   1 F= -.62570826E+03 E0= -.62570826E+03  d E =-.283827E-56  mag=    -0.0000
  in kB      -4.06663    -8.10053    -4.51341     0.00000     0.00000    -4.10979
  largest force 14.4 meV/Å
point 9
DAV:  20    -0.625708210045E+03   -0.10968E-05   -0.10842E-05  7464   0.155E-02
   1 F= -.62570821E+03 E0= -.62570821E+03  d E =-.689450E-55  mag=    -0.0000
  in kB      -4.05774    -8.04731    -4.53414     0.00000     0.00000    -4.05397
  largest force 18.4 meV/Å
point 10
DAV:  16    -0.625708263367E+03   -0.11336E-05   -0.11527E-05  7560   0.166E-02
   1 F= -.62570826E+03 E0= -.62570826E+03  d E =-.147960E-54  mag=    -0.0000
  in kB      -4.07934    -8.12271    -4.55008     0.00000     0.00000    -4.10175
  largest force 8.4 meV/Å
point 11
DAV:  14    -0.625708249619E+03   -0.97074E-06   -0.89288E-06  7392   0.167E-02
   1 F= -.62570825E+03 E0= -.62570825E+03  d E =-.219972E-54  mag=    -0.0000
  in kB      -4.08303    -8.11733    -4.53863     0.00000     0.00000    -4.08756
  largest force 14.9 meV/Å
point 12
DAV:  15    -0.625708229019E+03   -0.11877E-05   -0.11993E-05  7488   0.189E-02
   1 F= -.62570823E+03 E0= -.62570823E+03  d E =-.577572E-54  mag=    -0.0000
  in kB      -4.05610    -8.03180    -4.52166     0.00000     0.00000    -4.07634
  largest force 14.6 meV/Å
point 13
DAV:  14    -0.625708253937E+03   -0.64568E-06   -0.65565E-06  7224   0.165E-02
   1 F= -.62570825E+03 E0= -.62570825E+03  d E =-.670823E-54  mag=    -0.0000
  in kB      -4.07712    -8.10984    -4.54289     0.00000     0.00000    -4.08369
  largest force 9.0 meV/Å
point 14
DAV:  14    -0.625708072146E+03   -0.11631E-05   -0.12772E-05  8064   0.161E-02
   1 F= -.62570807E+03 E0= -.62570807E+03  d E =-.505549E-54  mag=    -0.0000
  in kB      -4.07996    -8.20667    -4.61267     0.00000     0.00000    -4.10573
  largest force 18.2 meV/Å
point 15
DAV:  14    -0.625708256764E+03   -0.53794E-06   -0.56340E-06  7896   0.154E-02
   1 F= -.62570826E+03 E0= -.62570826E+03  d E =-.972393E-54  mag=    -0.0000
  in kB      -4.07863    -8.11624    -4.55483     0.00000     0.00000    -4.08115
  largest force 9.7 meV/Å
point 16
DAV:  15    -0.625708192029E+03   -0.12215E-05   -0.13883E-05  6720   0.180E-02
   1 F= -.62570819E+03 E0= -.62570819E+03  d E =-.104356E-53  mag=    -0.0000
  in kB      -4.06241    -8.08734    -4.55091     0.00000     0.00000    -4.07497
  largest force 28.0 meV/Å
point 17
DAV:  14    -0.625708007342E+03   -0.12493E-05   -0.13327E-05  7776   0.173E-02
   1 F= -.62570801E+03 E0= -.62570801E+03  d E =-.105454E-53  mag=    -0.0000
  in kB      -4.03360    -8.09662    -4.57827     0.00000     0.00000    -4.05193
  largest force 22.8 meV/Å
point 18
DAV:  14    -0.625708232436E+03   -0.47815E-06   -0.46671E-06  7752   0.117E-02
   1 F= -.62570823E+03 E0= -.62570823E+03  d E =-.225528E-53  mag=    -0.0000
  in kB      -4.05864    -8.11431    -4.55891     0.00000     0.00000    -4.08822
  largest force 14.7 meV/Å
point 19
DAV:  14    -0.625708248672E+03   -0.22117E-06   -0.23362E-06  6100   0.133E-02
   1 F= -.62570825E+03 E0= -.62570825E+03  d E =-.257648E-53  mag=    -0.0000
  in kB      -4.06302    -8.10781    -4.54677     0.00000     0.00000    -4.08868
  largest force 8.3 meV/Å
point 20
DAV:  14    -0.625708249036E+03    0.68772E-07   -0.18912E-07  4632   0.621E-03
   1 F= -.62570825E+03 E0= -.62570825E+03  d E =-.490346E-53  mag=    -0.0000
  in kB      -4.04784    -8.09336    -4.53083     0.00000     0.00000    -4.08883
  largest force 6.3 meV/Å
```

The last point's cell, positions and forces are:

```
  volume of cell :      688.47
      direct lattice vectors                 reciprocal lattice vectors
     3.808439600 -0.000000000  0.028563300     0.262589501  0.000000000 -0.001969421
     0.084194200 -0.000000000 11.225892100    -0.000668136 -0.000000000  0.089084791
     0.000000000-16.104214800 -0.000000000     0.000000000 -0.062095545  0.000000000

 POSITION                                       TOTAL-FORCE (eV/Angst)
 -----------------------------------------------------------------------------------
      0.08455    -13.19967     10.06048         0.000649     -0.000409      0.000604
      1.87347     -5.85980      2.13807        -0.000093     -0.000382      0.000620
      0.03587    -11.54098      4.34077         0.000057      0.000136      0.000400
      0.04245     -2.90455      4.44753         0.000649      0.000409      0.000604
      3.85791    -13.68156      6.91316         0.000530     -0.000068      0.000635
      0.07314     -0.76516      9.04264         0.000473     -0.000087      0.000525
      0.07797     -4.56324      9.95371         0.000057     -0.000136      0.000400
      1.92885    -12.77283      2.03910         0.000615     -0.000191      0.000808
      1.91967    -15.83901      0.44948         0.000551     -0.000205      0.001002
      1.96177     -0.26520      6.06243         0.000551      0.000205      0.001002
      3.88188     -8.14301     10.72021        -0.000024      0.000338     -0.000682
      1.97095     -3.33139      7.65205         0.000615      0.000191      0.000808
      3.83979     -7.96121      5.10726        -0.000024     -0.000338     -0.000682
      0.03104    -15.33906      3.42969         0.000473      0.000087      0.000525
      1.91557    -10.24441      7.75101        -0.000093      0.000382      0.000620
      3.81581     -2.42265      1.30021         0.000530      0.000068      0.000635
      3.83040    -10.05280      6.23064         0.000241     -0.000037      0.000158
      0.02193    -14.22510      1.10888         0.000306     -0.000259      0.001630
      3.78830     -6.05142      0.61769         0.000241      0.000037      0.000158
      0.06403     -1.87911      6.72182         0.000306      0.000259      0.001630
      1.94428    -13.68053      4.85349         0.002312      0.002925     -0.005144
      1.98637     -2.42369     10.46644         0.002312     -0.002925     -0.005144
      1.93417     -1.35543      3.05869        -0.003434      0.002479     -0.000289
      1.97626    -14.74878      8.67164        -0.003434     -0.002479     -0.000289
      1.94031     -5.29713      5.28523         0.000170      0.000089      0.000238
      1.98241    -10.80708     10.89817         0.000170     -0.000089      0.000238
      1.94617     -9.08547      2.97902        -0.002351     -0.001490     -0.000506
      1.98827     -7.01875      8.59197        -0.002351      0.001490     -0.000506
 -----------------------------------------------------------------------------------
    total drift:                                0.008914     -0.000014      0.004033
```

Strain 2 reversed is ε₂ = −1%, ε₅ = −1.5%.

```
point 1
DAV:  47    -0.625688586479E+03   -0.12461E-05   -0.12774E-05  7576   0.223E-02
   1 F= -.62568859E+03 E0= -.62568859E+03  d E =-.104297E-70  mag=     0.0000
  in kB       3.14418    11.46519     4.17521     0.00000     0.00000     6.56130
  largest force 244.8 meV/Å
point 2
DAV:  35    -0.625705368581E+03   -0.13701E-05   -0.92543E-06  7512   0.164E-02
   1 F= -.62570537E+03 E0= -.62570537E+03  d E =-.170761E-64  mag=    -0.0000
  in kB       0.88211     4.39185     0.88869     0.00000     0.00000     3.84761
  largest force 48.3 meV/Å
point 3
DAV:  35    -0.625702895485E+03   -0.12395E-05   -0.12276E-05  7512   0.160E-02
   1 F= -.62570290E+03 E0= -.62570290E+03  d E =-.222272E-63  mag=    -0.0000
  in kB       0.45724     3.57321     0.56268     0.00000     0.00000     4.25832
  largest force 102.1 meV/Å
point 4
DAV:  33    -0.625707486750E+03   -0.12239E-05   -0.13017E-05  7536   0.163E-02
   1 F= -.62570749E+03 E0= -.62570749E+03  d E =-.208820E-61  mag=    -0.0000
  in kB       0.83949     4.88347     1.05461     0.00000     0.00000     4.12743
  largest force 57.8 meV/Å
point 5
DAV:  33    -0.625705847089E+03   -0.12908E-05   -0.12858E-05  7536   0.181E-02
   1 F= -.62570585E+03 E0= -.62570585E+03  d E =-.977217E-62  mag=    -0.0000
  in kB       0.76754     5.03550     1.14674     0.00000     0.00000     4.45873
  largest force 78.3 meV/Å
point 6
DAV:  28    -0.625707711880E+03   -0.13203E-05   -0.13230E-05  7512   0.165E-02
   1 F= -.62570771E+03 E0= -.62570771E+03  d E =-.283153E-61  mag=    -0.0000
  in kB       0.81969     4.75020     1.03780     0.00000     0.00000     4.23782
  largest force 8.2 meV/Å
point 7
DAV:  22    -0.625707784211E+03   -0.12599E-05   -0.12309E-05  7512   0.172E-02
   1 F= -.62570778E+03 E0= -.62570778E+03  d E =-.807579E-62  mag=    -0.0000
  in kB       0.79947     4.58860     0.99351     0.00000     0.00000     4.34261
  largest force 27.8 meV/Å
point 8
DAV:  22    -0.625707837288E+03   -0.11458E-05   -0.10682E-05  7152   0.161E-02
   1 F= -.62570784E+03 E0= -.62570784E+03  d E =-.405825E-61  mag=    -0.0000
  in kB       0.83479     4.66754     0.96186     0.00000     0.00000     4.33871
  largest force 16.8 meV/Å
point 9
DAV:  19    -0.625707870646E+03   -0.12284E-05   -0.11772E-05  7344   0.169E-02
   1 F= -.62570787E+03 E0= -.62570787E+03  d E =-.158330E-61  mag=    -0.0000
  in kB       0.83427     4.58370     0.98052     0.00000     0.00000     4.32900
  largest force 14.9 meV/Å
point 10
DAV:  14    -0.625707867752E+03   -0.13015E-05   -0.12972E-05  7272   0.185E-02
   1 F= -.62570787E+03 E0= -.62570787E+03  d E =-.228358E-61  mag=    -0.0000
  in kB       0.84227     4.64350     0.98128     0.00000     0.00000     4.33237
  largest force 19.3 meV/Å
point 11
DAV:  14    -0.625707871879E+03   -0.54358E-06   -0.56985E-06  6336   0.159E-02
   1 F= -.62570787E+03 E0= -.62570787E+03  d E =-.314175E-61  mag=    -0.0000
  in kB       0.82584     4.61447     0.97791     0.00000     0.00000     4.33391
  largest force 12.9 meV/Å
point 12
DAV:  14    -0.625707838293E+03   -0.26581E-06   -0.26444E-06  7440   0.129E-02
   1 F= -.62570784E+03 E0= -.62570784E+03  d E =-.308627E-61  mag=    -0.0000
  in kB       0.79244     4.59205     0.99416     0.00000     0.00000     4.30968
  largest force 7.6 meV/Å
point 13
DAV:  14    -0.625707874677E+03   -0.39477E-06   -0.34302E-06  6708   0.146E-02
   1 F= -.62570787E+03 E0= -.62570787E+03  d E =-.283818E-61  mag=    -0.0000
  in kB       0.80446     4.60571     0.97389     0.00000     0.00000     4.30702
  largest force 10.8 meV/Å
point 14
DAV:  16    -0.625707363835E+03   -0.12277E-05   -0.12766E-05  8064   0.185E-02
   1 F= -.62570736E+03 E0= -.62570736E+03  d E =-.342870E-62  mag=    -0.0000
  in kB       0.95179     4.63675     0.96287     0.00000     0.00000     4.33846
  largest force 34.0 meV/Å
point 15
DAV:  15    -0.625707865018E+03   -0.12940E-05   -0.13527E-05  8064   0.200E-02
   1 F= -.62570787E+03 E0= -.62570787E+03  d E =-.212035E-61  mag=    -0.0000
  in kB       0.84727     4.62616     0.96484     0.00000     0.00000     4.32973
  largest force 15.4 meV/Å
point 16
DAV:  14    -0.625707786647E+03   -0.12637E-05   -0.12153E-05  7104   0.169E-02
   1 F= -.62570779E+03 E0= -.62570779E+03  d E =-.174746E-61  mag=    -0.0000
  in kB       0.87700     4.66788     0.97352     0.00000     0.00000     4.34905
  largest force 18.6 meV/Å
point 17
DAV:  14    -0.625707866798E+03   -0.36647E-06   -0.38991E-06  7392   0.126E-02
   1 F= -.62570787E+03 E0= -.62570787E+03  d E =-.207058E-61  mag=    -0.0000
  in kB       0.84605     4.64055     0.97675     0.00000     0.00000     4.32507
  largest force 11.1 meV/Å
point 18
DAV:  18    -0.625707820499E+03   -0.13369E-05   -0.12990E-05  6888   0.144E-02
   1 F= -.62570782E+03 E0= -.62570782E+03  d E =-.316412E-61  mag=    -0.0000
  in kB       0.82247     4.65929     0.99472     0.00000     0.00000     4.32370
  largest force 29.8 meV/Å
point 19
DAV:  19    -0.625707833484E+03   -0.12974E-05   -0.13003E-05  6960   0.166E-02
   1 F= -.62570783E+03 E0= -.62570783E+03  d E =-.340866E-61  mag=    -0.0000
  in kB       0.79822     4.61169     1.01668     0.00000     0.00000     4.30439
  largest force 16.4 meV/Å
point 20
DAV:  48    -0.625707837971E+03   -0.11469E-05   -0.10599E-05  7440   0.201E-02
   1 F= -.62570784E+03 E0= -.62570784E+03  d E =-.860242E-68  mag=    -0.0000
  in kB       0.74838     4.56360     0.96214     0.00000     0.00000     4.30703
  largest force 3.6 meV/Å
point 21
DAV:  14    -0.625707878775E+03   -0.10786E-05   -0.11037E-05  7800   0.221E-02
   1 F= -.62570788E+03 E0= -.62570788E+03  d E =-.917536E-65  mag=    -0.0000
  in kB       0.86211     4.62235     0.97872     0.00000     0.00000     4.31231
  largest force 11.5 meV/Å
point 22
DAV:  16    -0.625707867571E+03   -0.13695E-05   -0.13387E-05  7488   0.185E-02
   1 F= -.62570787E+03 E0= -.62570787E+03  d E =-.323627E-63  mag=    -0.0000
  in kB       0.83616     4.62567     0.98655     0.00000     0.00000     4.32812
  largest force 16.8 meV/Å
point 23
DAV:  15    -0.625707858375E+03   -0.11137E-05   -0.10956E-05  7512   0.179E-02
   1 F= -.62570786E+03 E0= -.62570786E+03  d E =-.124926E-62  mag=    -0.0000
  in kB       0.80889     4.61741     1.00875     0.00000     0.00000     4.29860
  largest force 14.0 meV/Å
point 24
DAV:  14    -0.625707887572E+03   -0.42958E-06   -0.45028E-06  7080   0.149E-02
   1 F= -.62570789E+03 E0= -.62570789E+03  d E =-.211217E-62  mag=    -0.0000
  in kB       0.82363     4.63183     0.96938     0.00000     0.00000     4.31017
  largest force 10.1 meV/Å
point 25
DAV:  23    -0.625706590611E+03   -0.98997E-06   -0.80935E-06  7704   0.172E-02
   1 F= -.62570659E+03 E0= -.62570659E+03  d E =-.659950E-64  mag=    -0.0000
  in kB       0.99103     4.53330     0.84441     0.00000     0.00000     4.42143
  largest force 49.1 meV/Å
point 26
DAV:  21    -0.625707851165E+03   -0.12477E-05   -0.12519E-05  7768   0.192E-02
   1 F= -.62570785E+03 E0= -.62570785E+03  d E =-.150520E-62  mag=    -0.0000
  in kB       0.85815     4.62847     0.96635     0.00000     0.00000     4.33897
  largest force 15.0 meV/Å
point 27
DAV:  14    -0.625707858590E+03   -0.11788E-05   -0.11946E-05  7512   0.194E-02
   1 F= -.62570786E+03 E0= -.62570786E+03  d E =-.248865E-62  mag=    -0.0000
  in kB       0.83012     4.59576     0.96368     0.00000     0.00000     4.33611
  largest force 18.6 meV/Å
point 28
DAV:  14    -0.625707865296E+03   -0.65303E-06   -0.63360E-06  7656   0.164E-02
   1 F= -.62570787E+03 E0= -.62570787E+03  d E =-.506654E-62  mag=    -0.0000
  in kB       0.80603     4.61556     0.98490     0.00000     0.00000     4.31329
  largest force 6.8 meV/Å
point 29
DAV:  14    -0.625707884554E+03   -0.34936E-06   -0.23368E-06  6268   0.120E-02
   1 F= -.62570788E+03 E0= -.62570788E+03  d E =-.333970E-62  mag=    -0.0000
  in kB       0.80337     4.60135     0.95556     0.00000     0.00000     4.32551
  largest force 7.8 meV/Å
point 30
DAV:  14    -0.625707837988E+03   -0.28713E-06   -0.27584E-06  7368   0.126E-02
   1 F= -.62570784E+03 E0= -.62570784E+03  d E =-.466453E-62  mag=    -0.0000
  in kB       0.79615     4.59596     0.99930     0.00000     0.00000     4.30887
  largest force 6.5 meV/Å
point 31
DAV:  14    -0.625707838783E+03   -0.19194E-07   -0.20611E-07  4908   0.742E-03
   1 F= -.62570784E+03 E0= -.62570784E+03  d E =-.478313E-62  mag=    -0.0000
  in kB       0.79711     4.59637     1.00058     0.00000     0.00000     4.30855
  largest force 8.7 meV/Å
```

The last point's cell, positions and forces are:

```
  volume of cell :      674.83
      direct lattice vectors                 reciprocal lattice vectors
     3.808439600  0.000000000 -0.028563300     0.262589501  0.000000000  0.001969421
    -0.084194200  0.000000000 11.225892100     0.000668136  0.000000000  0.089084791
     0.000000000-15.785319400  0.000000000     0.000000000 -0.063350001  0.000000000

 POSITION                                       TOTAL-FORCE (eV/Angst)
 -----------------------------------------------------------------------------------
      3.72642    -12.89403     10.01772        -0.000538     -0.000805     -0.000967
      1.93246     -5.69534      2.14042        -0.000565      0.000967     -0.000906
      3.77507    -11.29137      4.28811        -0.001395     -0.000542     -0.001520
      3.76852     -2.89128      4.40478        -0.000538      0.000805     -0.000967
     -0.04792    -13.37142      6.86506        -0.000796     -0.001018     -0.000772
      3.73709     -0.74237      8.99062        -0.000774     -0.000450     -0.000851
      3.73297     -4.49395      9.90105        -0.001395      0.000542     -0.001520
      1.88093    -12.48217      2.00668        -0.001841     -0.000197     -0.000725
      1.89033    -15.52466      0.40708        -0.001295     -0.000183     -0.000216
      1.84823     -0.26066      6.02002        -0.001295      0.000183     -0.000216
     -0.07867     -7.99735     10.74310         0.000296     -0.000999      0.001759
      1.83883     -3.30315      7.61962        -0.001841      0.000197     -0.000725
     -0.03657     -7.78797      5.13015         0.000296      0.000999      0.001759
      3.77919    -15.04295      3.37768        -0.000774      0.000450     -0.000851
      1.89037    -10.08998      7.75336        -0.000565     -0.000967     -0.000906
     -0.00583     -2.41390      1.25211        -0.000796      0.001018     -0.000772
     -0.02441     -9.88562      6.24128        -0.000205     -0.001267     -0.000534
      3.78809    -13.91846      1.06115        -0.000706      0.001183     -0.002034
      0.01769     -5.89970      0.62834        -0.000205      0.001267     -0.000534
      3.74599     -1.86686      6.67410        -0.000706     -0.001183     -0.002034
      1.86668    -13.40563      4.79981         0.000177      0.002724     -0.002374
      1.82459     -2.37969     10.41276         0.000177     -0.002724     -0.002374
      1.87689     -1.36552      3.01189         0.003982      0.002716      0.007182
      1.83479    -14.41979      8.62483         0.003982     -0.002716      0.007182
      1.86439     -5.26309      5.27640         0.002300      0.002221      0.001098
      1.82229    -10.52223     10.88935         0.002300     -0.002221      0.001098
      1.85819     -8.91235      2.97065         0.001361      0.002977      0.000861
      1.81609     -6.87297      8.58360         0.001361     -0.002977      0.000861
 -----------------------------------------------------------------------------------
    total drift:                                0.003571      0.000007      0.002651
```

Strain 3 is ε₃ = 1%, ε₆ = 1.5%.

```
point 1
DAV:  47    -0.625690232328E+03   -0.50753E-06   -0.11951E-05  7536   0.212E-02
   1 F= -.62569023E+03 E0= -.62569023E+03  d E =-.157884E-76  mag=    -0.0000
  in kB      -6.20850    -6.48220   -14.65998    -5.25490     0.00000     0.00000
  largest force 139.2 meV/Å
point 2
DAV:  37    -0.625706408689E+03   -0.12976E-05   -0.12286E-05  7512   0.179E-02
   1 F= -.62570641E+03 E0= -.62570641E+03  d E =-.110813E-64  mag=     0.0000
  in kB      -4.86863    -4.45012    -9.99220    -1.87614     0.00000     0.00000
  largest force 37.9 meV/Å
point 3
DAV:  29    -0.625707139295E+03   -0.12512E-05   -0.13573E-05  7440   0.162E-02
   1 F= -.62570714E+03 E0= -.62570714E+03  d E =-.445268E-55  mag=     0.0000
  in kB      -4.73375    -4.30481    -9.98230    -2.66205     0.00000     0.00000
  largest force 49.4 meV/Å
point 4
DAV:  25    -0.625707957953E+03   -0.13280E-05   -0.11105E-05  7272   0.148E-02
   1 F= -.62570796E+03 E0= -.62570796E+03  d E =-.816457E-51  mag=     0.0000
  in kB      -4.92638    -4.52505   -10.46180    -2.55854     0.00000     0.00000
  largest force 37.0 meV/Å
point 5
DAV:  24    -0.625707975673E+03   -0.10242E-05   -0.89547E-06  7368   0.139E-02
   1 F= -.62570798E+03 E0= -.62570798E+03  d E =-.124122E-49  mag=     0.0000
  in kB      -4.90252    -4.49914   -10.43349    -2.56629     0.00000     0.00000
  largest force 26.9 meV/Å
point 6
DAV:  19    -0.625708026105E+03   -0.11626E-05   -0.11607E-05  7488   0.159E-02
   1 F= -.62570803E+03 E0= -.62570803E+03  d E =-.474609E-49  mag=     0.0000
  in kB      -4.86525    -4.54650   -10.35030    -2.52354     0.00000     0.00000
  largest force 15.4 meV/Å
point 7
DAV:  17    -0.625708020193E+03   -0.11708E-05   -0.12057E-05  7320   0.173E-02
   1 F= -.62570802E+03 E0= -.62570802E+03  d E =-.259072E-48  mag=     0.0000
  in kB      -4.86453    -4.46010   -10.38643    -2.54484     0.00000     0.00000
  largest force 20.2 meV/Å
point 8
DAV:  16    -0.625708003989E+03   -0.11628E-05   -0.11379E-05  7464   0.174E-02
   1 F= -.62570800E+03 E0= -.62570800E+03  d E =-.342868E-48  mag=     0.0000
  in kB      -4.89610    -4.51686   -10.38274    -2.60987     0.00000     0.00000
  largest force 15.2 meV/Å
point 9
DAV:  14    -0.625708030750E+03   -0.61993E-06   -0.63060E-06  7488   0.151E-02
   1 F= -.62570803E+03 E0= -.62570803E+03  d E =-.471013E-48  mag=     0.0000
  in kB      -4.88389    -4.52741   -10.36723    -2.52461     0.00000     0.00000
  largest force 8.1 meV/Å
point 10
DAV:  50    -0.625708052946E+03    0.81799E-06   -0.57452E-06  7416   0.197E-02
   1 F= -.62570805E+03 E0= -.62570805E+03  d E =-.650558E-54  mag=     0.0000
  in kB      -5.19284    -4.83569   -10.67903    -2.52353     0.00000     0.00000
  largest force 2.5 meV/Å
point 11
DAV:  14    -0.625708032028E+03   -0.35579E-07   -0.46603E-07  6336   0.103E-02
   1 F= -.62570803E+03 E0= -.62570803E+03  d E =-.103208E-51  mag=     0.0000
  in kB      -4.87965    -4.52365   -10.36334    -2.52420     0.00000     0.00000
  largest force 5.1 meV/Å
point 12
DAV:  14    -0.625708032585E+03   -0.11226E-06   -0.35844E-07  6336   0.108E-02
   1 F= -.62570803E+03 E0= -.62570803E+03  d E =-.246986E-51  mag=     0.0000
  in kB      -4.91266    -4.55606   -10.39579    -2.52414     0.00000     0.00000
  largest force 5.2 meV/Å
```

The last point's cell, positions and forces are:

```
  volume of cell :      688.47
      direct lattice vectors                 reciprocal lattice vectors
     3.808439600  0.028563300  0.000000000     0.262589501 -0.001969422  0.000000000
     0.000000000  0.000000000 11.338151000    -0.000000000  0.000000000  0.088197802
    -0.119585800-15.944767100  0.000000000     0.000470400 -0.062720029  0.000000000

 POSITION                                       TOTAL-FORCE (eV/Angst)
 -----------------------------------------------------------------------------------
      3.68223    -13.03914     10.16464         0.000074     -0.000235     -0.000686
      1.87663     -5.77386      2.13589        -0.000100      0.000352     -0.000765
      3.66837    -11.40011      4.38602         0.000507      0.000373     -0.000323
      0.00662     -2.87706      4.49556        -0.000074      0.000235     -0.000686
      3.67918    -13.49761      6.94853         0.000280      0.000285     -0.000652
      0.00347     -0.75429      9.12677         0.000108     -0.000002     -0.000372
      0.02048     -4.51610     10.05510        -0.000507     -0.000373     -0.000323
      1.77056    -12.61314      2.04190        -0.000042     -0.000317     -0.000009
      1.78501    -15.67672      0.46273         0.000260      0.000113     -0.000573
      1.90384     -0.23949      6.13181        -0.000260     -0.000113     -0.000573
      3.73160     -8.03570     10.80318         0.001067      0.000945      0.000036
      1.91830     -3.30306      7.71098         0.000042      0.000317     -0.000009
     -0.04275     -7.88051      5.13411        -0.001067     -0.000945      0.000036
      3.68539    -15.16192      3.45770        -0.000108      0.000002     -0.000372
      1.81222    -10.14235      7.80496         0.000100     -0.000352     -0.000765
      0.00968     -2.41859      1.27946        -0.000280     -0.000285     -0.000652
      3.71520     -9.93564      6.27062         0.001898      0.000661     -0.000888
      3.68209    -14.04651      1.11871         0.000128     -0.001054     -0.000547
     -0.02635     -5.98057      0.60155        -0.001898     -0.000661     -0.000888
      0.00677     -1.86969      6.78779        -0.000128      0.001054     -0.000547
      1.77624    -13.53803      4.88449        -0.003329      0.003164      0.002405
      1.91262     -2.37817     10.55357         0.003329     -0.003164      0.002405
      1.90687     -1.34802      3.05824        -0.000232     -0.001243      0.001384
      1.78198    -14.56819      8.72731         0.000232      0.001243      0.001384
      1.88730     -5.24945      5.31400         0.000973     -0.000080      0.000477
      1.80156    -10.66675     10.98308        -0.000973      0.000080      0.000477
      1.84764     -8.99809      3.00880         0.001038      0.002362      0.000513
      1.84121     -6.91811      8.67788        -0.001038     -0.002362      0.000513
 -----------------------------------------------------------------------------------
    total drift:                               -0.000000      0.000003      0.008466
```

Strain 3 reversed is ε₃ = −1%, ε₆ = −1.5%.

```
point 1
DAV:  48    -0.625689574233E+03   -0.26687E-06   -0.10715E-05  7536   0.218E-02
   1 F= -.62568957E+03 E0= -.62568957E+03  d E =-.120168E-10  mag=     0.0000
  in kB       2.91027     3.02374    11.61367     5.57320     0.00000     0.00000
  largest force 149.1 meV/Å
point 2
DAV:  40    -0.625706076516E+03   -0.12036E-05   -0.38851E-06  7832   0.170E-02
   1 F= -.62570608E+03 E0= -.62570608E+03  d E =-.497676E-75  mag=     0.0000
  in kB       1.87262     1.13516     7.31922     2.18850     0.00000     0.00000
  largest force 88.4 meV/Å
point 3
DAV:  34    -0.625704966078E+03   -0.11828E-05   -0.10834E-05  7464   0.143E-02
   1 F= -.62570497E+03 E0= -.62570497E+03  d E =-.485007E-71  mag=     0.0000
  in kB       1.18372     0.43946     7.12182     3.12603     0.00000     0.00000
  largest force 92.9 meV/Å
point 4
DAV:  30    -0.625706910103E+03   -0.75794E-07   -0.13727E-05  7488   0.154E-02
   1 F= -.62570691E+03 E0= -.62570691E+03  d E =-.316535E-70  mag=     0.0000
  in kB       1.56428     1.10711     7.64200     2.41307     0.00000     0.00000
  largest force 23.4 meV/Å
point 5
DAV:  23    -0.625707205448E+03   -0.12928E-05   -0.12987E-05  7656   0.179E-02
   1 F= -.62570721E+03 E0= -.62570721E+03  d E =-.283050E-68  mag=     0.0000
  in kB       1.41588     0.96938     7.52230     2.94202     0.00000     0.00000
  largest force 42.1 meV/Å
point 6
DAV:  24    -0.625707468947E+03   -0.92422E-06   -0.85275E-06  7344   0.156E-02
   1 F= -.62570747E+03 E0= -.62570747E+03  d E =-.142896E-68  mag=     0.0000
  in kB       1.43747     1.01050     7.64504     2.86370     0.00000     0.00000
  largest force 28.5 meV/Å
point 7
DAV:  21    -0.625707467484E+03   -0.12044E-05   -0.10336E-05  7272   0.162E-02
   1 F= -.62570747E+03 E0= -.62570747E+03  d E =-.303361E-68  mag=     0.0000
  in kB       1.43998     1.07556     7.57566     2.77790     0.00000     0.00000
  largest force 24.0 meV/Å
point 8
DAV:  17    -0.625707512292E+03   -0.12118E-05   -0.12590E-05  7464   0.188E-02
   1 F= -.62570751E+03 E0= -.62570751E+03  d E =-.478219E-68  mag=     0.0000
  in kB       1.42625     0.97212     7.54809     2.78341     0.00000     0.00000
  largest force 16.9 meV/Å
point 9
DAV:  17    -0.625707526077E+03   -0.12046E-05   -0.12106E-05  7464   0.183E-02
   1 F= -.62570753E+03 E0= -.62570753E+03  d E =-.952973E-68  mag=     0.0000
  in kB       1.42822     1.03514     7.56448     2.78516     0.00000     0.00000
  largest force 13.5 meV/Å
point 10
DAV:  14    -0.625707536555E+03   -0.11794E-05   -0.11882E-05  7440   0.169E-02
   1 F= -.62570754E+03 E0= -.62570754E+03  d E =-.793048E-68  mag=     0.0000
  in kB       1.43439     1.02314     7.56271     2.77243     0.00000     0.00000
  largest force 15.0 meV/Å
point 11
DAV:  14    -0.625707534614E+03   -0.98300E-06   -0.94110E-06  7536   0.148E-02
   1 F= -.62570753E+03 E0= -.62570753E+03  d E =-.115589E-67  mag=     0.0000
  in kB       1.43691     1.05034     7.57564     2.72382     0.00000     0.00000
  largest force 14.9 meV/Å
point 12
DAV:  14    -0.625707555144E+03   -0.11179E-05   -0.11318E-05  7368   0.167E-02
   1 F= -.62570756E+03 E0= -.62570756E+03  d E =-.990212E-68  mag=     0.0000
  in kB       1.43980     1.01909     7.58253     2.70787     0.00000     0.00000
  largest force 11.4 meV/Å
point 13
DAV:  14    -0.625707560810E+03   -0.16468E-06   -0.22849E-06  6648   0.128E-02
   1 F= -.62570756E+03 E0= -.62570756E+03  d E =-.243193E-67  mag=     0.0000
  in kB       1.42744     1.04114     7.57012     2.74720     0.00000     0.00000
  largest force 8.2 meV/Å
point 14
DAV:  21    -0.625706542006E+03   -0.11012E-05   -0.11200E-05  7656   0.157E-02
   1 F= -.62570654E+03 E0= -.62570654E+03  d E =-.697143E-65  mag=     0.0000
  in kB       1.39094     1.17344     7.47201     2.96358     0.00000     0.00000
  largest force 35.7 meV/Å
point 15
DAV:  20    -0.625707533917E+03   -0.12389E-05   -0.12341E-05  7584   0.164E-02
   1 F= -.62570753E+03 E0= -.62570753E+03  d E =-.733301E-67  mag=     0.0000
  in kB       1.42241     1.03256     7.55935     2.75742     0.00000     0.00000
  largest force 16.2 meV/Å
point 16
DAV:  14    -0.625707560615E+03   -0.17093E-06   -0.14624E-06  6936   0.118E-02
   1 F= -.62570756E+03 E0= -.62570756E+03  d E =-.686738E-67  mag=     0.0000
  in kB       1.41193     1.01119     7.55023     2.72218     0.00000     0.00000
  largest force 4.3 meV/Å
point 17
DAV:  14    -0.625707561096E+03   -0.36001E-07   -0.22472E-07  4932   0.779E-03
   1 F= -.62570756E+03 E0= -.62570756E+03  d E =-.834050E-67  mag=     0.0000
  in kB       1.42259     1.02285     7.56105     2.72117     0.00000     0.00000
  largest force 5.4 meV/Å
```

The last point's cell, positions and forces are:

```
  volume of cell :      674.83
      direct lattice vectors                 reciprocal lattice vectors
     3.808439600 -0.028563300  0.000000000     0.262589501  0.001969422 -0.000000000
     0.000000000  0.000000000 11.113633200     0.000000000  0.000000000  0.089979576
     0.119585800-15.944767100  0.000000000    -0.000470400 -0.062720029  0.000000000

 POSITION                                       TOTAL-FORCE (eV/Angst)
 -----------------------------------------------------------------------------------
      0.12547    -13.03193      9.94578         0.000106      0.000160     -0.000202
      1.93414     -5.78713      2.13505         0.000255     -0.000056     -0.000081
      0.13966    -11.40428      4.27266        -0.000319      0.000049     -0.000284
      3.80255     -2.94140      4.38897        -0.000106     -0.000160     -0.000202
      0.12867    -13.52550      6.80526        -0.000089      0.000591      0.000318
      3.80486     -0.78258      8.94318         0.000020     -0.000147      0.000098
      3.78837     -4.56905      9.82948         0.000319     -0.000049     -0.000284
      2.03768    -12.64173      2.00454         0.000062      0.000356     -0.000155
      2.02333    -15.69173      0.40736        -0.000066     -0.000074     -0.000194
      1.90469     -0.28160      5.96418         0.000066      0.000074     -0.000194
      0.07634     -8.08001     10.61702        -0.000167      0.000080      0.000193
      1.89035     -3.33160      7.56136        -0.000062     -0.000356     -0.000155
      3.85169     -7.89332      5.06020         0.000167     -0.000080      0.000193
      0.12317    -15.19075      3.38636        -0.000020      0.000147      0.000098
      1.99389    -10.18620      7.69186        -0.000255      0.000056     -0.000081
      3.79936     -2.44783      1.24845         0.000089     -0.000591      0.000318
      0.09073     -9.96420      6.16541         0.000601      0.000551      0.000327
      0.12623    -14.07060      1.08581        -0.000602      0.001807     -0.000487
      3.83729     -6.00913      0.60859        -0.000601     -0.000551      0.000327
      3.80180     -1.90273      6.64263         0.000602     -0.001807     -0.000487
      2.03176    -13.54756      4.77494         0.000702     -0.005256      0.001042
      1.89627     -2.42577     10.33175        -0.000702      0.005256      0.001042
      1.90221     -1.37242      3.01201        -0.000282     -0.001607      0.000637
      2.02581    -14.60091      8.56882         0.000282      0.001607      0.000637
      1.92769     -5.30842      5.24490        -0.001586      0.001158     -0.000254
      2.00034    -10.66491     10.80172         0.001586     -0.001158     -0.000254
      1.96407     -9.00509      2.92992        -0.001219      0.002806     -0.000957
      1.96395     -6.96824      8.48674         0.001219     -0.002806     -0.000957
 -----------------------------------------------------------------------------------
    total drift:                               -0.000000      0.000004     -0.004030
```

### From the stresses to their changes

With a finite basis, VASP's normal stresses carry an offset, which its energies don't, and which falls as one over the volume. It can be read from any strain that changes the volume, provided that both its cells settled and stayed in the same state. Between the two signs, Simpson's rule gives the work per volume as (σ₊ + 4σ₀ + σ₋)·ε/3, and the excess of that over the rise in energy per volume, divided by the change in relative volume, is the offset.

| strain | work (MPa) | rise in energy (MPa) | change in relative volume | offset (GPa) |
| --- | --- | --- | --- | --- |
| 1 | 3.29 | -0.44 | 0.020 | 0.186 |
| 2 | 3.74 | -0.10 | 0.020 | 0.192 |
| 3 | 3.48 | -0.11 | 0.020 | 0.179 |

Their median, 0.186 GPa, times the unstrained volume over the cell's own, is taken off every normal stress from here on. The values span 0.012 GPa. That leaves the unstrained cell with a stress of 0.001 0.015 0.011 0.000 0.000 0.000 GPa.

Strain 1. Less the offset, the relaxed stress is 1.083 0.311 0.309 0.108 0.000 0.000 GPa, and the opposite strain's -1.171 -0.195 -0.323 -0.141 0.000 0.000. Half their difference is 1.127 0.253 0.316 0.124 0.000 0.000 GPa. From the first points, with the atoms clamped, it is 1.306 0.379 0.467 0.666 0.000 0.000 GPa. The atoms relaxed away from where the strain put them. Taking half the difference between the two signs, the root mean square and the largest shift of each element are, in mÅ: S 66.2 and 144.2; Sn 69.5 and 98.6; Gd 25.2 and 30.9; Tl 108.1 and 133.2.

Strain 2. Less the offset, the relaxed stress is 0.220 0.625 0.268 0.000 0.409 0.000 GPa, and the opposite strain's -0.268 -0.648 -0.288 0.000 -0.431 0.000. Half their difference is 0.244 0.636 0.278 0.000 0.420 0.000 GPa. From the first points, with the atoms clamped, it is 0.417 1.255 0.527 0.000 0.642 0.000 GPa. The atoms relaxed away from where the strain put them. Taking half the difference between the two signs, the root mean square and the largest shift of each element are, in mÅ: S 27.0 and 53.9; Sn 28.4 and 34.5; Gd 17.8 and 21.6; Tl 31.3 and 37.2.

Strain 3. Less the offset, the relaxed stress is 0.307 0.271 0.855 0.000 0.000 0.252 GPa, and the opposite strain's -0.331 -0.291 -0.944 0.000 0.000 -0.272. Half their difference is 0.319 0.281 0.900 0.000 0.000 0.262 GPa. From the first points, with the atoms clamped, it is 0.458 0.477 1.316 0.000 0.000 0.541 GPa. The atoms relaxed away from where the strain put them. Taking half the difference between the two signs, the root mean square and the largest shift of each element are, in mÅ: S 32.9 and 57.2; Sn 20.7 and 21.6; Gd 22.7 and 28.6; Tl 24.9 and 30.7.

### Checks

The energies give a second estimate of each strain's stiffness, ε·Cε/|ε|², which owes nothing to the stresses. It can be much noisier, since the number of plane waves changes in steps with the cell, and so is only a check against gross errors. The sag is the work done on a cell, by the trapezoid rule, less its rise in energy, as a mean over the two signs. It is near zero if the response is linear, and large if the atoms or electrons fell into another state.

| strain | stiffness from the stresses (GPa) | from the energies (GPa) | mean sag (meV/atom) | largest shift of an atom (mÅ) | largest stress that the fit misses (GPa) |
| --- | --- | --- | --- | --- | --- |
| 1 | 40.4 | 40.1 | 0.008 | 166.2 | 0.005 |
| 2 | 39.0 | 39.1 | -0.004 | 56.4 | 0.005 |
| 3 | 39.8 | 39.5 | 0.008 | 57.5 | 0.001 |

To test the k-mesh, strain 1's relaxed cells were calculated again on a 7×3×2 mesh, without relaxing further. Less the offset, the stress came out, in GPa, as:

```
strain 1          1.1212 0.2997 0.3043 0.1076 0.0000 0.0000
strain 1 reversed -1.1257 -0.2100 -0.3314 -0.1405 0.0000 0.0000
```

Divided by the strain's smallest component, 1%, the change in half their difference moves a constant by at most 0.38 GPa.

To test the strain's size, strain 3 was repeated at half of it.

For ε₃ = 0.5%, ε₆ = 0.75%, the points were:

```
point 1
DAV:  47    -0.625723379082E+03   -0.48398E-06   -0.13628E-05  7512   0.202E-02
   1 F= -.62572338E+03 E0= -.62572338E+03  d E =-.128549E-72  mag=    -0.0000
  in kB      -4.28739    -4.50101    -8.61379    -2.66502     0.00000     0.00000
  largest force 70.2 meV/Å
point 2
DAV:  30    -0.625727633721E+03   -0.13538E-05   -0.13228E-05  7536   0.174E-02
   1 F= -.62572763E+03 E0= -.62572763E+03  d E =-.504947E-66  mag=    -0.0000
  in kB      -3.36223    -3.20327    -6.12000    -1.10334     0.00000     0.00000
  largest force 29.3 meV/Å
point 3
DAV:  28    -0.625727493394E+03   -0.33353E-06   -0.97266E-06  7496   0.174E-02
   1 F= -.62572749E+03 E0= -.62572749E+03  d E =-.249010E-61  mag=    -0.0000
  in kB      -3.38578    -3.22814    -6.20619    -1.45376     0.00000     0.00000
  largest force 56.1 meV/Å
point 4
DAV:  25    -0.625727768211E+03   -0.12727E-05   -0.11868E-05  7488   0.154E-02
   1 F= -.62572777E+03 E0= -.62572777E+03  d E =-.624195E-55  mag=    -0.0000
  in kB      -3.41391    -3.28157    -6.31206    -1.19954     0.00000     0.00000
  largest force 14.4 meV/Å
point 5
DAV:  19    -0.625727762387E+03   -0.12383E-05   -0.12481E-05  6888   0.148E-02
   1 F= -.62572776E+03 E0= -.62572776E+03  d E =-.684613E-55  mag=    -0.0000
  in kB      -3.40867    -3.32050    -6.33916    -1.36896     0.00000     0.00000
  largest force 40.0 meV/Å
point 6
DAV:  18    -0.625727815267E+03   -0.12173E-05   -0.12324E-05  7344   0.153E-02
   1 F= -.62572782E+03 E0= -.62572782E+03  d E =-.122634E-54  mag=    -0.0000
  in kB      -3.40749    -3.34183    -6.35057    -1.34792     0.00000     0.00000
  largest force 14.8 meV/Å
point 7
DAV:  16    -0.625727807809E+03   -0.11248E-05   -0.11562E-05  7512   0.179E-02
   1 F= -.62572781E+03 E0= -.62572781E+03  d E =-.234925E-54  mag=    -0.0000
  in kB      -3.40984    -3.26804    -6.36031    -1.28309     0.00000     0.00000
  largest force 17.6 meV/Å
point 8
DAV:  16    -0.625727804180E+03   -0.13784E-05   -0.13056E-05  7248   0.171E-02
   1 F= -.62572780E+03 E0= -.62572780E+03  d E =-.744471E-55  mag=    -0.0000
  in kB      -3.41269    -3.34626    -6.31688    -1.31138     0.00000     0.00000
  largest force 15.6 meV/Å
point 9
DAV:  15    -0.625727813327E+03   -0.10926E-05   -0.10855E-05  7512   0.186E-02
   1 F= -.62572781E+03 E0= -.62572781E+03  d E =-.132243E-54  mag=    -0.0000
  in kB      -3.39699    -3.31901    -6.33743    -1.32198     0.00000     0.00000
  largest force 14.9 meV/Å
point 10
DAV:  14    -0.625727816185E+03   -0.49719E-06   -0.57555E-06  7224   0.162E-02
   1 F= -.62572782E+03 E0= -.62572782E+03  d E =-.185985E-54  mag=    -0.0000
  in kB      -3.40114    -3.30769    -6.36082    -1.33069     0.00000     0.00000
  largest force 13.7 meV/Å
point 11
DAV:  16    -0.625727337392E+03   -0.10843E-05   -0.11277E-05  8016   0.165E-02
   1 F= -.62572734E+03 E0= -.62572734E+03  d E =-.335839E-54  mag=    -0.0000
  in kB      -3.37200    -3.25590    -6.41392    -1.41767     0.00000     0.00000
  largest force 20.9 meV/Å
point 12
DAV:  15    -0.625727769941E+03   -0.11955E-05   -0.11668E-05  7992   0.200E-02
   1 F= -.62572777E+03 E0= -.62572777E+03  d E =-.181410E-54  mag=    -0.0000
  in kB      -3.39089    -3.30346    -6.35025    -1.35496     0.00000     0.00000
  largest force 11.3 meV/Å
point 13
DAV:  15    -0.625727754108E+03   -0.12839E-05   -0.13088E-05  7440   0.173E-02
   1 F= -.62572775E+03 E0= -.62572775E+03  d E =-.154556E-54  mag=    -0.0000
  in kB      -3.38602    -3.32085    -6.37568    -1.34691     0.00000     0.00000
  largest force 21.2 meV/Å
point 14
DAV:  14    -0.625727807432E+03   -0.13457E-05   -0.12855E-05  7416   0.181E-02
   1 F= -.62572781E+03 E0= -.62572781E+03  d E =-.191878E-54  mag=    -0.0000
  in kB      -3.41798    -3.33592    -6.38414    -1.33857     0.00000     0.00000
  largest force 13.1 meV/Å
point 15
DAV:  14    -0.625727779470E+03   -0.84823E-06   -0.84151E-06  7440   0.145E-02
   1 F= -.62572778E+03 E0= -.62572778E+03  d E =-.180885E-54  mag=    -0.0000
  in kB      -3.42193    -3.30517    -6.34548    -1.29514     0.00000     0.00000
  largest force 14.9 meV/Å
point 16
DAV:  14    -0.625727818445E+03   -0.51859E-06   -0.50434E-06  7392   0.144E-02
   1 F= -.62572782E+03 E0= -.62572782E+03  d E =-.186253E-54  mag=    -0.0000
  in kB      -3.39405    -3.30384    -6.34496    -1.31946     0.00000     0.00000
  largest force 9.2 meV/Å
point 17
DAV:  14    -0.625727830180E+03   -0.38200E-06   -0.39664E-06  6672   0.127E-02
   1 F= -.62572783E+03 E0= -.62572783E+03  d E =-.163088E-54  mag=    -0.0000
  in kB      -3.39534    -3.31494    -6.34654    -1.30071     0.00000     0.00000
  largest force 11.9 meV/Å
point 18
DAV:  14    -0.625727821219E+03   -0.54991E-06   -0.56765E-06  6684   0.165E-02
   1 F= -.62572782E+03 E0= -.62572782E+03  d E =-.160920E-54  mag=    -0.0000
  in kB      -3.39943    -3.32026    -6.34203    -1.28962     0.00000     0.00000
  largest force 12.0 meV/Å
point 19
DAV:  14    -0.625727819026E+03   -0.51297E-06   -0.38832E-06  7044   0.138E-02
   1 F= -.62572782E+03 E0= -.62572782E+03  d E =-.194270E-54  mag=    -0.0000
  in kB      -3.42752    -3.33879    -6.38058    -1.32017     0.00000     0.00000
  largest force 9.7 meV/Å
point 20
DAV:  14    -0.625727819643E+03   -0.26695E-07   -0.22462E-07  4548   0.741E-03
   1 F= -.62572782E+03 E0= -.62572782E+03  d E =-.195187E-54  mag=    -0.0000
  in kB      -3.40178    -3.31117    -6.35286    -1.32065     0.00000     0.00000
  largest force 11.1 meV/Å
```

For ε₃ = −0.5%, ε₆ = −0.75%, the points were:

```
point 1
DAV:  48    -0.625723982825E+03   -0.67906E-06   -0.10952E-05  7512   0.200E-02
   1 F= -.62572398E+03 E0= -.62572398E+03  d E =-.851712E-83  mag=    -0.0000
  in kB       0.55264     0.54932     4.80808     2.74339     0.00000     0.00000
  largest force 73.9 meV/Å
point 2
DAV:  31    -0.625728330423E+03   -0.13381E-05   -0.13811E-05  7584   0.216E-02
   1 F= -.62572833E+03 E0= -.62572833E+03  d E =-.214481E-67  mag=     0.0000
  in kB      -0.31729    -0.61589     2.45368     1.10637     0.00000     0.00000
  largest force 21.0 meV/Å
point 3
DAV:  28    -0.625728315079E+03   -0.11098E-05   -0.65663E-06  7440   0.147E-02
   1 F= -.62572832E+03 E0= -.62572832E+03  d E =-.108821E-65  mag=    -0.0000
  in kB      -0.31875    -0.59574     2.62184     1.49189     0.00000     0.00000
  largest force 41.9 meV/Å
point 4
DAV:  22    -0.625728464748E+03   -0.12401E-05   -0.13962E-05  7296   0.156E-02
   1 F= -.62572846E+03 E0= -.62572846E+03  d E =-.108194E-64  mag=    -0.0000
  in kB      -0.22238    -0.47218     2.72248     1.39615     0.00000     0.00000
  largest force 21.3 meV/Å
point 5
DAV:  16    -0.625728454457E+03   -0.12374E-05   -0.12447E-05  7488   0.186E-02
   1 F= -.62572845E+03 E0= -.62572845E+03  d E =-.253815E-64  mag=    -0.0000
  in kB      -0.26126    -0.61953     2.60443     1.38309     0.00000     0.00000
  largest force 17.2 meV/Å
point 6
DAV:  15    -0.625728451727E+03   -0.11393E-05   -0.11082E-05  7240   0.172E-02
   1 F= -.62572845E+03 E0= -.62572845E+03  d E =-.390283E-64  mag=    -0.0000
  in kB      -0.24297    -0.53200     2.61982     1.36570     0.00000     0.00000
  largest force 16.0 meV/Å
point 7
DAV:  15    -0.625728473523E+03   -0.13366E-05   -0.13347E-05  7360   0.191E-02
   1 F= -.62572847E+03 E0= -.62572847E+03  d E =-.330822E-64  mag=    -0.0000
  in kB      -0.22419    -0.51604     2.67609     1.33744     0.00000     0.00000
  largest force 15.4 meV/Å
point 8
DAV:  14    -0.625728462926E+03   -0.11041E-05   -0.10987E-05  7464   0.177E-02
   1 F= -.62572846E+03 E0= -.62572846E+03  d E =-.128049E-63  mag=    -0.0000
  in kB      -0.26325    -0.57159     2.60951     1.37619     0.00000     0.00000
  largest force 18.2 meV/Å
point 9
DAV:  14    -0.625728475483E+03   -0.49057E-06   -0.49620E-06  5992   0.129E-02
   1 F= -.62572848E+03 E0= -.62572848E+03  d E =-.682096E-64  mag=    -0.0000
  in kB      -0.26293    -0.58418     2.62621     1.35063     0.00000     0.00000
  largest force 15.3 meV/Å
point 10
DAV:  14    -0.625728475405E+03   -0.36255E-06   -0.32424E-06  7164   0.133E-02
   1 F= -.62572848E+03 E0= -.62572848E+03  d E =-.884616E-64  mag=    -0.0000
  in kB      -0.26461    -0.58655     2.59863     1.32814     0.00000     0.00000
  largest force 7.4 meV/Å
point 11
DAV:  14    -0.625728422061E+03   -0.80518E-06   -0.81097E-06  7032   0.150E-02
   1 F= -.62572842E+03 E0= -.62572842E+03  d E =-.132755E-63  mag=    -0.0000
  in kB      -0.25142    -0.55487     2.60270     1.30929     0.00000     0.00000
  largest force 16.5 meV/Å
point 12
DAV:  14    -0.625728477033E+03   -0.20650E-06   -0.20947E-06  6636   0.120E-02
   1 F= -.62572848E+03 E0= -.62572848E+03  d E =-.124104E-63  mag=    -0.0000
  in kB      -0.25102    -0.56655     2.62311     1.33088     0.00000     0.00000
  largest force 4.8 meV/Å
point 13
DAV:  14    -0.625728477598E+03    0.23181E-07   -0.16459E-07  4584   0.679E-03
   1 F= -.62572848E+03 E0= -.62572848E+03  d E =-.140458E-63  mag=    -0.0000
  in kB      -0.24564    -0.56041     2.62822     1.33132     0.00000     0.00000
  largest force 3.1 meV/Å
```

Less the offset, the relaxed stress is 0.155 0.146 0.450 0.000 0.000 0.132 GPa, and the opposite strain's -0.163 -0.131 -0.450 0.000 0.000 -0.133. Half their difference is 0.159 0.138 0.450 0.000 0.000 0.133 GPa. Doubled, that is 0.317 0.277 0.900 0.000 0.000 0.265 GPa, against the whole strain's 0.319 0.281 0.900 0.000 0.000 0.262. The difference has a part of 0.0016 GPa that is common to the three normal stresses, and at most 0.0029 GPa besides. The first is read as noise in the pressure, which any strain would have, and over a normal strain of 1% it is 0.16 GPa in a constant. The second holds noise as well as any curvature, and over the whole strain's smallest component, 1%, it is 0.29 GPa.

### The tensor

A least-squares fit of a tensor with the crystal's symmetry to all these stresses has 3 to spare. It leaves at most 0.46 GPa unexplained in a constant, and a standard deviation of 0.40 GPa. With the atoms relaxed it is, in GPa:

```
   112.7     24.9     31.7      0.0      0.0      0.0
    24.9     63.6     28.0      0.0      0.0      0.0
    31.7     28.0     90.0      0.0      0.0      0.0
     0.0      0.0      0.0      8.3      0.0      0.0
     0.0      0.0      0.0      0.0     28.0      0.0
     0.0      0.0      0.0      0.0      0.0     17.5
```

With the atoms clamped it is:

```
   130.6     39.8     46.2      0.0      0.0      0.0
    39.8    125.5     50.2      0.0      0.0      0.0
    46.2     50.2    131.6      0.0      0.0      0.0
     0.0      0.0      0.0     44.4      0.0      0.0
     0.0      0.0      0.0      0.0     42.8      0.0
     0.0      0.0      0.0      0.0      0.0     36.1
```

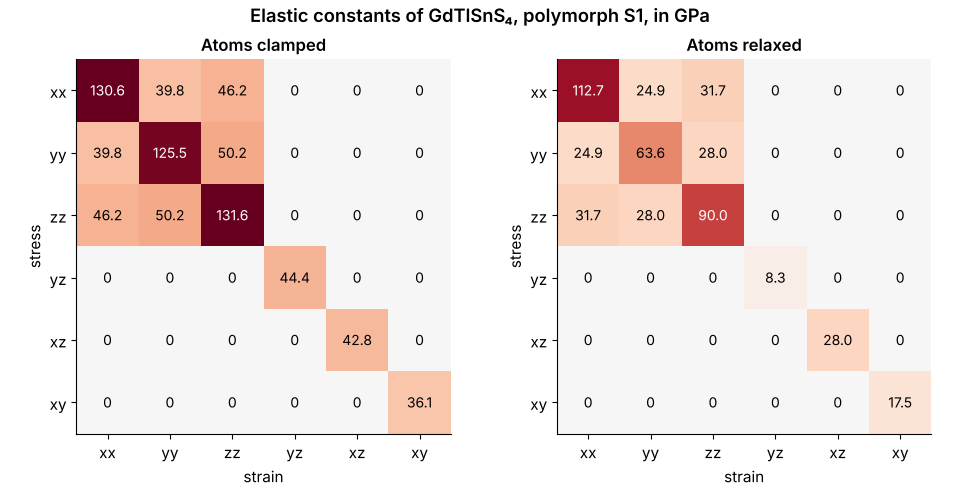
The elastic constants of polymorph S1 in GPa, with the atoms carried along by the strain (left) and after they relax (right). The atoms' own relaxation lowers the six diagonal constants by 14 to 81%.

The error bar of a constant is taken as the root of the summed squares of the fit's scatter, the change with the mesh and the change with the size of the strain, which is √(0.40² + 0.38² + 0.29²) = 0.62 GPa. A constant with an index of 1, 2 or 3 also has the noise in the pressure, which makes √(0.62² + 0.16²) = 0.64 GPa. It covers those alone, as far as the runs here test them. It leaves out the cutoff, the Fourier grids, the limit on forces, the stress left in the unstrained cell, the functional's error and the effect of temperature.

A crystal is mechanically stable if every strain costs energy, which needs all six eigenvalues to be positive in Kelvin's form, where each shear's row and column is multiplied by √2. They are 16.6, 35.0, 45.5, 56.0, 70.3 and 150.5 GPa. It is mechanically stable, since the tensor's least eigenvalue is 16.6 GPa, for a strain in the proportions ε₄ = 1. This tests uniform strains only. The atoms relax within each strained cell's own size and symmetry, so an unstable vibration need not show.

A strain moves atoms by up to 0.17 Å, so the softer constants may depend on the strain's size.

In 4 of the 9 cells the relaxation stopped above the limit on forces, at up to 11 meV/Å.

### A polycrystal's moduli

The compliance is the tensor's inverse. In 1/TPa it is:

```
   10.26    -2.80    -2.75     0.00     0.00     0.00
   -2.80    18.97    -4.91     0.00     0.00     0.00
   -2.75    -4.91    13.61     0.00     0.00     0.00
    0.00     0.00     0.00   120.58     0.00     0.00
    0.00     0.00     0.00     0.00    35.73     0.00
    0.00     0.00     0.00     0.00     0.00    57.19
```

Voigt's bound gives every grain the same strain. With A = C₁₁ + C₂₂ + C₃₃ = 266.3, B = C₁₂ + C₁₃ + C₂₃ = 84.6 and D = C₄₄ + C₅₅ + C₆₆ = 53.8 GPa, the bulk modulus is (A + 2B)/9 = 48.4 GPa and the shear modulus (A − B + 3D)/15 = 22.9 GPa. Reuss's bound gives every grain the same stress. The same sums of the compliance are A′ = 42.84, B′ = -10.46 and D′ = 213.50 per TPa, so the bulk modulus is 1/(A′ + 2B′) = 45.6 GPa and the shear modulus 15/(4A′ − 4B′ + 3D′) = 17.6 GPa.

Hill's means of the two bounds are K = 47.0 GPa and G = 20.2 GPa. Young's modulus is then 9KG/(3K + G) = 53.1 GPa, and Poisson's ratio (3K − 2G)/(6K + 2G) = 0.312. The universal index of anisotropy comes from the ratios of the bounds, as 5 × 22.871/17.571 + 48.384/45.614 − 6 = 1.57, where an isotropic solid has 0.

Pugh's ratio K/G is 2.32. The larger it is, the more easily the crystal shears for its resistance to compression.

### How it depends on direction

Written with four indices, C_ijkl is the entry of Voigt's matrix, and S_ijkl is that of the compliance above, halved for each of its two pairs of indices that is a shear. Along a unit vector n, Young's modulus is 1/(S_ijkl n_i n_j n_k n_l), and the linear compressibility, by which a pressure shortens that direction, is S_ijkk n_i n_j. The shear modulus and Poisson's ratio also depend on a second direction at right angles, so the table has their ranges. The squares of the three sound speeds are the eigenvalues of C_ijkl n_j n_l over the density. The directions are those of the conventional cell.

| direction | Young's modulus (GPa) | linear compressibility (1/TPa) | shear modulus (GPa) | Poisson's ratio | sound speeds (km/s) |
| --- | --- | --- | --- | --- | --- |
| [1 0 0] | 97.4 | 4.71 | 17.5 to 28.0 | 0.27 | 1.72, 2.17, 4.36 |
| [0 1 0] | 52.7 | 11.26 | 8.3 to 17.5 | 0.15 to 0.26 | 1.18, 1.72, 3.28 |
| [0 0 1] | 73.5 | 5.95 | 8.3 to 28.0 | 0.20 to 0.36 | 1.18, 2.17, 3.90 |
| [1 1 0] | 50.9 | 10.90 | 8.6 to 19.0 | 0.20 to 0.24 | 1.26, 1.85, 3.27 |
| [1 0 1] | 72.2 | 5.83 | 8.8 to 30.0 | 0.24 to 0.34 | 1.25, 2.27, 3.89 |
| [0 1 1] | 29.0 | 9.50 | 19.5 to 20.0 | 0.08 to 0.64 | 1.88, 1.95, 3.13 |
| [1 1 1] | 29.7 | 9.32 | 17.9 to 22.2 | 0.08 to 0.65 | 1.88, 1.99, 3.16 |

Over all directions, given as Cartesian unit vectors, Young's modulus runs from 27.8 GPa along (0.00, 0.73, 0.68) to 97.4 GPa along (1.00, 0.00, 0.00), and the linear compressibility runs from 4.71 per TPa along (1.00, 0.00, 0.00) to 11.26 per TPa along (0.00, 1.00, 0.00). The shear modulus runs from 8.3 to 34.0 GPa, and Poisson's ratio from 0.06 to 0.69.

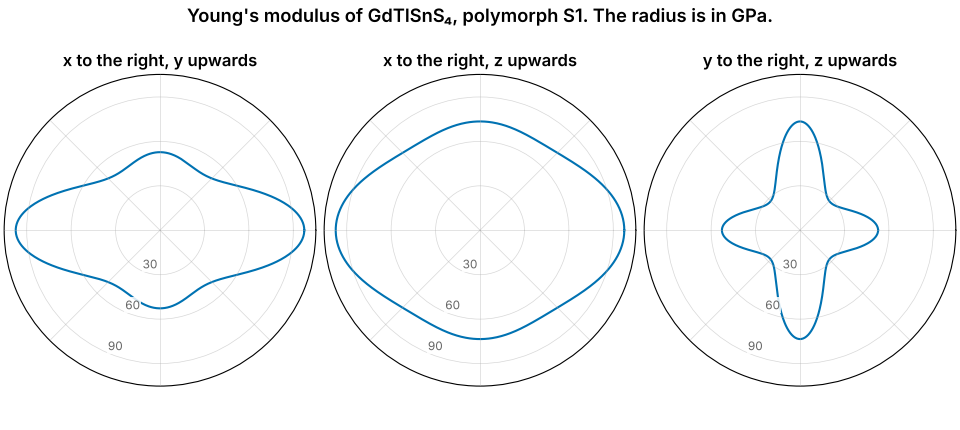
Young's modulus of polymorph S1 along each direction in the three Cartesian planes. An isotropic solid would give three equal circles. Over all directions, in these planes or not, it runs from 27.8 to 97.4 GPa.

### Sound and the Debye temperature

With the standard atomic masses, the cell's 2434.32 u in 681.69 Å³ make a density ρ of 5.930 g/cm³. In a polycrystal the longitudinal speed is √((K + 4G/3)/ρ) = 3.532 km/s and the transverse √(G/ρ) = 1.847 km/s. With these as v_l and v_t, Debye's mean speed is v = [(2/v_t³ + 1/v_l³)/3]^(−1/3) = 2.066 km/s. Averaging the single crystal's own 1/v³ over directions gives 2.014 km/s instead. With 28 atoms in the cell, Debye's wave number is k_D = (6π² N/V)^(1/3) = 1.3449 per Å, and the Debye temperature is ħ k_D v/k_B = 212 K. It governs the lattice's heat capacity at low temperatures, and ignores the optical branches.

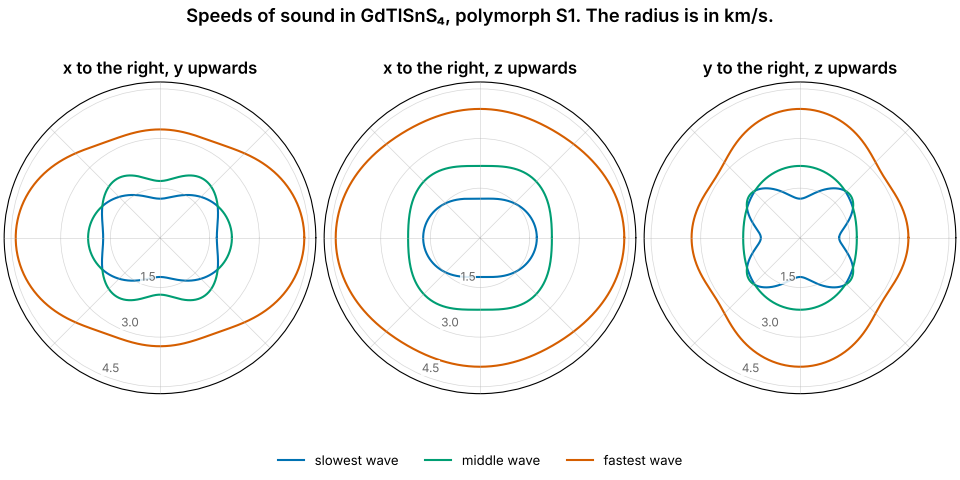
The phase speeds of the three sound waves of polymorph S1 along each direction in the three Cartesian planes. In these planes the slowest falls to 1.18 km/s, and the fastest reaches 4.36 km/s.

For error bars, the working above was repeated on 1,000 tensors. In each, every independent constant was shifted by a Gaussian draw with a standard deviation of 0.62 GPa. The noise in the pressure, 0.16 GPa, was drawn once for all the constants whose indices are both at most 3, and separately for each that has one such index. Half the range that holds the middle 68% of the results gives K = 47.0 ± 0.3 GPa, G = 20.2 ± 0.4 GPa, a Young's modulus of 53.1 ± 0.9 GPa, a Poisson's ratio of 0.312 ± 0.003, a longitudinal speed of 3.53 ± 0.01 km/s, a transverse speed of 1.85 ± 0.02 km/s and a Debye temperature of 212 ± 2 K. These leave out the uncertainty of Hill's mean itself, which the bounds put within ±1.4 GPa for K and ±2.7 GPa for G.

### Films

A film that is held to a substrate has an equal strain e in its plane and no stress on its faces. Its energy per volume is M e², where M is the plane's biaxial modulus, and its strain along the normal is proportional to e. The tensor gives these for the low-index planes:

| plane | biaxial modulus (GPa) | normal strain over e | energy at a misfit of 2% (meV/atom) |
| --- | --- | --- | --- |
| (1 0 0) | 90.6 | -0.50 | 5.5 |
| (0 1 0) | 111.2 | -0.83 | 6.8 |
| (0 0 1) | 93.2 | -0.66 | 5.7 |
| (1 1 0) | 87.6 | -0.58 | 5.3 |
| (1 0 1) | 87.6 | -0.56 | 5.3 |
| (0 1 1) | 72.7 | -1.14 | 4.4 |
| (1 1 1) | 85.0 | -0.64 | 5.2 |

### How far to trust it

These are the constants of a perfect crystal at 0 K without vibrations. Warming usually softens a crystal, and pores soften a polycrystal much more. No error bar here covers the functional's own error. The cell has no centre of inversion, so a strain may polarise it. These constants are at zero electric field, and the sound speeds leave out the stiffening that such a polarisation would bring.

## Compression and biaxial strain of GdTlSnS4, polymorph S1

The elastic constants hold for small strains. These calculations go further, to see how the crystal stiffens under pressure, which of its bonds give way, and what it would cost to hold it to a substrate. They also follow its gap.

### The set-up

The settings and the unstrained structure are those of the elastic constants: VASP with plane waves up to 600 eV and r²SCAN+rVV10 with a Hubbard U of 4.9 eV on Gd's f shell (from linear response), in a cell of 28 atoms with a 5×2×2 k-mesh. There is no spin–orbit coupling. The spins are in the lowest collinear order that was found for this structure. Normal stresses first have the finite basis's offset taken off, which the strained cells put at 0.186 GPa, with tension positive, times the unstrained volume over the cell's own. The unstrained cell keeps a stress of 0.001 0.015 0.011 0.000 0.000 0.000 GPa, with tension positive and in the order xx, yy, zz, yz, xz, xy. All pressures, stresses and energies here are counted from the unstrained cell's. A gap is the least over the k-mesh and the two k-points at which an earlier k-mesh had its band edges, so an edge that moved elsewhere, or to another k-point that was equivalent before the strain, would be missed. That earlier run had no U, so the true gap may be smaller even at rest. The k-points are in the calculated cell's reciprocal vectors. A relaxation starts from a guess in the open learned potential PET-OMat, as far as that stays near the start, and DFT takes it to forces under 10 meV/Å, or 20 after eight points. One that doesn't get there may end by repeating its best geometry. For each point the listings have VASP's last cycle, its energy in eV and its stress, and then the largest force. The stress is in kbar, in the order xx, yy, zz, xy, yz, zx, and is positive in compression, so a tenth of the mean of the first three is a pressure in GPa. The unstrained cell's last point was:

```
DAV:  14    -0.625735090317E+03   -0.35798E-08   -0.30820E-07  4784   0.910E-03
   1 F= -.62573509E+03 E0= -.62573509E+03  d E =-.180874E-56  mag=    -0.0000
  in kB      -1.87835    -2.00995    -1.97448     0.00000     0.00000     0.00000
```

The levels, in eV, are:

```
on the mesh  k = 0.0000 0.0000 0.0000  spin 2  highest filled 3.9006  lowest empty 5.1374
on the mesh  k = 0.0000 0.0000 0.0000  spin 1  highest filled 3.8556  lowest empty 5.1064
at an edge   k = 0.0000 0.0000 0.0000  spin 1  highest filled 3.8558  lowest empty 5.1064
at an edge   k = 0.0000 0.0000 0.0000  spin 2  highest filled 3.9008  lowest empty 5.1373
```

The gap is 5.1064 − 3.9008 = 1.2056 eV.

### Under pressure

At each pressure the cell and the atoms relax to the least enthalpy, E + PV. The cell keeps its atoms and whatever symmetry it has, so a transition that needs a larger or less symmetric one would not show. Space groups are those found within 0.01 Å.

At a target of -0.75 GPa the points were:

```
point 1
DAV:  47    -0.625703601750E+03   -0.12280E-05   -0.13740E-05  7584   0.199E-02
   1 F= -.62570360E+03 E0= -.62570360E+03  d E =-.574473E-79  mag=    -0.0000
  in kB      -9.86227    -9.90630    -9.93761     0.00000     0.00000     0.00000
  largest force 13.4 meV/Å
point 2
DAV:  22    -0.625708401035E+03   -0.11161E-05   -0.12259E-05  7728   0.175E-02
   1 F= -.62570840E+03 E0= -.62570840E+03  d E =-.179169E-47  mag=    -0.0000
  in kB      -9.07514    -9.23740    -9.16621     0.00000     0.00000     0.00000
  largest force 11.6 meV/Å
point 3
DAV:  22    -0.625706725661E+03   -0.10167E-05   -0.10752E-05  7416   0.153E-02
   1 F= -.62570673E+03 E0= -.62570673E+03  d E =-.507348E-46  mag=    -0.0000
  in kB      -9.17110    -9.31424    -9.25442     0.00000     0.00000     0.00000
  largest force 32.9 meV/Å
point 4
DAV:  20    -0.625706309111E+03   -0.12646E-05   -0.12445E-05  7344   0.162E-02
   1 F= -.62570631E+03 E0= -.62570631E+03  d E =-.165849E-45  mag=    -0.0000
  in kB      -9.37146    -9.46416    -9.45070     0.00000     0.00000     0.00000
  largest force 13.6 meV/Å
point 5
DAV:  17    -0.625704910094E+03   -0.12779E-05   -0.11265E-05  7440   0.174E-02
   1 F= -.62570491E+03 E0= -.62570491E+03  d E =-.188373E-44  mag=    -0.0000
  in kB      -9.53311    -9.57837    -9.61477     0.00000     0.00000     0.00000
  largest force 16.7 meV/Å
point 6
DAV:  13    -0.625705582497E+03   -0.11955E-05   -0.13103E-05  7536   0.201E-02
   1 F= -.62570558E+03 E0= -.62570558E+03  d E =-.128130E-44  mag=    -0.0000
  in kB      -9.42344    -9.54684    -9.51171     0.00000     0.00000     0.00000
  largest force 14.2 meV/Å
point 7
DAV:  13    -0.625706414153E+03   -0.11574E-05   -0.11725E-05  7608   0.211E-02
   1 F= -.62570641E+03 E0= -.62570641E+03  d E =-.169125E-44  mag=    -0.0000
  in kB      -9.32045    -9.48828    -9.43296     0.00000     0.00000     0.00000
  largest force 16.8 meV/Å
point 8
DAV:  15    -0.625706780650E+03   -0.10920E-05   -0.11015E-05  6984   0.149E-02
   1 F= -.62570678E+03 E0= -.62570678E+03  d E =-.375038E-44  mag=    -0.0000
  in kB      -9.26281    -9.41117    -9.36847     0.00000     0.00000     0.00000
  largest force 17.7 meV/Å
point 9
DAV:  11    -0.625706310255E+03   -0.95645E-06   -0.10385E-05  7712   0.214E-02
   1 F= -.62570631E+03 E0= -.62570631E+03  d E =-.318770E-44  mag=    -0.0000
  in kB      -9.29344    -9.41991    -9.38691     0.00000     0.00000     0.00000
  largest force 14.6 meV/Å
```

The last point's cell, positions and forces are:

```
  volume of cell :      693.53
      direct lattice vectors                 reciprocal lattice vectors
     3.822405975  0.000000000  0.000000000     0.261615330  0.000000000 -0.000000000
     0.000000000  0.000000000 11.278915800    -0.000000000  0.000000000  0.088661004
     0.000000000-16.086567010  0.000000000     0.000000000 -0.062163667  0.000000000

 POSITION                                       TOTAL-FORCE (eV/Angst)
 -----------------------------------------------------------------------------------
      0.00000    -13.19672     10.11354         0.000000     -0.000239     -0.001360
      1.91120     -5.85722      2.11854         0.000000      0.002158     -0.000665
      0.00000    -11.53659      4.36706        -0.000000     -0.000453     -0.000276
      0.00000     -2.88985      4.47409         0.000000      0.000239     -0.001360
      0.00000    -13.66807      6.91911         0.000000     -0.001763     -0.001232
      0.00000     -0.76334      9.08814        -0.000000     -0.000032     -0.001478
      0.00000     -4.54998     10.00652        -0.000000      0.000453     -0.000276
      1.91120    -12.76116      2.03423         0.000000     -0.000245     -0.001349
      1.91120    -15.82639      0.45266        -0.000000      0.000283     -0.001410
      1.91120     -0.26018      6.09212        -0.000000     -0.000283     -0.001410
      0.00000     -8.13181     10.73307         0.000000      0.000423      0.002103
      1.91120     -3.32541      7.67369         0.000000      0.000245     -0.001349
      0.00000     -7.95476      5.09362        -0.000000     -0.000423      0.002103
      0.00000    -15.32323      3.44868        -0.000000      0.000032     -0.001478
      1.91120    -10.22934      7.75800        -0.000000     -0.002158     -0.000665
      0.00000     -2.41850      1.27965         0.000000      0.001763     -0.001232
      0.00000    -10.04181      6.22617         0.000000      0.001348     -0.002279
      0.00000    -14.21166      1.11931         0.000000     -0.002291      0.000151
      0.00000     -6.04476      0.58671         0.000000     -0.001348     -0.002279
      0.00000     -1.87491      6.75877         0.000000      0.002291      0.000151
      1.91120    -13.67112      4.86615         0.000000      0.006924     -0.000843
      1.91120     -2.41545     10.50561         0.000000     -0.006924     -0.000843
      1.91120     -1.35587      3.05371        -0.000000     -0.011795      0.008590
      1.91120    -14.73070      8.69317        -0.000000      0.011795      0.008590
      1.91120     -5.28312      5.28449         0.000000      0.000297     -0.001748
      1.91120    -10.80345     10.92395        -0.000000     -0.000297     -0.001748
      1.91120     -9.08502      2.98407         0.000000      0.004087      0.001796
      1.91120     -7.00154      8.62352        -0.000000     -0.004087      0.001796
 -----------------------------------------------------------------------------------
    total drift:                                0.000000     -0.000003      0.025700
```

The levels, in eV, are:

```
on the mesh  k = 0.0000 0.0000 0.0000  spin 2  highest filled 3.7301  lowest empty 4.9651
on the mesh  k = 0.0000 0.0000 0.0000  spin 1  highest filled 3.6851  lowest empty 4.9354
at an edge   k = 0.0000 0.0000 0.0000  spin 1  highest filled 3.6851  lowest empty 4.9355
at an edge   k = 0.0000 0.0000 0.0000  spin 2  highest filled 3.7300  lowest empty 4.9652
```

The gap is 4.9354 − 3.7301 = 1.2053 eV.

At a target of 0.75 GPa the points were:

```
point 1
DAV:  47    -0.625709315686E+03   -0.75313E-06   -0.12701E-05  7632   0.204E-02
   1 F= -.62570932E+03 E0= -.62570932E+03  d E =-.115986-104  mag=    -0.0000
  in kB       5.94897     5.25064     5.83332     0.00000     0.00000     0.00000
  largest force 23.0 meV/Å
point 2
DAV:  15    -0.625711716378E+03   -0.10824E-05   -0.10830E-05  7864   0.184E-02
   1 F= -.62571172E+03 E0= -.62571172E+03  d E =-.312108E-89  mag=    -0.0000
  in kB       5.65606     5.62389     5.54918     0.00000     0.00000     0.00000
  largest force 15.9 meV/Å
point 3
DAV:  19    -0.625712138244E+03   -0.12596E-05   -0.13287E-05  7440   0.162E-02
   1 F= -.62571214E+03 E0= -.62571214E+03  d E =-.484347E-80  mag=    -0.0000
  in kB       5.46761     5.45298     5.35577     0.00000     0.00000     0.00000
  largest force 32.3 meV/Å
point 4
DAV:  17    -0.625711819276E+03   -0.11297E-05   -0.11595E-05  7368   0.155E-02
   1 F= -.62571182E+03 E0= -.62571182E+03  d E =-.254821E-76  mag=    -0.0000
  in kB       5.49293     5.34172     5.40506     0.00000     0.00000     0.00000
  largest force 15.9 meV/Å
point 5
DAV:  20    -0.625711088966E+03   -0.11515E-05   -0.13532E-05  7440   0.171E-02
   1 F= -.62571109E+03 E0= -.62571109E+03  d E =-.471271E-74  mag=    -0.0000
  in kB       5.58073     5.14116     5.50782     0.00000     0.00000     0.00000
  largest force 31.7 meV/Å
point 6
DAV:  19    -0.625711520977E+03   -0.12074E-05   -0.10966E-05  7344   0.145E-02
   1 F= -.62571152E+03 E0= -.62571152E+03  d E =-.225552E-72  mag=    -0.0000
  in kB       5.57155     5.38845     5.48684     0.00000     0.00000     0.00000
  largest force 12.1 meV/Å
point 7
DAV:  21    -0.625711017427E+03   -0.11352E-05   -0.12195E-05  7096   0.136E-02
   1 F= -.62571102E+03 E0= -.62571102E+03  d E =-.145960E-71  mag=     0.0000
  in kB       5.64531     5.59181     5.51077     0.00000     0.00000     0.00000
  largest force 37.5 meV/Å
point 8
DAV:  19    -0.625711474322E+03   -0.10990E-05   -0.11100E-05  6840   0.141E-02
   1 F= -.62571147E+03 E0= -.62571147E+03  d E =-.272729E-71  mag=    -0.0000
  in kB       5.60210     5.48236     5.49275     0.00000     0.00000     0.00000
  largest force 14.8 meV/Å
point 9
DAV:  22    -0.625711446850E+03   -0.11406E-05   -0.10352E-05  6912   0.143E-02
   1 F= -.62571145E+03 E0= -.62571145E+03  d E =-.826647E-71  mag=     0.0000
  in kB       5.58299     5.54484     5.46658     0.00000     0.00000     0.00000
  largest force 39.8 meV/Å
point 10
DAV:  17    -0.625711493566E+03   -0.13787E-05   -0.13844E-05  6976   0.171E-02
   1 F= -.62571149E+03 E0= -.62571149E+03  d E =-.838365E-71  mag=    -0.0000
  in kB       5.60557     5.46806     5.51236     0.00000     0.00000     0.00000
  largest force 12.1 meV/Å
point 11
DAV:  20    -0.625711514011E+03   -0.10388E-05   -0.10769E-05  6952   0.137E-02
   1 F= -.62571151E+03 E0= -.62571151E+03  d E =-.187599E-70  mag=     0.0000
  in kB       5.61575     5.52510     5.52975     0.00000     0.00000     0.00000
  largest force 41.3 meV/Å
point 12
DAV:  16    -0.625711572110E+03   -0.13849E-05   -0.13873E-05  7024   0.153E-02
   1 F= -.62571157E+03 E0= -.62571157E+03  d E =-.173792E-70  mag=     0.0000
  in kB       5.61668     5.46029     5.55441     0.00000     0.00000     0.00000
  largest force 9.8 meV/Å
```

The last point's cell, positions and forces are:

```
  volume of cell :      671.13
      direct lattice vectors                 reciprocal lattice vectors
     3.795286800  0.000000000  0.000000000     0.263484699  0.000000000 -0.000000000
     0.000000000  0.000000000 11.176290538    -0.000000000  0.000000000  0.089475126
     0.000000000-15.822186056  0.000000000     0.000000000 -0.063202392  0.000000000

 POSITION                                       TOTAL-FORCE (eV/Angst)
 -----------------------------------------------------------------------------------
      0.00000    -12.92036      9.99921        -0.000000      0.001185     -0.000502
      1.89764     -5.71401      2.15313         0.000000      0.000355     -0.000498
      0.00000    -11.31246      4.29521         0.000000      0.000512     -0.000962
      0.00000     -2.90182      4.41107         0.000000     -0.001185     -0.000502
      0.00000    -13.40550      6.83811         0.000000      0.002151     -0.001456
      0.00000     -0.74797      8.98304         0.000000      0.001616     -0.000954
      0.00000     -4.50972      9.88335         0.000000     -0.000512     -0.000962
      1.89764    -12.51148      2.01406         0.000000      0.000094     -0.000611
      1.89764    -15.55796      0.41238         0.000000      0.000045     -0.000653
      1.89764     -0.26422      6.00053         0.000000     -0.000045     -0.000653
      0.00000     -8.01899     10.68972         0.000000     -0.000296      0.000399
      1.89764     -3.31070      7.60221         0.000000     -0.000094     -0.000611
      0.00000     -7.80320      5.10158         0.000000      0.000296      0.000399
      0.00000    -15.07422      3.39490        -0.000000     -0.001616     -0.000954
      1.89764    -10.10817      7.74128         0.000000     -0.000355     -0.000498
      0.00000     -2.41668      1.24996         0.000000     -0.002151     -0.001456
      0.00000     -9.90020      6.21188         0.000000     -0.002057     -0.001940
      0.00000    -13.95064      1.08473        -0.000000     -0.000963     -0.001172
      0.00000     -5.92198      0.62373         0.000000      0.002057     -0.001940
      0.00000     -1.87155      6.67288        -0.000000      0.000963     -0.001172
      1.89764    -13.43121      4.79574         0.000000     -0.008782      0.004288
      1.89764     -2.39098     10.38388         0.000000      0.008782      0.004288
      1.89764     -1.36078      3.01982        -0.000000      0.007438      0.005560
      1.89764    -14.46141      8.60797        -0.000000     -0.007438      0.005560
      1.89764     -5.27300      5.27328        -0.000000      0.000351     -0.000778
      1.89764    -10.54918     10.86143        -0.000000     -0.000351     -0.000778
      1.89764     -8.92944      2.95885        -0.000000      0.001438     -0.000721
      1.89764     -6.89274      8.54699        -0.000000     -0.001438     -0.000721
 -----------------------------------------------------------------------------------
    total drift:                                0.000000     -0.000000      0.030553
```

The levels, in eV, are:

```
on the mesh  k = 0.0000 0.0000 0.0000  spin 2  highest filled 4.0553  lowest empty 5.2994
on the mesh  k = 0.0000 0.0000 0.0000  spin 1  highest filled 4.0106  lowest empty 5.2676
at an edge   k = 0.0000 0.0000 0.0000  spin 1  highest filled 4.0106  lowest empty 5.2675
at an edge   k = 0.0000 0.0000 0.0000  spin 2  highest filled 4.0552  lowest empty 5.2994
```

The gap is 5.2675 − 4.0553 = 1.2122 eV.

At a target of 1.50 GPa the points were:

```
point 1
DAV:  47    -0.625621057006E+03   -0.12092E-05   -0.12381E-05  7584   0.193E-02
   1 F= -.62562106E+03 E0= -.62562106E+03  d E =-.581242E-12  mag=    -0.0000
  in kB      13.63748    13.20623    13.24279     0.00000     0.00000     0.00000
  largest force 47.2 meV/Å
point 2
DAV:  34    -0.625646026399E+03   -0.13133E-05   -0.13097E-05  7488   0.176E-02
   1 F= -.62564603E+03 E0= -.62564603E+03  d E =-.259266E-89  mag=    -0.0000
  in kB      12.94013    12.95042    12.62320     0.00000     0.00000     0.00000
  largest force 22.1 meV/Å
point 3
DAV:  23    -0.625645092441E+03   -0.11520E-05   -0.11783E-05  7440   0.159E-02
   1 F= -.62564509E+03 E0= -.62564509E+03  d E =-.726966E-87  mag=    -0.0000
  in kB      13.01954    12.97041    12.92553     0.00000     0.00000     0.00000
  largest force 33.9 meV/Å
point 4
DAV:  23    -0.625645089416E+03   -0.96588E-06   -0.13422E-05  7296   0.169E-02
   1 F= -.62564509E+03 E0= -.62564509E+03  d E =-.863122E-86  mag=    -0.0000
  in kB      13.06965    12.94707    13.01527     0.00000     0.00000     0.00000
  largest force 17.1 meV/Å
point 5
DAV:  14    -0.625645345483E+03   -0.13460E-05   -0.13564E-05  7608   0.173E-02
   1 F= -.62564535E+03 E0= -.62564535E+03  d E =-.207613E-85  mag=    -0.0000
  in kB      13.06893    12.88967    12.99255     0.00000     0.00000     0.00000
  largest force 20.3 meV/Å
point 6
DAV:  15    -0.625645538440E+03   -0.11330E-05   -0.11347E-05  7440   0.158E-02
   1 F= -.62564554E+03 E0= -.62564554E+03  d E =-.222802E-84  mag=    -0.0000
  in kB      13.06171    12.91546    12.93719     0.00000     0.00000     0.00000
  largest force 14.1 meV/Å
point 7
DAV:  11    -0.625645589456E+03   -0.13610E-05   -0.13846E-05  7468   0.213E-02
   1 F= -.62564559E+03 E0= -.62564559E+03  d E =-.110227E-84  mag=    -0.0000
  in kB      13.05287    12.91004    12.95919     0.00000     0.00000     0.00000
  largest force 17.8 meV/Å
point 8
DAV:  18    -0.625645974864E+03   -0.10178E-05   -0.10315E-05  7512   0.168E-02
   1 F= -.62564597E+03 E0= -.62564597E+03  d E =-.386940E-85  mag=    -0.0000
  in kB      13.02795    12.93541    12.98051     0.00000     0.00000     0.00000
  largest force 21.8 meV/Å
point 9
DAV:  16    -0.625645527997E+03   -0.11026E-05   -0.11178E-05  7488   0.164E-02
   1 F= -.62564553E+03 E0= -.62564553E+03  d E =-.358344E-84  mag=    -0.0000
  in kB      13.03854    12.91324    12.95682     0.00000     0.00000     0.00000
  largest force 16.2 meV/Å
```

The last point's cell, positions and forces are:

```
  volume of cell :      661.54
      direct lattice vectors                 reciprocal lattice vectors
     3.782988037  0.000000000  0.000000000     0.264341306  0.000000000 -0.000000000
     0.000000000  0.000000000 11.135921995    -0.000000000  0.000000000  0.089799480
     0.000000000-15.703450614  0.000000000     0.000000000 -0.063680272  0.000000000

 POSITION                                       TOTAL-FORCE (eV/Angst)
 -----------------------------------------------------------------------------------
      0.00000    -12.79581      9.95386        -0.000000     -0.001000     -0.000460
      1.89149     -5.64261      2.17197        -0.000000      0.000723     -0.000148
      0.00000    -11.21573      4.26228        -0.000000     -0.000743     -0.000796
      0.00000     -2.90764      4.38590        -0.000000      0.001000     -0.000460
      0.00000    -13.28563      6.80098        -0.000000     -0.000462      0.000063
      0.00000     -0.73526      8.93752        -0.000000     -0.000559     -0.000097
      0.00000     -4.48773      9.83025        -0.000000      0.000743     -0.000796
      1.89149    -12.40358      2.00370        -0.000000      0.000028     -0.000553
      1.89149    -15.44006      0.39417        -0.000000      0.000079     -0.000283
      1.89149     -0.26340      5.96213        -0.000000     -0.000079     -0.000283
      0.00000     -7.96028     10.68620        -0.000000      0.000101     -0.001829
      1.89149     -3.29987      7.57166        -0.000000     -0.000028     -0.000553
      0.00000     -7.74317      5.11824        -0.000000     -0.000101     -0.001829
      0.00000    -14.96819      3.36956        -0.000000      0.000559     -0.000097
      1.89149    -10.06085      7.73993        -0.000000     -0.000723     -0.000148
      0.00000     -2.41782      1.23302        -0.000000      0.000462      0.000063
      0.00000     -9.84953      6.21028        -0.000000      0.001189     -0.000784
      0.00000    -13.83744      1.06870        -0.000000      0.001186     -0.000175
      0.00000     -5.85392      0.64232         0.000000     -0.001189     -0.000784
      0.00000     -1.86601      6.63666        -0.000000     -0.001186     -0.000175
      1.89149    -13.32736      4.76113         0.000000     -0.005963      0.011074
      1.89149     -2.37609     10.32909         0.000000      0.005963      0.011074
      1.89149     -1.36949      3.00193         0.000000      0.015250     -0.005322
      1.89149    -14.33396      8.56990         0.000000     -0.015250     -0.005322
      1.89149     -5.26504      5.27296         0.000000     -0.002616      0.001904
      1.89149    -10.43841     10.84092        -0.000000      0.002616      0.001904
      1.89149     -8.85028      2.95522        -0.000000      0.001725     -0.002595
      1.89149     -6.85317      8.52318         0.000000     -0.001725     -0.002595
 -----------------------------------------------------------------------------------
    total drift:                                0.000000      0.000001      0.007089
```

The levels, in eV, are:

```
on the mesh  k = 0.0000 0.0000 0.0000  spin 2  highest filled 4.1993  lowest empty 5.4537
on the mesh  k = 0.0000 0.0000 0.0000  spin 1  highest filled 4.1551  lowest empty 5.4208
at an edge   k = 0.0000 0.0000 0.0000  spin 1  highest filled 4.1551  lowest empty 5.4208
at an edge   k = 0.0000 0.0000 0.0000  spin 2  highest filled 4.1993  lowest empty 5.4536
```

The gap is 5.4208 − 4.1993 = 1.2215 eV.

At a target of 3.00 GPa the points were:

```
point 1
DAV:  47    -0.625353853912E+03   -0.10912E-05   -0.11650E-05  7560   0.198E-02
   1 F= -.62535385E+03 E0= -.62535385E+03  d E =-.439587E-22  mag=    -0.0000
  in kB      29.37225    28.44427    28.56824     0.00000     0.00000     0.00000
  largest force 50.3 meV/Å
point 2
DAV:  33    -0.625409570913E+03   -0.13176E-05   -0.13580E-05  7536   0.159E-02
   1 F= -.62540957E+03 E0= -.62540957E+03  d E =-.162767-115  mag=     0.0000
  in kB      28.05106    27.77998    27.66108     0.00000     0.00000     0.00000
  largest force 55.2 meV/Å
point 3
DAV:  30    -0.625404722721E+03   -0.11584E-05   -0.11294E-05  7464   0.163E-02
   1 F= -.62540472E+03 E0= -.62540472E+03  d E =-.834766-107  mag=    -0.0000
  in kB      27.73143    27.79524    27.72140     0.00000     0.00000     0.00000
  largest force 57.2 meV/Å
point 4
DAV:  28    -0.625404842068E+03   -0.11334E-05   -0.11062E-05  7296   0.161E-02
   1 F= -.62540484E+03 E0= -.62540484E+03  d E =-.651529-104  mag=    -0.0000
  in kB      27.90927    27.87101    27.85009     0.00000     0.00000     0.00000
  largest force 10.8 meV/Å
point 5
DAV:  22    -0.625404569139E+03   -0.12110E-05   -0.12825E-05  7464   0.185E-02
   1 F= -.62540457E+03 E0= -.62540457E+03  d E =-.139797E-99  mag=     0.0000
  in kB      28.05278    27.80397    27.91436     0.00000     0.00000     0.00000
  largest force 26.7 meV/Å
point 6
DAV:  24    -0.625407743144E+03   -0.12634E-05   -0.12802E-05  7488   0.157E-02
   1 F= -.62540774E+03 E0= -.62540774E+03  d E =-.255280E-94  mag=    -0.0000
  in kB      28.10959    27.70723    27.87770     0.00000     0.00000     0.00000
  largest force 22.6 meV/Å
point 7
DAV:  17    -0.625406798169E+03   -0.10840E-05   -0.91116E-06  7536   0.158E-02
   1 F= -.62540680E+03 E0= -.62540680E+03  d E =-.826114E-97  mag=    -0.0000
  in kB      27.99300    27.86288    27.90558     0.00000     0.00000     0.00000
  largest force 30.9 meV/Å
point 8
DAV:  29    -0.625410042205E+03   -0.99503E-06   -0.88161E-06  7152   0.144E-02
   1 F= -.62541004E+03 E0= -.62541004E+03  d E =-.145811E-95  mag=    -0.0000
  in kB      27.90798    28.05942    27.92782     0.00000     0.00000     0.00000
  largest force 24.4 meV/Å
point 9
DAV:  20    -0.625410267619E+03   -0.11728E-05   -0.12626E-05  7344   0.142E-02
   1 F= -.62541027E+03 E0= -.62541027E+03  d E =-.162179E-93  mag=    -0.0000
  in kB      27.96943    27.83619    27.88268     0.00000     0.00000     0.00000
  largest force 24.9 meV/Å
point 10
DAV:  16    -0.625410396308E+03   -0.13876E-05   -0.13809E-05  7176   0.178E-02
   1 F= -.62541040E+03 E0= -.62541040E+03  d E =-.106862E-93  mag=    -0.0000
  in kB      28.01863    27.87793    27.89246     0.00000     0.00000     0.00000
  largest force 17.6 meV/Å
```

The last point's cell, positions and forces are:

```
  volume of cell :      644.62
      direct lattice vectors                 reciprocal lattice vectors
     3.759799900  0.000000000  0.000000000     0.265971601  0.000000000 -0.000000000
     0.000000000  0.000000000 11.061154555    -0.000000000  0.000000000  0.090406476
     0.000000000-15.500165205  0.000000000     0.000000000 -0.064515441  0.000000000

 POSITION                                       TOTAL-FORCE (eV/Angst)
 -----------------------------------------------------------------------------------
      0.00000    -12.58899      9.87185        -0.000000     -0.000127      0.001084
      1.87990     -5.53165      2.20154         0.000000      0.000191      0.000858
      0.00000    -11.05137      4.20401        -0.000000     -0.000296      0.001082
      0.00000     -2.91118      4.34127        -0.000000      0.000127      0.001084
      0.00000    -13.08079      6.74024         0.000000     -0.000001      0.000365
      0.00000     -0.72016      8.86158         0.000000      0.000534      0.000343
      0.00000     -4.44879      9.73458        -0.000000      0.000296      0.001082
      1.87990    -12.21692      1.98593         0.000000     -0.000683      0.000430
      1.87990    -15.24007      0.37012         0.000000      0.000219      0.001093
      1.87990     -0.26010      5.90070         0.000000     -0.000219      0.001093
      0.00000     -7.85531     10.65905         0.000000      0.000862      0.001269
      1.87990     -3.28324      7.51651         0.000000      0.000683      0.000430
      0.00000     -7.64486      5.12847         0.000000     -0.000862      0.001269
      0.00000    -14.78001      3.33100         0.000000     -0.000534      0.000343
      1.87990     -9.96851      7.73211         0.000000     -0.000191      0.000858
      0.00000     -2.41938      1.20967         0.000000      0.000001      0.000365
      0.00000     -9.76212      6.20014        -0.000000     -0.001064      0.000794
      0.00000    -13.64187      1.04421         0.000000     -0.001400      0.001353
      0.00000     -5.73804      0.66956        -0.000000      0.001064      0.000794
      0.00000     -1.85829      6.57479         0.000000      0.001400      0.001353
      1.87990    -13.14462      4.70651        -0.000000     -0.003855     -0.005237
      1.87990     -2.35555     10.23708         0.000000      0.003855     -0.005237
      1.87990     -1.37345      2.97404        -0.000000     -0.017271     -0.003298
      1.87990    -14.12671      8.50461         0.000000      0.017271     -0.003298
      1.87990     -5.24562      5.26508         0.000000      0.001571     -0.000030
      1.87990    -10.25454     10.79566        -0.000000     -0.001571     -0.000030
      1.87990     -8.71645      2.93684        -0.000000     -0.000696     -0.000108
      1.87990     -6.78371      8.46741        -0.000000      0.000696     -0.000108
 -----------------------------------------------------------------------------------
    total drift:                                0.000000     -0.000002     -0.034959
```

The levels, in eV, are:

```
on the mesh  k = 0.0000 0.0000 0.0000  spin 2  highest filled 4.4669  lowest empty 5.7378
on the mesh  k = 0.0000 0.0000 0.0000  spin 1  highest filled 4.4260  lowest empty 5.7044
at an edge   k = 0.0000 0.0000 0.0000  spin 1  highest filled 4.4260  lowest empty 5.7045
at an edge   k = 0.0000 0.0000 0.0000  spin 2  highest filled 4.4668  lowest empty 5.7378
```

The gap is 5.7044 − 4.4669 = 1.2375 eV.

At a target of 4.00 GPa the points were:

```
point 1
DAV:  45    -0.625024880944E+03   -0.12244E-05   -0.12627E-05  8136   0.215E-02
   1 F= -.62502488E+03 E0= -.62502488E+03  d E =-.157752E-20  mag=    -0.0000
  in kB      40.04659    37.19266    38.75657     0.00000     0.00000     0.00000
  largest force 139.9 meV/Å
point 2
DAV:  34    -0.625124523451E+03   -0.13696E-05   -0.13566E-05  7512   0.178E-02
   1 F= -.62512452E+03 E0= -.62512452E+03  d E =-.703178-115  mag=     0.0000
  in kB      37.55831    37.62581    37.26163     0.00000     0.00000     0.00000
  largest force 58.9 meV/Å
point 3
DAV:  39    -0.625168449385E+03   -0.11693E-05   -0.12535E-05  7464   0.159E-02
   1 F= -.62516845E+03 E0= -.62516845E+03  d E =-.783121-102  mag=     0.0000
  in kB      37.57515    37.05037    36.75653     0.00000     0.00000     0.00000
  largest force 97.3 meV/Å
point 4
DAV:  38    -0.625176904927E+03   -0.11540E-05   -0.10918E-05  7488   0.183E-02
   1 F= -.62517690E+03 E0= -.62517690E+03  d E =-.190125-104  mag=    -0.0000
  in kB      38.06783    37.82754    37.79708     0.00000     0.00000     0.00000
  largest force 88.0 meV/Å
point 5
DAV:  29    -0.625174516223E+03   -0.11831E-05   -0.11115E-05  7440   0.159E-02
   1 F= -.62517452E+03 E0= -.62517452E+03  d E =-.296135-104  mag=    -0.0000
  in kB      38.10415    38.02052    38.18798     0.00000     0.00000     0.00000
  largest force 41.5 meV/Å
point 6
DAV:  33    -0.625186528665E+03   -0.83602E-06   -0.82360E-06  7296   0.162E-02
   1 F= -.62518653E+03 E0= -.62518653E+03  d E =-.246313-105  mag=     0.0000
  in kB      38.11788    37.77314    38.06318     0.00000     0.00000     0.00000
  largest force 38.9 meV/Å
point 7
DAV:  25    -0.625185151733E+03   -0.11579E-05   -0.11729E-05  7440   0.150E-02
   1 F= -.62518515E+03 E0= -.62518515E+03  d E =-.119800-104  mag=    -0.0000
  in kB      37.84929    37.92356    37.75085     0.00000     0.00000     0.00000
  largest force 23.0 meV/Å
point 8
DAV:  25    -0.625188279016E+03   -0.13587E-05   -0.13648E-05  7464   0.173E-02
   1 F= -.62518828E+03 E0= -.62518828E+03  d E =-.125588-104  mag=    -0.0000
  in kB      37.97122    37.72356    37.84115     0.00000     0.00000     0.00000
  largest force 20.2 meV/Å
point 9
DAV:  24    -0.625185726964E+03   -0.12200E-05   -0.12062E-05  7464   0.151E-02
   1 F= -.62518573E+03 E0= -.62518573E+03  d E =-.646259-105  mag=    -0.0000
  in kB      37.98490    37.90443    37.92096     0.00000     0.00000     0.00000
  largest force 18.1 meV/Å
```

The last point's cell, positions and forces are:

```
  volume of cell :      634.27
      direct lattice vectors                 reciprocal lattice vectors
     3.746521102  0.000000000  0.000000000     0.266914285  0.000000000 -0.000000000
     0.000000000  0.000000000 11.022094787    -0.000000000  0.000000000  0.090726855
     0.000000000-15.359768806  0.000000000     0.000000000 -0.065105147  0.000000000

 POSITION                                       TOTAL-FORCE (eV/Angst)
 -----------------------------------------------------------------------------------
      0.00000    -12.44636      9.82497        -0.000000      0.000069     -0.002696
      1.87326     -5.44900      2.22854         0.000000     -0.000247     -0.002524
      0.00000    -10.94004      4.16532         0.000000     -0.003314     -0.004086
      0.00000     -2.91341      4.31392        -0.000000     -0.000069     -0.002696
      0.00000    -12.93857      6.69974        -0.000000      0.000041     -0.001610
      0.00000     -0.70641      8.81315         0.000000     -0.000801     -0.002462
      0.00000     -4.41973      9.67637         0.000000      0.003314     -0.004086
      1.87326    -12.09063      1.97077        -0.000000      0.000326     -0.001851
      1.87326    -15.10362      0.35121         0.000000      0.000446     -0.001995
      1.87326     -0.25615      5.86225         0.000000     -0.000446     -0.001995
      0.00000     -7.77263     10.67055        -0.000000     -0.001583     -0.002252
      1.87326     -3.26914      7.48182        -0.000000     -0.000326     -0.001851
      0.00000     -7.58714      5.15950         0.000000      0.001583     -0.002252
      0.00000    -14.65336      3.30211        -0.000000      0.000801     -0.002462
      1.87326     -9.91077      7.73959         0.000000      0.000247     -0.002524
      0.00000     -2.42120      1.18870        -0.000000     -0.000041     -0.001610
      0.00000     -9.72041      6.20437         0.000000      0.001388      0.001325
      0.00000    -13.50848      1.02409        -0.000000      0.000341     -0.002238
      0.00000     -5.63936      0.69332         0.000000     -0.001388      0.001325
      0.00000     -1.85128      6.53514        -0.000000     -0.000341     -0.002238
      1.87326    -13.02076      4.66696        -0.000000     -0.009195      0.011681
      1.87326     -2.33901     10.17800         0.000000      0.009195      0.011681
      1.87326     -1.38074      2.95397        -0.000000     -0.010360      0.014893
      1.87326    -13.97903      8.46501         0.000000      0.010360      0.014893
      1.87326     -5.23648      5.26727        -0.000000      0.000418     -0.001750
      1.87326    -10.12329     10.77832         0.000000     -0.000418     -0.001750
      1.87326     -8.61467      2.94000         0.000000      0.000226     -0.004435
      1.87326     -6.74510      8.45105         0.000000     -0.000226     -0.004435
 -----------------------------------------------------------------------------------
    total drift:                                0.000000     -0.000008      0.060796
```

The levels, in eV, are:

```
on the mesh  k = 0.0000 0.0000 0.0000  spin 1  highest filled 4.6325  lowest empty 5.8884
at an edge   k = 0.0000 0.0000 0.0000  spin 1  highest filled 4.6324  lowest empty 5.8884
at an edge   k = 0.0000 0.0000 0.0000  spin 2  highest filled 4.6322  lowest empty 5.9205
```

The gap is 5.8884 − 4.6325 = 1.2559 eV.

Together, the points are:

| pressure (GPa) | volume (Å³/atom) | energy (meV/atom) | a, b, c (Å) | space group | gap (eV) | cell's moment (μB) | largest atom's moment (μB) | Gd–S (Å) | Sn–S (Å) | Tl–S (Å) |
| --- | --- | --- | --- | --- | --- | --- | --- | --- | --- | --- |
| -0.744 | 24.769 | 1.03 | 3.8224, 16.0866, 11.2789 | Pmc21 | 1.205 | 0.00 | 7.04 | 2.9055 | 2.5068 | 3.2269 |
| 0.000 | 24.346 | 0.00 | 3.8084, 15.9448, 11.2259 | Pmc21 | 1.206 | 0.00 | 7.04 | 2.8946 | 2.5015 | 3.2005 |
| 0.753 | 23.969 | 0.84 | 3.7953, 15.8222, 11.1763 | Pmc21 | 1.212 | 0.00 | 7.04 | 2.8842 | 2.4965 | 3.1786 |
| 1.498 | 23.626 | 3.20 | 3.7830, 15.7035, 11.1359 | Pmc21 | 1.222 | 0.00 | 7.04 | 2.8748 | 2.4920 | 3.1590 |
| 2.999 | 23.022 | 11.60 | 3.7598, 15.5002, 11.0612 | Pmc21 | 1.238 | 0.00 | 7.04 | 2.8572 | 2.4836 | 3.1251 |
| 4.003 | 22.653 | 19.62 | 3.7465, 15.3598, 11.0221 | Pmc21 | 1.256 | 0.00 | 7.04 | 2.8468 | 2.4789 | 3.1046 |

By 4.00 GPa the crystal's lengths have changed by -2.37% on average, and its mean bond lengths by -1.65% for Gd–S, -0.90% for Sn–S and -2.99% for Tl–S. The columns of bonds follow the same pairs of atoms at every pressure, those that at rest are within 1.2 times an atom's nearest distance and under 1 Å longer than the sum of the covalent radii, or else under 1.1 times that sum, counting only a cation's distances to anions.

The Birch–Murnaghan equation of third order is P = (3K/2)(x⁷ − x⁵)[1 + (3/4)(K′ − 4)(x² − 1)], with x = (V₀/V)^(1/3). With V₀ held at 24.346 Å³/atom, a fit to 6 points gives K = 46.1 ± 0.4 GPa and K′ = 5.23 ± 0.30, where the error bars are the standard errors of the fit. It returns the pressures -0.759 0.000 0.749 1.496 2.984 4.013 GPa, and misses none by more than 0.015. The same equation fitted to the energies, with V₀ free, gives V₀ = 24.342 Å³/atom, K = 46.3 GPa and K′ = 5.20. A single crystal under pressure has the same stress everywhere, so K should equal Reuss's bound from the elastic tensor, which is 45.6 GPa.

The parabola through the three points nearest to zero pressure gives the gap a slope of +4.6 ± 1.2 meV/GPa. Against the logarithm of the volume the slope, which is the gap's deformation potential, is -0.23 ± 0.03 eV. The error bar is the largest change as further points join the fit.

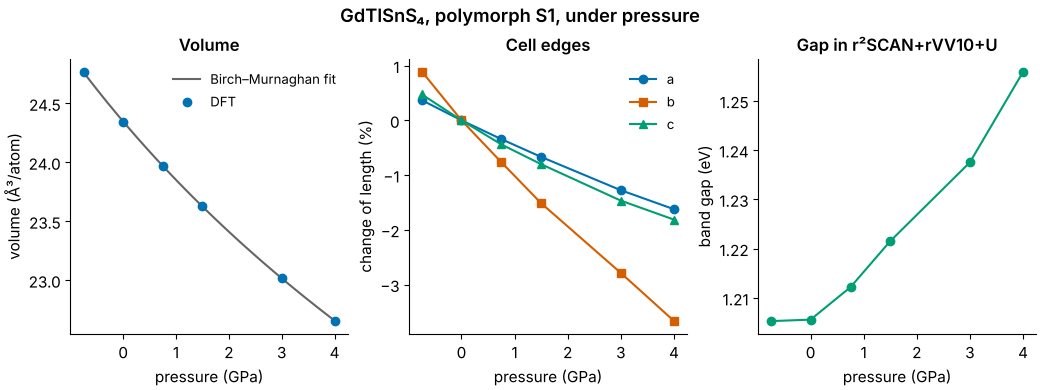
The volume of polymorph S1 against pressure (left), and the change in its cell's edges (middle) and its gap in DFT (right). That is the conventional Pmc21 cell of these runs, whose a, b and c at rest are 3.81, 15.94 and 11.23 Å. At 4.00 GPa the volume is 7.0% smaller than at rest.

### As a strained film

The (0 1 0) planes are the lattice's most widely spaced, with the normal (0.00, 1.00, 0.00), and are the one orientation tried for a film. That plane is stretched or squeezed equally in all directions, as a substrate would hold it, with a positive misfit for a stretch, while the atoms, the thickness and the tilt of the cell's third axis relax. The cell is bulk crystal, with no surface or interface.

At a misfit of -3.0% the points were:

```
point 1
DAV:  48    -0.625270067068E+03   -0.13220E-05   -0.12216E-05  7484   0.201E-02
   1 F= -.62527007E+03 E0= -.62527007E+03  d E =-.187273E-35  mag=     0.0000
  in kB      37.65566    -4.59646    31.03215     0.00000     0.00000     0.00000
  largest force 50.8 meV/Å
point 2
DAV:  20    -0.625272234491E+03   -0.96954E-06   -0.71152E-06  8400   0.211E-02
   1 F= -.62527223E+03 E0= -.62527223E+03  d E =-.122205E-34  mag=     0.0000
  in kB      39.25403    -1.79773    32.68348     0.00000     0.00000     0.00000
  largest force 9.2 meV/Å
point 3
DAV:  20    -0.625272180336E+03   -0.11375E-05   -0.11557E-05  7512   0.172E-02
   1 F= -.62527218E+03 E0= -.62527218E+03  d E =-.103357E-25  mag=     0.0000
  in kB      39.15625    -1.96423    32.59850     0.00000     0.00000     0.00000
  largest force 22.0 meV/Å
point 4
DAV:  19    -0.625272200601E+03   -0.11625E-05   -0.11285E-05  7280   0.161E-02
   1 F= -.62527220E+03 E0= -.62527220E+03  d E =-.381649E-15  mag=     0.0000
  in kB      39.10075    -2.06639    32.53036     0.00000     0.00000     0.00000
  largest force 11.5 meV/Å
point 5
DAV:  17    -0.625272095702E+03   -0.12864E-05   -0.11975E-05  7224   0.159E-02
   1 F= -.62527210E+03 E0= -.62527210E+03  d E =-.964350E-15  mag=     0.0000
  in kB      38.90928    -2.40777    32.27394     0.00000     0.00000     0.00000
  largest force 24.7 meV/Å
point 6
DAV:  15    -0.625272199318E+03   -0.92687E-06   -0.97379E-06  7112   0.222E-02
   1 F= -.62527220E+03 E0= -.62527220E+03  d E =-.199676E-14  mag=     0.0000
  in kB      39.04910    -2.19096    32.47029     0.00000     0.00000     0.00000
  largest force 11.1 meV/Å
point 7
DAV:  19    -0.625272091773E+03   -0.11790E-05   -0.12428E-05  7320   0.150E-02
   1 F= -.62527209E+03 E0= -.62527209E+03  d E =-.365005E-14  mag=     0.0000
  in kB      39.05854    -2.08862    32.43761     0.00000     0.00000     0.00000
  largest force 27.9 meV/Å
point 8
DAV:  17    -0.625272204703E+03   -0.12029E-05   -0.12221E-05  7016   0.171E-02
   1 F= -.62527220E+03 E0= -.62527220E+03  d E =-.649007E-14  mag=     0.0000
  in kB      39.06187    -2.12117    32.48285     0.00000     0.00000     0.00000
  largest force 11.3 meV/Å
point 9
DAV:  20    -0.625272093937E+03   -0.11013E-05   -0.11205E-05  7064   0.160E-02
   1 F= -.62527209E+03 E0= -.62527209E+03  d E =-.117903E-13  mag=     0.0000
  in kB      39.07492    -1.98062    32.44253     0.00000     0.00000     0.00000
  largest force 36.3 meV/Å
point 10
DAV:  17    -0.625272186218E+03   -0.13061E-05   -0.13448E-05  7080   0.168E-02
   1 F= -.62527219E+03 E0= -.62527219E+03  d E =-.170078E-13  mag=     0.0000
  in kB      39.10943    -2.02118    32.51645     0.00000     0.00000     0.00000
  largest force 10.7 meV/Å
point 11
DAV:  22    -0.625272008677E+03   -0.12469E-05   -0.11622E-05  7088   0.166E-02
   1 F= -.62527201E+03 E0= -.62527201E+03  d E =-.372062E-13  mag=     0.0000
  in kB      39.08687    -1.91977    32.38294     0.00000     0.00000     0.00000
  largest force 42.8 meV/Å
point 12
DAV:  19    -0.625272156602E+03   -0.13443E-05   -0.13438E-05  7296   0.162E-02
   1 F= -.62527216E+03 E0= -.62527216E+03  d E =-.467993E-13  mag=     0.0000
  in kB      39.10281    -2.00074    32.48925     0.00000     0.00000     0.00000
  largest force 13.7 meV/Å
```

The last point's cell, positions and forces are:

```
  volume of cell :      657.81
      direct lattice vectors                 reciprocal lattice vectors
     3.694186400  0.000000000  0.000000000     0.270695599  0.000000000 -0.000000000
     0.000000000  0.000000000 10.889115300    -0.000000000  0.000000000  0.091834825
     0.000000000-16.352679820  0.000000000     0.000000000 -0.061152056  0.000000000

 POSITION                                       TOTAL-FORCE (eV/Angst)
 -----------------------------------------------------------------------------------
      0.00000    -13.37029      9.73593        -0.000000     -0.001370      0.001467
      1.84709     -5.97848      2.14381        -0.000000     -0.000393      0.000372
      0.00000    -11.66594      4.18276         0.000000      0.000304      0.001324
      0.00000     -2.98239      4.29138        -0.000000      0.001370      0.001467
      0.00000    -13.87145      6.68009        -0.000000     -0.000755      0.000750
      0.00000     -0.78984      8.78310        -0.000000     -0.000517      0.000915
      0.00000     -4.68674      9.62732         0.000000     -0.000304      0.001324
      1.84709    -12.96168      1.96428        -0.000000     -0.000300      0.001083
      1.84709    -16.07783      0.38273        -0.000000      0.000531      0.001420
      1.84709     -0.27485      5.82728        -0.000000     -0.000531      0.001420
      0.00000     -8.27985     10.37365        -0.000000      0.000223      0.000887
      1.84709     -3.39100      7.40883        -0.000000      0.000300      0.001083
      0.00000     -8.07283      4.92909        -0.000000     -0.000223      0.000887
      0.00000    -15.56284      3.33855        -0.000000      0.000517      0.000915
      1.84709    -10.37420      7.58837        -0.000000      0.000393      0.000372
      0.00000     -2.48123      1.23553        -0.000000      0.000755      0.000750
      0.00000    -10.17562      6.02360         0.000000     -0.000627      0.002204
      0.00000    -14.44621      1.06346        -0.000000      0.000141      0.000871
      0.00000     -6.17706      0.57904         0.000000      0.000627      0.002204
      0.00000     -1.90647      6.50801        -0.000000     -0.000141      0.000871
      1.84709    -13.84856      4.67765         0.000000      0.013450     -0.002789
      1.84709     -2.50412     10.12221         0.000000     -0.013450     -0.002789
      1.84709     -1.34872      2.97271        -0.000000      0.008249     -0.006424
      1.84709    -15.00396      8.41727         0.000000     -0.008249     -0.006424
      1.84709     -5.39434      5.16970         0.000000      0.004001     -0.000545
      1.84709    -10.95834     10.61426        -0.000000     -0.004001     -0.000545
      1.84709     -9.19219      2.80970         0.000000     -0.001459     -0.001535
      1.84709     -7.16049      8.25426         0.000000      0.001459     -0.001535
 -----------------------------------------------------------------------------------
    total drift:                                0.000000      0.000003      0.005004
```

The levels, in eV, are:

```
on the mesh  k = 0.0000 0.0000 0.5000  spin 2  highest filled 4.1329  lowest empty 5.7536
on the mesh  k = 0.0000 0.0000 0.0000  spin 1  highest filled 4.1060  lowest empty 5.6692
at an edge   k = 0.0000 0.0000 0.0000  spin 1  highest filled 4.1060  lowest empty 5.6693
at an edge   k = 0.0000 0.0000 0.0000  spin 2  highest filled 4.1250  lowest empty 5.7105
```

The gap is 5.6692 − 4.1329 = 1.5363 eV.

At a misfit of -1.5% the points were:

```
point 1
DAV:  48    -0.625622922583E+03   -0.12107E-05   -0.11593E-05  7488   0.202E-02
   1 F= -.62562292E+03 E0= -.62562292E+03  d E =-.683388E-15  mag=     0.0000
  in kB      16.92358    -3.37375    13.42115     0.00000     0.00000     0.00000
  largest force 30.6 meV/Å
point 2
DAV:  19    -0.625624050856E+03   -0.13820E-05   -0.11355E-05  7704   0.173E-02
   1 F= -.62562405E+03 E0= -.62562405E+03  d E =-.180414-109  mag=     0.0000
  in kB      17.79404    -1.97072    14.16724     0.00000     0.00000     0.00000
  largest force 14.1 meV/Å
point 3
DAV:  16    -0.625624023557E+03   -0.12400E-05   -0.12468E-05  7512   0.157E-02
   1 F= -.62562402E+03 E0= -.62562402E+03  d E =-.125620E-99  mag=     0.0000
  in kB      17.80092    -1.96818    14.20376     0.00000     0.00000     0.00000
  largest force 25.8 meV/Å
point 4
DAV:  16    -0.625624077891E+03   -0.11318E-05   -0.10720E-05  7176   0.141E-02
   1 F= -.62562408E+03 E0= -.62562408E+03  d E =-.408370E-95  mag=     0.0000
  in kB      17.75377    -2.03306    14.13709     0.00000     0.00000     0.00000
  largest force 13.0 meV/Å
point 5
DAV:  16    -0.625623982104E+03   -0.11793E-05   -0.11635E-05  7392   0.174E-02
   1 F= -.62562398E+03 E0= -.62562398E+03  d E =-.175548E-93  mag=     0.0000
  in kB      17.68012    -2.10941    14.10797     0.00000     0.00000     0.00000
  largest force 21.4 meV/Å
point 6
DAV:  12    -0.625624055590E+03   -0.11026E-05   -0.10985E-05  7472   0.179E-02
   1 F= -.62562406E+03 E0= -.62562406E+03  d E =-.213314E-92  mag=     0.0000
  in kB      17.73810    -2.08428    14.13749     0.00000     0.00000     0.00000
  largest force 12.3 meV/Å
point 7
DAV:  20    -0.625623943010E+03   -0.10496E-05   -0.10689E-05  7200   0.144E-02
   1 F= -.62562394E+03 E0= -.62562394E+03  d E =-.164446E-91  mag=     0.0000
  in kB      17.70440    -2.12313    14.17356     0.00000     0.00000     0.00000
  largest force 35.4 meV/Å
point 8
DAV:  18    -0.625624066154E+03   -0.99523E-06   -0.10896E-05  6960   0.159E-02
   1 F= -.62562407E+03 E0= -.62562407E+03  d E =-.374965E-91  mag=     0.0000
  in kB      17.71287    -2.09303    14.14921     0.00000     0.00000     0.00000
  largest force 17.2 meV/Å
point 9
DAV:  22    -0.625623889004E+03   -0.13349E-05   -0.13193E-05  7104   0.166E-02
   1 F= -.62562389E+03 E0= -.62562389E+03  d E =-.273503E-91  mag=     0.0000
  in kB      17.81778    -1.97540    14.34512     0.00000     0.00000     0.00000
  largest force 42.7 meV/Å
point 10
DAV:  19    -0.625624061269E+03   -0.12934E-05   -0.13025E-05  7176   0.179E-02
   1 F= -.62562406E+03 E0= -.62562406E+03  d E =-.781948E-91  mag=     0.0000
  in kB      17.74321    -2.00917    14.19021     0.00000     0.00000     0.00000
  largest force 12.4 meV/Å
```

The last point's cell, positions and forces are:

```
  volume of cell :      669.59
      direct lattice vectors                 reciprocal lattice vectors
     3.751313000  0.000000000  0.000000000     0.266573330  0.000000000 -0.000000000
     0.000000000  0.000000000 11.057503700    -0.000000000  0.000000000  0.090436325
     0.000000000-16.142403524  0.000000000     0.000000000 -0.061948643  0.000000000

 POSITION                                       TOTAL-FORCE (eV/Angst)
 -----------------------------------------------------------------------------------
      0.00000    -13.19675      9.89595         0.000000      0.000269     -0.000258
      1.87566     -5.87386      2.14259         0.000000      0.001241      0.000890
      0.00000    -11.54006      4.25694        -0.000000     -0.000268      0.000570
      0.00000     -2.94565      4.36720         0.000000     -0.000269     -0.000258
      0.00000    -13.69719      6.77721         0.000000     -0.000038      0.000078
      0.00000     -0.76773      8.90461         0.000000      0.000163     -0.000333
      0.00000     -4.60234      9.78569        -0.000000      0.000268      0.000570
      1.87566    -12.79149      1.99597         0.000000     -0.000081      0.000279
      1.87566    -15.87036      0.39857         0.000000      0.000942     -0.001034
      1.87566     -0.27204      5.92732         0.000000     -0.000942     -0.001034
      0.00000     -8.16907     10.54293         0.000000      0.000528      0.001115
      1.87566     -3.35091      7.52473         0.000000      0.000081      0.000279
      0.00000     -7.97333      5.01418         0.000000     -0.000528      0.001115
      0.00000    -15.37467      3.37585         0.000000     -0.000163     -0.000333
      1.87566    -10.26855      7.67134         0.000000     -0.001241      0.000890
      0.00000     -2.44521      1.24846         0.000000      0.000038      0.000078
      0.00000    -10.07050      6.12350         0.000000      0.000340     -0.000136
      0.00000    -14.25306      1.08047         0.000000      0.000008      0.001056
      0.00000     -6.07190      0.59475         0.000000     -0.000340     -0.000136
      0.00000     -1.88934      6.60922         0.000000     -0.000008      0.001056
      1.87566    -13.69647      4.75233         0.000000     -0.005024     -0.006321
      1.87566     -2.44594     10.28108         0.000000      0.005024     -0.006321
      1.87566     -1.35869      3.00779        -0.000000     -0.012245      0.001678
      1.87566    -14.78371      8.53654        -0.000000      0.012245      0.001678
      1.87566     -5.33921      5.22754        -0.000000      0.000353      0.001923
      1.87566    -10.80320     10.75629        -0.000000     -0.000353      0.001923
      1.87566     -9.09564      2.89229        -0.000000      0.002016      0.000493
      1.87566     -7.04676      8.42104         0.000000     -0.002016      0.000493
 -----------------------------------------------------------------------------------
    total drift:                                0.000000      0.000001     -0.007539
```

The levels, in eV, are:

```
on the mesh  k = 0.0000 0.0000 0.0000  spin 2  highest filled 4.0110  lowest empty 5.4188
on the mesh  k = 0.0000 0.0000 0.0000  spin 1  highest filled 3.9731  lowest empty 5.3835
at an edge   k = 0.0000 0.0000 0.0000  spin 1  highest filled 3.9732  lowest empty 5.3834
at an edge   k = 0.0000 0.0000 0.0000  spin 2  highest filled 4.0111  lowest empty 5.4188
```

The gap is 5.3834 − 4.0111 = 1.3723 eV.

At a misfit of +1.5% the points were:

```
point 1
DAV:  47    -0.625630781257E+03   -0.12552E-05   -0.12345E-05  7608   0.185E-02
   1 F= -.62563078E+03 E0= -.62563078E+03  d E =-.686577E-73  mag=    -0.0000
  in kB     -18.54430    -1.05873   -14.47621     0.00000     0.00000     0.00000
  largest force 33.0 meV/Å
point 2
DAV:  30    -0.625633158321E+03   -0.12988E-05   -0.11862E-05  7488   0.174E-02
   1 F= -.62563316E+03 E0= -.62563316E+03  d E =-.172714E-41  mag=    -0.0000
  in kB     -19.28469    -1.76028   -15.22845     0.00000     0.00000     0.00000
  largest force 16.3 meV/Å
point 3
DAV:  22    -0.625633023184E+03   -0.13673E-05   -0.13282E-05  7584   0.164E-02
   1 F= -.62563302E+03 E0= -.62563302E+03  d E =-.792821E-39  mag=    -0.0000
  in kB     -19.36880    -2.08244   -15.21646     0.00000     0.00000     0.00000
  largest force 29.6 meV/Å
point 4
DAV:  20    -0.625633163974E+03   -0.13998E-05   -0.13365E-05  7440   0.152E-02
   1 F= -.62563316E+03 E0= -.62563316E+03  d E =-.140946E-37  mag=    -0.0000
  in kB     -19.30690    -1.94205   -15.23994     0.00000     0.00000     0.00000
  largest force 9.3 meV/Å
```

The last point's cell, positions and forces are:

```
  volume of cell :      693.22
      direct lattice vectors                 reciprocal lattice vectors
     3.865566200  0.000000000  0.000000000     0.258694315  0.000000000 -0.000000000
     0.000000000  0.000000000 11.394280500    -0.000000000  0.000000000  0.087763330
     0.000000000-15.738780907  0.000000000     0.000000000 -0.063537323  0.000000000

 POSITION                                       TOTAL-FORCE (eV/Angst)
 -----------------------------------------------------------------------------------
      0.00000    -12.89507     10.20767        -0.000000     -0.001316      0.000915
      1.93278     -5.66142      2.13849         0.000000     -0.001804      0.000453
      0.00000    -11.28031      4.39170         0.000000      0.001288     -0.000068
      0.00000     -2.84371      4.51053        -0.000000      0.001316      0.000915
      0.00000    -13.33970      6.96314        -0.000000      0.001997     -0.000265
      0.00000     -0.73637      9.15465         0.000000      0.000052      0.001401
      0.00000     -4.45847     10.08884         0.000000     -0.001288     -0.000068
      1.93278    -12.45514      2.04258         0.000000     -0.000771      0.000353
      1.93278    -15.49515      0.47084        -0.000000     -0.002110      0.002548
      1.93278     -0.24363      6.16798        -0.000000      0.002110      0.002548
      0.00000     -7.97238     10.91847         0.000000     -0.001298      0.001386
      1.93278     -3.28364      7.73972         0.000000      0.000771      0.000353
      0.00000     -7.76640      5.22133        -0.000000      0.001298      0.001386
      0.00000    -15.00242      3.45751         0.000000     -0.000052      0.001401
      1.93278    -10.07736      7.83563        -0.000000      0.001804      0.000453
      0.00000     -2.39908      1.26600         0.000000     -0.001997     -0.000265
      0.00000     -9.87141      6.32371         0.000000      0.002418      0.000401
      0.00000    -13.88694      1.11539        -0.000000     -0.001514      0.000927
      0.00000     -5.86737      0.62657         0.000000     -0.002418      0.000401
      0.00000     -1.85184      6.81253         0.000000      0.001514      0.000927
      1.93278    -13.38013      4.88768         0.000000      0.006515     -0.001533
      1.93278     -2.35865     10.58482         0.000000     -0.006515     -0.001533
      1.93278     -1.36997      3.04549         0.000000     -0.004267     -0.008246
      1.93278    -14.36881      8.74263         0.000000      0.004267     -0.008246
      1.93278     -5.22134      5.33878        -0.000000     -0.000447      0.000778
      1.93278    -10.51744     11.03592        -0.000000      0.000447      0.000778
      1.93278     -8.88156      3.07111        -0.000000      0.001128      0.000950
      1.93278     -6.85722      8.76825         0.000000     -0.001128      0.000950
 -----------------------------------------------------------------------------------
    total drift:                                0.000000      0.000001     -0.057575
```

The levels, in eV, are:

```
on the mesh  k = 0.0000 0.0000 0.0000  spin 2  highest filled 3.7765  lowest empty 4.8855
on the mesh  k = 0.0000 0.0000 0.0000  spin 1  highest filled 3.7288  lowest empty 4.8571
at an edge   k = 0.0000 0.0000 0.0000  spin 1  highest filled 3.7289  lowest empty 4.8571
at an edge   k = 0.0000 0.0000 0.0000  spin 2  highest filled 3.7765  lowest empty 4.8854
```

The gap is 4.8571 − 3.7765 = 1.0806 eV.

At a misfit of +3.0% the points were:

```
point 1
DAV:  46    -0.625345689362E+03    0.30331E-06   -0.11720E-05  7728   0.251E-02
   1 F= -.62534569E+03 E0= -.62534569E+03  d E =-.292629E-57  mag=     0.0000
  in kB     -33.28073    -0.71047   -24.52384     0.00000     0.00000     0.00000
  largest force 50.1 meV/Å
point 2
DAV:  30    -0.625348616320E+03   -0.11725E-05   -0.11549E-05  7584   0.181E-02
   1 F= -.62534862E+03 E0= -.62534862E+03  d E =-.119377E-33  mag=     0.0000
  in kB     -34.15714    -1.58661   -25.67390     0.00000     0.00000     0.00000
  largest force 13.8 meV/Å
point 3
DAV:  15    -0.625348682916E+03    0.87506E-06   -0.12128E-05  9616   0.236E-02
   1 F= -.62534868E+03 E0= -.62534868E+03  d E =-.606213E-33  mag=     0.0000
  in kB     -34.34362    -1.98366   -25.71605     0.00000     0.00000     0.00000
  largest force 24.4 meV/Å
point 4
DAV:  33    -0.625338921643E+03   -0.13322E-05   -0.87994E-06  7968   0.144E-02
   1 F= -.62533892E+03 E0= -.62533892E+03  d E =-.927003E-31  mag=     0.0000
  in kB     -35.89999    -4.86125   -26.68461     0.00000     0.00000     0.00000
  largest force 55.6 meV/Å
point 5
DAV:  30    -0.625348733035E+03   -0.10529E-05   -0.13225E-05  7752   0.162E-02
   1 F= -.62534873E+03 E0= -.62534873E+03  d E =-.296853E-29  mag=     0.0000
  in kB     -34.57740    -2.24104   -25.81790     0.00000     0.00000     0.00000
  largest force 37.3 meV/Å
point 6
DAV:  34    -0.625347940723E+03   -0.10792E-05   -0.11270E-05  7416   0.163E-02
   1 F= -.62534794E+03 E0= -.62534794E+03  d E =-.516148E-27  mag=     0.0000
  in kB     -34.87839    -2.50703   -25.97122     0.00000     0.00000     0.00000
  largest force 41.7 meV/Å
point 7
DAV:  35    -0.625349036761E+03   -0.75717E-06   -0.58258E-06  7472   0.180E-02
   1 F= -.62534904E+03 E0= -.62534904E+03  d E =-.608859E-25  mag=     0.0000
  in kB     -34.65526    -2.17167   -25.83983     0.00000     0.00000     0.00000
  largest force 25.7 meV/Å
point 8
DAV:  34    -0.625348681571E+03   -0.86786E-06   -0.82321E-06  7424   0.173E-02
   1 F= -.62534868E+03 E0= -.62534868E+03  d E =-.719087E-22  mag=    -0.0000
  in kB     -34.81610    -2.08372   -26.29215     0.00000     0.00000     0.00000
  largest force 47.3 meV/Å
point 9
DAV:  47    -0.625349051948E+03   -0.75418E-06   -0.99411E-06  7512   0.197E-02
   1 F= -.62534905E+03 E0= -.62534905E+03  d E =-.516294E-36  mag=     0.0000
  in kB     -34.73207    -2.25120   -25.95103     0.00000     0.00000     0.00000
  largest force 11.8 meV/Å
point 10
DAV:  19    -0.625349098474E+03   -0.12993E-05   -0.12942E-05  7632   0.174E-02
   1 F= -.62534910E+03 E0= -.62534910E+03  d E =-.105488E-29  mag=     0.0000
  in kB     -34.55343    -1.84658   -25.89769     0.00000     0.00000     0.00000
  largest force 15.2 meV/Å
```

The last point's cell, positions and forces are:

```
  volume of cell :      704.28
      direct lattice vectors                 reciprocal lattice vectors
     3.922692800  0.000000000  0.000000000     0.254926922  0.000000000 -0.000000000
     0.000000000  0.000000000 11.562668900    -0.000000000  0.000000000  0.086485223
     0.000000000-15.527646200  0.000000000     0.000000000 -0.064401261  0.000000000

 POSITION                                       TOTAL-FORCE (eV/Angst)
 -----------------------------------------------------------------------------------
      0.00000    -12.74351     10.36170         0.000000      0.000039      0.002011
      1.96135     -5.54029      2.13896        -0.000000      0.000037      0.001754
      0.00000    -11.13918      4.44732        -0.000000      0.000272      0.001786
      0.00000     -2.78414      4.58037         0.000000     -0.000039      0.002011
      0.00000    -13.13968      7.04896        -0.000000     -0.000087      0.001289
      0.00000     -0.71832      9.27699         0.000000      0.000254      0.002366
      0.00000     -4.38846     10.22865        -0.000000     -0.000272      0.001786
      1.96135    -12.27610      2.05690         0.000000     -0.000046      0.000254
      1.96135    -15.30943      0.52155        -0.000000     -0.002114      0.002480
      1.96135     -0.21821      6.30289        -0.000000      0.002114      0.002480
      0.00000     -7.86942     11.13395        -0.000000     -0.000689      0.001933
      1.96135     -3.25155      7.83823        -0.000000      0.000046      0.000254
      0.00000     -7.65822      5.35261        -0.000000      0.000689      0.001933
      0.00000    -14.80932      3.49566         0.000000     -0.000254      0.002366
      1.96135     -9.98736      7.92029        -0.000000     -0.000037      0.001754
      0.00000     -2.38797      1.26763         0.000000      0.000087      0.001289
      0.00000     -9.78227      6.42649        -0.000000      0.000682      0.000840
      0.00000    -13.69894      1.13137        -0.000000     -0.000112      0.002750
      0.00000     -5.74537      0.64516         0.000000     -0.000682      0.000840
      0.00000     -1.82870      6.91270        -0.000000      0.000112      0.002750
      1.96135    -13.20926      4.94384        -0.000000      0.009074     -0.008308
      1.96135     -2.31839     10.72517         0.000000     -0.009074     -0.008308
      1.96135     -1.38242      3.05219        -0.000000     -0.009078     -0.012168
      1.96135    -14.14523      8.83352        -0.000000      0.009078     -0.012168
      1.96135     -5.16087      5.39355        -0.000000     -0.000647      0.001390
      1.96135    -10.36677     11.17488         0.000000      0.000647      0.001390
      1.96135     -8.74824      3.17145         0.000000      0.000060      0.001625
      1.96135     -6.77941      8.95279         0.000000     -0.000060      0.001625
 -----------------------------------------------------------------------------------
    total drift:                                0.000000     -0.000000     -0.046614
```

The levels, in eV, are:

```
on the mesh  k = 0.0000 0.0000 0.0000  spin 2  highest filled 3.6330  lowest empty 4.6594
on the mesh  k = 0.0000 0.0000 0.0000  spin 1  highest filled 3.5868  lowest empty 4.6332
at an edge   k = 0.0000 0.0000 0.0000  spin 1  highest filled 3.5868  lowest empty 4.6331
at an edge   k = 0.0000 0.0000 0.0000  spin 2  highest filled 3.6330  lowest empty 4.6593
```

The gap is 4.6331 − 3.6330 = 1.0001 eV.

The stress that the unstrained cell keeps does work on any strain, which would favour one sign. So the strain energy is the energy less V₀ σ₀:ε, where ε is the whole strain of the relaxed cell. Together, the points are:

| misfit (%) | energy (meV/atom) | strain energy (meV/atom) | from the elastic tensor (meV/atom) | mean tension in the plane (GPa) | strain along the normal (%) | space group | gap (eV) | cell's moment (μB) | largest atom's moment (μB) |
| --- | --- | --- | --- | --- | --- | --- | --- | --- | --- |
| -3.0 | 16.53 | 16.53 | 15.20 | -3.779 | 2.56 | Pmc21 | 1.536 | 0.00 | 7.03 |
| -1.5 | 3.97 | 3.97 | 3.80 | -1.793 | 1.24 | Pmc21 | 1.372 | 0.00 | 7.04 |
| 0.0 | 0.00 | 0.00 | 0.00 | 0.000 | 0.00 | Pmc21 | 1.206 | 0.00 | 7.04 |
| 1.5 | 3.64 | 3.64 | 3.80 | 1.538 | -1.29 | Pmc21 | 1.081 | 0.00 | 7.04 |
| 3.0 | 13.79 | 13.79 | 15.20 | 2.836 | -2.62 | Pmc21 | 1.000 | 0.00 | 7.05 |

The elastic tensor gives this plane a biaxial modulus M of 111.2 GPa, an energy of M e² per volume, and a strain along the normal of -0.83 e. The strain energies depart from that as the response stops being linear.

A strain can split a band edge or change which band it is, so the gap's slope is given for each side, from the unstrained point and the nearest other. For each 1% by which the misfit rises it is -111 ± 1 meV when squeezed and -83 ± 15 meV when stretched. The error bar is the change when the further point is used instead.

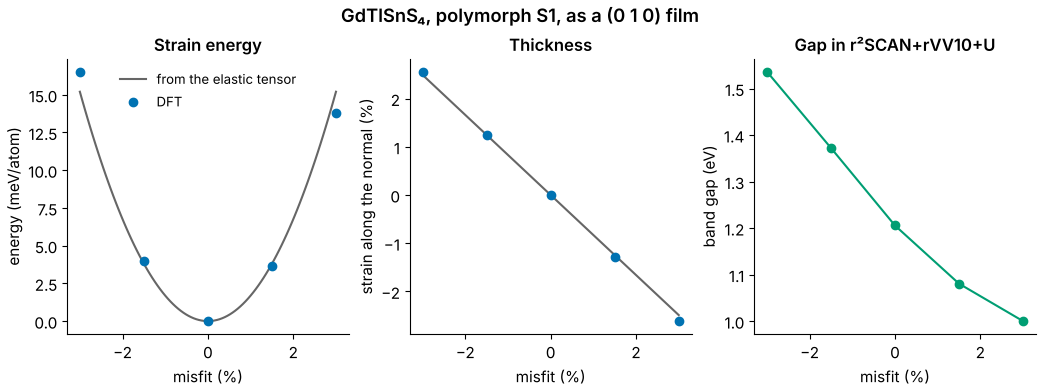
The strain energy of polymorph S1 when its (0 1 0) plane is stretched or squeezed equally in all directions (left), and its strain along the normal (middle) and its gap in DFT (right). The grey lines are what the elastic tensor predicts.

### How far to trust it

The error bars are those of the fits, and leave out the functional's error and the effect of temperature. These runs follow this polymorph alone, in its own cell and symmetry, so they would miss most transitions. These gaps are those of r²SCAN+rVV10+U, which are usually too small, so their changes mean more than their sizes.

## Ideal strength of GdTlSnS4, polymorph S1

The ideal strength is the highest stress that a perfect crystal bears before it gives way. A real one fails at its flaws far sooner, but the ideal strength sets the limit, and shows which bonds go first and whether shear or tension is the easier way to fail.

The settings and the unstrained structure are those of the elastic constants: VASP with plane waves up to 600 eV and r²SCAN+rVV10 with a Hubbard U of 4.9 eV on Gd's f shell (from linear response), in a cell of 28 atoms with a 5×2×2 k-mesh. There is no spin–orbit coupling. The spins are in the lowest collinear order that was found for this structure. A load is applied in steps, each to the last one's relaxed cell. One strain is imposed, and the other five and the atoms relax until those stresses match the unstrained cell's, to forces under 10 meV/Å, or 20 after eight points. A relaxation starts from a guess in the open learned potential PET-OMat, where that stays near the start. That guess could break a bond too soon, so where the stress falls by over 3% straight after its highest, the step is done again without it. A load ends once its stress has fallen by about 2% from its highest, or after twelve steps, or at a step that doesn't settle. So only the first peak is found, which may be a slip or a change of structure rather than a fracture. The first pull is across the most widely spaced planes. The shear slides the most widely spaced planes along their shortest repeat, in one sense only. The cell keeps whatever symmetry the load leaves it, so a weaker way of failing that breaks that symmetry, or needs a larger cell, would be missed. The numbers of k-points and of points in the Fourier grids stay as they were, so along a stretch the k-mesh gets finer and the grids coarser.

For each point the listings have VASP's last cycle, its energy in eV and its stress, and then the largest force. The stress is in kbar, in the order xx, yy, zz, xy, yz, zx, and is positive in compression. In the tables it is multiplied by −0.1 and resolved on the load. It is the true stress, and the strain is the engineering one. Normal stresses first have the finite basis's offset taken off, which is 0.186 GPa, with tension positive, times the unstrained volume over the cell's own. The unstrained cell keeps a stress of 0.001 0.015 0.011 0.000 0.000 0.000 GPa, with tension positive and in the order xx, yy, zz, yz, xz, xy. Indices are the conventional cell's, and Cartesian directions refer to the frame that has x along a, y along b and z along c. The unstrained cell's last point was:

```
DAV:  14    -0.625735090317E+03   -0.35798E-08   -0.30820E-07  4784   0.910E-03
   1 F= -.62573509E+03 E0= -.62573509E+03  d E =-.180874E-56  mag=    -0.0000
  in kB      -1.87835    -2.00995    -1.97448     0.00000     0.00000     0.00000
```

Gaps are followed on the k-mesh alone, whose points are in the calculated cell's reciprocal vectors, so the true one may be smaller.

The levels, in eV, are:

```
on the mesh  k = 0.0000 0.0000 0.0000  spin 2  highest filled 3.9006  lowest empty 5.1374
on the mesh  k = 0.0000 0.0000 0.0000  spin 1  highest filled 3.8556  lowest empty 5.1064
```

The gap is 5.1064 − 3.9006 = 1.2058 eV.

### The pull along [0 1 0]

In Cartesian axes the pull is along (0.00, 1.00, 0.00). Each step adds a strain of 3% to the last cell. At step 5 the stress fell when the relaxation started from the guess, so that run is set aside, and from that step on the listings are of runs without one.

Step 1:

```
point 1
DAV:  47    -0.625637692494E+03   -0.13374E-05   -0.13351E-05  7560   0.198E-02
   1 F= -.62563769E+03 E0= -.62563769E+03  d E =-.470728E-75  mag=    -0.0000
  in kB      -1.28495   -16.35263    -1.49198     0.00000     0.00000     0.00000
  largest force 35.6 meV/Å
point 2
DAV:  20    -0.625638778749E+03   -0.12053E-05   -0.11763E-05  8376   0.190E-02
   1 F= -.62563878E+03 E0= -.62563878E+03  d E =-.570904E-62  mag=    -0.0000
  in kB      -1.71315   -16.31620    -1.78275     0.00000     0.00000     0.00000
  largest force 16.0 meV/Å
point 3
DAV:  24    -0.625638578687E+03   -0.12037E-05   -0.11393E-05  7464   0.148E-02
   1 F= -.62563858E+03 E0= -.62563858E+03  d E =-.385102E-58  mag=    -0.0000
  in kB      -1.97704   -16.47786    -2.00628     0.00000     0.00000     0.00000
  largest force 33.8 meV/Å
point 4
DAV:  21    -0.625638753338E+03   -0.10809E-05   -0.10744E-05  7392   0.135E-02
   1 F= -.62563875E+03 E0= -.62563875E+03  d E =-.290587E-56  mag=    -0.0000
  in kB      -1.88666   -16.37900    -1.98037     0.00000     0.00000     0.00000
  largest force 16.5 meV/Å
point 5
DAV:  22    -0.625638703437E+03   -0.12521E-05   -0.12568E-05  7176   0.168E-02
   1 F= -.62563870E+03 E0= -.62563870E+03  d E =-.130389E-55  mag=    -0.0000
  in kB      -1.97170   -16.43505    -2.01553     0.00000     0.00000     0.00000
  largest force 32.1 meV/Å
point 6
DAV:  18    -0.625638757590E+03   -0.12061E-05   -0.10744E-05  7032   0.147E-02
   1 F= -.62563876E+03 E0= -.62563876E+03  d E =-.480601E-55  mag=    -0.0000
  in kB      -1.89671   -16.42980    -2.00868     0.00000     0.00000     0.00000
  largest force 11.8 meV/Å
point 7
DAV:  19    -0.625638663548E+03   -0.11176E-05   -0.11206E-05  7152   0.142E-02
   1 F= -.62563866E+03 E0= -.62563866E+03  d E =-.231892E-55  mag=    -0.0000
  in kB      -1.81675   -16.48400    -1.90293     0.00000     0.00000     0.00000
  largest force 35.4 meV/Å
point 8
DAV:  16    -0.625638742483E+03   -0.12619E-05   -0.12552E-05  6980   0.151E-02
   1 F= -.62563874E+03 E0= -.62563874E+03  d E =-.144986E-54  mag=    -0.0000
  in kB      -1.82223   -16.41650    -1.93302     0.00000     0.00000     0.00000
  largest force 10.9 meV/Å
point 9
DAV:  21    -0.625638624063E+03   -0.12454E-05   -0.12019E-05  7248   0.158E-02
   1 F= -.62563862E+03 E0= -.62563862E+03  d E =-.251592E-55  mag=    -0.0000
  in kB      -1.72054   -16.49309    -1.74456     0.00000     0.00000     0.00000
  largest force 31.9 meV/Å
point 10
DAV:  20    -0.625638733618E+03   -0.92397E-06   -0.90952E-06  6984   0.149E-02
   1 F= -.62563873E+03 E0= -.62563873E+03  d E =-.239786E-54  mag=    -0.0000
  in kB      -1.81021   -16.44264    -1.89736     0.00000     0.00000     0.00000
  largest force 12.5 meV/Å
point 11
DAV:  22    -0.625638603602E+03   -0.89955E-06   -0.90839E-06  6948   0.136E-02
   1 F= -.62563860E+03 E0= -.62563860E+03  d E =-.641803E-55  mag=    -0.0000
  in kB      -1.84967   -16.55787    -1.91447     0.00000     0.00000     0.00000
  largest force 35.8 meV/Å
point 12
DAV:  47    -0.625638739038E+03   -0.13925E-05   -0.13646E-05  7584   0.205E-02
   1 F= -.62563874E+03 E0= -.62563874E+03  d E =-.213853E-13  mag=    -0.0000
  in kB      -1.88019   -16.50632    -1.96748     0.00000     0.00000     0.00000
  largest force 9.7 meV/Å
```

The last point's cell, positions and forces are:

```
  volume of cell :      694.52
      direct lattice vectors                 reciprocal lattice vectors
     3.794498700  0.000000000  0.000000000     0.263539424  0.000000000 -0.000000000
     0.000000000  0.000000000 11.144924300    -0.000000000  0.000000000  0.089726944
     0.000000000-16.423110100  0.000000000     0.000000000 -0.060889807  0.000000000

 POSITION                                       TOTAL-FORCE (eV/Angst)
 -----------------------------------------------------------------------------------
      0.00000    -13.48947      9.99319         0.000000     -0.000086     -0.000170
      1.89725     -6.01599      2.10862        -0.000000     -0.000263     -0.000145
      0.00000    -11.78504      4.32424        -0.000000      0.000262      0.000195
      0.00000     -2.93364      4.42073         0.000000      0.000086     -0.000170
      0.00000    -13.98864      6.84580         0.000000      0.000069      0.000132
      0.00000     -0.78310      8.99461         0.000000     -0.000149      0.000623
      0.00000     -4.63807      9.89670        -0.000000     -0.000262      0.000195
      1.89725    -13.06178      2.01447        -0.000000      0.000044     -0.000048
      1.89725    -16.14762      0.42741        -0.000000     -0.000181     -0.000007
      1.89725     -0.27549      5.99987        -0.000000      0.000181     -0.000007
      0.00000     -8.27677     10.58256        -0.000000      0.000175     -0.000108
      1.89725     -3.36133      7.58694        -0.000000     -0.000044     -0.000048
      0.00000     -8.14634      5.01010         0.000000     -0.000175     -0.000108
      0.00000    -15.64001      3.42214         0.000000      0.000149      0.000623
      1.89725    -10.40712      7.68109        -0.000000      0.000263     -0.000145
      0.00000     -2.43447      1.27334        -0.000000     -0.000069      0.000132
      0.00000    -10.23761      6.13469        -0.000000      0.001068     -0.000157
      0.00000    -14.52964      1.11251        -0.000000      0.000338     -0.000453
      0.00000     -6.18550      0.56223        -0.000000     -0.001068     -0.000157
      0.00000     -1.89347      6.68497         0.000000     -0.000338     -0.000453
      1.89725    -13.95165      4.81394         0.000000      0.005335      0.000389
      1.89725     -2.47146     10.38640         0.000000     -0.005335      0.000389
      1.89725     -1.35085      3.03848        -0.000000      0.009688      0.000276
      1.89725    -15.07226      8.61095         0.000000     -0.009688      0.000276
      1.89725     -5.33746      5.23164         0.000000      0.000299     -0.000503
      1.89725    -11.08565     10.80410        -0.000000     -0.000299     -0.000503
      1.89725     -9.24905      2.91412         0.000000     -0.000010     -0.000026
      1.89725     -7.17406      8.48658         0.000000      0.000010     -0.000026
 -----------------------------------------------------------------------------------
    total drift:                               -0.000000     -0.000007      0.010248
```

The levels, in eV, are:

```
on the mesh  k = 0.0000 0.0000 0.0000  spin 2  highest filled 3.6546  lowest empty 5.0209
on the mesh  k = 0.0000 0.0000 0.0000  spin 1  highest filled 3.6149  lowest empty 4.9894
```

The gap is 4.9894 − 3.6546 = 1.3348 eV.

Step 2:

```
point 1
DAV:  47    -0.625383186856E+03   -0.29409E-06   -0.11748E-05  7560   0.197E-02
   1 F= -.62538319E+03 E0= -.62538319E+03  d E =-.160674E-20  mag=    -0.0000
  in kB      -1.34204   -26.07268    -1.42079     0.00000     0.00000     0.00000
  largest force 19.1 meV/Å
point 2
DAV:  23    -0.625384080191E+03   -0.12339E-05   -0.12375E-05  7488   0.143E-02
   1 F= -.62538408E+03 E0= -.62538408E+03  d E =-.448135-101  mag=     0.0000
  in kB      -1.72051   -25.67173    -1.83809     0.00000     0.00000     0.00000
  largest force 16.9 meV/Å
point 3
DAV:  22    -0.625383929681E+03   -0.13434E-05   -0.13419E-05  7416   0.138E-02
   1 F= -.62538393E+03 E0= -.62538393E+03  d E =-.176360E-88  mag=    -0.0000
  in kB      -1.85899   -25.79824    -1.92754     0.00000     0.00000     0.00000
  largest force 39.5 meV/Å
point 4
DAV:  20    -0.625384117500E+03   -0.11628E-05   -0.12010E-05  7216   0.133E-02
   1 F= -.62538412E+03 E0= -.62538412E+03  d E =-.141575E-82  mag=    -0.0000
  in kB      -1.82268   -25.74221    -1.92328     0.00000     0.00000     0.00000
  largest force 15.3 meV/Å
point 5
DAV:  21    -0.625383905824E+03   -0.13660E-05   -0.12147E-05  7248   0.139E-02
   1 F= -.62538391E+03 E0= -.62538391E+03  d E =-.309123E-77  mag=    -0.0000
  in kB      -1.88456   -25.83392    -1.95150     0.00000     0.00000     0.00000
  largest force 40.5 meV/Å
point 6
DAV:  19    -0.625384090397E+03   -0.11370E-05   -0.11484E-05  7056   0.145E-02
   1 F= -.62538409E+03 E0= -.62538409E+03  d E =-.682509E-75  mag=    -0.0000
  in kB      -1.80929   -25.76879    -1.89225     0.00000     0.00000     0.00000
  largest force 12.0 meV/Å
point 7
DAV:  19    -0.625383959001E+03   -0.12800E-05   -0.12726E-05  7104   0.167E-02
   1 F= -.62538396E+03 E0= -.62538396E+03  d E =-.438730E-73  mag=    -0.0000
  in kB      -1.76000   -25.81325    -1.85971     0.00000     0.00000     0.00000
  largest force 39.2 meV/Å
point 8
DAV:  17    -0.625384071942E+03   -0.11671E-05   -0.11964E-05  7008   0.182E-02
   1 F= -.62538407E+03 E0= -.62538407E+03  d E =-.177736E-71  mag=    -0.0000
  in kB      -1.78198   -25.76222    -1.88938     0.00000     0.00000     0.00000
  largest force 7.8 meV/Å
```

The last point's cell, positions and forces are:

```
  volume of cell :      709.61
      direct lattice vectors                 reciprocal lattice vectors
     3.786017395  0.000000000  0.000000000     0.264129795  0.000000000 -0.000000000
     0.000000000  0.000000000 11.080103179    -0.000000000  0.000000000  0.090251867
     0.000000000-16.915803400  0.000000000     0.000000000 -0.059116317  0.000000000

 POSITION                                       TOTAL-FORCE (eV/Angst)
 -----------------------------------------------------------------------------------
      0.00000    -13.96588      9.94791         0.000000      0.000259     -0.000616
      1.89301     -6.24411      2.08163         0.000000     -0.000683     -0.000421
      0.00000    -12.18990      4.32920         0.000000      0.000030     -0.000044
      0.00000     -2.94992      4.40786        -0.000000     -0.000259     -0.000616
      0.00000    -14.47294      6.82819         0.000000      0.000175     -0.000574
      0.00000     -0.81356      8.97620        -0.000000      0.000187     -0.000676
      0.00000     -4.72590      9.86925         0.000000     -0.000030     -0.000044
      1.89301    -13.51628      2.01038        -0.000000      0.000113     -0.000362
      1.89301    -16.62934      0.43950        -0.000000     -0.000122     -0.000276
      1.89301     -0.28646      5.97955        -0.000000      0.000122     -0.000276
      0.00000     -8.44929     10.46579         0.000000      0.000117     -0.001049
      1.89301     -3.39952      7.55043         0.000000     -0.000113     -0.000362
      0.00000     -8.46651      4.92573        -0.000000     -0.000117     -0.001049
      0.00000    -16.10225      3.43615        -0.000000     -0.000187     -0.000676
      1.89301    -10.67170      7.62168         0.000000      0.000683     -0.000421
      0.00000     -2.44287      1.28813         0.000000     -0.000175     -0.000574
      0.00000    -10.55104      6.05886        -0.000000     -0.000744     -0.001008
      0.00000    -15.00621      1.13226        -0.000000     -0.000421     -0.001160
      0.00000     -6.36476      0.51881        -0.000000      0.000744     -0.001008
      0.00000     -1.90959      6.67232         0.000000      0.000421     -0.001160
      1.89301    -14.37300      4.80913         0.000000     -0.006366      0.003128
      1.89301     -2.54280     10.34918         0.000000      0.006366      0.003128
      1.89301     -1.33140      3.04096        -0.000000     -0.006216      0.004772
      1.89301    -15.58440      8.58101         0.000000      0.006216      0.004772
      1.89301     -5.33957      5.17608         0.000000      0.000061     -0.000387
      1.89301    -11.57624     10.71614         0.000000     -0.000061     -0.000387
      1.89301     -9.49417      2.84157        -0.000000     -0.001024     -0.001326
      1.89301     -7.42164      8.38163        -0.000000      0.001024     -0.001326
 -----------------------------------------------------------------------------------
    total drift:                               -0.000000     -0.000003     -0.001773
```

The levels, in eV, are:

```
on the mesh  k = 0.0000 0.0000 0.0000  spin 2  highest filled 3.3897  lowest empty 4.8778
on the mesh  k = 0.0000 0.0000 0.0000  spin 1  highest filled 3.3558  lowest empty 4.8459
```

The gap is 4.8459 − 3.3897 = 1.4562 eV.

Step 3:

```
point 1
DAV:  46    -0.625037273366E+03   -0.13223E-05   -0.13203E-05  7680   0.218E-02
   1 F= -.62503727E+03 E0= -.62503727E+03  d E =-.949221E-88  mag=    -0.0000
  in kB      -1.31385   -29.15419    -1.42371     0.00000     0.00000     0.00000
  largest force 23.1 meV/Å
point 2
DAV:  27    -0.625038841171E+03   -0.13850E-05   -0.13852E-05  7488   0.173E-02
   1 F= -.62503884E+03 E0= -.62503884E+03  d E =-.201228E-72  mag=     0.0000
  in kB      -1.75674   -29.26437    -1.84975     0.00000     0.00000     0.00000
  largest force 17.4 meV/Å
point 3
DAV:  22    -0.625038740785E+03   -0.12464E-05   -0.12605E-05  7320   0.156E-02
   1 F= -.62503874E+03 E0= -.62503874E+03  d E =-.176872E-68  mag=    -0.0000
  in kB      -1.75949   -29.07809    -1.83602     0.00000     0.00000     0.00000
  largest force 36.2 meV/Å
point 4
DAV:  21    -0.625038877700E+03   -0.11205E-05   -0.11293E-05  7032   0.153E-02
   1 F= -.62503888E+03 E0= -.62503888E+03  d E =-.105035E-63  mag=    -0.0000
  in kB      -1.73284   -29.21301    -1.84698     0.00000     0.00000     0.00000
  largest force 14.6 meV/Å
point 5
DAV:  19    -0.625038731841E+03   -0.12910E-05   -0.13615E-05  7152   0.164E-02
   1 F= -.62503873E+03 E0= -.62503873E+03  d E =-.916270E-60  mag=    -0.0000
  in kB      -1.73178   -29.03731    -1.80680     0.00000     0.00000     0.00000
  largest force 27.7 meV/Å
point 6
DAV:  17    -0.625038877235E+03   -0.11611E-05   -0.12251E-05  7104   0.173E-02
   1 F= -.62503888E+03 E0= -.62503888E+03  d E =-.297977E-56  mag=    -0.0000
  in kB      -1.74548   -29.15414    -1.83983     0.00000     0.00000     0.00000
  largest force 15.1 meV/Å
point 7
DAV:  21    -0.625038703000E+03   -0.12499E-05   -0.11285E-05  7032   0.158E-02
   1 F= -.62503870E+03 E0= -.62503870E+03  d E =-.132082E-52  mag=     0.0000
  in kB      -1.74709   -29.01956    -1.81259     0.00000     0.00000     0.00000
  largest force 32.7 meV/Å
point 8
DAV:  19    -0.625038854594E+03   -0.12774E-05   -0.12722E-05  7008   0.161E-02
   1 F= -.62503885E+03 E0= -.62503885E+03  d E =-.545951E-50  mag=    -0.0000
  in kB      -1.73469   -29.09414    -1.81374     0.00000     0.00000     0.00000
  largest force 13.3 meV/Å
point 9
DAV:  21    -0.625038726397E+03   -0.10722E-05   -0.83399E-06  6888   0.127E-02
   1 F= -.62503873E+03 E0= -.62503873E+03  d E =-.104888E-47  mag=     0.0000
  in kB      -1.75194   -29.04795    -1.83262     0.00000     0.00000     0.00000
  largest force 36.8 meV/Å
point 10
DAV:  18    -0.625038844999E+03   -0.12125E-05   -0.11645E-05  6792   0.154E-02
   1 F= -.62503884E+03 E0= -.62503884E+03  d E =-.225294E-46  mag=     0.0000
  in kB      -1.74793   -29.12547    -1.84540     0.00000     0.00000     0.00000
  largest force 14.9 meV/Å
```

The last point's cell, positions and forces are:

```
  volume of cell :      727.15
      direct lattice vectors                 reciprocal lattice vectors
     3.782616523  0.000000000  0.000000000     0.264367269  0.000000000 -0.000000000
     0.000000000  0.000000000 11.033192507    -0.000000000  0.000000000  0.090635598
     0.000000000-17.423277500  0.000000000     0.000000000 -0.057394483  0.000000000

 POSITION                                       TOTAL-FORCE (eV/Angst)
 -----------------------------------------------------------------------------------
      0.00000    -14.47923      9.92059        -0.000000      0.000165     -0.000020
      1.89131     -6.45134      2.05437         0.000000      0.000259     -0.000077
      0.00000    -12.63757      4.34677        -0.000000     -0.000509      0.000080
      0.00000     -2.94405      4.40399        -0.000000     -0.000165     -0.000020
      0.00000    -14.98104      6.82689        -0.000000     -0.000170      0.000118
      0.00000     -0.84377      8.97894        -0.000000      0.000174      0.000058
      0.00000     -4.78570      9.86337        -0.000000      0.000509      0.000080
      1.89131    -13.99330      2.01451         0.000000      0.000040     -0.000146
      1.89131    -17.12704      0.46456         0.000000      0.000153     -0.000098
      1.89131     -0.29624      5.98116         0.000000     -0.000153     -0.000098
      0.00000     -8.57623     10.35475         0.000000      0.000206      0.000025
      1.89131     -3.42998      7.53111         0.000000     -0.000040     -0.000146
      0.00000     -8.84704      4.83816         0.000000     -0.000206      0.000025
      0.00000    -16.57951      3.46235        -0.000000     -0.000174      0.000058
      1.89131    -10.97194      7.57096         0.000000     -0.000259     -0.000077
      0.00000     -2.44224      1.31030        -0.000000      0.000170      0.000118
      0.00000    -10.91364      5.99635        -0.000000     -0.000647     -0.000711
      0.00000    -15.50100      1.16149         0.000000     -0.000187      0.000700
      0.00000     -6.50964      0.47976        -0.000000      0.000647     -0.000711
      0.00000     -1.92228      6.67808         0.000000      0.000187      0.000700
      1.89131    -14.81667      4.81966        -0.000000     -0.014807     -0.002030
      1.89131     -2.60660     10.33626        -0.000000      0.014807     -0.002030
      1.89131     -1.30085      3.04887         0.000000     -0.003732     -0.000026
      1.89131    -16.12243      8.56547         0.000000      0.003732     -0.000026
      1.89131     -5.29309      5.11028        -0.000000     -0.000990      0.001218
      1.89131    -12.13018     10.62687        -0.000000      0.000990      0.001218
      1.89131     -9.76395      2.75113         0.000000      0.001118      0.000909
      1.89131     -7.65933      8.26773         0.000000     -0.001118      0.000909
 -----------------------------------------------------------------------------------
    total drift:                                0.000000      0.000002      0.030069
```

The levels, in eV, are:

```
on the mesh  k = 0.0000 0.0000 0.5000  spin 2  highest filled 3.1957  lowest empty 4.7431
on the mesh  k = 0.0000 0.0000 0.0000  spin 1  highest filled 3.1887  lowest empty 4.6697
```

The gap is 4.6697 − 3.1957 = 1.4740 eV.

Step 4:

```
point 1
DAV:  46    -0.624660218023E+03   -0.76775E-06   -0.10522E-05  7536   0.218E-02
   1 F= -.62466022E+03 E0= -.62466022E+03  d E =-.686041E-62  mag=    -0.0000
  in kB      -1.30966   -30.11291    -1.26073     0.00000     0.00000     0.00000
  largest force 16.4 meV/Å
point 2
DAV:  26    -0.624661459868E+03   -0.10761E-05   -0.11533E-05  7488   0.159E-02
   1 F= -.62466146E+03 E0= -.62466146E+03  d E =-.269050E-38  mag=    -0.0000
  in kB      -1.72534   -29.50603    -1.79559     0.00000     0.00000     0.00000
  largest force 11.7 meV/Å
point 3
DAV:  20    -0.624661442392E+03   -0.12658E-05   -0.11937E-05  7440   0.153E-02
   1 F= -.62466144E+03 E0= -.62466144E+03  d E =-.108328E-34  mag=    -0.0000
  in kB      -1.72416   -29.30351    -1.84026     0.00000     0.00000     0.00000
  largest force 26.2 meV/Å
point 4
DAV:  18    -0.624661504867E+03   -0.11652E-05   -0.11819E-05  7128   0.162E-02
   1 F= -.62466150E+03 E0= -.62466150E+03  d E =-.743892E-30  mag=    -0.0000
  in kB      -1.68379   -29.48308    -1.76379     0.00000     0.00000     0.00000
  largest force 9.9 meV/Å
```

The last point's cell, positions and forces are:

```
  volume of cell :      746.65
      direct lattice vectors                 reciprocal lattice vectors
     3.781595104  0.000000000  0.000000000     0.264438675  0.000000000 -0.000000000
     0.000000000  0.000000000 11.002028570    -0.000000000  0.000000000  0.090892329
     0.000000000-17.945975800  0.000000000     0.000000000 -0.055722799  0.000000000

 POSITION                                       TOTAL-FORCE (eV/Angst)
 -----------------------------------------------------------------------------------
      0.00000    -15.01752      9.90300        -0.000000     -0.000178     -0.000721
      1.89080     -6.60048      2.03499        -0.000000      0.002364     -0.001887
      0.00000    -13.11641      4.36393        -0.000000      0.000035     -0.001376
      0.00000     -2.92846      4.40199         0.000000      0.000178     -0.000721
      0.00000    -15.50364      6.82676         0.000000      0.000360     -0.000059
      0.00000     -0.86689      8.98618        -0.000000     -0.000579     -0.000519
      0.00000     -4.82956      9.86495        -0.000000     -0.000035     -0.001376
      1.89080    -14.49531      2.01749         0.000000      0.000312     -0.000921
      1.89080    -17.64361      0.48600        -0.000000     -0.000038     -0.000762
      1.89080     -0.30236      5.98701        -0.000000      0.000038     -0.000762
      0.00000     -8.66705     10.28523        -0.000000      0.000522     -0.000419
      1.89080     -3.45066      7.51851         0.000000     -0.000312     -0.000921
      0.00000     -9.27893      4.78422        -0.000000     -0.000522     -0.000419
      0.00000    -17.07909      3.48517        -0.000000      0.000579     -0.000519
      1.89080    -11.34550      7.53600        -0.000000     -0.002364     -0.001887
      0.00000     -2.44233      1.32575         0.000000     -0.000360     -0.000059
      0.00000    -11.33517      5.95738        -0.000000     -0.000645     -0.002126
      0.00000    -16.01765      1.18593         0.000000     -0.000097     -0.000367
      0.00000     -6.61081      0.45637        -0.000000      0.000645     -0.002126
      0.00000     -1.92833      6.68694         0.000000      0.000097     -0.000367
      1.89080    -15.28671      4.82811        -0.000000      0.004334      0.007622
      1.89080     -2.65927     10.32912        -0.000000     -0.004334      0.007622
      1.89080     -1.27633      3.05220         0.000000      0.009310      0.003250
      1.89080    -16.66964      8.55322         0.000000     -0.009310      0.003250
      1.89080     -5.23932      5.05268        -0.000000      0.000316     -0.000765
      1.89080    -12.70665     10.55369        -0.000000     -0.000316     -0.000765
      1.89080    -10.04818      2.67765         0.000000     -0.001051     -0.000951
      1.89080     -7.89779      8.17866        -0.000000      0.001051     -0.000951
 -----------------------------------------------------------------------------------
    total drift:                               -0.000000      0.000001      0.055381
```

The levels, in eV, are:

```
on the mesh  k = 0.0000 0.0000 0.5000  spin 2  highest filled 3.0133  lowest empty 4.5528
on the mesh  k = 0.0000 0.0000 0.5000  spin 1  highest filled 3.0099  lowest empty 4.4749
```

The gap is 4.4749 − 3.0133 = 1.4616 eV.

Step 5:

```
point 1
DAV:  48    -0.624084483035E+03   -0.46400E-06   -0.68454E-06  7368   0.183E-02
   1 F= -.62408448E+03 E0= -.62408448E+03  d E =-.380040E-16  mag=    -0.0000
  in kB      -9.24420   -55.79808   -13.76728     0.00000     0.00000     0.00000
  largest force 600.3 meV/Å
point 2
DAV:  38    -0.624264719523E+03   -0.12284E-05   -0.12673E-05  6936   0.127E-02
   1 F= -.62426472E+03 E0= -.62426472E+03  d E =-.121012E-31  mag=     0.0000
  in kB      -0.66670   -32.17933    -0.92882     0.00000     0.00000     0.00000
  largest force 78.8 meV/Å
point 3
DAV:  44    -0.624282787332E+03   -0.62020E-06   -0.58879E-06  7128   0.179E-02
   1 F= -.62428279E+03 E0= -.62428279E+03  d E =-.601233E-32  mag=     0.0000
  in kB      -1.58829   -27.59069    -1.67054     0.00000     0.00000     0.00000
  largest force 34.7 meV/Å
point 4
DAV:  30    -0.624289862541E+03   -0.32926E-06   -0.13479E-05  7608   0.231E-02
   1 F= -.62428986E+03 E0= -.62428986E+03  d E =-.407842E-27  mag=     0.0000
  in kB      -1.95853   -26.62805    -1.70374     0.00000     0.00000     0.00000
  largest force 28.9 meV/Å
point 5
DAV:  37    -0.624303292417E+03   -0.64537E-06   -0.60119E-06  7552   0.190E-02
   1 F= -.62430329E+03 E0= -.62430329E+03  d E =-.213639E-22  mag=    -0.0000
  in kB      -1.80791   -25.71933    -1.29874     0.00000     0.00000     0.00000
  largest force 68.8 meV/Å
point 6
DAV:  27    -0.624319109581E+03   -0.11221E-05   -0.12042E-05  7560   0.178E-02
   1 F= -.62431911E+03 E0= -.62431911E+03  d E =-.752034E-29  mag=    -0.0000
  in kB      -1.59848   -24.72803    -1.39458     0.00000     0.00000     0.00000
  largest force 73.2 meV/Å
point 7
DAV:  33    -0.624340661735E+03   -0.13947E-05   -0.13251E-05  7608   0.255E-02
   1 F= -.62434066E+03 E0= -.62434066E+03  d E =-.185956E-27  mag=    -0.0000
  in kB      -1.57327   -23.49393    -1.56156     0.00000     0.00000     0.00000
  largest force 59.4 meV/Å
point 8
DAV:  34    -0.624365224477E+03   -0.52854E-06   -0.11694E-05  7464   0.188E-02
   1 F= -.62436522E+03 E0= -.62436522E+03  d E =-.270192E-23  mag=    -0.0000
  in kB      -1.10586   -21.95842    -1.62385     0.00000     0.00000     0.00000
  largest force 71.2 meV/Å
point 9
DAV:  33    -0.624384871645E+03   -0.97917E-06   -0.83012E-06  7416   0.170E-02
   1 F= -.62438487E+03 E0= -.62438487E+03  d E =-.164806E-17  mag=    -0.0000
  in kB      -0.87831   -20.03240    -1.49349     0.00000     0.00000     0.00000
  largest force 88.1 meV/Å
point 10
DAV:  47    -0.624406699312E+03   -0.10052E-05   -0.45373E-06  7080   0.188E-02
   1 F= -.62440670E+03 E0= -.62440670E+03  d E =-.457216E-29  mag=    -0.0000
  in kB      -1.17651   -15.48602    -2.06414     0.00000     0.00000     0.00000
  largest force 78.3 meV/Å
point 11
DAV:  44    -0.624406695192E+03   -0.76326E-06   -0.10533E-05  8184   0.225E-02
   1 F= -.62440670E+03 E0= -.62440670E+03  d E =-.124112E-36  mag=    -0.0000
  in kB      -1.18013   -15.48123    -2.04319     0.00000     0.00000     0.00000
  largest force 84.2 meV/Å
point 12
DAV:  37    -0.624417195750E+03   -0.48366E-06   -0.95388E-06  7440   0.165E-02
   1 F= -.62441720E+03 E0= -.62441720E+03  d E =-.765195E-28  mag=    -0.0000
  in kB      -1.54058   -14.27209    -1.60735     0.00000     0.00000     0.00000
  largest force 24.6 meV/Å
point 13
DAV:  20    -0.624418535702E+03   -0.86529E-06   -0.11167E-05  6984   0.168E-02
   1 F= -.62441854E+03 E0= -.62441854E+03  d E =-.373633E-26  mag=    -0.0000
  in kB      -1.72275   -13.58041    -1.65207     0.00000     0.00000     0.00000
  largest force 12.8 meV/Å
point 14
DAV:  34    -0.624414896984E+03   -0.12945E-05   -0.10607E-05  8048   0.211E-02
   1 F= -.62441490E+03 E0= -.62441490E+03  d E =-.638162E-20  mag=     0.0000
  in kB      -1.75607   -11.03980    -2.04613     0.00000     0.00000     0.00000
  largest force 52.2 meV/Å
point 15
DAV:  29    -0.624419394359E+03   -0.98856E-06   -0.99367E-06  7464   0.167E-02
   1 F= -.62441939E+03 E0= -.62441939E+03  d E =-.180759E-20  mag=    -0.0000
  in kB      -1.67878   -12.78360    -1.65845     0.00000     0.00000     0.00000
  largest force 43.0 meV/Å
point 16
DAV:  43    -0.624419384524E+03   -0.11423E-05   -0.12020E-05  8520   0.257E-02
   1 F= -.62441938E+03 E0= -.62441938E+03  d E =-.940654E-40  mag=    -0.0000
  in kB      -1.85242   -12.92606    -1.83216     0.00000     0.00000     0.00000
  largest force 23.0 meV/Å
point 17
DAV:  25    -0.624419690925E+03   -0.10293E-05   -0.13633E-05  7488   0.180E-02
   1 F= -.62441969E+03 E0= -.62441969E+03  d E =-.505119E-28  mag=     0.0000
  in kB      -1.38196   -12.75410    -1.51130     0.00000     0.00000     0.00000
  largest force 35.8 meV/Å
point 18
DAV:  24    -0.624419608764E+03   -0.11480E-05   -0.13173E-05  7080   0.154E-02
   1 F= -.62441961E+03 E0= -.62441961E+03  d E =-.282159E-21  mag=    -0.0000
  in kB      -1.43903   -12.71622    -1.53844     0.00000     0.00000     0.00000
  largest force 23.7 meV/Å
point 19
DAV:  21    -0.624419608453E+03   -0.12894E-05   -0.11985E-05  7032   0.150E-02
   1 F= -.62441961E+03 E0= -.62441961E+03  d E =-.206280E-17  mag=     0.0000
  in kB      -1.35814   -12.75069    -1.50120     0.00000     0.00000     0.00000
  largest force 23.8 meV/Å
point 20
DAV:  14    -0.624419651138E+03   -0.13899E-05   -0.12859E-05  7440   0.168E-02
   1 F= -.62441965E+03 E0= -.62441965E+03  d E =-.200873E-16  mag=     0.0000
  in kB      -1.38368   -12.77431    -1.56297     0.00000     0.00000     0.00000
  largest force 24.1 meV/Å
```

The last point's cell, positions and forces are:

```
  volume of cell :      783.60
      direct lattice vectors                 reciprocal lattice vectors
     3.787894794  0.000000000  0.000000000     0.263998884  0.000000000 -0.000000000
     0.000000000  0.000000000 11.191550223    -0.000000000  0.000000000  0.089353126
     0.000000000-18.484355100  0.000000000     0.000000000 -0.054099805  0.000000000

 POSITION                                       TOTAL-FORCE (eV/Angst)
 -----------------------------------------------------------------------------------
      0.00000    -15.54474     10.03645        -0.000000      0.000518      0.000316
      1.89395     -5.88644      2.09768        -0.000000      0.002159     -0.001156
      0.00000    -13.87238      4.35455        -0.000000      0.001624      0.002229
      0.00000     -2.93961      4.44067        -0.000000     -0.000518      0.000316
      0.00000    -16.09026      6.87200         0.000000     -0.000179      0.001073
      0.00000     -0.78554      9.02754         0.000000     -0.000517      0.000561
      0.00000     -4.61198      9.95033        -0.000000     -0.001624      0.002229
      1.89395    -15.12178      1.99969        -0.000000     -0.000189     -0.000946
      1.89395    -18.20074      0.40967        -0.000000      0.000161     -0.000258
      1.89395     -0.28362      6.00544        -0.000000     -0.000161     -0.000258
      0.00000     -8.22703     10.62498        -0.000000      0.000985      0.000427
      1.89395     -3.36257      7.59547        -0.000000      0.000189     -0.000946
      0.00000    -10.25733      5.02921        -0.000000     -0.000985      0.000427
      0.00000    -17.69881      3.43176         0.000000      0.000517      0.000561
      1.89395    -12.59792      7.69345        -0.000000     -0.002159     -0.001156
      0.00000     -2.39410      1.27623         0.000000      0.000179      0.001073
      0.00000    -12.30601      6.18407         0.000000      0.002405      0.002589
      0.00000    -16.60108      1.12188         0.000000     -0.001477     -0.001077
      0.00000     -6.17835      0.58830         0.000000     -0.002405      0.002589
      0.00000     -1.88327      6.71765         0.000000      0.001477     -0.001077
      1.89395    -15.98827      4.83344         0.000000     -0.023770     -0.003952
      1.89395     -2.49608     10.42922         0.000000      0.023770     -0.003952
      1.89395     -1.33686      3.02761         0.000000     -0.011163     -0.005253
      1.89395    -17.14750      8.62339         0.000000      0.011163     -0.005253
      1.89395     -5.18683      5.19249        -0.000000     -0.002096      0.002776
      1.89395    -13.29753     10.78827         0.000000      0.002096      0.002776
      1.89395    -11.27799      3.04096        -0.000000      0.000529      0.002673
      1.89395     -7.20637      8.63673        -0.000000     -0.000529      0.002673
 -----------------------------------------------------------------------------------
    total drift:                                0.000000     -0.000000     -0.003478
```

The levels, in eV, are:

```
on the mesh  k = 0.0000 0.0000 0.5000  spin 1  highest filled 2.6826  lowest empty 4.0637
on the mesh  k = 0.0000 0.0000 0.0000  spin 1  highest filled 2.6814  lowest empty 4.0399
```

The gap is 4.0399 − 2.6826 = 1.3573 eV.

The table follows the longest of each kind of bond that the unstrained crystal has, which are the contacts within 1.2 times an atom's nearest distance and under 1 Å longer than the sum of the covalent radii, or else under 1.1 times that sum, counting only a cation's distances to anions. Together, the steps are:

| strain (%) | stress (GPa) | energy (meV/atom) | volume (Å³/atom) | space group | gap on the mesh (eV) | cell's moment (μB) | largest atom's moment (μB) | longest Gd–S (Å) | longest Sn–S (Å) | longest Tl–S (Å) |
| --- | --- | --- | --- | --- | --- | --- | --- | --- | --- | --- |
| 0.00 | 0.015 | 0.00 | 24.346 | Pmc21 | 1.206 | 0.00 | 7.04 | 3.202 | 2.582 | 3.359 |
| 3.00 | 1.468 | 3.44 | 24.804 | Pmc21 | 1.335 | 0.00 | 7.04 | 3.151 | 2.586 | 3.467 |
| 6.09 | 2.397 | 12.54 | 25.343 | Pmc21 | 1.456 | 0.00 | 7.04 | 3.119 | 2.588 | 3.664 |
| 9.27 | 2.738 | 24.87 | 25.970 | Pmc21 | 1.474 | 0.00 | 7.04 | 3.127 | 2.590 | 4.035 |
| 12.55 | 2.778 | 38.34 | 26.666 | Pmc21 | 1.462 | 0.00 | 7.04 | 3.180 | 2.590 | 4.468 |
| 15.93 | 1.115 | 46.98 | 27.986 | Pmc21 | 1.357 | 0.00 | 7.04 | 3.159 | 2.579 | 5.473 |

In the relaxed steps the other five stresses stay within 0.025 GPa of the unstrained cell's. The first step's rise in stress over its strain is 48.4 GPa, where the elastic tensor, calculated separately, gives 52.7 for a very small one. The work of a step is the mean of stress times volume at its two ends, times its logarithmic strain, summed over the components. Up to step 4 that comes to 37.9 meV per atom, against a rise in energy of 38.3.

The highest stress is 2.78 GPa, at step 4, so the peak lies at a strain between 9.3 and 15.9%. If the curve bends downwards, no step rises by more than the one before it, so the peak is at most 2 × 2.738 − 2.397 = 3.08 GPa. The strength is then 2.78 to 3.08 GPa. At step 5 the bond that has stretched most in proportion, which need not be the longest, is Tl–S, from 3.22 Å at rest to 5.42.

### The pull along [0 0 1]

In Cartesian axes the pull is along (0.00, 0.00, 1.00). Each step adds a strain of 3% to the last cell. At step 4 the stress fell when the relaxation started from the guess, so that run is set aside, and from that step on the listings are of runs without one.

Step 1:

```
point 1
DAV:  47    -0.625607082058E+03   -0.11796E-05   -0.11718E-05  7536   0.191E-02
   1 F= -.62560708E+03 E0= -.62560708E+03  d E =-.164289E-77  mag=    -0.0000
  in kB      -1.22992    -1.51296   -19.82936     0.00000     0.00000     0.00000
  largest force 43.4 meV/Å
point 2
DAV:  27    -0.625608571134E+03   -0.13363E-05   -0.73242E-06  7512   0.158E-02
   1 F= -.62560857E+03 E0= -.62560857E+03  d E =-.230323E-62  mag=    -0.0000
  in kB      -1.92196    -2.09856   -20.78492     0.00000     0.00000     0.00000
  largest force 23.8 meV/Å
point 3
DAV:  26    -0.625608265054E+03   -0.49159E-06   -0.11092E-05  7464   0.152E-02
   1 F= -.62560827E+03 E0= -.62560827E+03  d E =-.244196E-47  mag=    -0.0000
  in kB      -1.93194    -1.95207   -20.75743     0.00000     0.00000     0.00000
  largest force 50.3 meV/Å
point 4
DAV:  25    -0.625608631817E+03   -0.87643E-06   -0.11420E-05  7344   0.148E-02
   1 F= -.62560863E+03 E0= -.62560863E+03  d E =-.472785E-47  mag=    -0.0000
  in kB      -1.82620    -1.91067   -20.59912     0.00000     0.00000     0.00000
  largest force 20.2 meV/Å
point 5
DAV:  20    -0.625608500046E+03   -0.12464E-05   -0.12617E-05  7344   0.146E-02
   1 F= -.62560850E+03 E0= -.62560850E+03  d E =-.148096E-46  mag=    -0.0000
  in kB      -1.84672    -1.91850   -20.60219     0.00000     0.00000     0.00000
  largest force 31.5 meV/Å
point 6
DAV:  17    -0.625608615884E+03   -0.10834E-05   -0.11207E-05  7128   0.157E-02
   1 F= -.62560862E+03 E0= -.62560862E+03  d E =-.532487E-46  mag=    -0.0000
  in kB      -1.87537    -1.99121   -20.64680     0.00000     0.00000     0.00000
  largest force 13.8 meV/Å
point 7
DAV:  19    -0.625608549901E+03   -0.11633E-05   -0.12455E-05  7224   0.150E-02
   1 F= -.62560855E+03 E0= -.62560855E+03  d E =-.233613E-45  mag=    -0.0000
  in kB      -1.79391    -1.90524   -20.71009     0.00000     0.00000     0.00000
  largest force 40.0 meV/Å
point 8
DAV:  17    -0.625608651922E+03   -0.12510E-05   -0.12090E-05  6632   0.153E-02
   1 F= -.62560865E+03 E0= -.62560865E+03  d E =-.257897E-45  mag=    -0.0000
  in kB      -1.83616    -1.95154   -20.65481     0.00000     0.00000     0.00000
  largest force 15.4 meV/Å
point 9
DAV:  47    -0.625608666546E+03   -0.20871E-06   -0.12764E-05  7536   0.202E-02
   1 F= -.62560867E+03 E0= -.62560867E+03  d E =-.190274-105  mag=    -0.0000
  in kB      -1.97135    -2.07088   -20.78258     0.00000     0.00000     0.00000
  largest force 9.2 meV/Å
```

The last point's cell, positions and forces are:

```
  volume of cell :      691.13
      direct lattice vectors                 reciprocal lattice vectors
     3.787837800  0.000000000  0.000000000     0.264002857  0.000000000 -0.000000000
     0.000000000  0.000000000 11.562668900    -0.000000000  0.000000000  0.086485223
     0.000000000-15.780106000  0.000000000     0.000000000 -0.063370930  0.000000000

 POSITION                                       TOTAL-FORCE (eV/Angst)
 -----------------------------------------------------------------------------------
      0.00000    -12.94851     10.37217        -0.000000     -0.000677      0.001188
      1.89392     -5.71222      2.15675        -0.000000     -0.000729      0.001241
      0.00000    -11.31750      4.47898        -0.000000     -0.000088      0.001746
      0.00000     -2.83159      4.59083        -0.000000      0.000677      0.001188
      0.00000    -13.35678      7.07595        -0.000000     -0.000527      0.001642
      0.00000     -0.74381      9.30115        -0.000000      0.000005      0.001894
      0.00000     -4.46261     10.26032        -0.000000      0.000088      0.001746
      1.89392    -12.46989      2.06719         0.000000      0.000348      0.001424
      1.89392    -15.55048      0.52741        -0.000000      0.000427      0.001448
      1.89392     -0.22963      6.30874        -0.000000     -0.000427      0.001448
      0.00000     -7.97754     11.02791        -0.000000     -0.000450      0.000433
      1.89392     -3.31022      7.84852         0.000000     -0.000348      0.001424
      0.00000     -7.80256      5.24657        -0.000000      0.000450      0.000433
      0.00000    -15.03630      3.51982        -0.000000     -0.000005      0.001894
      1.89392    -10.06789      7.93808        -0.000000      0.000729      0.001241
      0.00000     -2.42332      1.29462        -0.000000      0.000527      0.001642
      0.00000     -9.88093      6.39502         0.000000     -0.000818      0.001888
      0.00000    -13.92020      1.13784        -0.000000     -0.000061      0.001243
      0.00000     -5.89917      0.61369         0.000000      0.000818      0.001888
      0.00000     -1.85990      6.91917        -0.000000      0.000061      0.001243
      1.89392    -13.42692      4.97873        -0.000000      0.002286     -0.007301
      1.89392     -2.35318     10.76006        -0.000000     -0.002286     -0.007301
      1.89392     -1.37250      3.08680         0.000000     -0.006633     -0.006384
      1.89392    -14.40760      8.86814         0.000000      0.006633     -0.006384
      1.89392     -5.21740      5.39743         0.000000      0.000993     -0.000760
      1.89392    -10.56270     11.17877         0.000000     -0.000993     -0.000760
      1.89392     -8.92835      3.10190         0.000000      0.000163      0.000298
      1.89392     -6.85175      8.88323         0.000000     -0.000163      0.000298
 -----------------------------------------------------------------------------------
    total drift:                                0.000000      0.000000      0.010648
```

The levels, in eV, are:

```
on the mesh  k = 0.0000 0.0000 0.0000  spin 2  highest filled 3.7884  lowest empty 5.0597
on the mesh  k = 0.0000 0.0000 0.0000  spin 1  highest filled 3.7452  lowest empty 5.0285
```

The gap is 5.0285 − 3.7884 = 1.2401 eV.

Step 2:

```
point 1
DAV:  47    -0.625277532839E+03   -0.10395E-05   -0.10757E-05  7608   0.201E-02
   1 F= -.62527753E+03 E0= -.62527753E+03  d E =-.112248E-88  mag=    -0.0000
  in kB      -1.26596    -1.27500   -33.02384     0.00000     0.00000     0.00000
  largest force 30.2 meV/Å
point 2
DAV:  25    -0.625278367314E+03   -0.12225E-05   -0.12122E-05  7488   0.138E-02
   1 F= -.62527837E+03 E0= -.62527837E+03  d E =-.237056E-66  mag=    -0.0000
  in kB      -1.95926    -1.97632   -33.77668     0.00000     0.00000     0.00000
  largest force 15.4 meV/Å
point 3
DAV:  26    -0.625278240992E+03   -0.12238E-05   -0.12114E-05  7368   0.162E-02
   1 F= -.62527824E+03 E0= -.62527824E+03  d E =-.136279E-52  mag=    -0.0000
  in kB      -1.90287    -2.05782   -33.88569     0.00000     0.00000     0.00000
  largest force 27.3 meV/Å
point 4
DAV:  23    -0.625278379762E+03   -0.11897E-05   -0.12179E-05  7168   0.148E-02
   1 F= -.62527838E+03 E0= -.62527838E+03  d E =-.239105E-46  mag=    -0.0000
  in kB      -1.81235    -1.94970   -33.73807     0.00000     0.00000     0.00000
  largest force 12.4 meV/Å
point 5
DAV:  22    -0.625278369086E+03   -0.11295E-05   -0.11276E-05  7200   0.145E-02
   1 F= -.62527837E+03 E0= -.62527837E+03  d E =-.788225E-43  mag=    -0.0000
  in kB      -1.70039    -1.98225   -33.70454     0.00000     0.00000     0.00000
  largest force 29.1 meV/Å
point 6
DAV:  19    -0.625278394495E+03   -0.10614E-05   -0.10828E-05  7152   0.151E-02
   1 F= -.62527839E+03 E0= -.62527839E+03  d E =-.488200E-41  mag=    -0.0000
  in kB      -1.74417    -1.89443   -33.71817     0.00000     0.00000     0.00000
  largest force 11.2 meV/Å
point 7
DAV:  23    -0.625278220136E+03   -0.11380E-05   -0.11267E-05  7152   0.130E-02
   1 F= -.62527822E+03 E0= -.62527822E+03  d E =-.333766E-40  mag=    -0.0000
  in kB      -1.85352    -1.99949   -33.75284     0.00000     0.00000     0.00000
  largest force 29.7 meV/Å
point 8
DAV:  20    -0.625278363278E+03   -0.12810E-05   -0.11059E-05  7248   0.144E-02
   1 F= -.62527836E+03 E0= -.62527836E+03  d E =-.179179E-39  mag=    -0.0000
  in kB      -1.82435    -1.93516   -33.75205     0.00000     0.00000     0.00000
  largest force 8.6 meV/Å
```

The last point's cell, positions and forces are:

```
  volume of cell :      701.82
      direct lattice vectors                 reciprocal lattice vectors
     3.769791728  0.000000000  0.000000000     0.265266644  0.000000000 -0.000000000
     0.000000000  0.000000000 11.909549000    -0.000000000  0.000000000  0.083966236
     0.000000000-15.632001168  0.000000000     0.000000000 -0.063971336  0.000000000

 POSITION                                       TOTAL-FORCE (eV/Angst)
 -----------------------------------------------------------------------------------
      0.00000    -12.87063     10.69485         0.000000     -0.000326      0.000749
      1.88490     -5.65359      2.16873         0.000000      0.000492      0.000922
      0.00000    -11.23938      4.63819         0.000000     -0.000646      0.001219
      0.00000     -2.76137      4.74008         0.000000      0.000326      0.000749
      0.00000    -13.21273      7.28372         0.000000     -0.000039      0.001167
      0.00000     -0.74021      9.58513         0.000000     -0.000133      0.001133
      0.00000     -4.39262     10.59296         0.000000      0.000646      0.001219
      1.88490    -12.31195      2.08931         0.000000      0.000099      0.000433
      1.88490    -15.42782      0.63775         0.000000      0.000781      0.000189
      1.88490     -0.20418      6.59253         0.000000     -0.000781      0.000189
      0.00000     -7.89399     11.35757         0.000000      0.000073      0.000865
      1.88490     -3.32005      8.04409         0.000000     -0.000099      0.000433
      0.00000     -7.73801      5.40279         0.000000     -0.000073      0.000865
      0.00000    -14.89179      3.63036         0.000000      0.000133      0.001133
      1.88490     -9.97841      8.12350         0.000000     -0.000492      0.000922
      0.00000     -2.41927      1.32895         0.000000      0.000039      0.001167
      0.00000     -9.80549      6.56988         0.000000      0.000943      0.000785
      0.00000    -13.77358      1.17277         0.000000     -0.000079      0.001378
      0.00000     -5.82652      0.61511         0.000000     -0.000943      0.000785
      0.00000     -1.85842      7.12754         0.000000      0.000079      0.001378
      1.88490    -13.33336      5.14651        -0.000000     -0.007244     -0.004650
      1.88490     -2.29864     11.10128        -0.000000      0.007244     -0.004650
      1.88490     -1.38309      3.14060        -0.000000     -0.005113     -0.006460
      1.88490    -14.24892      9.09537        -0.000000      0.005113     -0.006460
      1.88490     -5.15269      5.50765        -0.000000      0.000244      0.001537
      1.88490    -10.47931     11.46242         0.000000     -0.000244      0.001537
      1.88490     -8.85509      3.24571        -0.000000      0.000770      0.000732
      1.88490     -6.77691      9.20048        -0.000000     -0.000770      0.000732
 -----------------------------------------------------------------------------------
    total drift:                                0.000000     -0.000006     -0.030566
```

The levels, in eV, are:

```
on the mesh  k = 0.0000 0.0000 0.0000  spin 2  highest filled 3.6146  lowest empty 4.9856
on the mesh  k = 0.0000 0.0000 0.0000  spin 1  highest filled 3.5772  lowest empty 4.9558
```

The gap is 4.9558 − 3.6146 = 1.3412 eV.

Step 3:

```
point 1
DAV:  47    -0.624815672470E+03   -0.11625E-05   -0.11567E-05  7512   0.203E-02
   1 F= -.62481567E+03 E0= -.62481567E+03  d E =-.157598E-87  mag=    -0.0000
  in kB      -1.61035    -2.27209   -32.71197     0.00000     0.00000     0.00000
  largest force 62.6 meV/Å
point 2
DAV:  52    -0.624825006914E+03   -0.10363E-05   -0.49295E-06  8064   0.176E-02
   1 F= -.62482501E+03 E0= -.62482501E+03  d E =-.562775E-51  mag=    -0.0000
  in kB      -1.37390    -1.90014   -35.35646     0.00000     0.00000     0.00000
  largest force 34.3 meV/Å
point 3
DAV:  36    -0.624825726913E+03   -0.52374E-06   -0.45126E-06  7368   0.161E-02
   1 F= -.62482573E+03 E0= -.62482573E+03  d E =-.376338E-46  mag=     0.0000
  in kB      -1.88785    -1.79085   -34.49628     0.00000     0.00000     0.00000
  largest force 51.4 meV/Å
point 4
DAV:  33    -0.624825751494E+03   -0.11027E-05   -0.11085E-05  7368   0.139E-02
   1 F= -.62482575E+03 E0= -.62482575E+03  d E =-.329503E-45  mag=    -0.0000
  in kB      -2.14798    -1.94349   -34.96766     0.00000     0.00000     0.00000
  largest force 24.2 meV/Å
point 5
DAV:  25    -0.624826223094E+03   -0.11030E-05   -0.91666E-06  7464   0.131E-02
   1 F= -.62482622E+03 E0= -.62482622E+03  d E =-.140343E-42  mag=    -0.0000
  in kB      -1.81197    -1.94866   -35.14629     0.00000     0.00000     0.00000
  largest force 28.1 meV/Å
point 6
DAV:  24    -0.624826268205E+03   -0.11205E-05   -0.11066E-05  7320   0.160E-02
   1 F= -.62482627E+03 E0= -.62482627E+03  d E =-.235663E-41  mag=    -0.0000
  in kB      -1.63853    -1.88493   -35.30871     0.00000     0.00000     0.00000
  largest force 20.2 meV/Å
point 7
DAV:  15    -0.624826332612E+03   -0.11518E-05   -0.11241E-05  7536   0.182E-02
   1 F= -.62482633E+03 E0= -.62482633E+03  d E =-.155370E-40  mag=    -0.0000
  in kB      -1.70050    -1.81420   -35.22304     0.00000     0.00000     0.00000
  largest force 15.6 meV/Å
point 8
DAV:  11    -0.624826309646E+03   -0.10114E-05   -0.10758E-05  7296   0.199E-02
   1 F= -.62482631E+03 E0= -.62482631E+03  d E =-.298835E-40  mag=    -0.0000
  in kB      -1.83953    -1.93699   -35.24394     0.00000     0.00000     0.00000
  largest force 12.4 meV/Å
point 9
DAV:   9    -0.624826321710E+03   -0.10800E-05   -0.81515E-06  7680   0.244E-02
   1 F= -.62482632E+03 E0= -.62482632E+03  d E =-.454990E-40  mag=    -0.0000
  in kB      -1.84849    -1.98282   -35.22958     0.00000     0.00000     0.00000
  largest force 10.4 meV/Å
```

The last point's cell, positions and forces are:

```
  volume of cell :      715.68
      direct lattice vectors                 reciprocal lattice vectors
     3.749043788  0.000000000  0.000000000     0.266734681  0.000000000 -0.000000000
     0.000000000  0.000000000 12.266835500    -0.000000000  0.000000000  0.081520617
     0.000000000-15.562052203  0.000000000     0.000000000 -0.064258877  0.000000000

 POSITION                                       TOTAL-FORCE (eV/Angst)
 -----------------------------------------------------------------------------------
      0.00000    -12.89816     11.00904         0.000000     -0.001229      0.001856
      1.87452     -5.69049      2.12885        -0.000000     -0.000463     -0.001207
      0.00000    -11.26107      4.86311         0.000000     -0.000876     -0.001122
      0.00000     -2.66389      4.87562         0.000000      0.001229      0.001856
      0.00000    -13.19918      7.60745        -0.000000      0.002500      0.002221
      0.00000     -0.84337      9.94041         0.000000      0.000690      0.002602
      0.00000     -4.30099     10.99653         0.000000      0.000876     -0.001122
      1.87452    -12.10862      1.99344        -0.000000      0.001837      0.000046
      1.87452    -15.31622      0.78561         0.000000      0.000183      0.001393
      1.87452     -0.24583      6.91903         0.000000     -0.000183      0.001393
      0.00000     -7.87190     11.60454         0.000000     -0.001124     -0.000315
      1.87452     -3.45343      8.12686         0.000000     -0.001837      0.000046
      0.00000     -7.69016      5.47112         0.000000      0.001124     -0.000315
      0.00000    -14.71869      3.80699         0.000000     -0.000690      0.002602
      1.87452     -9.87157      8.26226        -0.000000      0.000463     -0.001207
      0.00000     -2.36287      1.47403         0.000000     -0.002500      0.002221
      0.00000     -9.70828      6.70197        -0.000000     -0.000276      0.005195
      0.00000    -13.61704      1.19413         0.000000      0.000890     -0.001213
      0.00000     -5.85377      0.56855        -0.000000      0.000276      0.005195
      0.00000     -1.94501      7.32754         0.000000     -0.000890     -0.001213
      1.87452    -13.31695      5.49032         0.000000      0.010425     -0.000478
      1.87452     -2.24511     11.62373        -0.000000     -0.010425     -0.000478
      1.87452     -1.28180      3.28306        -0.000000      0.005533     -0.008558
      1.87452    -14.28026      9.41648         0.000000     -0.005533     -0.008558
      1.87452     -5.08781      5.48301        -0.000000      0.001454     -0.001078
      1.87452    -10.47424     11.61643        -0.000000     -0.001454     -0.001078
      1.87452     -8.87371      3.35060        -0.000000     -0.002464      0.000657
      1.87452     -6.68834      9.48402        -0.000000      0.002464      0.000657
 -----------------------------------------------------------------------------------
    total drift:                                0.000000     -0.000007     -0.010895
```

The levels, in eV, are:

```
on the mesh  k = 0.0000 0.0000 0.0000  spin 1  highest filled 3.3991  lowest empty 4.9535
on the mesh  k = 0.0000 0.0000 0.5000  spin 1  highest filled 3.3668  lowest empty 4.9101
```

The gap is 4.9101 − 3.3991 = 1.5110 eV.

Step 4:

```
point 1
DAV:  46    -0.624189320566E+03   -0.13033E-05   -0.13053E-05  7680   0.235E-02
   1 F= -.62418932E+03 E0= -.62418932E+03  d E =-.712792E-24  mag=    -0.0000
  in kB     -12.22962   -13.82138   -62.60386     0.00000     0.00000     0.00000
  largest force 448.8 meV/Å
point 2
DAV:  48    -0.624379321296E+03   -0.11379E-05   -0.12774E-05  9320   0.224E-02
   1 F= -.62437932E+03 E0= -.62437932E+03  d E =-.402904E-53  mag=     0.0000
  in kB      -1.04488    -1.36915   -37.06053     0.00000     0.00000     0.00000
  largest force 113.5 meV/Å
point 3
DAV:  48    -0.624411412050E+03   -0.76977E-06   -0.70635E-06  8064   0.171E-02
   1 F= -.62441141E+03 E0= -.62441141E+03  d E =-.481501E-64  mag=     0.0000
  in kB      -1.58442    -2.35497   -30.10239     0.00000     0.00000     0.00000
  largest force 104.9 meV/Å
point 4
DAV:  32    -0.624418203516E+03   -0.12664E-05   -0.10281E-05  7488   0.143E-02
   1 F= -.62441820E+03 E0= -.62441820E+03  d E =-.122843E-54  mag=     0.0000
  in kB      -1.44238    -0.91132   -28.82188     0.00000     0.00000     0.00000
  largest force 102.2 meV/Å
point 5
DAV:  37    -0.624418464874E+03   -0.13931E-05   -0.13946E-05  7440   0.164E-02
   1 F= -.62441846E+03 E0= -.62441846E+03  d E =-.896831E-50  mag=    -0.0000
  in kB      -1.62941    -1.37056   -26.41416     0.00000     0.00000     0.00000
  largest force 75.1 meV/Å
point 6
DAV:  32    -0.624420258589E+03   -0.13241E-05   -0.12296E-05  7344   0.154E-02
   1 F= -.62442026E+03 E0= -.62442026E+03  d E =-.408764E-48  mag=     0.0000
  in kB      -1.77801    -1.91537   -27.71574     0.00000     0.00000     0.00000
  largest force 69.3 meV/Å
point 7
DAV:  32    -0.624420059563E+03   -0.11015E-05   -0.10656E-05  7528   0.199E-02
   1 F= -.62442006E+03 E0= -.62442006E+03  d E =-.366052E-50  mag=    -0.0000
  in kB      -1.68244    -1.81167   -26.78582     0.00000     0.00000     0.00000
  largest force 34.5 meV/Å
point 8
DAV:  22    -0.624420465811E+03   -0.13783E-05   -0.11187E-05  7368   0.140E-02
   1 F= -.62442047E+03 E0= -.62442047E+03  d E =-.331402E-47  mag=     0.0000
  in kB      -1.70256    -1.85147   -27.29092     0.00000     0.00000     0.00000
  largest force 22.9 meV/Å
point 9
DAV:  20    -0.624420531241E+03   -0.85440E-06   -0.11446E-05  6984   0.150E-02
   1 F= -.62442053E+03 E0= -.62442053E+03  d E =-.102643E-47  mag=    -0.0000
  in kB      -1.71977    -1.82129   -26.99032     0.00000     0.00000     0.00000
  largest force 29.3 meV/Å
point 10
DAV:  16    -0.624420537769E+03   -0.13078E-05   -0.12984E-05  7264   0.134E-02
   1 F= -.62442054E+03 E0= -.62442054E+03  d E =-.462588E-47  mag=     0.0000
  in kB      -1.75342    -1.88989   -27.07819     0.00000     0.00000     0.00000
  largest force 19.2 meV/Å
```

The last point's cell, positions and forces are:

```
  volume of cell :      729.99
      direct lattice vectors                 reciprocal lattice vectors
     3.727841563  0.000000000  0.000000000     0.268251744  0.000000000 -0.000000000
     0.000000000  0.000000000 12.634840600    -0.000000000  0.000000000  0.079146230
     0.000000000-15.498506103  0.000000000     0.000000000 -0.064522348  0.000000000

 POSITION                                       TOTAL-FORCE (eV/Angst)
 -----------------------------------------------------------------------------------
      0.00000    -12.85372     11.26673         0.000000      0.001186     -0.006872
      1.86392     -5.71743      2.11440        -0.000000      0.001052     -0.000146
      0.00000    -11.29727      5.11378         0.000000     -0.000481     -0.000045
      0.00000     -2.64478      4.94931         0.000000     -0.001186     -0.006872
      0.00000    -13.24066      7.94777         0.000000      0.000300     -0.000262
      0.00000     -0.89182     10.42611         0.000000      0.002133     -0.000005
      0.00000     -4.20124     11.43120         0.000000      0.000481     -0.000045
      1.86392    -11.88641      1.84995         0.000000      0.000428      0.001540
      1.86392    -15.14816      0.94446        -0.000000      0.001365      0.000795
      1.86392     -0.35035      7.26188        -0.000000     -0.001365      0.000795
      0.00000     -7.83165     11.89908        -0.000000     -0.000378     -0.000191
      1.86392     -3.61210      8.16737        -0.000000     -0.000428      0.001540
      0.00000     -7.66685      5.58166        -0.000000      0.000378     -0.000191
      0.00000    -14.60668      4.10869         0.000000     -0.002133     -0.000005
      1.86392     -9.78107      8.43182        -0.000000     -0.001052     -0.000146
      0.00000     -2.25785      1.63035         0.000000     -0.000300     -0.000262
      0.00000     -9.65081      6.86251         0.000000      0.000951      0.000206
      0.00000    -13.40289      1.06184        -0.000000     -0.002194      0.006469
      0.00000     -5.84769      0.54509         0.000000     -0.000951      0.000206
      0.00000     -2.09562      7.37926        -0.000000      0.002194      0.006469
      1.86392    -13.34233      5.84489        -0.000000     -0.018746      0.004233
      1.86392     -2.15618     12.16232         0.000000      0.018746      0.004233
      1.86392     -1.14872      3.43711         0.000000     -0.014932     -0.006323
      1.86392    -14.34979      9.75453         0.000000      0.014932     -0.006323
      1.86392     -5.12516      5.44378         0.000000      0.000685      0.000199
      1.86392    -10.37335     11.76121         0.000000     -0.000685      0.000199
      1.86392     -8.91414      3.48617        -0.000000     -0.000241      0.000402
      1.86392     -6.58437      9.80359         0.000000      0.000241      0.000402
 -----------------------------------------------------------------------------------
    total drift:                                0.000000      0.000014      0.023309
```

The levels, in eV, are:

```
on the mesh  k = 0.2000 0.0000 0.5000  spin 1  highest filled 3.1872  lowest empty 5.4075
on the mesh  k = 0.0000 0.0000 0.5000  spin 1  highest filled 3.1384  lowest empty 4.7056
```

The gap is 4.7056 − 3.1872 = 1.5184 eV.

The table follows the longest of each kind of bond that the unstrained crystal has, which are the contacts within 1.2 times an atom's nearest distance and under 1 Å longer than the sum of the covalent radii, or else under 1.1 times that sum, counting only a cation's distances to anions. Together, the steps are:

| strain (%) | stress (GPa) | energy (meV/atom) | volume (Å³/atom) | space group | gap on the mesh (eV) | cell's moment (μB) | largest atom's moment (μB) | longest Gd–S (Å) | longest Sn–S (Å) | longest Tl–S (Å) |
| --- | --- | --- | --- | --- | --- | --- | --- | --- | --- | --- |
| 0.00 | 0.011 | 0.00 | 24.346 | Pmc21 | 1.206 | 0.00 | 7.04 | 3.202 | 2.582 | 3.359 |
| 3.00 | 1.894 | 4.52 | 24.683 | Pmc21 | 1.240 | 0.00 | 7.04 | 3.419 | 2.630 | 3.352 |
| 6.09 | 3.194 | 16.31 | 25.065 | Pmc21 | 1.341 | 0.00 | 7.04 | 3.648 | 2.700 | 3.378 |
| 9.27 | 3.345 | 32.46 | 25.560 | Pmc21 | 1.511 | 0.00 | 7.04 | 3.781 | 2.836 | 3.410 |
| 12.55 | 2.534 | 46.95 | 26.071 | Pmc21 | 1.518 | 0.00 | 7.04 | 4.252 | 3.276 | 3.479 |

In the relaxed steps the other five stresses stay within 0.012 GPa of the unstrained cell's. The first step's rise in stress over its strain is 62.8 GPa, where the elastic tensor, calculated separately, gives 73.5 for a very small one. The work of a step is the mean of stress times volume at its two ends, times its logarithmic strain, summed over the components. Up to step 3 that comes to 31.2 meV per atom, against a rise in energy of 32.5.

The highest stress is 3.35 GPa, at step 3, so the peak lies at a strain between 6.1 and 12.6%. If the curve bends downwards, no step rises by more than the one before it, so the peak is at most 2 × 3.194 − 1.894 = 4.49 GPa. The strength is then 3.35 to 4.49 GPa. At step 4 the bond that has stretched most in proportion, which need not be the longest, is Gd–S, from 2.95 Å at rest to 4.25.

### The pull along [1 0 0]

In Cartesian axes the pull is along (1.00, 0.00, 0.00). Each step adds a strain of 3% to the last cell.

Step 1:

```
point 1
DAV:  47    -0.625561950393E+03   -0.11669E-05   -0.12665E-05  7584   0.197E-02
   1 F= -.62556195E+03 E0= -.62556195E+03  d E =-.380819E-74  mag=     0.0000
  in kB     -27.68667    -1.28056    -1.17386     0.00000     0.00000     0.00000
  largest force 32.2 meV/Å
point 2
DAV:  22    -0.625562696408E+03   -0.12418E-05   -0.12483E-05  8280   0.192E-02
   1 F= -.62556270E+03 E0= -.62556270E+03  d E =-.757596E-53  mag=     0.0000
  in kB     -28.46326    -1.96836    -1.93713     0.00000     0.00000     0.00000
  largest force 15.0 meV/Å
point 3
DAV:  21    -0.625562645399E+03   -0.11367E-05   -0.10746E-05  7536   0.170E-02
   1 F= -.62556265E+03 E0= -.62556265E+03  d E =-.730626E-44  mag=     0.0000
  in kB     -28.56187    -2.07123    -2.07530     0.00000     0.00000     0.00000
  largest force 22.9 meV/Å
point 4
DAV:  18    -0.625562703184E+03   -0.13303E-05   -0.13487E-05  7512   0.147E-02
   1 F= -.62556270E+03 E0= -.62556270E+03  d E =-.267211E-41  mag=     0.0000
  in kB     -28.45230    -1.99532    -1.96434     0.00000     0.00000     0.00000
  largest force 18.8 meV/Å
point 5
DAV:  21    -0.625562625595E+03   -0.13990E-05   -0.13414E-05  7320   0.154E-02
   1 F= -.62556263E+03 E0= -.62556263E+03  d E =-.455828E-39  mag=     0.0000
  in kB     -28.40608    -1.99153    -1.99011     0.00000     0.00000     0.00000
  largest force 34.8 meV/Å
point 6
DAV:  18    -0.625562681312E+03   -0.13802E-05   -0.13966E-05  7232   0.170E-02
   1 F= -.62556268E+03 E0= -.62556268E+03  d E =-.999694E-38  mag=     0.0000
  in kB     -28.43843    -1.98945    -1.93014     0.00000     0.00000     0.00000
  largest force 14.3 meV/Å
point 7
DAV:  21    -0.625562640985E+03   -0.11237E-05   -0.11047E-05  7320   0.147E-02
   1 F= -.62556264E+03 E0= -.62556264E+03  d E =-.776412E-37  mag=     0.0000
  in kB     -28.39215    -1.92213    -1.96215     0.00000     0.00000     0.00000
  largest force 32.8 meV/Å
point 8
DAV:  18    -0.625562698128E+03   -0.12710E-05   -0.12671E-05  6888   0.144E-02
   1 F= -.62556270E+03 E0= -.62556270E+03  d E =-.193918E-36  mag=     0.0000
  in kB     -28.42727    -1.98571    -1.94825     0.00000     0.00000     0.00000
  largest force 11.2 meV/Å
point 9
DAV:  47    -0.625562698530E+03   -0.10170E-05   -0.11435E-05  7776   0.229E-02
   1 F= -.62556270E+03 E0= -.62556270E+03  d E =-.294595E-63  mag=     0.0000
  in kB     -28.53855    -2.06572    -2.06500     0.00000     0.00000     0.00000
  largest force 7.7 meV/Å
```

The last point's cell, positions and forces are:

```
  volume of cell :      690.51
      direct lattice vectors                 reciprocal lattice vectors
     3.922692800  0.000000000  0.000000000     0.254926922  0.000000000 -0.000000000
     0.000000000  0.000000000 11.134533500    -0.000000000  0.000000000  0.089810678
     0.000000000-15.809403900  0.000000000     0.000000000 -0.063253492  0.000000000

 POSITION                                       TOTAL-FORCE (eV/Angst)
 -----------------------------------------------------------------------------------
      0.00000    -12.94067      9.96305        -0.000000      0.000178     -0.000345
      1.96135     -5.68640      2.09983         0.000000      0.000192     -0.000087
      0.00000    -11.31777      4.26841        -0.000000     -0.000344     -0.000155
      0.00000     -2.86873      4.39579        -0.000000     -0.000178     -0.000345
      0.00000    -13.42409      6.81172        -0.000000      0.000171     -0.000530
      0.00000     -0.74571      8.95817        -0.000000      0.000048     -0.000492
      0.00000     -4.49164      9.83567        -0.000000      0.000344     -0.000155
      1.96135    -12.53358      2.00338        -0.000000      0.000522     -0.000016
      1.96135    -15.54846      0.41592        -0.000000     -0.000047     -0.000420
      1.96135     -0.26095      5.98318         0.000000      0.000047     -0.000420
      0.00000     -8.03242     10.67938         0.000000      0.000166     -0.000467
      1.96135     -3.27582      7.57065        -0.000000     -0.000522     -0.000016
      0.00000     -7.77699      5.11211         0.000000     -0.000166     -0.000467
      0.00000    -15.06369      3.39090        -0.000000     -0.000048     -0.000492
      1.96135    -10.12300      7.66710         0.000000     -0.000192     -0.000087
      0.00000     -2.38532      1.24446        -0.000000     -0.000171     -0.000530
      0.00000     -9.89843      6.18127        -0.000000      0.000314     -0.000749
      0.00000    -13.95419      1.09327         0.000000      0.000215     -0.000634
      0.00000     -5.91098      0.61400        -0.000000     -0.000314     -0.000749
      0.00000     -1.85521      6.66054         0.000000     -0.000215     -0.000634
      1.96135    -13.41814      4.78258         0.000000     -0.005691      0.002956
      1.96135     -2.39127     10.34985         0.000000      0.005691      0.002956
      1.96135     -1.34929      3.00438        -0.000000     -0.007502      0.001642
      1.96135    -14.46011      8.57165        -0.000000      0.007502      0.001642
      1.96135     -5.24655      5.23591         0.000000     -0.000206     -0.000337
      1.96135    -10.56285     10.80317         0.000000      0.000206     -0.000337
      1.96135     -8.90212      2.97511         0.000000     -0.000283     -0.000365
      1.96135     -6.90729      8.54237         0.000000      0.000283     -0.000365
 -----------------------------------------------------------------------------------
    total drift:                                0.000000     -0.000002     -0.005261
```

The levels, in eV, are:

```
on the mesh  k = 0.0000 0.0000 0.0000  spin 2  highest filled 3.8036  lowest empty 4.8139
on the mesh  k = 0.0000 0.0000 0.0000  spin 1  highest filled 3.7541  lowest empty 4.7875
```

The gap is 4.7875 − 3.8036 = 0.9839 eV.

Step 2:

```
point 1
DAV:  47    -0.625072279185E+03    0.40718E-06   -0.11499E-05  7560   0.216E-02
   1 F= -.62507228E+03 E0= -.62507228E+03  d E =-.628377E-63  mag=    -0.0000
  in kB     -49.63758    -1.85283    -1.57542     0.00000     0.00000     0.00000
  largest force 56.8 meV/Å
point 2
DAV:  29    -0.625074674973E+03   -0.12934E-05   -0.13317E-05  7608   0.160E-02
   1 F= -.62507467E+03 E0= -.62507467E+03  d E =-.562408E-52  mag=    -0.0000
  in kB     -50.27889    -1.72944    -1.83900     0.00000     0.00000     0.00000
  largest force 19.9 meV/Å
point 3
DAV:  21    -0.625074796439E+03   -0.96032E-06   -0.10784E-05  7536   0.158E-02
   1 F= -.62507480E+03 E0= -.62507480E+03  d E =-.106943E-50  mag=    -0.0000
  in kB     -50.44606    -1.96072    -1.97989     0.00000     0.00000     0.00000
  largest force 32.3 meV/Å
point 4
DAV:  22    -0.625075090945E+03   -0.12755E-05   -0.11795E-05  7440   0.165E-02
   1 F= -.62507509E+03 E0= -.62507509E+03  d E =-.610893E-49  mag=    -0.0000
  in kB     -50.56518    -2.10715    -2.04929     0.00000     0.00000     0.00000
  largest force 7.9 meV/Å
```

The last point's cell, positions and forces are:

```
  volume of cell :      697.75
      direct lattice vectors                 reciprocal lattice vectors
     4.040373600  0.000000000  0.000000000     0.247501865  0.000000000 -0.000000000
     0.000000000  0.000000000 11.050666256    -0.000000000  0.000000000  0.090492281
     0.000000000-15.627573852  0.000000000     0.000000000 -0.063989459  0.000000000

 POSITION                                       TOTAL-FORCE (eV/Angst)
 -----------------------------------------------------------------------------------
      0.00000    -12.79231      9.87107         0.000000      0.000270     -0.000860
      2.02019     -5.53143      2.07035        -0.000000      0.001290     -0.000848
      0.00000    -11.17474      4.19514        -0.000000     -0.004435     -0.002614
      0.00000     -2.83527      4.34574         0.000000     -0.000270     -0.000860
      0.00000    -13.26659      6.73912        -0.000000      0.000734     -0.002866
      0.00000     -0.73190      8.87732         0.000000      0.000051     -0.001344
      0.00000     -4.45283      9.72048        -0.000000      0.004435     -0.002614
      2.02019    -12.39893      1.97350         0.000000     -0.000342     -0.000437
      2.02019    -15.37508      0.39362         0.000000     -0.000411     -0.002839
      2.02019     -0.25250      5.91895         0.000000      0.000411     -0.002839
      0.00000     -7.96847     10.71483         0.000000      0.001596     -0.000897
      2.02019     -3.22865      7.49884         0.000000      0.000342     -0.000437
      0.00000     -7.65911      5.18950         0.000000     -0.001596     -0.000897
      0.00000    -14.89567      3.35199         0.000000     -0.000051     -0.001344
      2.02019    -10.09615      7.59568        -0.000000     -0.001290     -0.000848
      0.00000     -2.36098      1.21378         0.000000     -0.000734     -0.002866
      0.00000     -9.83018      6.16178        -0.000000      0.001995      0.006510
      0.00000    -13.79562      1.07621         0.000000      0.001088     -0.000004
      0.00000     -5.79739      0.63645        -0.000000     -0.001995      0.006510
      0.00000     -1.83195      6.60155        -0.000000     -0.001088     -0.000004
      2.02019    -13.24732      4.72140        -0.000000     -0.001912      0.006001
      2.02019     -2.38026     10.24673        -0.000000      0.001912      0.006001
      2.02019     -1.34730      2.96049         0.000000     -0.007940     -0.000052
      2.02019    -14.28028      8.48582         0.000000      0.007940     -0.000052
      2.02019     -5.21271      5.20137         0.000000     -0.001429     -0.001507
      2.02019    -10.41486     10.72670         0.000000      0.001429     -0.001507
      2.02019     -8.75794      3.00043        -0.000000      0.002835      0.001756
      2.02019     -6.86963      8.52576        -0.000000     -0.002835      0.001756
 -----------------------------------------------------------------------------------
    total drift:                                0.000000     -0.000001     -0.067537
```

The levels, in eV, are:

```
on the mesh  k = 0.0000 0.0000 0.0000  spin 2  highest filled 3.7246  lowest empty 4.5422
on the mesh  k = 0.0000 0.0000 0.0000  spin 1  highest filled 3.6710  lowest empty 4.5171
```

The gap is 4.5171 − 3.7246 = 0.7925 eV.

Step 3:

```
point 1
DAV:  46    -0.624252599555E+03   -0.11545E-05   -0.11329E-05  7560   0.213E-02
   1 F= -.62425260E+03 E0= -.62425260E+03  d E =-.486105E-20  mag=    -0.0000
  in kB     -77.73791   -11.98372   -14.24358     0.00000     0.00000     0.00000
  largest force 277.8 meV/Å
point 2
DAV:  35    -0.624330941782E+03   -0.10991E-05   -0.11757E-05  7728   0.191E-02
   1 F= -.62433094E+03 E0= -.62433094E+03  d E =-.315496E-24  mag=    -0.0000
  in kB     -67.29531    -1.69049    -0.90847     0.00000     0.00000     0.00000
  largest force 38.5 meV/Å
point 3
DAV:  48    -0.624340273326E+03   -0.42867E-06   -0.13945E-06  6608   0.141E-02
   1 F= -.62434027E+03 E0= -.62434027E+03  d E =-.467787E-23  mag=    -0.0000
  in kB     -66.39217    -2.22030    -1.75085     0.00000     0.00000     0.00000
  largest force 48.5 meV/Å
point 4
DAV:  40    -0.624356987050E+03   -0.43413E-06   -0.80107E-06  7488   0.186E-02
   1 F= -.62435699E+03 E0= -.62435699E+03  d E =-.164101E-18  mag=     0.0000
  in kB     -64.21515    -2.38994    -2.13683     0.00000     0.00000     0.00000
  largest force 65.2 meV/Å
point 5
DAV:  33    -0.624378935423E+03   -0.13610E-05   -0.11624E-05  7536   0.164E-02
   1 F= -.62437894E+03 E0= -.62437894E+03  d E =-.104257E-13  mag=    -0.0000
  in kB     -62.59689    -5.46026    -4.32484     0.00000     0.00000     0.00000
  largest force 92.0 meV/Å
point 6
DAV:  37    -0.624429634449E+03   -0.10833E-05   -0.10188E-05  7464   0.144E-02
   1 F= -.62442963E+03 E0= -.62442963E+03  d E =-.152960E-24  mag=     0.0000
  in kB     -59.15873    -5.16056    -3.75753     0.00000     0.00000     0.00000
  largest force 119.8 meV/Å
point 7
DAV:  37    -0.624506909966E+03   -0.11758E-05   -0.83712E-06  7488   0.150E-02
   1 F= -.62450691E+03 E0= -.62450691E+03  d E =-.648625E-16  mag=     0.0000
  in kB     -55.41834    -5.68989    -2.36444     0.00000     0.00000     0.00000
  largest force 175.7 meV/Å
point 8
DAV:  36    -0.624594523527E+03   -0.10775E-05   -0.10467E-05  7784   0.195E-02
   1 F= -.62459452E+03 E0= -.62459452E+03  d E =-.551072E-32  mag=    -0.0000
  in kB     -52.41895    -5.96588    -1.28783     0.00000     0.00000     0.00000
  largest force 193.6 meV/Å
point 9
DAV:  43    -0.624594542545E+03   -0.97323E-06   -0.11002E-05  8496   0.227E-02
   1 F= -.62459454E+03 E0= -.62459454E+03  d E =-.198312E-41  mag=    -0.0000
  in kB     -52.67849    -6.20505    -1.50659     0.00000     0.00000     0.00000
  largest force 194.9 meV/Å
point 10
DAV:  38    -0.624688023194E+03   -0.12062E-05   -0.11785E-05  7440   0.164E-02
   1 F= -.62468802E+03 E0= -.62468802E+03  d E =-.230659E-20  mag=    -0.0000
  in kB     -49.62337    -5.19983     0.00620     0.00000     0.00000     0.00000
  largest force 142.2 meV/Å
point 11
DAV:  39    -0.624772822498E+03   -0.42901E-06   -0.12976E-05  7848   0.212E-02
   1 F= -.62477282E+03 E0= -.62477282E+03  d E =-.533316E-31  mag=    -0.0000
  in kB     -46.23357    -4.02070     0.25158     0.00000     0.00000     0.00000
  largest force 89.7 meV/Å
point 12
DAV:  42    -0.624813416923E+03   -0.13215E-05   -0.11532E-05  7776   0.206E-02
   1 F= -.62481342E+03 E0= -.62481342E+03  d E =-.969533E-25  mag=    -0.0000
  in kB     -44.06603     0.86741    -0.62864     0.00000     0.00000     0.00000
  largest force 158.2 meV/Å
point 13
DAV:  41    -0.624813418275E+03   -0.13142E-05   -0.13685E-05  9384   0.262E-02
   1 F= -.62481342E+03 E0= -.62481342E+03  d E =-.116431E-27  mag=    -0.0000
  in kB     -44.03507     0.90401    -0.58883     0.00000     0.00000     0.00000
  largest force 144.9 meV/Å
point 14
DAV:  42    -0.624830389001E+03   -0.98941E-06   -0.57300E-06  7248   0.159E-02
   1 F= -.62483039E+03 E0= -.62483039E+03  d E =-.576812E-19  mag=    -0.0000
  in kB     -45.26555    -1.67991    -0.52895     0.00000     0.00000     0.00000
  largest force 81.2 meV/Å
point 15
DAV:  31    -0.624831288372E+03   -0.13555E-05   -0.13523E-05  6960   0.143E-02
   1 F= -.62483129E+03 E0= -.62483129E+03  d E =-.430938E-18  mag=    -0.0000
  in kB     -46.12187    -2.44367    -2.90674     0.00000     0.00000     0.00000
  largest force 31.6 meV/Å
point 16
DAV:  41    -0.624831291013E+03   -0.10877E-05   -0.13187E-05  9384   0.272E-02
   1 F= -.62483129E+03 E0= -.62483129E+03  d E =-.209264E-17  mag=    -0.0000
  in kB     -46.15607    -2.48329    -2.93835     0.00000     0.00000     0.00000
  largest force 19.8 meV/Å
point 17
DAV:  37    -0.624832942389E+03   -0.10501E-05   -0.38906E-06  6480   0.132E-02
   1 F= -.62483294E+03 E0= -.62483294E+03  d E =-.996805E-20  mag=    -0.0000
  in kB     -45.60074    -1.95164    -1.59060     0.00000     0.00000     0.00000
  largest force 28.6 meV/Å
point 18
DAV:  29    -0.624832709901E+03   -0.13767E-05   -0.11204E-05  6912   0.122E-02
   1 F= -.62483271E+03 E0= -.62483271E+03  d E =-.495210E-16  mag=     0.0000
  in kB     -45.66042    -1.97850    -1.92870     0.00000     0.00000     0.00000
  largest force 28.6 meV/Å
point 19
DAV:  26    -0.624832817330E+03   -0.85413E-06   -0.11096E-05  7184   0.167E-02
   1 F= -.62483282E+03 E0= -.62483282E+03  d E =-.702638E-15  mag=     0.0000
  in kB     -45.73501    -2.04692    -2.04098     0.00000     0.00000     0.00000
  largest force 29.7 meV/Å
point 20
DAV:  24    -0.624832792302E+03   -0.11350E-05   -0.11547E-05  6920   0.152E-02
   1 F= -.62483279E+03 E0= -.62483279E+03  d E =-.325450E-15  mag=     0.0000
  in kB     -45.71040    -2.03872    -2.03156     0.00000     0.00000     0.00000
  largest force 24.4 meV/Å
point 21
DAV:  18    -0.624832799479E+03   -0.13159E-05   -0.13050E-05  6800   0.148E-02
   1 F= -.62483280E+03 E0= -.62483280E+03  d E =-.608861E-15  mag=     0.0000
  in kB     -45.70698    -2.02651    -1.98875     0.00000     0.00000     0.00000
  largest force 24.8 meV/Å
```

The last point's cell, positions and forces are:

```
  volume of cell :      675.44
      direct lattice vectors                 reciprocal lattice vectors
     4.161584800  0.000000000  0.000000000     0.240293073  0.000000000 -0.000000000
     0.000000000  0.000000000 11.256823593    -0.000000000  0.000000000  0.088835007
     0.000000000-14.418245124  0.000000000     0.000000000 -0.069356568  0.000000000

 POSITION                                       TOTAL-FORCE (eV/Angst)
 -----------------------------------------------------------------------------------
      0.00000    -11.57565      9.94199         0.000000      0.005575      0.005213
      2.08079     -4.48139      2.20988        -0.000000     -0.002179      0.002047
      0.00000    -10.10665      4.19016         0.000000     -0.002413     -0.000085
      0.00000     -2.84259      4.31358        -0.000000     -0.005575      0.005213
      0.00000    -12.24230      6.60488         0.000000      0.000249      0.005505
      0.00000     -0.65002      8.79280        -0.000000      0.002129      0.002800
      0.00000     -4.31159      9.81857         0.000000      0.002413     -0.000085
      2.08079    -11.22894      1.84668        -0.000000     -0.000977      0.002382
      2.08079    -14.10161      0.13865        -0.000000      0.006413     -0.005136
      2.08079     -0.31663      5.76707        -0.000000     -0.006413     -0.005136
      0.00000     -7.33051      0.95353         0.000000      0.000989     -0.000318
      2.08079     -3.18931      7.47509        -0.000000      0.000977      0.002382
      0.00000     -7.08774      6.58194         0.000000     -0.000989     -0.000318
      0.00000    -13.76822      3.16439        -0.000000     -0.002129      0.002800
      2.08079     -9.93686      7.83829        -0.000000      0.002179      0.002047
      0.00000     -2.17595      0.97647        -0.000000     -0.000249      0.005505
      0.00000     -9.51500      6.53241        -0.000000     -0.001043      0.001481
      0.00000    -12.61494      0.91824         0.000000      0.000359      0.004975
      0.00000     -4.90324      0.90400        -0.000000      0.001043      0.001481
      0.00000     -1.80331      6.54665         0.000000     -0.000359      0.004975
      2.08079    -12.16421      4.53499         0.000000      0.010214      0.000997
      2.08079     -2.25404     10.16340        -0.000000     -0.010214      0.000997
      2.08079     -1.50727      2.88250        -0.000000      0.014081     -0.020360
      2.08079    -12.91097      8.51092        -0.000000     -0.014081     -0.020360
      2.08079     -5.24107      5.27785         0.000000     -0.003167      0.001196
      2.08079     -9.17717     10.90627         0.000000      0.003167      0.001196
      2.08079     -7.83840      3.14302         0.000000     -0.001120     -0.000697
      2.08079     -6.57985      8.77143         0.000000      0.001120     -0.000697
 -----------------------------------------------------------------------------------
    total drift:                               -0.000000     -0.000005     -0.023511
```

The levels, in eV, are:

```
on the mesh  k = 0.0000 0.0000 0.5000  spin 2  highest filled 4.2598  lowest empty 4.7551
on the mesh  k = 0.0000 0.0000 0.0000  spin 1  highest filled 4.1591  lowest empty 4.6888
```

The gap is 4.6888 − 4.2598 = 0.4290 eV.

The table follows the longest of each kind of bond that the unstrained crystal has, which are the contacts within 1.2 times an atom's nearest distance and under 1 Å longer than the sum of the covalent radii, or else under 1.1 times that sum, counting only a cation's distances to anions. Together, the steps are:

| strain (%) | stress (GPa) | energy (meV/atom) | volume (Å³/atom) | space group | gap on the mesh (eV) | cell's moment (μB) | largest atom's moment (μB) | longest Gd–S (Å) | longest Sn–S (Å) | longest Tl–S (Å) |
| --- | --- | --- | --- | --- | --- | --- | --- | --- | --- | --- |
| 0.00 | 0.001 | 0.00 | 24.346 | Pmc21 | 1.206 | 0.00 | 7.04 | 3.202 | 2.582 | 3.359 |
| 3.00 | 2.670 | 6.16 | 24.661 | Pmc21 | 0.984 | 0.00 | 7.04 | 3.171 | 2.617 | 3.370 |
| 6.09 | 4.874 | 23.57 | 24.920 | Pmc21 | 0.792 | 0.00 | 7.05 | 3.155 | 2.654 | 3.369 |
| 9.27 | 4.382 | 32.22 | 24.123 | Pmc21 | 0.429 | 0.00 | 7.05 | 3.295 | 2.674 | 4.089 |

In the relaxed steps the other five stresses stay within 0.014 GPa of the unstrained cell's. The first step's rise in stress over its strain is 88.9 GPa, where the elastic tensor, calculated separately, gives 97.4 for a very small one. The work of a step is the mean of stress times volume at its two ends, times its logarithmic strain, summed over the components. Up to step 2 that comes to 23.2 meV per atom, against a rise in energy of 23.6.

The highest stress is 4.87 GPa, at step 2, so the peak lies at a strain between 3.0 and 9.3%. If the curve bends downwards, no step rises by more than the one before it, so the peak is at most 2 × 4.874 − 2.670 = 7.08 GPa. The strength is then 4.87 to 7.08 GPa. At step 3 the bond that has stretched most in proportion, which need not be the longest, is Tl–S, from 3.07 Å at rest to 4.09. By the last relaxed step a new bond has formed, Tl–S, from 4.08 Å at rest to 3.06, so the structure is rearranging and not only stretching. A contact that was no bond at rest counts as a new one once it comes from beyond 1.25 to within 1.15 times its atom's nearest distance at rest, or from beyond 1.5 to within 1.2, if it is then under 1 Å longer than the sum of the covalent radii.

### The shear on (0 1 0) along [1 0 0]

In Cartesian axes the plane's normal is (0.00, 1.00, 0.00), and the side that it faces slides along (1.00, 0.00, 0.00). Each step adds a strain of 4% to the last cell. Step 4, where the stress falls, started without a guess.

Step 1:

```
point 1
DAV:  48    -0.625675452561E+03    0.10324E-05   -0.12258E-05  8320   0.231E-02
   1 F= -.62567545E+03 E0= -.62567545E+03  d E =-.909063E-71  mag=    -0.0000
  in kB      -1.72606    -1.83936    -1.74748    -6.02853     0.00000     0.00000
  largest force 21.5 meV/Å
point 2
DAV:  27    -0.625677047552E+03   -0.12355E-05   -0.79779E-06  7584   0.207E-02
   1 F= -.62567705E+03 E0= -.62567705E+03  d E =-.424397E-60  mag=    -0.0000
  in kB      -2.03478    -2.26114    -2.17760    -6.66693     0.00000     0.00000
  largest force 28.7 meV/Å
point 3
DAV:  26    -0.625676805132E+03   -0.12926E-05   -0.12396E-05  7488   0.179E-02
   1 F= -.62567681E+03 E0= -.62567681E+03  d E =-.202991E-57  mag=    -0.0000
  in kB      -1.97951    -2.09270    -2.06239    -6.36503     0.00000     0.00000
  largest force 34.0 meV/Å
point 4
DAV:  22    -0.625677029169E+03   -0.13432E-05   -0.11305E-05  7272   0.167E-02
   1 F= -.62567703E+03 E0= -.62567703E+03  d E =-.837050E-57  mag=    -0.0000
  in kB      -1.93770    -2.07337    -2.03252    -6.43841     0.00000     0.00000
  largest force 17.1 meV/Å
point 5
DAV:  16    -0.625677089376E+03   -0.11115E-05   -0.11547E-05  7536   0.180E-02
   1 F= -.62567709E+03 E0= -.62567709E+03  d E =-.597035E-56  mag=    -0.0000
  in kB      -1.80666    -1.92509    -1.91531    -6.48273     0.00000     0.00000
  largest force 21.6 meV/Å
point 6
DAV:  19    -0.625677130782E+03   -0.11615E-05   -0.11996E-05  7368   0.155E-02
   1 F= -.62567713E+03 E0= -.62567713E+03  d E =-.780439E-56  mag=    -0.0000
  in kB      -1.81595    -1.95871    -1.90495    -6.50318     0.00000     0.00000
  largest force 19.3 meV/Å
point 7
DAV:  17    -0.625677142765E+03   -0.10255E-05   -0.10510E-05  7000   0.194E-02
   1 F= -.62567714E+03 E0= -.62567714E+03  d E =-.166846E-55  mag=    -0.0000
  in kB      -1.84472    -1.96344    -1.94068    -6.52870     0.00000     0.00000
  largest force 14.3 meV/Å
point 8
DAV:   8    -0.625677129993E+03    0.11548E-05   -0.10112E-05  8192   0.265E-02
   1 F= -.62567713E+03 E0= -.62567713E+03  d E =-.332216E-55  mag=    -0.0000
  in kB      -1.87087    -1.88341    -1.95891    -6.51187     0.00000     0.00000
  largest force 14.4 meV/Å
point 9
DAV:  14    -0.625676870404E+03    0.66224E-06   -0.75390E-06  9176   0.261E-02
   1 F= -.62567687E+03 E0= -.62567687E+03  d E =-.527956E-55  mag=    -0.0000
  in kB      -1.98084    -2.16790    -2.07534    -6.41701     0.00000     0.00000
  largest force 11.5 meV/Å
```

The last point's cell, positions and forces are:

```
  volume of cell :      682.94
      direct lattice vectors                 reciprocal lattice vectors
     3.805796907  0.000000000  0.000000000     0.262757058 -0.010477531  0.000000000
     0.000000000  0.000000000 11.227103871     0.000000000  0.000000000  0.089070166
    -0.637348071-15.983508409 -0.000000000     0.000000000 -0.062564487  0.000000000

 POSITION                                       TOTAL-FORCE (eV/Angst)
 -----------------------------------------------------------------------------------
      3.20565    -13.08416     10.06055         0.000418      0.001488     -0.000050
      1.71094     -5.80081      2.13326        -0.000946      0.000715     -0.001075
      3.19756    -11.45511      4.34031         0.001870     -0.000546     -0.000065
     -0.03720     -2.89935      4.44699        -0.000418     -0.001488     -0.000050
      3.18895    -13.56990      6.88429        -0.000164      0.002086      0.001011
     -0.00412     -0.75690      9.03998        -0.000158      0.000159     -0.000192
     -0.02912     -4.52840      9.95386        -0.001870      0.000546     -0.000065
      1.29192    -12.65992      2.02801        -0.000021     -0.000533      0.000951
      1.27121    -15.71763      0.43507        -0.000150      0.000248      0.001103
      1.89724     -0.26588      6.04862         0.000150     -0.000248      0.001103
      3.43204     -8.07107     10.68962        -0.000682     -0.000402      0.000103
      1.87652     -3.32358      7.64156         0.000021      0.000533      0.000951
     -0.26359     -7.91244      5.07607         0.000682      0.000402      0.000103
      3.17257    -15.22661      3.42643         0.000158     -0.000159     -0.000192
      1.45751    -10.18270      7.74681         0.000946     -0.000715     -0.001075
     -0.02050     -2.41361      1.27074         0.000164     -0.002086      0.001011
      3.36139     -9.98950      6.21158         0.002186      0.001957      0.000805
      3.18540    -14.10709      1.10747         0.000125      0.000210     -0.000894
     -0.19294     -5.99401      0.59803        -0.002186     -0.001957      0.000805
     -0.01695     -1.87641      6.72102        -0.000125     -0.000210     -0.000894
      1.28662    -13.58109      4.83743        -0.004922      0.010438     -0.000538
      1.88182     -2.40242     10.45099         0.004922     -0.010438     -0.000538
      1.88367     -1.35864      3.04360        -0.003913      0.000557     -0.002217
      1.28477    -14.62487      8.65715         0.003913     -0.000557     -0.002217
      1.76271     -5.28315      5.28036         0.000122     -0.005120      0.002000
      1.40574    -10.70036     10.89391        -0.000122      0.005120      0.002000
      1.59978     -9.01667      2.95013        -0.005240     -0.002595     -0.000944
      1.56867     -6.96684      8.56368         0.005240      0.002595     -0.000944
 -----------------------------------------------------------------------------------
    total drift:                               -0.000000      0.000001      0.001324
```

The levels, in eV, are:

```
on the mesh  k = 0.0000 0.0000 0.0000  spin 2  highest filled 3.8866  lowest empty 5.1242
on the mesh  k = 0.0000 0.0000 0.0000  spin 1  highest filled 3.8414  lowest empty 5.0940
```

The gap is 5.0940 − 3.8866 = 1.2074 eV.

Step 2:

```
point 1
DAV:  47    -0.625518099335E+03   -0.69643E-06   -0.12744E-05  7608   0.223E-02
   1 F= -.62551810E+03 E0= -.62551810E+03  d E =-.116463E-91  mag=     0.0000
  in kB      -1.92230    -1.90396    -2.09129   -10.50528     0.00000     0.00000
  largest force 20.4 meV/Å
point 2
DAV:  27    -0.625520152228E+03   -0.11375E-05   -0.11401E-05  7560   0.203E-02
   1 F= -.62552015E+03 E0= -.62552015E+03  d E =-.146829E-69  mag=     0.0000
  in kB      -1.95705    -2.12032    -2.03735   -11.28098     0.00000     0.00000
  largest force 22.8 meV/Å
point 3
DAV:  25    -0.625520121337E+03   -0.12534E-05   -0.12039E-05  7488   0.159E-02
   1 F= -.62552012E+03 E0= -.62552012E+03  d E =-.119558E-64  mag=     0.0000
  in kB      -1.87180    -2.05005    -1.96473   -11.13818     0.00000     0.00000
  largest force 35.3 meV/Å
point 4
DAV:  20    -0.625520337843E+03   -0.10323E-05   -0.12679E-05  7480   0.168E-02
   1 F= -.62552034E+03 E0= -.62552034E+03  d E =-.402931E-62  mag=     0.0000
  in kB      -1.83688    -1.95358    -1.93748   -11.23830     0.00000     0.00000
  largest force 24.2 meV/Å
point 5
DAV:  16    -0.625520268586E+03   -0.11199E-05   -0.10662E-05  7440   0.179E-02
   1 F= -.62552027E+03 E0= -.62552027E+03  d E =-.118054E-60  mag=     0.0000
  in kB      -1.85967    -1.97082    -1.95428   -11.12882     0.00000     0.00000
  largest force 21.8 meV/Å
point 6
DAV:  16    -0.625520243231E+03   -0.13397E-05   -0.13437E-05  7368   0.184E-02
   1 F= -.62552024E+03 E0= -.62552024E+03  d E =-.191674E-59  mag=     0.0000
  in kB      -1.90125    -2.03756    -1.98592   -11.10975     0.00000     0.00000
  largest force 19.4 meV/Å
point 7
DAV:  48    -0.625520271456E+03   -0.10799E-05   -0.10832E-05  7512   0.195E-02
   1 F= -.62552027E+03 E0= -.62552027E+03  d E =-.551439-108  mag=     0.0000
  in kB      -1.89322    -2.00562    -1.97996   -11.12731     0.00000     0.00000
  largest force 9.4 meV/Å
```

The last point's cell, positions and forces are:

```
  volume of cell :      684.65
      direct lattice vectors                 reciprocal lattice vectors
     3.797965800  0.000000000  0.000000000     0.263298843 -0.020895789  0.000000000
     0.000000000  0.000000000 11.228919200    -0.000000000  0.000000000  0.089055766
    -1.274061400-16.053899500  0.000000000     0.000000000 -0.062290162  0.000000000

 POSITION                                       TOTAL-FORCE (eV/Angst)
 -----------------------------------------------------------------------------------
      2.58870    -13.14640     10.07355         0.000124      0.000184      0.001063
      1.51160     -5.84860      2.12986        -0.000364     -0.000011      0.000700
      2.57100    -11.53271      4.37260         0.000412      0.000439      0.001229
     -0.06480     -2.90750      4.45909        -0.000124     -0.000184      0.001063
      2.55814    -13.65042      6.90469        -0.000062     -0.000145      0.000691
     -0.00737     -0.76353      9.05520         0.000016     -0.000016      0.000861
     -0.04709     -4.52119      9.98706        -0.000412     -0.000439      0.001229
      0.67448    -12.71342      2.04116         0.000102     -0.000028      0.000945
      0.63623    -15.77718      0.44705        -0.000096      0.000141      0.001016
      1.88768     -0.27672      6.06151         0.000096     -0.000141      0.001016
      3.06178     -8.04126     10.62054         0.000043     -0.000224      0.000767
      1.84943     -3.34048      7.65562        -0.000102      0.000028      0.000945
     -0.53787     -8.01264      5.00608        -0.000043      0.000224      0.000767
      2.53128    -15.29037      3.44074        -0.000016      0.000016      0.000861
      1.01230    -10.20530      7.74432         0.000364      0.000011      0.000700
     -0.03423     -2.40348      1.29023         0.000062      0.000145      0.000691
      2.91363    -10.03715      6.19744        -0.000001     -0.000870      0.000988
      2.55560    -14.16465      1.12218        -0.000176      0.000529      0.000475
     -0.38972     -6.01675      0.58298         0.000001      0.000870      0.000988
     -0.03169     -1.88925      6.73664         0.000176     -0.000529      0.000475
      0.66001    -13.65399      4.85856         0.006513      0.005005     -0.004569
      1.86389     -2.39991     10.47302        -0.006513     -0.005005     -0.004569
      1.86675     -1.35360      3.06176        -0.003302     -0.000655     -0.006041
      0.65716    -14.70030      8.67622         0.003302      0.000655     -0.006041
      1.65760     -5.29470      5.27934         0.000486     -0.000173      0.000835
      0.86630    -10.75920     10.89380        -0.000486      0.000173      0.000835
      1.31167     -9.06760      2.88888        -0.000357     -0.000761      0.001040
      1.21223     -6.98630      8.50334         0.000357      0.000761      0.001040
 -----------------------------------------------------------------------------------
    total drift:                               -0.000001     -0.000008     -0.004078
```

The levels, in eV, are:

```
on the mesh  k = 0.0000 0.0000 0.0000  spin 2  highest filled 3.8717  lowest empty 5.1064
on the mesh  k = 0.0000 0.0000 0.0000  spin 1  highest filled 3.8264  lowest empty 5.0774
```

The gap is 5.0774 − 3.8717 = 1.2057 eV.

Step 3:

```
point 1
DAV:  47    -0.625314429109E+03   -0.15039E-07   -0.11386E-05  8368   0.241E-02
   1 F= -.62531443E+03 E0= -.62531443E+03  d E =-.667236E-14  mag=     0.0000
  in kB      -1.46384    -1.37581    -1.75985   -11.74985     0.00000     0.00000
  largest force 20.4 meV/Å
point 2
DAV:  27    -0.625316036865E+03   -0.97322E-06   -0.11274E-05  7320   0.174E-02
   1 F= -.62531604E+03 E0= -.62531604E+03  d E =-.273192E-81  mag=     0.0000
  in kB      -2.12295    -2.22899    -2.18260   -11.70908     0.00000     0.00000
  largest force 19.9 meV/Å
point 3
DAV:  22    -0.625316088266E+03   -0.12544E-05   -0.12882E-05  7488   0.166E-02
   1 F= -.62531609E+03 E0= -.62531609E+03  d E =-.556555E-76  mag=     0.0000
  in kB      -1.92666    -2.05578    -2.00664   -11.52551     0.00000     0.00000
  largest force 29.5 meV/Å
point 4
DAV:  18    -0.625316140580E+03   -0.94245E-06   -0.12546E-05  7464   0.176E-02
   1 F= -.62531614E+03 E0= -.62531614E+03  d E =-.443930E-72  mag=     0.0000
  in kB      -1.81373    -1.95151    -1.92185   -11.63778     0.00000     0.00000
  largest force 22.3 meV/Å
point 5
DAV:  15    -0.625316108163E+03   -0.12016E-05   -0.12077E-05  7488   0.198E-02
   1 F= -.62531611E+03 E0= -.62531611E+03  d E =-.121459E-68  mag=     0.0000
  in kB      -1.79648    -1.91317    -1.90174   -11.62446     0.00000     0.00000
  largest force 18.9 meV/Å
point 6
DAV:  17    -0.625316126233E+03   -0.10996E-05   -0.11054E-05  7416   0.184E-02
   1 F= -.62531613E+03 E0= -.62531613E+03  d E =-.137801E-65  mag=     0.0000
  in kB      -1.88152    -2.02982    -1.97241   -11.72603     0.00000     0.00000
  largest force 18.0 meV/Å
point 7
DAV:  15    -0.625316158800E+03   -0.11711E-05   -0.11640E-05  7408   0.199E-02
   1 F= -.62531616E+03 E0= -.62531616E+03  d E =-.114594E-63  mag=     0.0000
  in kB      -1.84446    -1.98906    -1.93513   -11.67683     0.00000     0.00000
  largest force 17.1 meV/Å
point 8
DAV:  19    -0.625316156817E+03   -0.11359E-05   -0.11241E-05  7440   0.183E-02
   1 F= -.62531616E+03 E0= -.62531616E+03  d E =-.206913E-61  mag=     0.0000
  in kB      -1.90914    -2.03796    -1.96165   -11.65776     0.00000     0.00000
  largest force 23.5 meV/Å
point 9
DAV:  16    -0.625316182196E+03   -0.11696E-05   -0.11759E-05  7296   0.156E-02
   1 F= -.62531618E+03 E0= -.62531618E+03  d E =-.552086E-60  mag=     0.0000
  in kB      -1.90444    -2.03165    -2.01035   -11.65116     0.00000     0.00000
  largest force 17.6 meV/Å
```

The last point's cell, positions and forces are:

```
  volume of cell :      689.70
      direct lattice vectors                 reciprocal lattice vectors
     3.788414017  0.000000000  0.000000000     0.263962702 -0.031106276  0.000000000
     0.000000000  0.000000000 11.224229661     0.000000000  0.000000000  0.089092974
    -1.911398120-16.219807785 -0.000000000     0.000000000 -0.061653012  0.000000000

 POSITION                                       TOTAL-FORCE (eV/Angst)
 -----------------------------------------------------------------------------------
      1.93646    -13.30642     10.09502         0.000346      0.000101      0.001179
      1.32529     -5.95959      2.11865        -0.000331      0.001118      0.001773
      1.93258    -11.70063      4.42040         0.000252      0.000089      0.001113
     -0.05945     -2.91339      4.48291        -0.000346     -0.000101      0.001179
      1.91485    -13.82739      6.93833         0.000159      0.000615      0.000644
     -0.01150     -0.77397      9.08377        -0.000025      0.000472      0.000975
     -0.05556     -4.51918     10.03252        -0.000252     -0.000089      0.001113
      0.04697    -12.85811      2.06632        -0.000261     -0.000286      0.001100
     -0.00409    -15.93104      0.47308        -0.000002     -0.000338      0.001166
      1.88111     -0.28876      6.08519         0.000002      0.000338      0.001166
      2.74724     -8.00618     10.49583        -0.000284     -0.000177      0.001938
      1.83004     -3.36170      7.67844         0.000261      0.000286      0.001100
     -0.87022     -8.21363      4.88372         0.000284      0.000177      0.001938
      1.88852    -15.44584      3.47166         0.000025     -0.000472      0.000975
      0.55173    -10.26022      7.73077         0.000331     -0.001118      0.001773
     -0.03783     -2.39242      1.32621        -0.000159     -0.000615      0.000644
      2.44744    -10.15101      6.16571        -0.000790     -0.000822      0.001784
      1.91541    -14.31686      1.15574        -0.000355     -0.001557      0.000221
     -0.57043     -6.06880      0.55359         0.000790      0.000822      0.001784
     -0.03839     -1.90295      6.76785         0.000355      0.001557      0.000221
      0.02575    -13.81127      4.89299         0.004569      0.000516     -0.003744
      1.85127     -2.40854     10.50511        -0.004569     -0.000516     -0.003744
      1.86348     -1.34085      3.08971         0.002979     -0.012599     -0.011957
      0.01354    -14.87896      8.70183        -0.002979      0.012599     -0.011957
      1.73889     -5.25906      5.23723         0.000860      0.000852      0.001877
      0.13813    -10.96075     10.84934        -0.000860     -0.000852      0.001877
      1.03107     -9.21247      2.79118         0.000528     -0.000348      0.001931
      0.84595     -7.00733      8.40330        -0.000528      0.000348      0.001931
 -----------------------------------------------------------------------------------
    total drift:                                0.000001      0.000010     -0.038794
```

The levels, in eV, are:

```
on the mesh  k = 0.0000 0.0000 0.0000  spin 2  highest filled 3.7847  lowest empty 5.0564
on the mesh  k = 0.0000 0.0000 0.0000  spin 1  highest filled 3.7401  lowest empty 5.0282
```

The gap is 5.0282 − 3.7847 = 1.2435 eV.

Step 4:

```
point 1
DAV:  47    -0.624995564200E+03   -0.89489E-06   -0.11443E-05  7584   0.201E-02
   1 F= -.62499556E+03 E0= -.62499556E+03  d E =-.260632E-11  mag=     0.0000
  in kB      -1.94093     0.06575    -1.71873   -25.59702     0.00000     0.00000
  largest force 265.4 meV/Å
point 2
DAV:  40    -0.625109594051E+03   -0.11489E-05   -0.12502E-05  7488   0.150E-02
   1 F= -.62510959E+03 E0= -.62510959E+03  d E =-.367791-100  mag=     0.0000
  in kB      -1.39144    -0.84674    -1.56480   -15.22441     0.00000     0.00000
  largest force 59.0 meV/Å
point 3
DAV:  31    -0.625131272649E+03   -0.11749E-05   -0.10257E-05  7512   0.185E-02
   1 F= -.62513127E+03 E0= -.62513127E+03  d E =-.719805E-84  mag=     0.0000
  in kB      -1.72410    -1.29484    -1.83666   -11.47776     0.00000     0.00000
  largest force 44.3 meV/Å
point 4
DAV:  35    -0.625140573071E+03   -0.10223E-05   -0.10318E-05  7488   0.168E-02
   1 F= -.62514057E+03 E0= -.62514057E+03  d E =-.143888E-75  mag=     0.0000
  in kB      -2.03405    -2.11682    -1.83086    -8.61910     0.00000     0.00000
  largest force 24.5 meV/Å
point 5
DAV:  21    -0.625143345348E+03   -0.10811E-05   -0.12222E-05  7920   0.185E-02
   1 F= -.62514335E+03 E0= -.62514335E+03  d E =-.218925E-73  mag=     0.0000
  in kB      -1.85083    -2.20522    -1.82070    -8.13621     0.00000     0.00000
  largest force 13.6 meV/Å
point 6
DAV:  31    -0.625145234619E+03   -0.13444E-05   -0.13899E-05  7560   0.225E-02
   1 F= -.62514523E+03 E0= -.62514523E+03  d E =-.124701E-78  mag=     0.0000
  in kB      -1.66681    -2.22555    -1.92873    -6.95074     0.00000     0.00000
  largest force 30.5 meV/Å
point 7
DAV:  18    -0.625145479928E+03   -0.13131E-05   -0.13084E-05  7104   0.167E-02
   1 F= -.62514548E+03 E0= -.62514548E+03  d E =-.279040E-76  mag=     0.0000
  in kB      -1.87533    -2.07649    -1.94745    -6.90458     0.00000     0.00000
  largest force 39.7 meV/Å
point 8
DAV:  22    -0.625145791938E+03   -0.12797E-05   -0.13718E-05  7488   0.185E-02
   1 F= -.62514579E+03 E0= -.62514579E+03  d E =-.623479E-75  mag=     0.0000
  in kB      -1.88489    -1.83934    -1.91908    -6.68979     0.00000     0.00000
  largest force 18.6 meV/Å
point 9
DAV:  21    -0.625145901980E+03   -0.13795E-05   -0.13285E-05  7272   0.177E-02
   1 F= -.62514590E+03 E0= -.62514590E+03  d E =-.111144E-74  mag=     0.0000
  in kB      -1.79344    -1.94229    -1.89863    -6.84608     0.00000     0.00000
  largest force 21.0 meV/Å
point 10
DAV:  17    -0.625145882531E+03   -0.11014E-05   -0.11218E-05  7368   0.186E-02
   1 F= -.62514588E+03 E0= -.62514588E+03  d E =-.303194E-74  mag=     0.0000
  in kB      -1.77015    -1.96709    -1.89103    -6.77184     0.00000     0.00000
  largest force 20.5 meV/Å
point 11
DAV:  17    -0.625145944401E+03   -0.11952E-05   -0.13204E-05  7392   0.179E-02
   1 F= -.62514594E+03 E0= -.62514594E+03  d E =-.291281E-74  mag=     0.0000
  in kB      -1.83335    -1.99595    -1.95732    -6.81741     0.00000     0.00000
  largest force 11.3 meV/Å
```

The last point's cell, positions and forces are:

```
  volume of cell :      697.74
      direct lattice vectors                 reciprocal lattice vectors
     3.784900522 -0.000000000 -0.000000000     0.264207737 -0.041195226  0.000000000
     0.000000000  0.000000000 11.237548819     0.000000000  0.000000000  0.088987378
    -2.557816010-16.404686860  0.000000000     0.000000000 -0.060958189  0.000000000

 POSITION                                       TOTAL-FORCE (eV/Angst)
 -----------------------------------------------------------------------------------
      1.24434    -13.50306     10.10556         0.001076      0.001324     -0.001147
      1.35273     -5.99562      2.12916        -0.000508     -0.000685     -0.000608
      1.25856    -11.87840      4.42289         0.000439      0.001844      0.000040
     -0.01725     -2.90163      4.48679        -0.001076     -0.001324     -0.001147
      1.25446    -14.00605      6.94393        -0.000294     -0.000408     -0.000254
     -0.01186     -0.77527      9.09498        -0.000950     -0.000975     -0.000184
     -0.03147     -4.52629     10.04166        -0.000439     -0.001844      0.000040
     -0.61395    -13.04364      2.06178        -0.000095      0.000583     -0.000784
     -0.65929    -16.12187      0.47469        -0.000294     -0.000554     -0.000670
      1.88638     -0.28282      6.09347         0.000294      0.000554     -0.000670
     -0.97013     -8.00771     10.51463        -0.000177      0.002728     -0.001198
      1.84104     -3.36105      7.68055         0.000095     -0.000583     -0.000784
      2.19721     -8.39698      4.89585         0.000177     -0.002728     -0.001198
      1.23895    -15.62942      3.47621         0.000950      0.000975     -0.000184
     -0.12564    -10.40907      7.74793         0.000508      0.000685     -0.000608
     -0.02738     -2.39864      1.32515         0.000294      0.000408     -0.000254
      1.76593    -10.33223      6.18322        -0.000528      0.000534     -0.004161
      1.25325    -14.50792      1.15939         0.000352     -0.000518     -0.000965
     -0.53884     -6.07246      0.56444         0.000528     -0.000534     -0.004161
     -0.02616     -1.89677      6.77817        -0.000352      0.000518     -0.000965
     -0.63373    -13.98414      4.89517         0.004265      0.002977      0.008211
      1.86082     -2.42055     10.51394        -0.004265     -0.002977      0.008211
      1.88139     -1.33557      3.08314        -0.004725      0.009694      0.003234
     -0.65431    -15.06912      8.70191         0.004725     -0.009694      0.003234
      1.87679     -5.21145      5.21684         0.001136      0.004250     -0.001784
     -0.64971    -11.19324     10.83561        -0.001136     -0.004250     -0.001784
      0.37456     -9.33783      2.82050        -0.000798     -0.000164      0.000272
      0.85253     -7.06685      8.43927         0.000798      0.000164      0.000272
 -----------------------------------------------------------------------------------
    total drift:                                0.000001      0.000007      0.065553
```

The levels, in eV, are:

```
on the mesh  k = 0.0000 0.0000 0.0000  spin 2  highest filled 3.6252  lowest empty 4.9809
on the mesh  k = 0.0000 0.0000 0.0000  spin 1  highest filled 3.5820  lowest empty 4.9517
```

The gap is 4.9517 − 3.6252 = 1.3265 eV.

The table follows the longest of each kind of bond that the unstrained crystal has, which are the contacts within 1.2 times an atom's nearest distance and under 1 Å longer than the sum of the covalent radii, or else under 1.1 times that sum, counting only a cation's distances to anions. Together, the steps are:

| strain (%) | stress (GPa) | energy (meV/atom) | volume (Å³/atom) | space group | gap on the mesh (eV) | cell's moment (μB) | largest atom's moment (μB) | longest Gd–S (Å) | longest Sn–S (Å) | longest Tl–S (Å) |
| --- | --- | --- | --- | --- | --- | --- | --- | --- | --- | --- |
| 0.00 | 0.000 | 0.00 | 24.346 | Pmc21 | 1.206 | 0.00 | 7.04 | 3.202 | 2.582 | 3.359 |
| 4.00 | 0.642 | 2.08 | 24.391 | P21 | 1.207 | 0.00 | 7.04 | 3.198 | 2.590 | 3.571 |
| 7.99 | 1.113 | 7.67 | 24.452 | P21 | 1.206 | 0.00 | 7.04 | 3.187 | 2.596 | 3.837 |
| 11.99 | 1.165 | 14.96 | 24.632 | P21 | 1.244 | 0.00 | 7.04 | 3.175 | 2.599 | 4.145 |
| 16.04 | 0.682 | 21.04 | 24.919 | P21 | 1.327 | 0.00 | 7.04 | 3.189 | 2.595 | 4.717 |

In the relaxed steps the other five stresses stay within 0.016 GPa of the unstrained cell's. The first step's rise in stress over its strain is 16.1 GPa, where the elastic tensor, calculated separately, gives 17.5 for a very small one. The work of a step is the mean of stress times volume at its two ends, times its logarithmic strain, summed over the components. Up to step 3 that comes to 14.3 meV per atom, against a rise in energy of 15.0.

The highest stress is 1.17 GPa, at step 3, so the peak lies at a strain between 8.0 and 16.0%. If the curve bends downwards, no step rises by more than the one before it, so the peak is at most 2 × 1.113 − 0.642 = 1.58 GPa. The strength is then 1.17 to 1.58 GPa. At step 4 the bond that has stretched most in proportion, which need not be the longest, is Tl–S, from 3.22 Å at rest to 4.72.

### All the loads

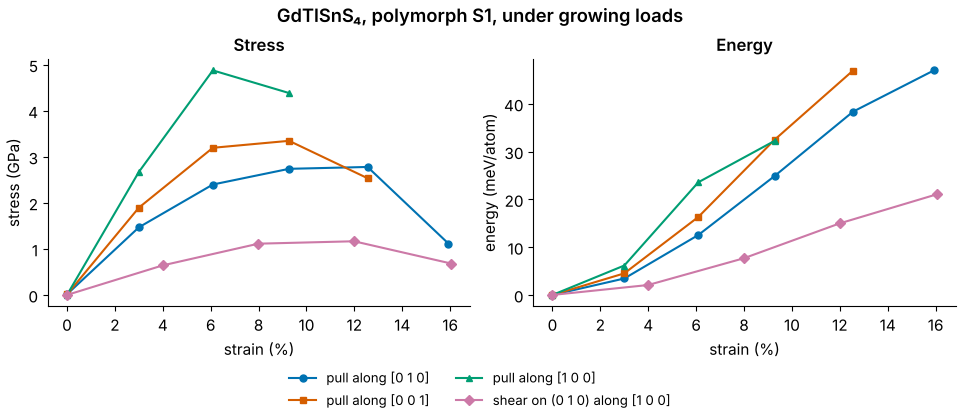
The stress (left) and the energy (right) of polymorph S1 along each load, with the other strains and the atoms relaxed at every step. A curve's peak, which lies near its highest point, is its ideal strength.

In the pull along [0 1 0], step 5 stopped short of the limits, with a force of 24 meV/Å. In the pull along [1 0 0], step 3 stopped short of the limits, with a force of 25 meV/Å. These strengths are for a perfect crystal at 0 K, with its symmetry kept, and along these loads alone. The weakest direction may be another, and vibrations and flaws would lower them all. Their ranges come from the steps' size alone, and leave out the k-mesh and the functional's error.

## Vibrations at the zone centre, in DFT: polymorph S1 of GdTlSnS4

### The relaxed cell

A calculation with spin can converge on a state that isn't the lowest. With a U, here 3.8 eV on Gd, several fillings of a partly filled shell can each be self-consistent too. So a single point in r²SCAN+rVV10+U came before the relaxation, on a coarse k-mesh and with scf.lower_state_search set to standard. At that setting our DFT code can try other magnetic orders of the same cell and keep a lower one. It doesn't always try any, and no setting proves that a state is the lowest.

That run ended at an energy of -121859.7332 eV, with a net moment of 0.00 μB in its cell. The magnetic atoms kept the relative signs that they started with. The relaxed cell has a net moment of 0.00 μB, with opposed moments (2 Gd up, 2 Gd down). The table has each atom that was given a starting moment or ended either run with at least 0.3 μB. These moments needn't add up to the cell's.

| Atom | Start (μB) | After the single point (μB) | Relaxed (μB) |
|---|---:|---:|---:|
| Gd1 | 7.03 | 7.03 | 7.02 |
| Gd2 | 7.03 | 7.03 | 7.02 |
| Gd3 | -7.03 | -7.03 | -7.03 |
| Gd4 | -7.03 | -7.03 | -7.03 |

Frequencies are curvatures of the energy at its minimum, and a low one moves a lot with a small error in the structure. So the cell and the atoms were relaxed again with the settings that give the forces: r²SCAN+rVV10 with a Hubbard U of 3.8 eV on Gd in our DFT code, with projector-augmented waves up to 500 eV and a mesh of 8×3×2 k-points through Γ. All the runs here are without spin–orbit coupling. Our DFT code's steps follow, between which the energy can also shift slightly as the basis follows the cell. The aim was forces under 0.004 eV/Å and stresses under 0.01 GPa.

| Step | Energy above the lowest (meV/atom) | Largest force component (eV/Å) | Pressure (GPa) |
| --- | --- | --- | --- |
| 1 | 1.855 | 0.1463 | -0.595 |
| 2 | 1.314 | 0.1799 | 0.179 |
| 3 | 0.030 | 0.0382 | 0.033 |
| 4 | 0.004 | 0.0105 | -0.006 |
| 5 | 0.001 | 0.0043 | -0.001 |
| 6 | 0.000 | 0.0013 | 0.000 |
| 7 | 0.000 | 0.0018 | 0.000 |
| 8 | 0.000 | 0.0014 | 0.000 |

The volume went from 24.772 to 24.291 Å³ per atom. The total energy at rest is -4352.1357 eV per atom, which compares only with runs of the same build and settings and the same U. The space group is Pmc2_1 and the point group mm2. The gap on this mesh is 1.21 eV. The primitive cell that it returned, averaged over that symmetry, has these vectors, as rows in Å. They fix the Cartesian axes x, y and z of every tensor below:

```
  0.0000   -3.8031    0.0000
-11.2184    0.0000   -0.0030
  0.0042    0.0000  -15.9416
```

The conventional cell, to whose axes a, b and c the modes' labels refer, is:

```
  0.0000   -3.8031    0.0000
 -0.0042    0.0000   15.9416
-11.2184    0.0000   -0.0030
```

| Atom | Fractional coordinates in the primitive cell | Moment (μB) |
| --- | --- | --- |
| S1 | 0.00000 0.10414 0.18184 | 0.03 |
| S2 | 0.50000 0.80906 0.63745 | 0.00 |
| S3 | 0.00000 0.61404 0.28405 | -0.02 |
| S4 | 0.00000 0.60414 0.81831 | 0.03 |
| S5 | 0.00000 0.38718 0.15174 | 0.00 |
| S6 | 0.00000 0.19510 0.95282 | 0.00 |
| S7 | 0.00000 0.11404 0.71610 | -0.02 |
| S8 | 0.50000 0.81931 0.20816 | -0.01 |
| S9 | 0.50000 0.96146 0.01654 | 0.01 |
| S10 | 0.50000 0.46146 0.98361 | 0.01 |
| S11 | 0.00000 0.04569 0.49386 | 0.00 |
| S12 | 0.50000 0.31931 0.79199 | -0.01 |
| S13 | 0.00000 0.54569 0.50629 | 0.00 |
| S14 | 0.00000 0.69510 0.04733 | 0.00 |
| S15 | 0.50000 0.30906 0.36270 | 0.00 |
| S16 | 0.00000 0.88718 0.84841 | 0.00 |
| Sn1 | 0.00000 0.44564 0.37510 | 0.00 |
| Sn2 | 0.00000 0.90166 0.11752 | 0.00 |
| Sn3 | 0.00000 0.94564 0.62505 | 0.00 |
| Sn4 | 0.00000 0.40166 0.88263 | 0.00 |
| Gd1 | 0.50000 0.56958 0.15062 | 7.02 |
| Gd2 | 0.50000 0.06958 0.84953 | 7.02 |
| Gd3 | 0.50000 0.72924 0.91480 | -7.03 |
| Gd4 | 0.50000 0.22924 0.08535 | -7.03 |
| Tl1 | 0.50000 0.52909 0.66896 | 0.00 |
| Tl2 | 0.50000 0.02909 0.33119 | 0.00 |
| Tl3 | 0.50000 0.73495 0.43547 | 0.00 |
| Tl4 | 0.50000 0.23495 0.56468 | 0.00 |

The spins are collinear and not all parallel, with 0.0 μB in the cell: opposed moments (2 Gd up, 2 Gd down); started from the lowest order of the magnetic calculations.

The U is the same as in the magnetic calculations, where it is matched to HSE06. A U belongs to its program's projectors, so this one is our DFT code's alone.

The tensors are averaged over the crystal's symmetry without its spins, which this order may break slightly.

### Displaced cells and force constants

Each atom that symmetry doesn't relate to an earlier one was moved by 0.015 Å, in as many directions as its site's symmetry needs, and in both senses unless symmetry turns one into the other. That takes 56 cells, where there would be 168 without symmetry. Our DFT code returned these energies in eV (at zero smearing) and forces along x, y and z in eV/Å, with the shifts in Å:

```
at rest; energy -121859.799496
S1 -0.00010 0.00000 -0.00016
S2 -0.00027 0.00000 0.00022
S3 -0.00017 0.00000 -0.00002
S4 -0.00010 0.00000 0.00016
S5 0.00021 0.00000 0.00002
S6 0.00030 0.00000 0.00032
S7 -0.00017 0.00000 0.00002
S8 0.00005 0.00000 -0.00016
S9 -0.00035 0.00000 0.00016
S10 -0.00035 0.00000 -0.00016
S11 0.00040 0.00000 -0.00018
S12 0.00005 0.00000 0.00016
S13 0.00040 0.00000 0.00018
S14 0.00030 0.00000 -0.00032
S15 -0.00027 0.00000 -0.00022
S16 0.00021 0.00000 -0.00002
Sn1 -0.00025 0.00000 -0.00016
Sn2 0.00019 0.00000 -0.00012
Sn3 -0.00025 0.00000 0.00016
Sn4 0.00019 0.00000 0.00012
Gd1 -0.00015 0.00000 0.00024
Gd2 -0.00015 0.00000 -0.00024
Gd3 -0.00006 0.00000 0.00009
Gd4 -0.00006 0.00000 -0.00009
Tl1 0.00034 0.00000 -0.00049
Tl2 0.00034 0.00000 0.00049
Tl3 -0.00015 0.00000 0.00029
Tl4 -0.00015 0.00000 -0.00029

S1 moved by -0.01421 -0.00482 0.00000; energy -121859.798477
S1 0.13553 0.02170 0.00859
S2 -0.00063 -0.00008 0.00048
S3 -0.00301 0.00001 -0.00129
S4 -0.00109 0.00005 0.00081
S5 -0.02679 -0.00001 0.00064
S6 0.00351 -0.00054 0.00886
S7 0.00031 0.00005 0.00145
S8 -0.01237 -0.00198 -0.00291
S9 -0.00172 -0.00216 -0.00780
S10 -0.00281 0.00013 0.00164
S11 0.00011 -0.00043 0.00304
S12 -0.00046 0.00007 0.00183
S13 -0.00068 0.00004 0.00006
S14 -0.00356 -0.00013 -0.00152
S15 -0.00229 -0.00012 -0.00112
S16 0.00008 -0.00060 -0.00198
Sn1 0.00242 -0.00009 0.00081
Sn2 -0.06813 -0.00124 -0.02583
Sn3 0.00022 -0.00017 -0.00112
Sn4 0.00225 0.00002 -0.00289
Gd1 0.01006 -0.00020 0.00282
Gd2 -0.00549 -0.00008 -0.00075
Gd3 0.00329 -0.00017 0.00000
Gd4 -0.02363 -0.01203 0.01480
Tl1 0.00067 0.00000 -0.00127
Tl2 -0.00551 -0.00203 0.00340
Tl3 0.00085 -0.00001 -0.00024
Tl4 -0.00114 0.00002 -0.00053

S1 moved by 0.01421 0.00482 0.00000; energy -121859.798456
S1 -0.13980 -0.02077 -0.01228
S2 0.00009 0.00008 -0.00004
S3 0.00269 -0.00001 0.00124
S4 0.00090 -0.00005 -0.00049
S5 0.02687 0.00002 -0.00049
S6 -0.00290 0.00050 -0.00825
S7 -0.00064 -0.00005 -0.00139
S8 0.01293 0.00208 0.00249
S9 0.00096 0.00222 0.00835
S10 0.00213 -0.00013 -0.00199
S11 0.00069 0.00043 -0.00335
S12 0.00056 -0.00007 -0.00152
S13 0.00147 -0.00003 0.00027
S14 0.00409 0.00012 0.00089
S15 0.00177 0.00011 0.00067
S16 0.00033 0.00061 0.00193
Sn1 -0.00295 0.00010 -0.00112
Sn2 0.07310 0.00088 0.02797
Sn3 -0.00069 0.00018 0.00141
Sn4 -0.00188 -0.00002 0.00313
Gd1 -0.01048 0.00021 -0.00239
Gd2 0.00522 0.00008 0.00024
Gd3 -0.00343 0.00018 0.00017
Gd4 0.02300 0.01123 -0.01404
Tl1 0.00001 0.00000 0.00031
Tl2 0.00623 0.00213 -0.00252
Tl3 -0.00113 0.00002 0.00084
Tl4 0.00084 -0.00001 -0.00005

S1 moved by 0.00000 0.00000 -0.01500; energy -121859.798790
S1 0.01068 0.00000 0.09415
S2 0.00070 0.00000 -0.00190
S3 0.00038 0.00000 0.00280
S4 -0.00079 0.00000 -0.00185
S5 0.00340 0.00000 0.00702
S6 0.00337 0.00000 -0.00958
S7 -0.00024 0.00000 -0.00621
S8 0.00686 0.00000 0.00662
S9 -0.01321 0.00000 -0.01110
S10 0.00275 0.00000 -0.00157
S11 0.00096 0.00000 -0.00995
S12 0.00153 0.00000 -0.00307
S13 0.00070 0.00000 -0.00121
S14 -0.00130 0.00000 0.00310
S15 -0.00166 0.00000 -0.00037
S16 -0.00052 0.00000 -0.00372
Sn1 0.00184 0.00000 -0.00263
Sn2 -0.02945 0.00000 -0.03606
Sn3 -0.00288 0.00000 0.00727
Sn4 -0.00384 0.00000 0.00341
Gd1 -0.00371 0.00000 -0.00340
Gd2 -0.00172 0.00000 0.00731
Gd3 0.00406 0.00000 0.00117
Gd4 0.01738 0.00000 -0.04092
Tl1 -0.00011 0.00000 0.00305
Tl2 0.00526 0.00000 -0.00494
Tl3 -0.00202 0.00000 0.00048
Tl4 0.00157 0.00000 0.00209

S1 moved by 0.00000 0.00000 0.01500; energy -121859.798783
S1 -0.01119 0.00000 -0.09499
S2 -0.00121 0.00000 0.00232
S3 -0.00074 0.00000 -0.00278
S4 0.00058 0.00000 0.00215
S5 -0.00292 0.00000 -0.00699
S6 -0.00286 0.00000 0.01031
S7 -0.00010 0.00000 0.00619
S8 -0.00690 0.00000 -0.00688
S9 0.01263 0.00000 0.01157
S10 -0.00344 0.00000 0.00122
S11 -0.00017 0.00000 0.00955
S12 -0.00143 0.00000 0.00337
S13 0.00009 0.00000 0.00157
S14 0.00186 0.00000 -0.00375
S15 0.00110 0.00000 -0.00007
S16 0.00095 0.00000 0.00365
Sn1 -0.00229 0.00000 0.00226
Sn2 0.03096 0.00000 0.03585
Sn3 0.00237 0.00000 -0.00691
Sn4 0.00424 0.00000 -0.00314
Gd1 0.00347 0.00000 0.00391
Gd2 0.00137 0.00000 -0.00775
Gd3 -0.00416 0.00000 -0.00095
Gd4 -0.01851 0.00000 0.04140
Tl1 0.00079 0.00000 -0.00400
Tl2 -0.00435 0.00000 0.00547
Tl3 0.00169 0.00000 0.00009
Tl4 -0.00184 0.00000 -0.00266

S2 moved by -0.01421 -0.00482 0.00000; energy -121859.798392
S1 -0.00045 -0.00008 0.00074
S2 0.14238 0.04148 -0.01996
S3 -0.00150 0.00010 -0.00229
S4 -0.00211 -0.00011 0.00145
S5 -0.00064 -0.00001 -0.00053
S6 0.00002 0.00002 -0.00035
S7 -0.00377 -0.00105 -0.00294
S8 0.00121 0.00002 -0.00032
S9 0.00022 -0.00011 -0.00028
S10 -0.00129 -0.00002 -0.00052
S11 -0.00606 -0.00174 0.00484
S12 -0.00504 -0.00079 0.00061
S13 -0.00138 0.00003 -0.00212
S14 0.00046 0.00001 -0.00048
S15 -0.00164 -0.00008 -0.00043
S16 0.00257 -0.00071 -0.00045
Sn1 0.00210 -0.00006 0.00160
Sn2 -0.00062 0.00002 0.00014
Sn3 -0.12245 -0.03697 0.01429
Sn4 0.00252 0.00020 0.00106
Gd1 0.00002 -0.00001 0.00165
Gd2 -0.00221 -0.00004 0.00504
Gd3 -0.00081 0.00005 -0.00147
Gd4 0.00073 0.00001 0.00029
Tl1 -0.00519 0.00009 -0.00180
Tl2 -0.00042 -0.00010 -0.00176
Tl3 0.00011 -0.00030 0.00443
Tl4 0.00323 0.00015 -0.00045

S2 moved by 0.01421 0.00482 0.00000; energy -121859.798405
S1 0.00026 0.00008 -0.00107
S2 -0.13979 -0.03755 0.01985
S3 0.00115 -0.00010 0.00224
S4 0.00196 0.00012 -0.00116
S5 0.00105 0.00001 0.00057
S6 0.00057 -0.00003 0.00098
S7 0.00321 0.00098 0.00285
S8 -0.00112 -0.00002 0.00001
S9 -0.00093 0.00011 0.00061
S10 0.00059 0.00002 0.00019
S11 0.00681 0.00166 -0.00504
S12 0.00516 0.00078 -0.00030
S13 0.00220 -0.00002 0.00254
S14 0.00013 -0.00001 -0.00016
S15 0.00111 0.00008 0.00000
S16 -0.00214 0.00070 0.00044
Sn1 -0.00257 0.00006 -0.00195
Sn2 0.00100 -0.00002 -0.00037
Sn3 0.11870 0.03321 -0.01336
Sn4 -0.00217 -0.00020 -0.00083
Gd1 -0.00032 0.00001 -0.00116
Gd2 0.00187 0.00004 -0.00550
Gd3 0.00072 -0.00005 0.00167
Gd4 -0.00085 0.00000 -0.00048
Tl1 0.00618 -0.00012 0.00078
Tl2 0.00109 0.00010 0.00272
Tl3 -0.00038 0.00031 -0.00394
Tl4 -0.00353 -0.00014 -0.00014

S2 moved by 0.00000 0.00000 -0.01500; energy -121859.799263
S1 0.00018 0.00000 -0.00227
S2 -0.02183 0.00000 0.03079
S3 -0.00204 0.00000 -0.00358
S4 0.00084 0.00000 0.00001
S5 -0.00075 0.00000 -0.00132
S6 -0.00033 0.00000 -0.00137
S7 -0.00582 0.00000 0.00140
S8 0.00010 0.00000 -0.00224
S9 0.00001 0.00000 -0.00234
S10 -0.00064 0.00000 -0.00165
S11 0.01060 0.00000 -0.00247
S12 -0.00117 0.00000 -0.00113
S13 -0.00003 0.00000 0.00244
S14 0.00073 0.00000 -0.00238
S15 -0.00004 0.00000 0.00049
S16 -0.00091 0.00000 -0.00770
Sn1 0.00084 0.00000 -0.00114
Sn2 -0.00047 0.00000 0.00328
Sn3 0.01872 0.00000 -0.01348
Sn4 0.00082 0.00000 0.00223
Gd1 0.00020 0.00000 0.00372
Gd2 0.00262 0.00000 0.00353
Gd3 -0.00288 0.00000 0.00304
Gd4 0.00013 0.00000 0.00196
Tl1 0.00152 0.00000 -0.00126
Tl2 -0.00006 0.00000 0.00336
Tl3 0.00115 0.00000 -0.00725
Tl4 -0.00152 0.00000 -0.00467

S2 moved by 0.00000 0.00000 0.01500; energy -121859.799269
S1 -0.00037 0.00000 0.00194
S2 0.02028 0.00000 -0.03042
S3 0.00174 0.00000 0.00358
S4 -0.00104 0.00000 0.00030
S5 0.00118 0.00000 0.00138
S6 0.00092 0.00000 0.00201
S7 0.00546 0.00000 -0.00133
S8 -0.00002 0.00000 0.00193
S9 -0.00072 0.00000 0.00268
S10 -0.00006 0.00000 0.00134
S11 -0.00988 0.00000 0.00213
S12 0.00133 0.00000 0.00143
S13 0.00081 0.00000 -0.00210
S14 -0.00014 0.00000 0.00176
S15 -0.00049 0.00000 -0.00094
S16 0.00130 0.00000 0.00753
Sn1 -0.00137 0.00000 0.00086
Sn2 0.00085 0.00000 -0.00352
Sn3 -0.01816 0.00000 0.01338
Sn4 -0.00043 0.00000 -0.00201
Gd1 -0.00050 0.00000 -0.00327
Gd2 -0.00290 0.00000 -0.00404
Gd3 0.00276 0.00000 -0.00288
Gd4 -0.00025 0.00000 -0.00215
Tl1 -0.00094 0.00000 0.00038
Tl2 0.00075 0.00000 -0.00238
Tl3 -0.00133 0.00000 0.00833
Tl4 0.00120 0.00000 0.00410

S3 moved by -0.01421 -0.00482 0.00000; energy -121859.798493
S1 -0.00297 0.00002 0.00037
S2 -0.00159 0.00011 -0.00158
S3 0.13717 0.01022 -0.05070
S4 0.00037 0.00005 0.00021
S5 -0.01139 0.00063 -0.01479
S6 -0.00029 -0.00001 -0.00076
S7 -0.00062 0.00001 0.00033
S8 -0.01113 -0.00125 0.00842
S9 -0.00141 0.00012 0.00116
S10 0.00018 0.00031 0.00031
S11 -0.00105 -0.00006 0.00062
S12 0.00011 -0.00001 0.00011
S13 0.00405 0.00064 0.00006
S14 0.00116 -0.00042 0.00125
S15 -0.00361 -0.00097 0.00505
S16 -0.00019 -0.00001 0.00012
Sn1 -0.09653 -0.00078 0.06304
Sn2 0.00072 -0.00015 -0.00094
Sn3 0.00154 0.00000 -0.00019
Sn4 -0.00026 -0.00010 0.00061
Gd1 -0.01678 -0.00798 -0.01193
Gd2 0.00085 0.00001 -0.00011
Gd3 -0.00048 0.00003 -0.00061
Gd4 0.00318 0.00003 0.00003
Tl1 0.00000 0.00005 -0.00017
Tl2 0.00209 -0.00001 0.00085
Tl3 -0.00346 -0.00046 0.00115
Tl4 0.00033 -0.00001 -0.00193

S3 moved by 0.01421 0.00482 0.00000; energy -121859.798470
S1 0.00273 -0.00001 -0.00070
S2 0.00106 -0.00010 0.00200
S3 -0.14144 -0.00999 0.05453
S4 -0.00058 -0.00005 0.00008
S5 0.01190 -0.00068 0.01510
S6 0.00087 0.00000 0.00138
S7 0.00029 0.00000 -0.00031
S8 0.01118 0.00125 -0.00861
S9 0.00073 -0.00011 -0.00085
S10 -0.00090 -0.00031 -0.00070
S11 0.00185 0.00006 -0.00098
S12 -0.00002 0.00001 0.00017
S13 -0.00328 -0.00067 0.00016
S14 -0.00049 0.00045 -0.00195
S15 0.00338 0.00106 -0.00564
S16 0.00062 0.00000 -0.00019
Sn1 0.09994 0.00038 -0.06742
Sn2 -0.00045 0.00011 0.00078
Sn3 -0.00202 0.00000 0.00053
Sn4 0.00065 0.00010 -0.00033
Gd1 0.01629 0.00819 0.01257
Gd2 -0.00116 -0.00002 -0.00035
Gd3 0.00035 -0.00003 0.00083
Gd4 -0.00326 -0.00003 -0.00019
Tl1 0.00068 -0.00005 -0.00075
Tl2 -0.00148 0.00001 0.00006
Tl3 0.00318 0.00041 -0.00065
Tl4 -0.00063 0.00001 0.00139

S3 moved by 0.00000 0.00000 -0.01500; energy -121859.798448
S1 -0.00144 0.00000 0.00262
S2 -0.00266 0.00000 -0.00336
S3 -0.05770 0.00000 0.13970
S4 -0.00160 0.00000 -0.00604
S5 -0.01894 0.00000 -0.00991
S6 -0.00060 0.00000 -0.00336
S7 -0.00051 0.00000 -0.00325
S8 0.00916 0.00000 -0.00158
S9 0.00084 0.00000 -0.00143
S10 -0.00189 0.00000 -0.00632
S11 -0.00115 0.00000 0.00006
S12 0.00138 0.00000 -0.00433
S13 0.00498 0.00000 -0.01922
S14 0.00546 0.00000 -0.00791
S15 0.00281 0.00000 0.00118
S16 0.00107 0.00000 -0.00241
Sn1 0.06630 0.00000 -0.06494
Sn2 -0.00189 0.00000 -0.00012
Sn3 0.00325 0.00000 0.00327
Sn4 -0.00019 0.00000 0.00712
Gd1 -0.00933 0.00000 -0.03159
Gd2 -0.00040 0.00000 0.00439
Gd3 0.00029 0.00000 0.00639
Gd4 0.00519 0.00000 0.00240
Tl1 -0.00033 0.00000 0.00760
Tl2 -0.00025 0.00000 -0.00560
Tl3 -0.00011 0.00000 -0.00484
Tl4 -0.00176 0.00000 0.00148

S3 moved by 0.00000 0.00000 0.01500; energy -121859.798449
S1 0.00123 0.00000 -0.00296
S2 0.00213 0.00000 0.00380
S3 0.05352 0.00000 -0.13946
S4 0.00140 0.00000 0.00636
S5 0.01957 0.00000 0.00997
S6 0.00118 0.00000 0.00400
S7 0.00017 0.00000 0.00330
S8 -0.00908 0.00000 0.00124
S9 -0.00155 0.00000 0.00174
S10 0.00118 0.00000 0.00598
S11 0.00195 0.00000 -0.00039
S12 -0.00129 0.00000 0.00465
S13 -0.00414 0.00000 0.01901
S14 -0.00492 0.00000 0.00737
S15 -0.00329 0.00000 -0.00155
S16 -0.00066 0.00000 0.00237
Sn1 -0.06348 0.00000 0.06307
Sn2 0.00227 0.00000 -0.00009
Sn3 -0.00374 0.00000 -0.00297
Sn4 0.00056 0.00000 -0.00689
Gd1 0.00950 0.00000 0.03404
Gd2 0.00009 0.00000 -0.00488
Gd3 -0.00040 0.00000 -0.00624
Gd4 -0.00530 0.00000 -0.00258
Tl1 0.00101 0.00000 -0.00854
Tl2 0.00091 0.00000 0.00658
Tl3 -0.00031 0.00000 0.00512
Tl4 0.00146 0.00000 -0.00208

S5 moved by -0.01421 -0.00482 0.00000; energy -121859.798524
S1 -0.02676 -0.00002 0.00282
S2 -0.00111 -0.00001 -0.00070
S3 -0.01187 0.00067 -0.01838
S4 -0.00021 -0.00061 0.00085
S5 0.12776 0.02642 0.02242
S6 -0.00054 -0.00058 -0.01097
S7 -0.00058 0.00000 -0.00078
S8 -0.00949 0.00051 -0.00125
S9 -0.00642 0.00014 -0.00168
S10 0.00677 -0.00496 0.00537
S11 -0.00021 0.00000 0.00049
S12 0.00260 0.00035 -0.00066
S13 0.00172 0.00001 -0.00154
S14 -0.01020 -0.00089 0.00868
S15 0.00210 -0.00070 0.00087
S16 -0.00262 -0.00002 0.00020
Sn1 -0.00772 -0.00018 0.00307
Sn2 0.01414 0.00010 0.00512
Sn3 0.00140 0.00001 0.00059
Sn4 -0.00658 0.00086 0.00018
Gd1 -0.04508 -0.01195 -0.00245
Gd2 0.00295 0.00004 0.00292
Gd3 0.00177 0.00007 -0.00344
Gd4 -0.03357 -0.00930 -0.01204
Tl1 -0.00015 0.00002 0.00044
Tl2 0.00168 0.00002 -0.00309
Tl3 0.00080 -0.00001 0.00294
Tl4 -0.00062 -0.00001 0.00002

S5 moved by 0.01421 0.00482 0.00000; energy -121859.798535
S1 0.02691 0.00001 -0.00315
S2 0.00058 0.00001 0.00113
S3 0.01142 -0.00064 0.01810
S4 0.00004 0.00060 -0.00054
S5 -0.12650 -0.02611 -0.02317
S6 0.00110 0.00063 0.01167
S7 0.00024 0.00001 0.00085
S8 0.00964 -0.00051 0.00088
S9 0.00566 -0.00014 0.00202
S10 -0.00746 0.00487 -0.00584
S11 0.00100 0.00000 -0.00083
S12 -0.00252 -0.00034 0.00098
S13 -0.00090 0.00000 0.00191
S14 0.01067 0.00085 -0.00919
S15 -0.00261 0.00071 -0.00122
S16 0.00304 0.00001 -0.00023
Sn1 0.00708 0.00017 -0.00354
Sn2 -0.01368 -0.00011 -0.00536
Sn3 -0.00189 -0.00001 -0.00030
Sn4 0.00703 -0.00085 0.00012
Gd1 0.04222 0.01068 0.00293
Gd2 -0.00324 -0.00005 -0.00344
Gd3 -0.00194 -0.00007 0.00356
Gd4 0.03499 0.01029 0.01297
Tl1 0.00083 -0.00002 -0.00142
Tl2 -0.00096 -0.00003 0.00408
Tl3 -0.00110 0.00001 -0.00234
Tl4 0.00034 0.00001 -0.00062

S5 moved by 0.00000 0.00000 -0.01500; energy -121859.799054
S1 0.00046 0.00000 0.00687
S2 -0.00084 0.00000 -0.00114
S3 -0.01610 0.00000 -0.00998
S4 0.00195 0.00000 -0.00352
S5 0.02398 0.00000 0.05892
S6 -0.00427 0.00000 -0.00532
S7 -0.00033 0.00000 -0.00238
S8 -0.00028 0.00000 0.00141
S9 -0.00271 0.00000 0.00145
S10 0.00311 0.00000 -0.01617
S11 0.00039 0.00000 -0.00117
S12 -0.00001 0.00000 -0.00179
S13 -0.00077 0.00000 -0.00318
S14 0.00209 0.00000 0.00374
S15 0.00022 0.00000 -0.00792
S16 -0.00001 0.00000 -0.00006
Sn1 0.00421 0.00000 0.00719
Sn2 0.00167 0.00000 -0.00485
Sn3 0.00053 0.00000 0.00217
Sn4 0.00238 0.00000 0.00600
Gd1 0.00037 0.00000 -0.01474
Gd2 0.00231 0.00000 0.00238
Gd3 -0.00200 0.00000 -0.00153
Gd4 -0.01580 0.00000 -0.02327
Tl1 0.00019 0.00000 0.00327
Tl2 -0.00024 0.00000 -0.00103
Tl3 0.00058 0.00000 0.00247
Tl4 -0.00109 0.00000 0.00219

S5 moved by 0.00000 0.00000 0.01500; energy -121859.799055
S1 -0.00074 0.00000 -0.00714
S2 0.00031 0.00000 0.00157
S3 0.01546 0.00000 0.00990
S4 -0.00218 0.00000 0.00385
S5 -0.02405 0.00000 -0.05878
S6 0.00492 0.00000 0.00601
S7 0.00000 0.00000 0.00241
S8 0.00042 0.00000 -0.00171
S9 0.00201 0.00000 -0.00112
S10 -0.00387 0.00000 0.01604
S11 0.00041 0.00000 0.00082
S12 0.00010 0.00000 0.00208
S13 0.00154 0.00000 0.00351
S14 -0.00145 0.00000 -0.00441
S15 -0.00073 0.00000 0.00731
S16 0.00044 0.00000 -0.00001
Sn1 -0.00458 0.00000 -0.00749
Sn2 -0.00131 0.00000 0.00460
Sn3 -0.00102 0.00000 -0.00185
Sn4 -0.00199 0.00000 -0.00567
Gd1 -0.00046 0.00000 0.01507
Gd2 -0.00262 0.00000 -0.00285
Gd3 0.00185 0.00000 0.00176
Gd4 0.01620 0.00000 0.02296
Tl1 0.00049 0.00000 -0.00422
Tl2 0.00091 0.00000 0.00198
Tl3 -0.00088 0.00000 -0.00189
Tl4 0.00079 0.00000 -0.00274

S6 moved by -0.01421 -0.00482 0.00000; energy -121859.798590
S1 0.00309 -0.00053 0.00281
S2 -0.00054 0.00003 -0.00037
S3 -0.00075 0.00000 -0.00087
S4 -0.00388 -0.00013 0.00164
S5 -0.00058 -0.00059 -0.00435
S6 0.11893 0.02589 -0.00556
S7 0.00066 -0.00042 -0.00488
S8 -0.00094 0.00006 0.00080
S9 -0.01598 -0.00202 0.01188
S10 -0.01860 -0.00268 -0.00210
S11 0.00054 -0.00001 -0.00058
S12 -0.00147 -0.00380 0.00949
S13 0.00043 0.00002 0.00027
S14 -0.00701 -0.00033 -0.00011
S15 -0.00010 0.00001 -0.00063
S16 -0.01014 -0.00086 -0.00166
Sn1 -0.00042 0.00002 0.00071
Sn2 0.00327 0.00015 -0.00681
Sn3 0.00104 0.00003 0.00189
Sn4 -0.04773 -0.00004 0.01533
Gd1 0.00395 -0.00015 0.00361
Gd2 -0.01729 -0.00672 -0.00861
Gd3 0.00811 -0.00014 -0.00203
Gd4 -0.01582 -0.00775 -0.00870
Tl1 0.00163 -0.00004 -0.00183
Tl2 0.00030 0.00000 0.00025
Tl3 0.00022 0.00000 0.00052
Tl4 -0.00095 -0.00001 -0.00010

S6 moved by 0.01421 0.00482 0.00000; energy -121859.798613
S1 -0.00333 0.00051 -0.00308
S2 0.00001 -0.00003 0.00082
S3 0.00042 0.00001 0.00082
S4 0.00377 0.00013 -0.00135
S5 0.00107 0.00062 0.00435
S6 -0.11519 -0.02634 0.00385
S7 -0.00100 0.00045 0.00496
S8 0.00103 -0.00007 -0.00113
S9 0.01541 0.00219 -0.01172
S10 0.01748 0.00251 0.00161
S11 0.00025 0.00001 0.00024
S12 0.00158 0.00368 -0.00908
S13 0.00036 -0.00001 0.00008
S14 0.00764 0.00034 -0.00051
S15 -0.00043 -0.00001 0.00019
S16 0.01073 0.00087 0.00169
Sn1 -0.00008 -0.00002 -0.00102
Sn2 -0.00283 -0.00017 0.00658
Sn3 -0.00154 -0.00003 -0.00159
Sn4 0.04477 0.00026 -0.01321
Gd1 -0.00426 0.00015 -0.00308
Gd2 0.01723 0.00729 0.00874
Gd3 -0.00826 0.00014 0.00220
Gd4 0.01557 0.00751 0.00849
Tl1 -0.00095 0.00004 0.00087
Tl2 0.00039 0.00000 0.00070
Tl3 -0.00051 0.00000 0.00006
Tl4 0.00066 0.00001 -0.00049

S6 moved by 0.00000 0.00000 -0.01500; energy -121859.798555
S1 0.00899 0.00000 -0.01020
S2 -0.00096 0.00000 -0.00148
S3 -0.00130 0.00000 -0.00371
S4 0.00118 0.00000 0.00358
S5 -0.01183 0.00000 -0.00568
S6 -0.00441 0.00000 0.12525
S7 -0.00183 0.00000 -0.00759
S8 0.00057 0.00000 -0.00015
S9 0.00882 0.00000 0.00283
S10 -0.00813 0.00000 0.00707
S11 0.00013 0.00000 -0.00482
S12 0.01593 0.00000 -0.01572
S13 0.00014 0.00000 -0.00271
S14 0.00012 0.00000 0.00212
S15 -0.00010 0.00000 -0.00229
S16 -0.00923 0.00000 0.00402
Sn1 -0.00005 0.00000 0.00395
Sn2 -0.00399 0.00000 -0.00178
Sn3 0.00217 0.00000 0.00435
Sn4 0.01485 0.00000 -0.03127
Gd1 0.00475 0.00000 -0.00019
Gd2 -0.00913 0.00000 -0.03343
Gd3 0.00256 0.00000 -0.00771
Gd4 -0.00637 0.00000 -0.03860
Tl1 -0.00258 0.00000 0.00261
Tl2 0.00000 0.00000 0.00601
Tl3 -0.00002 0.00000 0.00253
Tl4 -0.00026 0.00000 0.00300

S6 moved by 0.00000 0.00000 0.01500; energy -121859.798568
S1 -0.00908 0.00000 0.00969
S2 0.00044 0.00000 0.00190
S3 0.00096 0.00000 0.00365
S4 -0.00136 0.00000 -0.00327
S5 0.01207 0.00000 0.00566
S6 0.00561 0.00000 -0.12384
S7 0.00154 0.00000 0.00769
S8 -0.00045 0.00000 -0.00016
S9 -0.00946 0.00000 -0.00245
S10 0.00759 0.00000 -0.00729
S11 0.00067 0.00000 0.00447
S12 -0.01598 0.00000 0.01623
S13 0.00065 0.00000 0.00304
S14 0.00054 0.00000 -0.00272
S15 -0.00043 0.00000 0.00184
S16 0.00964 0.00000 -0.00412
Sn1 -0.00043 0.00000 -0.00424
Sn2 0.00431 0.00000 0.00153
Sn3 -0.00268 0.00000 -0.00402
Sn4 -0.01552 0.00000 0.03170
Gd1 -0.00503 0.00000 0.00060
Gd2 0.00961 0.00000 0.03369
Gd3 -0.00272 0.00000 0.00786
Gd4 0.00588 0.00000 0.03661
Tl1 0.00327 0.00000 -0.00355
Tl2 0.00067 0.00000 -0.00500
Tl3 -0.00028 0.00000 -0.00194
Tl4 -0.00003 0.00000 -0.00357

S8 moved by -0.01421 -0.00482 0.00000; energy -121859.798731
S1 -0.01289 -0.00209 0.00637
S2 0.00091 0.00002 0.00027
S3 -0.01127 -0.00121 0.00857
S4 -0.00061 0.00007 -0.00124
S5 -0.00931 0.00050 -0.00030
S6 -0.00068 0.00006 0.00080
S7 -0.00010 -0.00001 -0.00125
S8 0.09836 0.02703 -0.02121
S9 -0.00272 0.00016 0.01320
S10 -0.00301 -0.00033 -0.00250
S11 0.00162 0.00013 -0.00419
S12 -0.00107 0.00001 -0.00043
S13 -0.00087 0.00015 0.00140
S14 -0.00124 -0.00371 -0.01537
S15 -0.00533 -0.00077 0.00095
S16 0.00277 0.00035 0.00002
Sn1 0.00221 -0.00098 -0.00224
Sn2 -0.03746 -0.01761 0.02779
Sn3 -0.00211 0.00005 0.00194
Sn4 0.00280 0.00008 0.00167
Gd1 -0.01172 -0.00207 -0.00687
Gd2 0.00054 0.00006 -0.00163
Gd3 -0.00453 -0.00006 0.00405
Gd4 0.00619 0.00006 -0.00455
Tl1 0.00048 0.00002 -0.00017
Tl2 -0.01165 0.00021 -0.00379
Tl3 -0.00059 -0.00012 -0.00131
Tl4 0.00127 -0.00001 0.00003

S8 moved by 0.01421 0.00482 0.00000; energy -121859.798728
S1 0.01241 0.00197 -0.00666
S2 -0.00143 -0.00002 0.00016
S3 0.01105 0.00129 -0.00870
S4 0.00041 -0.00007 0.00156
S5 0.00983 -0.00053 0.00037
S6 0.00129 -0.00007 -0.00017
S7 -0.00023 0.00001 0.00127
S8 -0.09944 -0.02601 0.01959
S9 0.00206 -0.00009 -0.01293
S10 0.00230 0.00033 0.00219
S11 -0.00081 -0.00013 0.00383
S12 0.00117 -0.00002 0.00074
S13 0.00163 -0.00016 -0.00109
S14 0.00180 0.00376 0.01484
S15 0.00487 0.00080 -0.00142
S16 -0.00236 -0.00034 -0.00009
Sn1 -0.00263 0.00102 0.00193
Sn2 0.03786 0.01636 -0.02687
Sn3 0.00161 -0.00005 -0.00161
Sn4 -0.00245 -0.00008 -0.00142
Gd1 0.01301 0.00213 0.00789
Gd2 -0.00086 -0.00006 0.00119
Gd3 0.00444 0.00006 -0.00384
Gd4 -0.00639 -0.00005 0.00434
Tl1 0.00020 -0.00002 -0.00078
Tl2 0.01190 -0.00018 0.00436
Tl3 0.00031 0.00012 0.00189
Tl4 -0.00156 0.00001 -0.00059

S8 moved by 0.00000 0.00000 -0.01500; energy -121859.798604
S1 -0.00293 0.00000 0.00660
S2 -0.00044 0.00000 -0.00188
S3 0.00885 0.00000 -0.00140
S4 -0.00188 0.00000 -0.00308
S5 -0.00091 0.00000 0.00158
S6 0.00131 0.00000 0.00031
S7 -0.00013 0.00000 -0.00448
S8 -0.02081 0.00000 0.11882
S9 0.01247 0.00000 -0.02059
S10 -0.00208 0.00000 -0.00071
S11 0.00142 0.00000 -0.00450
S12 0.00067 0.00000 -0.00195
S13 0.00073 0.00000 -0.00283
S14 -0.00939 0.00000 -0.01624
S15 -0.00073 0.00000 -0.00151
S16 0.00109 0.00000 -0.00198
Sn1 0.00086 0.00000 0.00033
Sn2 0.02834 0.00000 -0.06688
Sn3 -0.00024 0.00000 0.00489
Sn4 0.00059 0.00000 0.00318
Gd1 -0.00624 0.00000 -0.01647
Gd2 -0.00350 0.00000 0.00609
Gd3 -0.00003 0.00000 0.00548
Gd4 -0.00043 0.00000 -0.00420
Tl1 0.00019 0.00000 0.00352
Tl2 -0.00669 0.00000 -0.00450
Tl3 -0.00010 0.00000 0.00018
Tl4 -0.00001 0.00000 0.00222

S8 moved by 0.00000 0.00000 0.01500; energy -121859.798592
S1 0.00277 0.00000 -0.00689
S2 -0.00010 0.00000 0.00229
S3 -0.00914 0.00000 0.00143
S4 0.00166 0.00000 0.00336
S5 0.00133 0.00000 -0.00153
S6 -0.00073 0.00000 0.00030
S7 -0.00020 0.00000 0.00449
S8 0.02241 0.00000 -0.12061
S9 -0.01339 0.00000 0.02132
S10 0.00135 0.00000 0.00036
S11 -0.00062 0.00000 0.00416
S12 -0.00057 0.00000 0.00225
S13 0.00007 0.00000 0.00315
S14 0.01021 0.00000 0.01573
S15 0.00023 0.00000 0.00105
S16 -0.00065 0.00000 0.00189
Sn1 -0.00131 0.00000 -0.00064
Sn2 -0.02961 0.00000 0.06774
Sn3 -0.00025 0.00000 -0.00456
Sn4 -0.00019 0.00000 -0.00291
Gd1 0.00614 0.00000 0.01685
Gd2 0.00318 0.00000 -0.00655
Gd3 -0.00010 0.00000 -0.00520
Gd4 0.00030 0.00000 0.00407
Tl1 0.00049 0.00000 -0.00445
Tl2 0.00713 0.00000 0.00535
Tl3 -0.00017 0.00000 0.00032
Tl4 -0.00028 0.00000 -0.00278

S9 moved by -0.01421 -0.00482 0.00000; energy -121859.798985
S1 -0.00138 -0.00223 -0.01238
S2 0.00031 -0.00011 0.00056
S3 -0.00124 0.00012 0.00110
S4 -0.00255 0.00012 -0.00276
S5 -0.00584 0.00015 -0.00223
S6 -0.01545 -0.00216 0.00902
S7 0.00038 0.00032 0.00148
S8 -0.00236 0.00010 0.01204
S9 0.06117 0.03239 -0.03948
S10 -0.00630 -0.00046 -0.00080
S11 0.00057 -0.00004 -0.00049
S12 -0.00261 -0.00034 0.00179
S13 -0.00008 0.00000 0.00042
S14 -0.01755 -0.00251 0.00711
S15 -0.00120 -0.00002 0.00005
S16 0.00735 -0.00484 -0.00340
Sn1 0.00162 0.00007 -0.00064
Sn2 -0.02198 -0.01715 0.01941
Sn3 -0.00171 -0.00001 -0.00022
Sn4 0.00786 -0.00035 -0.00059
Gd1 0.00667 0.00002 -0.00421
Gd2 -0.00658 -0.00193 0.00509
Gd3 -0.00727 -0.00055 0.00623
Gd4 0.00920 -0.00064 0.00232
Tl1 0.00103 0.00000 0.00010
Tl2 -0.00196 0.00005 0.00207
Tl3 -0.00041 0.00000 -0.00080
Tl4 0.00031 -0.00001 -0.00081

S9 moved by 0.01421 0.00482 0.00000; energy -121859.798970
S1 0.00129 0.00216 0.01211
S2 -0.00084 0.00011 -0.00013
S3 0.00090 -0.00011 -0.00116
S4 0.00238 -0.00014 0.00310
S5 0.00624 -0.00013 0.00224
S6 0.01593 0.00205 -0.00829
S7 -0.00070 -0.00030 -0.00143
S8 0.00242 -0.00015 -0.01243
S9 -0.06253 -0.03328 0.03990
S10 0.00557 0.00045 0.00048
S11 0.00022 0.00003 0.00015
S12 0.00271 0.00032 -0.00146
S13 0.00087 0.00001 -0.00006
S14 0.01853 0.00267 -0.00776
S15 0.00068 0.00002 -0.00050
S16 -0.00688 0.00498 0.00320
Sn1 -0.00212 -0.00007 0.00034
Sn2 0.02227 0.01803 -0.02017
Sn3 0.00120 0.00001 0.00054
Sn4 -0.00753 0.00034 0.00084
Gd1 -0.00691 -0.00002 0.00471
Gd2 0.00625 0.00189 -0.00542
Gd3 0.00812 0.00061 -0.00555
Gd4 -0.00992 0.00059 -0.00266
Tl1 -0.00035 0.00000 -0.00109
Tl2 0.00265 -0.00005 -0.00113
Tl3 0.00012 0.00000 0.00138
Tl4 -0.00060 0.00001 0.00023

S9 moved by 0.00000 0.00000 -0.01500; energy -121859.798424
S1 -0.00875 0.00000 -0.01158
S2 -0.00073 0.00000 -0.00229
S3 0.00090 0.00000 -0.00160
S4 -0.00202 0.00000 -0.00123
S5 -0.00174 0.00000 0.00132
S6 0.01277 0.00000 0.00288
S7 -0.00069 0.00000 -0.00609
S8 0.01404 0.00000 -0.02136
S9 -0.04267 0.00000 0.14290
S10 0.00031 0.00000 0.00390
S11 0.00076 0.00000 -0.00428
S12 0.00250 0.00000 -0.00039
S13 0.00056 0.00000 -0.00286
S14 0.00217 0.00000 0.00692
S15 0.00012 0.00000 -0.00171
S16 -0.00565 0.00000 -0.01604
Sn1 -0.00006 0.00000 0.00241
Sn2 0.02063 0.00000 -0.07078
Sn3 0.00021 0.00000 0.00579
Sn4 -0.00253 0.00000 -0.00144
Gd1 -0.00235 0.00000 -0.00481
Gd2 0.00177 0.00000 -0.01518
Gd3 0.00644 0.00000 -0.00615
Gd4 0.00388 0.00000 -0.01312
Tl1 0.00021 0.00000 0.00273
Tl2 0.00076 0.00000 0.00639
Tl3 -0.00028 0.00000 0.00332
Tl4 -0.00059 0.00000 0.00238

S9 moved by 0.00000 0.00000 0.01500; energy -121859.798434
S1 0.00830 0.00000 0.01108
S2 0.00021 0.00000 0.00273
S3 -0.00123 0.00000 0.00158
S4 0.00181 0.00000 0.00156
S5 0.00216 0.00000 -0.00125
S6 -0.01214 0.00000 -0.00240
S7 0.00038 0.00000 0.00621
S8 -0.01358 0.00000 0.02055
S9 0.04131 0.00000 -0.14149
S10 -0.00104 0.00000 -0.00427
S11 0.00004 0.00000 0.00396
S12 -0.00245 0.00000 0.00068
S13 0.00024 0.00000 0.00321
S14 -0.00172 0.00000 -0.00744
S15 -0.00064 0.00000 0.00127
S16 0.00618 0.00000 0.01618
Sn1 -0.00043 0.00000 -0.00274
Sn2 -0.01899 0.00000 0.06842
Sn3 -0.00074 0.00000 -0.00549
Sn4 0.00289 0.00000 0.00172
Gd1 0.00204 0.00000 0.00519
Gd2 -0.00281 0.00000 0.01614
Gd3 -0.00633 0.00000 0.00657
Gd4 -0.00415 0.00000 0.01287
Tl1 0.00047 0.00000 -0.00370
Tl2 -0.00008 0.00000 -0.00544
Tl3 -0.00001 0.00000 -0.00273
Tl4 0.00031 0.00000 -0.00297

S11 moved by -0.01421 -0.00482 0.00000; energy -121859.799049
S1 -0.00038 -0.00044 0.00035
S2 -0.00665 -0.00167 0.00985
S3 -0.00161 -0.00006 -0.00147
S4 -0.00117 0.00004 -0.00014
S5 -0.00039 0.00000 0.00002
S6 0.00044 -0.00001 0.00006
S7 0.00349 0.00066 -0.00423
S8 0.00126 0.00013 0.00081
S9 -0.00018 -0.00003 0.00050
S10 -0.00082 -0.00001 -0.00031
S11 0.06021 0.00701 -0.05173
S12 -0.00120 0.00015 -0.00016
S13 -0.00646 -0.00025 0.00186
S14 0.00033 0.00002 -0.00007
S15 -0.00206 0.00003 0.00018
S16 0.00150 0.00001 0.00107
Sn1 0.00379 0.00003 -0.00027
Sn2 0.00005 0.00000 -0.00081
Sn3 -0.04416 -0.00091 0.04844
Sn4 0.00136 -0.00004 0.00008
Gd1 -0.00010 0.00001 0.00086
Gd2 -0.00115 -0.00003 -0.00027
Gd3 0.00055 0.00000 -0.00124
Gd4 0.00025 -0.00001 -0.00029
Tl1 0.00593 -0.00006 0.00055
Tl2 -0.00082 -0.00225 -0.00134
Tl3 0.00498 0.00005 0.00216
Tl4 -0.01702 -0.00235 -0.00448

S11 moved by 0.01421 0.00482 0.00000; energy -121859.799063
S1 0.00020 0.00042 -0.00072
S2 0.00622 0.00172 -0.00954
S3 0.00129 0.00007 0.00147
S4 0.00098 -0.00003 0.00044
S5 0.00083 0.00000 0.00004
S6 0.00016 0.00001 0.00058
S7 -0.00384 -0.00065 0.00440
S8 -0.00117 -0.00013 -0.00112
S9 -0.00053 0.00004 -0.00018
S10 0.00013 0.00000 -0.00001
S11 -0.05905 -0.00651 0.05349
S12 0.00131 -0.00016 0.00046
S13 0.00728 0.00026 -0.00151
S14 0.00026 -0.00002 -0.00055
S15 0.00153 -0.00002 -0.00062
S16 -0.00112 0.00000 -0.00111
Sn1 -0.00432 -0.00003 -0.00008
Sn2 0.00036 0.00000 0.00058
Sn3 0.04392 0.00062 -0.04980
Sn4 -0.00101 0.00004 0.00015
Gd1 -0.00020 -0.00001 -0.00040
Gd2 0.00087 0.00002 -0.00026
Gd3 -0.00065 0.00000 0.00142
Gd4 -0.00040 0.00001 0.00010
Tl1 -0.00523 0.00006 -0.00146
Tl2 0.00145 0.00227 0.00231
Tl3 -0.00527 -0.00004 -0.00159
Tl4 0.01599 0.00207 0.00351

S11 moved by 0.00000 0.00000 -0.01500; energy -121859.798231
S1 0.00328 0.00000 -0.00990
S2 0.00508 0.00000 -0.00212
S3 0.00067 0.00000 0.00019
S4 0.00002 0.00000 -0.00121
S5 0.00090 0.00000 -0.00098
S6 -0.00015 0.00000 -0.00434
S7 -0.00022 0.00000 -0.01941
S8 -0.00419 0.00000 -0.00450
S9 -0.00069 0.00000 -0.00396
S10 -0.00061 0.00000 -0.00319
S11 -0.05747 0.00000 0.17000
S12 -0.00126 0.00000 -0.00283
S13 -0.00137 0.00000 0.00459
S14 0.00020 0.00000 -0.00320
S15 0.00217 0.00000 0.00205
S16 0.00204 0.00000 -0.00336
Sn1 -0.00316 0.00000 -0.00282
Sn2 0.00290 0.00000 0.00632
Sn3 0.06268 0.00000 -0.12637
Sn4 0.00069 0.00000 0.00502
Gd1 0.00100 0.00000 0.00292
Gd2 -0.00255 0.00000 0.00789
Gd3 -0.00085 0.00000 0.00433
Gd4 -0.00338 0.00000 0.00512
Tl1 -0.00025 0.00000 -0.00171
Tl2 0.00069 0.00000 0.00053
Tl3 0.00209 0.00000 -0.00353
Tl4 -0.00828 0.00000 -0.01554

S11 moved by 0.00000 0.00000 0.01500; energy -121859.798264
S1 -0.00348 0.00000 0.00961
S2 -0.00537 0.00000 0.00249
S3 -0.00102 0.00000 -0.00026
S4 -0.00021 0.00000 0.00156
S5 -0.00049 0.00000 0.00101
S6 0.00072 0.00000 0.00496
S7 -0.00034 0.00000 0.01883
S8 0.00428 0.00000 0.00416
S9 -0.00001 0.00000 0.00428
S10 -0.00010 0.00000 0.00288
S11 0.05385 0.00000 -0.16280
S12 0.00136 0.00000 0.00316
S13 0.00219 0.00000 -0.00427
S14 0.00040 0.00000 0.00256
S15 -0.00274 0.00000 -0.00249
S16 -0.00160 0.00000 0.00332
Sn1 0.00269 0.00000 0.00259
Sn2 -0.00255 0.00000 -0.00655
Sn3 -0.05840 0.00000 0.11950
Sn4 -0.00030 0.00000 -0.00480
Gd1 -0.00129 0.00000 -0.00242
Gd2 0.00219 0.00000 -0.00834
Gd3 0.00071 0.00000 -0.00415
Gd4 0.00328 0.00000 -0.00529
Tl1 0.00086 0.00000 0.00070
Tl2 -0.00002 0.00000 0.00078
Tl3 -0.00237 0.00000 0.00412
Tl4 0.00777 0.00000 0.01487

Sn1 moved by -0.01421 -0.00482 0.00000; energy -121859.797421
S1 0.00258 -0.00010 0.00179
S2 0.00208 -0.00006 0.00128
S3 -0.10037 -0.00037 0.06341
S4 0.00035 -0.00018 0.00264
S5 -0.00719 -0.00018 0.00416
S6 0.00012 0.00002 0.00050
S7 0.00161 0.00000 -0.00329
S8 0.00249 -0.00100 0.00087
S9 0.00152 0.00007 0.00034
S10 -0.00181 -0.00001 -0.00062
S11 0.00446 0.00003 -0.00294
S12 -0.00181 0.00005 0.00015
S13 -0.04368 -0.00063 -0.05791
S14 0.00160 0.00003 -0.00261
S15 -0.11921 -0.03318 -0.01741
S16 0.00186 0.00001 -0.00076
Sn1 0.28001 0.03615 -0.00022
Sn2 -0.00490 0.00026 0.00038
Sn3 -0.00403 0.00003 0.00287
Sn4 0.00189 -0.00001 -0.00034
Gd1 0.01020 -0.00019 0.01337
Gd2 -0.00059 0.00001 0.00136
Gd3 -0.00165 0.00000 0.00095
Gd4 -0.00040 -0.00001 -0.00364
Tl1 0.00111 -0.00001 -0.00569
Tl2 -0.00958 0.00013 -0.00173
Tl3 -0.01348 -0.00072 -0.00742
Tl4 -0.00322 -0.00014 0.01051

Sn1 moved by 0.01421 0.00482 0.00000; energy -121859.797412
S1 -0.00279 0.00010 -0.00212
S2 -0.00260 0.00006 -0.00082
S3 0.09610 0.00079 -0.05943
S4 -0.00055 0.00017 -0.00232
S5 0.00761 0.00018 -0.00418
S6 0.00046 -0.00002 0.00013
S7 -0.00194 0.00001 0.00333
S8 -0.00235 0.00100 -0.00119
S9 -0.00222 -0.00007 -0.00002
S10 0.00110 0.00001 0.00028
S11 -0.00365 -0.00003 0.00261
S12 0.00191 -0.00005 0.00016
S13 0.04434 0.00090 0.05663
S14 -0.00099 -0.00003 0.00198
S15 0.12193 0.03700 0.01759
S16 -0.00144 -0.00001 0.00071
Sn1 -0.27945 -0.04060 -0.00298
Sn2 0.00527 -0.00026 -0.00062
Sn3 0.00352 -0.00003 -0.00258
Sn4 -0.00151 0.00001 0.00058
Gd1 -0.01051 0.00019 -0.01285
Gd2 0.00029 -0.00001 -0.00184
Gd3 0.00153 0.00000 -0.00076
Gd4 0.00029 0.00001 0.00346
Tl1 -0.00044 0.00000 0.00474
Tl2 0.01018 -0.00012 0.00268
Tl3 0.01302 0.00067 0.00787
Tl4 0.00290 0.00015 -0.01104

Sn1 moved by 0.00000 0.00000 -0.01500; energy -121859.797968
S1 0.00088 0.00000 -0.00259
S2 0.00160 0.00000 -0.00079
S3 0.06710 0.00000 -0.06330
S4 0.00124 0.00000 0.00724
S5 0.00368 0.00000 0.00725
S6 0.00119 0.00000 0.00439
S7 0.00021 0.00000 0.00313
S8 -0.00215 0.00000 0.00036
S9 -0.00088 0.00000 0.00274
S10 0.00005 0.00000 0.00544
S11 0.00029 0.00000 -0.00289
S12 -0.00182 0.00000 0.00486
S13 -0.05378 0.00000 -0.12631
S14 -0.00152 0.00000 0.00388
S15 -0.01542 0.00000 -0.01390
S16 -0.00026 0.00000 0.00199
Sn1 0.00569 0.00000 0.20485
Sn2 0.00183 0.00000 -0.00347
Sn3 -0.00310 0.00000 -0.00194
Sn4 0.00072 0.00000 -0.00757
Gd1 0.00631 0.00000 -0.01645
Gd2 0.00026 0.00000 -0.00527
Gd3 -0.00096 0.00000 -0.00501
Gd4 -0.00715 0.00000 -0.00431
Tl1 0.00166 0.00000 -0.01569
Tl2 -0.00075 0.00000 0.00587
Tl3 -0.01119 0.00000 0.01823
Tl4 0.00626 0.00000 -0.00076

Sn1 moved by 0.00000 0.00000 0.01500; energy -121859.797995
S1 -0.00115 0.00000 0.00230
S2 -0.00215 0.00000 0.00122
S3 -0.07072 0.00000 0.06471
S4 -0.00143 0.00000 -0.00695
S5 -0.00331 0.00000 -0.00743
S6 -0.00063 0.00000 -0.00380
S7 -0.00056 0.00000 -0.00311
S8 0.00225 0.00000 -0.00061
S9 0.00015 0.00000 -0.00241
S10 -0.00074 0.00000 -0.00583
S11 0.00049 0.00000 0.00252
S12 0.00193 0.00000 -0.00458
S13 0.05000 0.00000 0.11961
S14 0.00216 0.00000 -0.00449
S15 0.01382 0.00000 0.01297
S16 0.00068 0.00000 -0.00204
Sn1 0.00294 0.00000 -0.19898
Sn2 -0.00141 0.00000 0.00317
Sn3 0.00265 0.00000 0.00226
Sn4 -0.00033 0.00000 0.00788
Gd1 -0.00694 0.00000 0.01692
Gd2 -0.00055 0.00000 0.00481
Gd3 0.00082 0.00000 0.00519
Gd4 0.00722 0.00000 0.00417
Tl1 -0.00101 0.00000 0.01477
Tl2 0.00138 0.00000 -0.00495
Tl3 0.01093 0.00000 -0.01752
Tl4 -0.00649 0.00000 0.00020

Sn2 moved by -0.01421 -0.00482 0.00000; energy -121859.798034
S1 -0.07299 -0.00094 -0.03002
S2 -0.00108 0.00002 -0.00040
S3 0.00042 -0.00013 -0.00198
S4 0.00196 0.00002 0.00398
S5 0.01410 0.00011 0.00145
S6 0.00335 0.00016 -0.00363
S7 -0.00062 -0.00009 0.00038
S8 -0.03768 -0.01633 0.02686
S9 -0.02236 -0.01803 0.01905
S10 0.00734 -0.00034 0.00240
S11 0.00024 0.00000 0.00243
S12 0.00267 0.00008 -0.00021
S13 0.00158 -0.00004 -0.00030
S14 -0.04428 -0.00023 -0.01385
S15 0.00208 0.00020 -0.00081
S16 -0.00658 0.00086 -0.00211
Sn1 -0.00532 0.00026 0.00137
Sn2 0.19448 0.03340 -0.00778
Sn3 0.00146 -0.00001 -0.00035
Sn4 -0.00768 0.00015 -0.00253
Gd1 -0.02391 0.00024 0.01198
Gd2 -0.00284 0.00097 0.00538
Gd3 0.01337 -0.00012 -0.01740
Gd4 -0.02578 -0.00005 0.01438
Tl1 -0.00006 -0.00001 -0.00136
Tl2 0.00886 -0.00021 -0.00919
Tl3 0.00031 0.00007 0.00263
Tl4 -0.00107 0.00000 -0.00039

Sn2 moved by 0.01421 0.00482 0.00000; energy -121859.798044
S1 0.06824 0.00118 0.02730
S2 0.00055 -0.00002 0.00085
S3 -0.00076 0.00013 0.00196
S4 -0.00217 -0.00002 -0.00367
S5 -0.01373 -0.00010 -0.00138
S6 -0.00275 -0.00017 0.00422
S7 0.00029 0.00010 -0.00032
S8 0.03764 0.01764 -0.02796
S9 0.02189 0.01715 -0.01842
S10 -0.00805 0.00035 -0.00274
S11 0.00055 0.00000 -0.00274
S12 -0.00258 -0.00009 0.00053
S13 -0.00079 0.00004 0.00064
S14 0.04820 0.00007 0.01496
S15 -0.00260 -0.00020 0.00037
S16 0.00703 -0.00085 0.00204
Sn1 0.00485 -0.00026 -0.00170
Sn2 -0.19298 -0.03392 0.00867
Sn3 -0.00194 0.00001 0.00064
Sn4 0.00804 -0.00015 0.00276
Gd1 0.02380 -0.00021 -0.01150
Gd2 0.00257 -0.00098 -0.00591
Gd3 -0.01352 0.00013 0.01762
Gd4 0.02543 0.00003 -0.01453
Tl1 0.00074 0.00001 0.00039
Tl2 -0.00814 0.00020 0.01014
Tl3 -0.00060 -0.00007 -0.00204
Tl4 0.00077 0.00000 -0.00020

Sn2 moved by 0.00000 0.00000 -0.01500; energy -121859.797984
S1 -0.02882 0.00000 -0.03612
S2 0.00000 0.00000 0.00362
S3 -0.00111 0.00000 -0.00001
S4 0.00307 0.00000 0.00344
S5 0.00575 0.00000 -0.00469
S6 -0.00674 0.00000 -0.00135
S7 -0.00066 0.00000 0.00703
S8 0.02969 0.00000 -0.06806
S9 0.01993 0.00000 -0.06843
S10 0.00041 0.00000 -0.00174
S11 -0.00034 0.00000 0.00628
S12 -0.00158 0.00000 0.00320
S13 0.00042 0.00000 0.00507
S14 -0.01445 0.00000 -0.03177
S15 -0.00124 0.00000 0.00189
S16 0.00019 0.00000 0.00579
Sn1 0.00030 0.00000 -0.00347
Sn2 -0.00872 0.00000 0.20153
Sn3 0.00024 0.00000 -0.00758
Sn4 0.00297 0.00000 -0.00280
Gd1 0.00761 0.00000 0.02210
Gd2 0.00843 0.00000 -0.01434
Gd3 -0.01470 0.00000 -0.01321
Gd4 0.00601 0.00000 0.02145
Tl1 0.00073 0.00000 -0.00616
Tl2 -0.00766 0.00000 -0.01355
Tl3 0.00042 0.00000 -0.00409
Tl4 -0.00014 0.00000 -0.00403

Sn2 moved by 0.00000 0.00000 0.01500; energy -121859.797976
S1 0.02787 0.00000 0.03578
S2 -0.00053 0.00000 -0.00319
S3 0.00071 0.00000 0.00001
S4 -0.00329 0.00000 -0.00311
S5 -0.00531 0.00000 0.00476
S6 0.00740 0.00000 0.00195
S7 0.00034 0.00000 -0.00698
S8 -0.02809 0.00000 0.06656
S9 -0.02192 0.00000 0.07078
S10 -0.00111 0.00000 0.00142
S11 0.00113 0.00000 -0.00658
S12 0.00168 0.00000 -0.00288
S13 0.00036 0.00000 -0.00475
S14 0.01566 0.00000 0.03122
S15 0.00075 0.00000 -0.00235
S16 0.00025 0.00000 -0.00588
Sn1 -0.00076 0.00000 0.00317
Sn2 0.00897 0.00000 -0.20256
Sn3 -0.00073 0.00000 0.00788
Sn4 -0.00262 0.00000 0.00302
Gd1 -0.00796 0.00000 -0.02161
Gd2 -0.00875 0.00000 0.01381
Gd3 0.01472 0.00000 0.01348
Gd4 -0.00611 0.00000 -0.02166
Tl1 -0.00005 0.00000 0.00519
Tl2 0.00826 0.00000 0.01439
Tl3 -0.00071 0.00000 0.00468
Tl4 -0.00017 0.00000 0.00345

Gd1 moved by -0.01421 -0.00482 0.00000; energy -121859.798468
S1 0.01010 -0.00021 -0.00356
S2 -0.00010 -0.00001 0.00054
S3 -0.01665 -0.00815 -0.00907
S4 -0.00546 -0.00008 0.00160
S5 -0.04220 -0.01069 0.00044
S6 0.00439 -0.00015 0.00492
S7 0.00084 0.00002 0.00025
S8 -0.01312 -0.00211 -0.00636
S9 0.00641 0.00001 -0.00194
S10 -0.00674 -0.00190 -0.00228
S11 0.00044 0.00001 0.00092
S12 0.00076 0.00006 0.00333
S13 -0.00061 -0.00002 0.00239
S14 -0.01717 -0.00733 0.00897
S15 -0.00229 -0.00004 -0.00281
S16 0.00330 0.00004 -0.00236
Sn1 0.01001 -0.00019 0.00613
Sn2 -0.02374 0.00023 0.00735
Sn3 -0.00067 0.00001 -0.00022
Sn4 -0.00249 0.00097 -0.00798
Gd1 0.13479 0.02921 0.00229
Gd2 -0.00543 0.00000 -0.00069
Gd3 0.00133 0.00004 0.01373
Gd4 -0.03138 0.00039 -0.01004
Tl1 0.00066 0.00001 -0.00221
Tl2 -0.00383 -0.00003 -0.00194
Tl3 -0.00058 -0.00008 -0.00104
Tl4 -0.00059 0.00000 -0.00035

Gd1 moved by 0.01421 0.00482 0.00000; energy -121859.798460
S1 -0.01044 0.00020 0.00324
S2 -0.00044 0.00001 -0.00012
S3 0.01643 0.00802 0.00878
S4 0.00526 0.00008 -0.00132
S5 0.04509 0.01194 -0.00032
S6 -0.00382 0.00015 -0.00434
S7 -0.00117 -0.00001 -0.00021
S8 0.01160 0.00209 0.00540
S9 -0.00716 -0.00003 0.00222
S10 0.00608 0.00192 0.00204
S11 0.00035 -0.00001 -0.00126
S12 -0.00064 -0.00006 -0.00299
S13 0.00142 0.00003 -0.00209
S14 0.01737 0.00668 -0.00879
S15 0.00179 0.00003 0.00243
S16 -0.00290 -0.00005 0.00230
Sn1 -0.01070 0.00020 -0.00643
Sn2 0.02398 -0.00023 -0.00740
Sn3 0.00020 -0.00001 0.00054
Sn4 0.00290 -0.00099 0.00828
Gd1 -0.13573 -0.02962 -0.00227
Gd2 0.00511 0.00000 0.00023
Gd3 -0.00149 -0.00003 -0.01355
Gd4 0.03175 -0.00040 0.01004
Tl1 0.00002 -0.00001 0.00127
Tl2 0.00451 0.00003 0.00288
Tl3 0.00033 0.00008 0.00166
Tl4 0.00030 0.00000 -0.00024

Gd1 moved by 0.00000 0.00000 -0.01500; energy -121859.798554
S1 0.00269 0.00000 -0.00381
S2 0.00122 0.00000 0.00371
S3 -0.01341 0.00000 -0.03383
S4 0.00043 0.00000 0.00767
S5 -0.00268 0.00000 -0.01485
S6 0.00380 0.00000 -0.00008
S7 -0.00030 0.00000 0.00465
S8 -0.00774 0.00000 -0.01682
S9 -0.00506 0.00000 -0.00483
S10 -0.00558 0.00000 -0.01506
S11 0.00106 0.00000 0.00249
S12 0.00154 0.00000 0.00651
S13 0.00041 0.00000 0.00827
S14 0.00911 0.00000 -0.03345
S15 -0.00584 0.00000 0.00359
S16 -0.00315 0.00000 0.00259
Sn1 0.01363 0.00000 -0.01692
Sn2 0.01253 0.00000 0.02170
Sn3 -0.00194 0.00000 -0.00488
Sn4 -0.00572 0.00000 -0.01387
Gd1 0.00271 0.00000 0.12530
Gd2 0.00033 0.00000 -0.00401
Gd3 0.00735 0.00000 -0.01423
Gd4 -0.00439 0.00000 0.00863
Tl1 0.00087 0.00000 -0.00887
Tl2 0.00107 0.00000 0.00235
Tl3 -0.00393 0.00000 -0.00751
Tl4 0.00097 0.00000 -0.00445

Gd1 moved by 0.00000 0.00000 0.01500; energy -121859.798558
S1 -0.00281 0.00000 0.00349
S2 -0.00174 0.00000 -0.00328
S3 0.01244 0.00000 0.03180
S4 -0.00061 0.00000 -0.00740
S5 0.00297 0.00000 0.01496
S6 -0.00326 0.00000 0.00072
S7 -0.00004 0.00000 -0.00461
S8 0.00781 0.00000 0.01650
S9 0.00436 0.00000 0.00518
S10 0.00553 0.00000 0.01626
S11 -0.00027 0.00000 -0.00285
S12 -0.00143 0.00000 -0.00614
S13 0.00040 0.00000 -0.00796
S14 -0.00922 0.00000 0.03366
S15 0.00529 0.00000 -0.00398
S16 0.00356 0.00000 -0.00264
Sn1 -0.01407 0.00000 0.01645
Sn2 -0.01227 0.00000 -0.02201
Sn3 0.00144 0.00000 0.00519
Sn4 0.00620 0.00000 0.01429
Gd1 -0.00198 0.00000 -0.12527
Gd2 -0.00064 0.00000 0.00353
Gd3 -0.00766 0.00000 0.01458
Gd4 0.00419 0.00000 -0.00902
Tl1 -0.00018 0.00000 0.00792
Tl2 -0.00039 0.00000 -0.00133
Tl3 0.00362 0.00000 0.00809
Tl4 -0.00126 0.00000 0.00385

Gd3 moved by -0.01421 -0.00482 0.00000; energy -121859.798632
S1 0.00327 -0.00018 0.00374
S2 -0.00103 0.00005 -0.00247
S3 -0.00058 0.00003 0.00030
S4 -0.02308 -0.01126 -0.01633
S5 0.00209 0.00007 -0.00178
S6 0.00851 -0.00014 0.00281
S7 0.00306 0.00003 -0.00497
S8 -0.00447 -0.00006 -0.00012
S9 -0.00847 -0.00059 0.00606
S10 0.00952 -0.00060 -0.00408
S11 0.00100 0.00000 -0.00091
S12 0.00637 0.00006 0.00049
S13 0.00072 0.00000 0.00333
S14 -0.01535 -0.00754 0.00541
S15 0.00053 0.00000 -0.00040
S16 -0.03478 -0.01029 0.01562
Sn1 -0.00185 0.00000 -0.00100
Sn2 0.01371 -0.00013 -0.01412
Sn3 -0.00059 -0.00001 0.00697
Sn4 -0.02534 -0.00004 -0.00556
Gd1 0.00119 0.00003 0.00735
Gd2 -0.03194 0.00040 0.00389
Gd3 0.11156 0.03035 0.00217
Gd4 -0.01305 -0.00012 0.00292
Tl1 -0.00143 -0.00008 -0.00969
Tl2 0.00093 0.00000 -0.00064
Tl3 0.00115 0.00000 0.00056
Tl4 -0.00166 0.00000 0.00043

Gd3 moved by 0.01421 0.00482 0.00000; energy -121859.798635
S1 -0.00345 0.00017 -0.00404
S2 0.00050 -0.00004 0.00288
S3 0.00025 -0.00003 -0.00036
S4 0.02353 0.01200 0.01765
S5 -0.00163 -0.00007 0.00187
S6 -0.00786 0.00014 -0.00218
S7 -0.00338 -0.00002 0.00497
S8 0.00450 0.00006 -0.00019
S9 0.00692 0.00057 -0.00603
S10 -0.00961 0.00063 0.00350
S11 -0.00020 0.00000 0.00056
S12 -0.00621 -0.00005 -0.00020
S13 0.00007 0.00001 -0.00297
S14 0.01604 0.00771 -0.00620
S15 -0.00105 0.00000 -0.00004
S16 0.03379 0.00930 -0.01471
Sn1 0.00133 0.00000 0.00069
Sn2 -0.01318 0.00013 0.01374
Sn3 0.00010 0.00001 -0.00663
Sn4 0.02585 0.00005 0.00595
Gd1 -0.00162 -0.00003 -0.00686
Gd2 0.03120 -0.00039 -0.00422
Gd3 -0.11064 -0.03032 -0.00338
Gd4 0.01295 0.00012 -0.00311
Tl1 0.00210 0.00008 0.00869
Tl2 -0.00025 0.00000 0.00161
Tl3 -0.00143 0.00000 0.00003
Tl4 0.00136 0.00000 -0.00100

Gd3 moved by 0.00000 0.00000 -0.01500; energy -121859.798505
S1 -0.00019 0.00000 0.00088
S2 -0.00189 0.00000 0.00315
S3 -0.00094 0.00000 0.00631
S4 -0.01482 0.00000 -0.04062
S5 -0.00351 0.00000 -0.00161
S6 -0.00193 0.00000 -0.00748
S7 -0.00029 0.00000 0.00254
S8 0.00422 0.00000 0.00518
S9 0.00575 0.00000 -0.00629
S10 -0.00299 0.00000 -0.01323
S11 -0.00099 0.00000 0.00407
S12 0.00475 0.00000 -0.00398
S13 0.00060 0.00000 0.00539
S14 0.00971 0.00000 -0.03883
S15 -0.00067 0.00000 0.00184
S16 0.01309 0.00000 -0.02314
Sn1 0.00066 0.00000 -0.00526
Sn2 -0.01844 0.00000 -0.01353
Sn3 0.00346 0.00000 -0.00410
Sn4 -0.01507 0.00000 0.02167
Gd1 0.01433 0.00000 -0.01429
Gd2 0.01048 0.00000 0.00859
Gd3 0.00243 0.00000 0.13224
Gd4 -0.00325 0.00000 0.00171
Tl1 -0.00311 0.00000 -0.01068
Tl2 -0.00109 0.00000 -0.00463
Tl3 -0.00044 0.00000 -0.00354
Tl4 0.00014 0.00000 -0.00238

Gd3 moved by 0.00000 0.00000 0.01500; energy -121859.798517
S1 -0.00001 0.00000 -0.00124
S2 0.00143 0.00000 -0.00277
S3 0.00058 0.00000 -0.00633
S4 0.01562 0.00000 0.04172
S5 0.00388 0.00000 0.00168
S6 0.00253 0.00000 0.00808
S7 -0.00006 0.00000 -0.00244
S8 -0.00411 0.00000 -0.00551
S9 -0.00671 0.00000 0.00643
S10 0.00227 0.00000 0.01277
S11 0.00182 0.00000 -0.00441
S12 -0.00465 0.00000 0.00429
S13 0.00019 0.00000 -0.00502
S14 -0.00847 0.00000 0.03637
S15 0.00014 0.00000 -0.00227
S16 -0.01329 0.00000 0.02307
Sn1 -0.00115 0.00000 0.00493
Sn2 0.01855 0.00000 0.01316
Sn3 -0.00404 0.00000 0.00438
Sn4 0.01548 0.00000 -0.02142
Gd1 -0.01449 0.00000 0.01452
Gd2 -0.01070 0.00000 -0.00906
Gd3 -0.00331 0.00000 -0.13028
Gd4 0.00313 0.00000 -0.00187
Tl1 0.00384 0.00000 0.00971
Tl2 0.00176 0.00000 0.00560
Tl3 0.00016 0.00000 0.00412
Tl4 -0.00044 0.00000 0.00178

Tl1 moved by -0.01421 -0.00482 0.00000; energy -121859.799270
S1 0.00023 0.00000 -0.00059
S2 -0.00620 0.00011 0.00142
S3 -0.00051 0.00005 -0.00063
S4 -0.00595 -0.00212 -0.00443
S5 -0.00028 0.00002 -0.00011
S6 0.00158 -0.00005 -0.00244
S7 0.00161 -0.00001 0.00057
S8 0.00018 0.00001 -0.00029
S9 0.00034 0.00000 0.00005
S10 -0.00265 0.00005 -0.00055
S11 0.00598 -0.00006 -0.00071
S12 -0.01149 0.00018 0.00649
S13 -0.00072 -0.00226 -0.00013
S14 0.00025 0.00000 0.00000
S15 -0.00100 -0.00010 0.00016
S16 0.00153 0.00003 0.00053
Sn1 0.00050 0.00000 0.00107
Sn2 -0.00021 -0.00001 0.00024
Sn3 -0.01020 0.00013 0.00117
Sn4 0.00865 -0.00020 0.00764
Gd1 0.00017 0.00001 0.00072
Gd2 -0.00433 -0.00004 -0.00095
Gd3 -0.00181 -0.00008 -0.00322
Gd4 0.00052 0.00000 0.00125
Tl1 0.03003 0.00418 -0.00615
Tl2 0.00039 0.00000 0.00065
Tl3 -0.00031 -0.00001 0.00270
Tl4 -0.00632 0.00015 -0.00446

Tl1 moved by 0.01421 0.00482 0.00000; energy -121859.799280
S1 -0.00042 0.00000 0.00027
S2 0.00518 -0.00009 -0.00091
S3 0.00017 -0.00005 0.00063
S4 0.00578 0.00203 0.00467
S5 0.00071 -0.00002 0.00017
S6 -0.00100 0.00004 0.00310
S7 -0.00196 0.00001 -0.00053
S8 -0.00010 -0.00002 -0.00001
S9 -0.00105 0.00000 0.00029
S10 0.00197 -0.00005 0.00025
S11 -0.00518 0.00006 0.00034
S12 0.01206 -0.00021 -0.00659
S13 0.00155 0.00227 0.00056
S14 0.00034 0.00000 -0.00063
S15 0.00051 0.00010 -0.00060
S16 -0.00112 -0.00003 -0.00055
Sn1 -0.00106 0.00001 -0.00146
Sn2 0.00060 0.00001 -0.00049
Sn3 0.00956 -0.00012 -0.00084
Sn4 -0.00834 0.00021 -0.00746
Gd1 -0.00048 -0.00001 -0.00027
Gd2 0.00402 0.00003 0.00043
Gd3 0.00172 0.00008 0.00337
Gd4 -0.00065 0.00000 -0.00145
Tl1 -0.02933 -0.00411 0.00549
Tl2 0.00029 0.00000 0.00034
Tl3 0.00008 0.00001 -0.00210
Tl4 0.00614 -0.00016 0.00398

Tl1 moved by 0.00000 0.00000 -0.01500; energy -121859.799223
S1 -0.00093 0.00000 0.00335
S2 -0.00160 0.00000 -0.00062
S3 0.00013 0.00000 0.00804
S4 -0.00337 0.00000 -0.00538
S5 0.00119 0.00000 0.00376
S6 -0.00113 0.00000 0.00339
S7 -0.00060 0.00000 -0.00608
S8 0.00037 0.00000 0.00382
S9 0.00027 0.00000 0.00337
S10 -0.00205 0.00000 0.00575
S11 0.00145 0.00000 -0.00136
S12 0.00452 0.00000 -0.00487
S13 0.00231 0.00000 0.00027
S14 0.00054 0.00000 0.00518
S15 0.00210 0.00000 0.00264
S16 0.00400 0.00000 -0.00153
Sn1 -0.00573 0.00000 -0.01531
Sn2 -0.00073 0.00000 -0.00578
Sn3 0.00210 0.00000 0.00557
Sn4 0.01046 0.00000 -0.01391
Gd1 -0.00199 0.00000 -0.00814
Gd2 0.00239 0.00000 0.00160
Gd3 -0.00978 0.00000 -0.01014
Gd4 0.00113 0.00000 -0.00520
Tl1 -0.00587 0.00000 0.03686
Tl2 0.00018 0.00000 -0.00302
Tl3 0.00582 0.00000 -0.00423
Tl4 -0.00518 0.00000 0.00195

Tl1 moved by 0.00000 0.00000 0.01500; energy -121859.799211
S1 0.00074 0.00000 -0.00369
S2 0.00112 0.00000 0.00103
S3 -0.00048 0.00000 -0.00809
S4 0.00289 0.00000 0.00504
S5 -0.00077 0.00000 -0.00373
S6 0.00172 0.00000 -0.00278
S7 0.00023 0.00000 0.00611
S8 -0.00027 0.00000 -0.00415
S9 -0.00098 0.00000 -0.00306
S10 0.00134 0.00000 -0.00608
S11 -0.00067 0.00000 0.00105
S12 -0.00408 0.00000 0.00497
S13 -0.00155 0.00000 0.00053
S14 0.00006 0.00000 -0.00583
S15 -0.00264 0.00000 -0.00310
S16 -0.00357 0.00000 0.00148
Sn1 0.00527 0.00000 0.01515
Sn2 0.00111 0.00000 0.00557
Sn3 -0.00255 0.00000 -0.00525
Sn4 -0.00997 0.00000 0.01401
Gd1 0.00168 0.00000 0.00865
Gd2 -0.00269 0.00000 -0.00208
Gd3 0.00962 0.00000 0.01024
Gd4 -0.00124 0.00000 0.00504
Tl1 0.00645 0.00000 -0.03731
Tl2 0.00050 0.00000 0.00398
Tl3 -0.00620 0.00000 0.00487
Tl4 0.00492 0.00000 -0.00258

Tl3 moved by -0.01421 -0.00482 0.00000; energy -121859.799224
S1 0.00090 -0.00002 -0.00194
S2 -0.00003 -0.00030 0.00142
S3 -0.00345 -0.00042 0.00015
S4 -0.00109 0.00002 -0.00145
S5 0.00118 -0.00001 0.00072
S6 0.00067 0.00000 0.00044
S7 0.00031 -0.00001 0.00156
S8 -0.00041 -0.00012 -0.00013
S9 -0.00062 0.00001 0.00003
S10 0.00010 -0.00001 0.00027
S11 0.00554 0.00004 0.00196
S12 0.00147 -0.00001 0.00003
S13 -0.01568 -0.00207 0.00754
S14 -0.00051 -0.00001 -0.00020
S15 0.00313 0.00014 0.00107
S16 -0.00027 -0.00001 0.00087
Sn1 -0.01343 -0.00067 -0.01059
Sn2 0.00066 0.00007 0.00042
Sn3 -0.00328 -0.00015 -0.00594
Sn4 -0.00074 0.00000 0.00010
Gd1 -0.00060 -0.00008 -0.00336
Gd2 -0.00059 0.00000 -0.00131
Gd3 0.00123 0.00000 -0.00020
Gd4 -0.00158 0.00000 -0.00036
Tl1 0.00015 -0.00001 0.00521
Tl2 -0.00596 0.00016 0.00533
Tl3 0.03704 0.00349 -0.00111
Tl4 -0.00413 -0.00003 -0.00056

Tl3 moved by 0.01421 0.00482 0.00000; energy -121859.799214
S1 -0.00108 0.00001 0.00158
S2 -0.00052 0.00031 -0.00093
S3 0.00318 0.00045 -0.00003
S4 0.00090 -0.00001 0.00177
S5 -0.00072 0.00001 -0.00066
S6 -0.00007 0.00000 0.00019
S7 -0.00065 0.00002 -0.00149
S8 0.00049 0.00012 -0.00020
S9 -0.00009 0.00000 0.00029
S10 -0.00080 0.00000 -0.00058
S11 -0.00471 -0.00005 -0.00226
S12 -0.00137 0.00001 0.00029
S13 0.01733 0.00236 -0.00767
S14 0.00110 0.00001 -0.00042
S15 -0.00363 -0.00014 -0.00151
S16 0.00069 0.00001 -0.00091
Sn1 0.01307 0.00073 0.01037
Sn2 -0.00025 -0.00007 -0.00065
Sn3 0.00283 0.00014 0.00613
Sn4 0.00111 0.00000 0.00012
Gd1 0.00031 0.00009 0.00380
Gd2 0.00029 0.00000 0.00081
Gd3 -0.00135 0.00000 0.00037
Gd4 0.00144 0.00000 0.00018
Tl1 0.00053 0.00001 -0.00617
Tl2 0.00651 -0.00015 -0.00423
Tl3 -0.03833 -0.00387 0.00184
Tl4 0.00379 0.00003 -0.00003

Tl3 moved by 0.00000 0.00000 -0.01500; energy -121859.799311
S1 -0.00066 0.00000 0.00004
S2 0.00413 0.00000 -0.00784
S3 0.00085 0.00000 -0.00484
S4 0.00015 0.00000 0.00252
S5 0.00299 0.00000 0.00220
S6 0.00054 0.00000 0.00255
S7 0.00159 0.00000 0.00179
S8 -0.00164 0.00000 -0.00019
S9 -0.00150 0.00000 0.00318
S10 0.00020 0.00000 0.00251
S11 0.00236 0.00000 -0.00401
S12 -0.00027 0.00000 0.00265
S13 0.00476 0.00000 -0.01506
S14 0.00009 0.00000 0.00296
S15 -0.00009 0.00000 -0.00458
S16 -0.00013 0.00000 0.00244
Sn1 -0.00834 0.00000 0.01760
Sn2 0.00264 0.00000 -0.00448
Sn3 -0.01169 0.00000 -0.00031
Sn4 0.00028 0.00000 -0.00361
Gd1 -0.00156 0.00000 -0.00753
Gd2 -0.00009 0.00000 -0.00439
Gd3 0.00023 0.00000 -0.00373
Gd4 -0.00082 0.00000 -0.00217
Tl1 0.00289 0.00000 -0.00502
Tl2 0.00478 0.00000 0.00272
Tl3 -0.00183 0.00000 0.02441
Tl4 0.00012 0.00000 0.00019

Tl3 moved by 0.00000 0.00000 0.01500; energy -121859.799321
S1 0.00048 0.00000 -0.00035
S2 -0.00472 0.00000 0.00774
S3 -0.00105 0.00000 0.00512
S4 -0.00035 0.00000 -0.00223
S5 -0.00257 0.00000 -0.00216
S6 0.00005 0.00000 -0.00192
S7 -0.00191 0.00000 -0.00177
S8 0.00174 0.00000 -0.00006
S9 0.00080 0.00000 -0.00288
S10 -0.00090 0.00000 -0.00284
S11 -0.00159 0.00000 0.00364
S12 0.00038 0.00000 -0.00235
S13 -0.00366 0.00000 0.01534
S14 0.00050 0.00000 -0.00361
S15 -0.00043 0.00000 0.00418
S16 0.00055 0.00000 -0.00249
Sn1 0.00781 0.00000 -0.01815
Sn2 -0.00230 0.00000 0.00430
Sn3 0.01108 0.00000 0.00066
Sn4 0.00008 0.00000 0.00386
Gd1 0.00129 0.00000 0.00806
Gd2 -0.00021 0.00000 0.00391
Gd3 -0.00033 0.00000 0.00393
Gd4 0.00069 0.00000 0.00199
Tl1 -0.00217 0.00000 0.00409
Tl2 -0.00413 0.00000 -0.00182
Tl3 0.00131 0.00000 -0.02346
Tl4 -0.00044 0.00000 -0.00075
```

The force constants are Φ(iα, jβ) = −ΔF(jβ)/Δu(iα), with the forces at rest taken off. In the first cell the force on S1 changes by -0.13541 eV/Å along its shift, so its spring that way is 0.13541/0.015 = 9.028 eV/Å² from this one sense. The two senses are averaged, and symmetry supplies the other atoms.

An exact Φ is symmetric, and each row sums to zero over the atoms, since moving the whole crystal costs nothing. The raw one is asymmetric by 0.00021 eV/Å² in root mean square and 0.0035 at most, and its sums miss zero by up to 0.00049. Both faults were taken out. That repair, weighted by the masses and applied to a mode's eigenvector, measures the mode's noise, which is taken as no less than the root-mean-square asymmetry divided by the mode's mean mass, weighted by the squared displacements. For the lowest mode its size is 6.46e-06 eV/Å²/amu, which is worth 521.47 × √6.46e-06 = 1.3 cm⁻¹. A mode whose frequency is under its own noise can't be told from zero.

Each site's own block of Φ gives the springs that hold it when all other atoms stand still, and the frequencies at which it would rattle alone:

| Site | Atoms | Principal springs (eV/Å²) | Lone frequencies (cm⁻¹) |
| --- | --- | --- | --- |
| S1 | 2 | 4.41 6.15 9.84 | 193 228 289 |
| S2 | 2 | 1.80 8.20 10.17 | 124 264 294 |
| S3 | 2 | 2.10 5.84 13.27 | 133 223 335 |
| S5 | 2 | 3.46 5.45 9.42 | 171 215 283 |
| S6 | 2 | 5.42 7.94 8.61 | 214 259 270 |
| S8 | 2 | 5.51 5.95 9.00 | 216 225 276 |
| S9 | 2 | 3.12 6.82 10.71 | 163 240 301 |
| S11 | 2 | 1.40 2.58 12.71 | 109 148 328 |
| Sn1 | 2 | 7.97 13.46 19.69 | 135 176 212 |
| Sn2 | 2 | 6.99 12.96 14.14 | 127 172 180 |
| Gd1 | 2 | 6.11 8.33 9.54 | 103 120 128 |
| Gd3 | 2 | 6.30 7.78 8.79 | 104 116 123 |
| Tl1 | 2 | 0.86 1.83 2.73 | 34 49 60 |
| Tl3 | 2 | 0.76 1.59 2.66 | 32 46 60 |

### The modes

Dividing Φ by the square roots of the two masses gives the dynamical matrix, whose eigenvalues are the squared frequencies. Three are the crystal's rigid translations, which leaves 81 optical modes. The matrix was first split by the point group's representations, so that each mode has a label however close two frequencies lie. By symmetry the optical modes are 14A2, allowed in Raman spectra alone; 27A1 + 13B1 + 27B2, allowed in both Raman and infrared spectra.

For the highest mode the eigenvalue is 0.5248 eV/Å²/amu, and 521.47 × √0.5248 = 377.8 cm⁻¹. These are transverse frequencies, without the field of a long polar wave. The number of atoms that take part is the inverse of the sum of the squares of their shares of the kinetic energy.

| Mode | cm⁻¹ | THz | Symmetry | Allowed in | Atoms taking part | Kinetic energy and motion |
| --- | --- | --- | --- | --- | --- | --- |
| 1 | 16.2 | 0.48 | B2 | Raman and infrared | 6.5 | Tl 70%, Sn 15% |
| 2 | 21.4 | 0.64 | A2 | Raman | 5.0 | Tl 89% |
| 3 | 24.8 | 0.74 | A1 | Raman and infrared | 7.2 | Tl 56%, S 18% |
| 4 | 27.7 | 0.83 | B1 | Raman and infrared | 4.9 | Tl 63%, Gd 17% |
| 5 | 31.6 | 0.95 | B1 | Raman and infrared | 3.2 | Tl 90% |
| 6 | 32.7 | 0.98 | A2 | Raman | 4.1 | Tl 99% |
| 7 | 34.4 | 1.03 | A1 | Raman and infrared | 6.3 | Tl 77% |
| 8 | 40.7 | 1.22 | B2 | Raman and infrared | 3.2 | Tl 86% |
| 9 | 44.0 | 1.32 | A1 | Raman and infrared | 6.7 | Tl 76% |
| 10 | 45.6 | 1.37 | B2 | Raman and infrared | 5.9 | Tl 70% |
| 11 | 46.2 | 1.38 | A2 | Raman | 5.3 | Sn 62%, S 22% |
| 12 | 51.7 | 1.55 | B1 | Raman and infrared | 4.3 | Sn 68%, S 19% |
| 13 | 51.8 | 1.55 | B2 | Raman and infrared | 6.5 | Tl 55%, Sn 17%, S 15% |
| 14 | 52.9 | 1.59 | A1 | Raman and infrared | 5.6 | Tl 62%, Gd 15% |
| 15 | 58.7 | 1.76 | B2 | Raman and infrared | 8.5 | Gd 49%, Tl 32% |
| 16 | 63.8 | 1.91 | A1 | Raman and infrared | 13.6 | Sn 39%, Gd 26%, S 23% |
| 17 | 64.3 | 1.93 | A2 | Raman | 9.3 | Gd 39%, Sn 37%, S 22% |
| 18 | 68.9 | 2.07 | A1 | Raman and infrared | 12.1 | Tl 33%, S 28%, Gd 23% |
| 19 | 73.1 | 2.19 | A2 | Raman | 6.3 | Sn 51%, Gd 30%, S 19% |
| 20 | 73.3 | 2.20 | B2 | Raman and infrared | 8.5 | Sn 50%, S 23%, Gd 16% |
| 21 | 76.9 | 2.30 | A1 | Raman and infrared | 11.2 | Sn 29%, S 25%, Tl 24% |
| 22 | 77.4 | 2.32 | B1 | Raman and infrared | 5.6 | Sn 51%, Gd 32%, S 17% |
| 23 | 78.5 | 2.35 | A2 | Raman | 3.5 | Gd 83% |
| 24 | 85.5 | 2.56 | B1 | Raman and infrared | 5.4 | Gd 75%, S 17% |
| 25 | 85.8 | 2.57 | A1 | Raman and infrared | 11.3 | Sn 32%, S 28%, Gd 28% |
| 26 | 86.3 | 2.59 | B2 | Raman and infrared | 10.1 | Sn 38%, Tl 28%, S 25% |
| 27 | 91.7 | 2.75 | B2 | Raman and infrared | 11.1 | Sn 41%, S 34%, Gd 23% |
| 28 | 97.1 | 2.91 | A1 | Raman and infrared | 8.8 | Gd 60%, S 29% |
| 29 | 110.0 | 3.30 | B1 | Raman and infrared | 2.5 | S 91% |
| 30 | 110.4 | 3.31 | B2 | Raman and infrared | 9.6 | Gd 49%, S 31%, Sn 18% |
| 31 | 110.7 | 3.32 | A1 | Raman and infrared | 9.3 | S 57%, Sn 31% |
| 32 | 113.4 | 3.40 | A2 | Raman | 2.4 | S 92% |
| 33 | 118.1 | 3.54 | B2 | Raman and infrared | 10.1 | S 60%, Sn 21%, Gd 18% |
| 34 | 119.1 | 3.57 | A1 | Raman and infrared | 13.6 | S 44%, Gd 29%, Sn 24% |
| 35 | 122.3 | 3.67 | B2 | Raman and infrared | 12.9 | S 41%, Gd 36%, Sn 22% |
| 36 | 129.1 | 3.87 | B2 | Raman and infrared | 6.2 | Gd 78% |
| 37 | 132.7 | 3.98 | A1 | Raman and infrared | 5.9 | Gd 72%, S 25% |
| 38 | 143.1 | 4.29 | B1 | Raman and infrared | 3.2 | S 83%, Gd 16% |
| 39 | 143.5 | 4.30 | A2 | Raman | 3.1 | S 85% |
| 40 | 145.0 | 4.35 | A1 | Raman and infrared | 8.2 | S 78% |
| 41 | 150.3 | 4.51 | B2 | Raman and infrared | 16.2 | S 71%, Gd 17% |
| 42 | 159.8 | 4.79 | A1 | Raman and infrared | 10.5 | S 62%, Sn 29% |
| 43 | 166.2 | 4.98 | B2 | Raman and infrared | 10.6 | S 83% |
| 44 | 177.0 | 5.31 | A1 | Raman and infrared | 8.5 | S 75%, Gd 20% |
| 45 | 186.3 | 5.59 | B2 | Raman and infrared | 6.8 | S 86% |
| 46 | 194.8 | 5.84 | A2 | Raman | 3.5 | S 92% |
| 47 | 199.7 | 5.99 | B1 | Raman and infrared | 2.8 | S 90% |
| 48 | 199.7 | 5.99 | A1 | Raman and infrared | 6.8 | S 89% |
| 49 | 208.5 | 6.25 | A2 | Raman | 7.2 | S 92% |
| 50 | 209.0 | 6.26 | B1 | Raman and infrared | 4.7 | S 84% |
| 51 | 212.5 | 6.37 | B1 | Raman and infrared | 7.6 | S 95% |
| 52 | 216.1 | 6.48 | B2 | Raman and infrared | 13.1 | S 84% |
| 53 | 217.0 | 6.51 | A1 | Raman and infrared | 7.1 | S 89% |
| 54 | 220.5 | 6.61 | A2 | Raman | 7.2 | S 88% |
| 55 | 229.4 | 6.88 | B2 | Raman and infrared | 7.2 | S 95% |
| 56 | 234.7 | 7.03 | B1 | Raman and infrared | 5.8 | S 97%; stretches Sn–S |
| 57 | 235.3 | 7.06 | A2 | Raman | 6.3 | S 97%; stretches Sn–S |
| 58 | 241.6 | 7.24 | B2 | Raman and infrared | 6.2 | S 86% |
| 59 | 252.9 | 7.58 | A1 | Raman and infrared | 4.3 | S 95% |
| 60 | 259.7 | 7.79 | A1 | Raman and infrared | 7.5 | S 88% |
| 61 | 264.1 | 7.92 | A2 | Raman | 4.4 | S 89%; stretches Sn–S |
| 62 | 264.5 | 7.93 | A1 | Raman and infrared | 10.6 | S 95% |
| 63 | 265.1 | 7.95 | B1 | Raman and infrared | 4.8 | S 89%; stretches Sn–S |
| 64 | 269.9 | 8.09 | B2 | Raman and infrared | 5.2 | S 89%; stretches Sn–S |
| 65 | 280.0 | 8.39 | B2 | Raman and infrared | 9.7 | S 93%; stretches Sn–S |
| 66 | 291.4 | 8.74 | B2 | Raman and infrared | 7.2 | S 94% |
| 67 | 291.8 | 8.75 | B1 | Raman and infrared | 2.9 | S 81%, Sn 19%; stretches Sn–S |
| 68 | 292.0 | 8.76 | A2 | Raman | 2.9 | S 82%, Sn 18%; stretches Sn–S |
| 69 | 293.8 | 8.81 | A1 | Raman and infrared | 11.0 | S 87%; stretches Sn–S |
| 70 | 302.1 | 9.06 | A1 | Raman and infrared | 8.8 | S 80%, Sn 18%; stretches Sn–S |
| 71 | 303.5 | 9.10 | B2 | Raman and infrared | 8.9 | S 86%; stretches Sn–S |
| 72 | 316.8 | 9.50 | A1 | Raman and infrared | 3.9 | S 91%; stretches Sn–S |
| 73 | 318.9 | 9.56 | B2 | Raman and infrared | 4.0 | S 92%; stretches Sn–S |
| 74 | 321.2 | 9.63 | B2 | Raman and infrared | 6.5 | S 94%; stretches Sn–S |
| 75 | 327.3 | 9.81 | A1 | Raman and infrared | 7.0 | S 95% |
| 76 | 330.1 | 9.89 | A1 | Raman and infrared | 5.6 | S 95%; stretches Sn–S |
| 77 | 336.9 | 10.10 | B2 | Raman and infrared | 9.2 | S 90%; stretches Sn–S |
| 78 | 356.6 | 10.69 | A1 | Raman and infrared | 3.4 | S 81%, Sn 19%; stretches Sn–S |
| 79 | 364.1 | 10.91 | B2 | Raman and infrared | 6.3 | S 80%, Sn 19%; stretches Sn–S |
| 80 | 375.1 | 11.25 | A1 | Raman and infrared | 4.1 | S 79%, Sn 21%; stretches Sn–S |
| 81 | 377.8 | 11.33 | B2 | Raman and infrared | 6.9 | S 77%, Sn 23%; stretches Sn–S |

The eigenvectors of the lowest and highest modes follow, weighted by mass and of unit length, with one partner of any degenerate set:

| Atom | 16 cm⁻¹ (B2) | 21 cm⁻¹ (A2) | 25 cm⁻¹ (A1) | 375 cm⁻¹ (A1) | 378 cm⁻¹ (B2) |
| --- | --- | --- | --- | --- | --- |
| S1 | 0.023 0.000 -0.018 | 0.000 0.028 0.000 | -0.060 0.000 -0.027 | 0.027 0.000 0.024 | -0.034 0.000 -0.028 |
| S2 | -0.111 0.000 0.080 | 0.000 0.077 0.000 | 0.034 0.000 -0.153 | -0.165 0.000 0.028 | -0.201 0.000 0.035 |
| S3 | 0.054 0.000 0.004 | 0.000 -0.019 0.000 | -0.053 0.000 -0.010 | -0.416 0.000 0.396 | 0.343 0.000 -0.305 |
| S4 | -0.023 0.000 -0.018 | 0.000 -0.028 0.000 | -0.060 0.000 0.027 | 0.027 0.000 -0.024 | 0.034 0.000 -0.028 |
| S5 | 0.023 0.000 0.011 | 0.000 -0.004 0.000 | -0.078 0.000 0.009 | -0.048 0.000 0.023 | 0.065 0.000 -0.014 |
| S6 | -0.002 0.000 0.010 | 0.000 0.008 0.000 | -0.082 0.000 -0.014 | 0.032 0.000 0.031 | 0.027 0.000 0.012 |
| S7 | -0.054 0.000 0.004 | 0.000 0.019 0.000 | -0.053 0.000 0.010 | -0.415 0.000 -0.397 | -0.343 0.000 -0.305 |
| S8 | 0.045 0.000 0.008 | 0.000 -0.008 0.000 | -0.054 0.000 0.009 | 0.082 0.000 -0.037 | -0.082 0.000 0.029 |
| S9 | -0.001 0.000 -0.005 | 0.000 0.004 0.000 | -0.086 0.000 -0.005 | -0.020 0.000 0.047 | -0.022 0.000 0.021 |
| S10 | 0.001 0.000 -0.005 | 0.000 -0.004 0.000 | -0.086 0.000 0.005 | -0.020 0.000 -0.047 | 0.022 0.000 0.021 |
| S11 | -0.192 0.000 0.033 | 0.000 0.152 0.000 | 0.184 0.000 -0.019 | -0.051 0.000 0.131 | -0.139 0.000 0.313 |
| S12 | -0.045 0.000 0.008 | 0.000 0.008 0.000 | -0.054 0.000 -0.009 | 0.082 0.000 0.037 | 0.081 0.000 0.029 |
| S13 | 0.192 0.000 0.033 | 0.000 -0.152 0.000 | 0.184 0.000 0.020 | -0.051 0.000 -0.131 | 0.139 0.000 0.313 |
| S14 | 0.002 0.000 0.010 | 0.000 -0.008 0.000 | -0.082 0.000 0.014 | 0.032 0.000 -0.031 | -0.027 0.000 0.012 |
| S15 | 0.111 0.000 0.080 | 0.000 -0.077 0.000 | 0.033 0.000 0.153 | -0.165 0.000 -0.028 | 0.201 0.000 0.035 |
| S16 | -0.023 0.000 0.011 | 0.000 0.004 0.000 | -0.078 0.000 -0.009 | -0.048 0.000 -0.023 | -0.065 0.000 -0.014 |
| Sn1 | 0.226 0.000 0.158 | 0.000 -0.153 0.000 | 0.073 0.000 0.208 | 0.309 0.000 -0.095 | -0.334 0.000 -0.022 |
| Sn2 | 0.021 0.000 -0.019 | 0.000 0.002 0.000 | -0.150 0.000 0.008 | -0.024 0.000 -0.007 | 0.042 0.000 -0.008 |
| Sn3 | -0.226 0.000 0.158 | 0.000 0.153 0.000 | 0.073 0.000 -0.208 | 0.309 0.000 0.095 | 0.334 0.000 -0.022 |
| Sn4 | -0.021 0.000 -0.019 | 0.000 -0.002 0.000 | -0.150 0.000 -0.008 | -0.024 0.000 0.007 | -0.042 0.000 -0.008 |
| Gd1 | 0.042 0.000 0.042 | 0.000 -0.024 0.000 | -0.188 0.000 0.018 | 0.012 0.000 -0.010 | -0.016 0.000 0.008 |
| Gd2 | -0.042 0.000 0.042 | 0.000 0.024 0.000 | -0.188 0.000 -0.018 | 0.012 0.000 0.010 | 0.016 0.000 0.008 |
| Gd3 | -0.080 0.000 -0.016 | 0.000 -0.028 0.000 | -0.145 0.000 0.049 | 0.004 0.000 0.012 | 0.012 0.000 -0.001 |
| Gd4 | 0.080 0.000 -0.016 | 0.000 0.028 0.000 | -0.145 0.000 -0.049 | 0.004 0.000 -0.012 | -0.012 0.000 -0.001 |
| Tl1 | -0.282 0.000 -0.174 | 0.000 -0.460 0.000 | 0.157 0.000 0.084 | -0.005 0.000 0.009 | -0.007 0.000 0.003 |
| Tl2 | 0.282 0.000 -0.174 | 0.000 0.460 0.000 | 0.157 0.000 -0.084 | -0.005 0.000 -0.009 | 0.007 0.000 0.003 |
| Tl3 | 0.490 0.000 -0.004 | 0.000 -0.483 0.000 | 0.271 0.000 -0.418 | -0.004 0.000 -0.013 | 0.002 0.000 -0.010 |
| Tl4 | -0.490 0.000 -0.004 | 0.000 0.483 0.000 | 0.270 0.000 0.419 | -0.004 0.000 0.013 | -0.002 0.000 -0.010 |

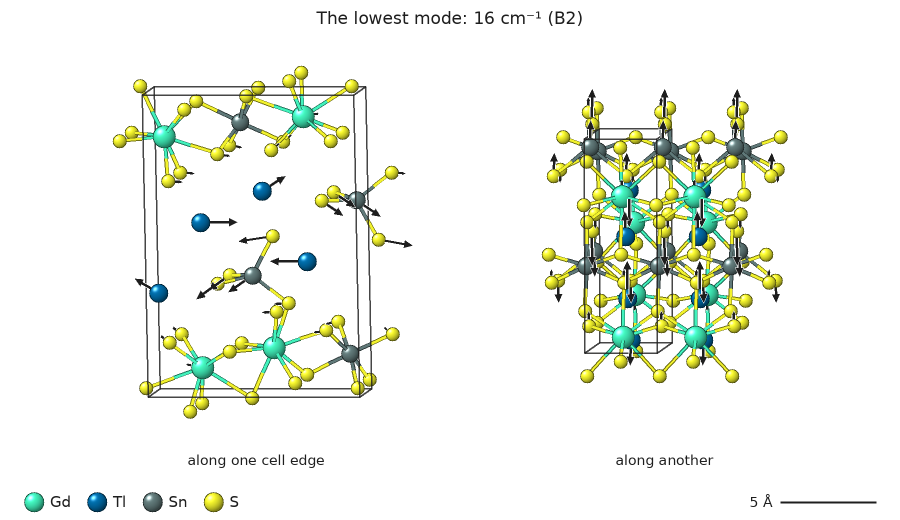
The lowest mode of polymorph S1 of GdTlSnS4, at 16 cm⁻¹ (B2). Its kinetic energy and motion: Tl 70%, Sn 15%. The arrows give the atoms' displacements, much enlarged and seen along two edges of the cell. Those under 15% of the largest are left out.

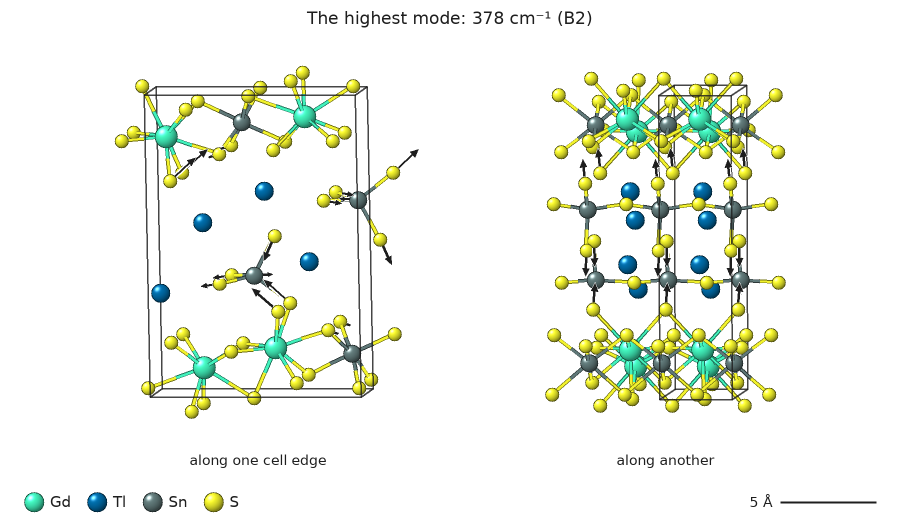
The highest mode of polymorph S1 of GdTlSnS4, at 378 cm⁻¹ (B2). Its kinetic energy and motion: S 77%, Sn 23%; stretches Sn–S. The arrows give the atoms' displacements, much enlarged and seen along two edges of the cell. Those under 15% of the largest are left out.

### Convergence and error bars

To test the settings, a mode was frozen in, by 0.03 Å for the atom that moves most, in both senses. The table has its normal coordinate Q in Å √amu, and the returned forces projected on it, in eV/(Å √amu). The frequency is 521.47 times the root of (F₋ − F₊)/2Q.

| Mode | k-mesh | Cutoff (eV) | Q | F₊ | F₋ | cm⁻¹ |
| --- | --- | --- | --- | --- | --- | --- |
| 52 cm⁻¹ (B2) | 8×3×2 | 500 | 0.83472 | -0.008243 | 0.008243 | 51.82 |
| 52 cm⁻¹ (B2) | 11×4×3 | 500 | 0.83472 | -0.008243 | 0.008242 | 51.82 |
| 52 cm⁻¹ (B2) | 8×3×2 | 650 | 0.83472 | -0.008244 | 0.008244 | 51.82 |
| 378 cm⁻¹ (B2) | 8×3×2 | 500 | 0.36979 | -0.194480 | 0.194480 | 378.17 |
| 378 cm⁻¹ (B2) | 11×4×3 | 500 | 0.36979 | -0.194480 | 0.194480 | 378.18 |
| 378 cm⁻¹ (B2) | 8×3×2 | 650 | 0.36979 | -0.194482 | 0.194483 | 378.18 |

So the mode at 52 cm⁻¹ (B2) moves by 0.00 for the finer mesh, 0.01 for the higher cutoff, 0.03 for freezing the mode in place of single atoms and 0.01 for the noise in the force constants, which add in quadrature to ±0.1 cm⁻¹.

So the mode at 378 cm⁻¹ (B2) moves by 0.00 for the finer mesh, 0.00 for the higher cutoff, 0.40 for freezing the mode in place of single atoms and 0.01 for the noise in the force constants, which add in quadrature to ±0.5 cm⁻¹.

The error bars are numerical, and rounded up. They leave out the functional's own error, which is usually the larger, and all effects of temperature.

### Against the learned potential

The search for structures calculated the same modes in its learned interatomic potential, which is neither PET-MAD nor PET-OMat, and returned the frequencies in the last column.

| Place | DFT (cm⁻¹) | Potential (cm⁻¹) |
| --- | --- | --- |
| 1 | 16 | 16 |
| 2 | 21 | 22 |
| 3 | 25 | 25 |
| 4 | 28 | 28 |
| 5 | 32 | 33 |
| 6 | 33 | 33 |
| 7 | 34 | 35 |
| 8 | 41 | 42 |
| 9 | 44 | 46 |
| 10 | 46 | 47 |
| 11 | 46 | 47 |
| 12 | 52 | 52 |
| 13 | 52 | 53 |
| 14 | 53 | 54 |
| 15 | 59 | 60 |
| 16 | 64 | 65 |
| 17 | 64 | 66 |
| 18 | 69 | 71 |
| 19 | 73 | 75 |
| 20 | 73 | 76 |
| 21 | 77 | 78 |
| 22 | 77 | 80 |
| 23 | 79 | 81 |
| 24 | 86 | 89 |
| 25 | 86 | 89 |
| 26 | 86 | 89 |
| 27 | 92 | 94 |
| 28 | 97 | 100 |
| 29 | 110 | 112 |
| 30 | 110 | 114 |
| 31 | 111 | 115 |
| 32 | 113 | 117 |
| 33 | 118 | 121 |
| 34 | 119 | 124 |
| 35 | 122 | 127 |
| 36 | 129 | 133 |
| 37 | 133 | 137 |
| 38 | 143 | 149 |
| 39 | 144 | 152 |
| 40 | 145 | 153 |
| 41 | 150 | 155 |
| 42 | 160 | 161 |
| 43 | 166 | 172 |
| 44 | 177 | 182 |
| 45 | 186 | 189 |
| 46 | 195 | 200 |
| 47 | 200 | 203 |
| 48 | 200 | 205 |
| 49 | 209 | 216 |
| 50 | 209 | 217 |
| 51 | 212 | 221 |
| 52 | 216 | 222 |
| 53 | 217 | 224 |
| 54 | 221 | 229 |
| 55 | 229 | 234 |
| 56 | 235 | 242 |
| 57 | 235 | 244 |
| 58 | 242 | 248 |
| 59 | 253 | 258 |
| 60 | 260 | 266 |
| 61 | 264 | 269 |
| 62 | 264 | 271 |
| 63 | 265 | 271 |
| 64 | 270 | 275 |
| 65 | 280 | 287 |
| 66 | 291 | 297 |
| 67 | 292 | 301 |
| 68 | 292 | 306 |
| 69 | 294 | 306 |
| 70 | 302 | 309 |
| 71 | 303 | 311 |
| 72 | 317 | 325 |
| 73 | 319 | 327 |
| 74 | 321 | 328 |
| 75 | 327 | 334 |
| 76 | 330 | 336 |
| 77 | 337 | 344 |
| 78 | 357 | 363 |
| 79 | 364 | 371 |
| 80 | 375 | 386 |
| 81 | 378 | 388 |

Paired in order of frequency, the learned potential's 81 optical modes differ from DFT's by 6 cm⁻¹ in root mean square, and by 14 at most. Above 100 cm⁻¹ the potential is 2.7% higher at the median. Its lowest is 16 cm⁻¹ and its highest 388. Each method is on its own relaxed cell.

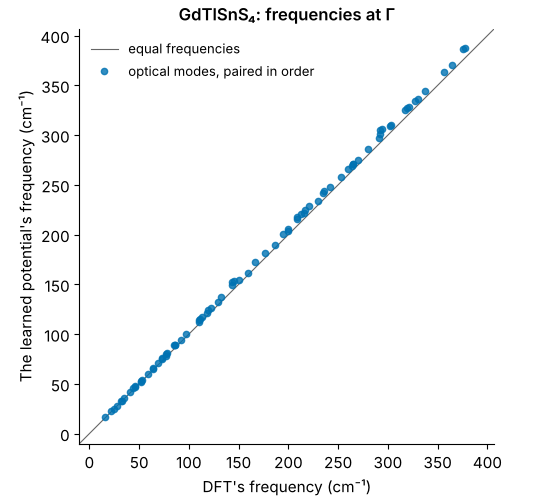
The optical frequencies at Γ of polymorph S1 of GdTlSnS4, in the learned potential against DFT, paired in order of frequency and not by symmetry. An imaginary frequency is drawn as negative.

```
Our DFT code, r²SCAN+rVV10+U with spin, the search for a lower electronic state: 28 atoms (Pmc2_1 at rest), 5×2×1 k-points, 500 eV, 11 s on one NVIDIA H100 GPU
Our DFT code, r²SCAN+rVV10+U with spin, a relaxation of the cell and the atoms: 28 atoms (Pmc2_1 at rest), 8×3×2 k-points, 500 eV, 20 s on one NVIDIA H100 GPU
Our DFT code, r²SCAN+rVV10+U with spin, the forces and stress at rest: 28 atoms (Pmc2_1 at rest), 8×3×2 k-points, 500 eV, 6 s on one NVIDIA H100 GPU
Our DFT code, r²SCAN+rVV10+U with spin, the forces of a displaced cell: 28 atoms (Pmc2_1 at rest), 8×3×2 k-points, 500 eV, 6 s (median of 56 runs) on one NVIDIA H100 GPU
Our DFT code, r²SCAN+rVV10+U with spin, the forces of a frozen mode: 28 atoms (Pmc2_1 at rest), 8×3×2 k-points, 500 eV, 5 s (median of 4 runs) on one NVIDIA H100 GPU
Our DFT code, r²SCAN+rVV10+U with spin, the forces of a frozen mode: 28 atoms (Pmc2_1 at rest), 11×4×3 k-points, 500 eV, 8 s (median of 4 runs) on one NVIDIA H100 GPU
Our DFT code, r²SCAN+rVV10+U with spin, the forces of a frozen mode: 28 atoms (Pmc2_1 at rest), 8×3×2 k-points, 650 eV, 7 s (median of 4 runs) on one NVIDIA H100 GPU
```

### Limits

Only Γ was calculated, so these modes say nothing of distortions that enlarge the cell. They are harmonic, at 0 K.

## Permittivity and Born charges: polymorph S1 of GdTlSnS4

### The electrons' response

A steady field polarises the electrons while the nuclei stay where they are. Density-functional perturbation theory gives that response, local fields included, here in HSE06 in our DFT code, starting from a mesh of 6×2×2 k-points. The cell is the one that was relaxed for the vibrations, in r²SCAN+rVV10 with a Hubbard U of 3.8 eV on Gd, and the axes are its Cartesian ones. The gap in this run is 1.69 eV. Our DFT code warns that this mesh is coarse for a field, which can put ε∞ off by several percent.

It printed the following, with the sites numbered from 0 in the order S1, S2, S3, S4, S5, S6, S7, S8, S9, S10, S11, S12, S13, S14, S15, S16, Sn1, Sn2, Sn3, Sn4, Gd1, Gd2, Gd3, Gd4, Tl1, Tl2, Tl3, Tl4.

```
  ε∞ (high-frequency dielectric tensor):
        7.217550    -0.000000     0.000063
       -0.000000     6.965128    -0.000000
        0.000063    -0.000000     6.981211
  Born effective charges Z* (e; rows j = field, columns β = displacement):
    site 0:
        -2.42557    0.00000    0.42766
         0.00000   -2.68591   -0.00000
         0.57024   -0.00000   -2.63934
    site 1:
        -1.97914   -0.00000   -0.21025
        -0.00000   -2.82396   -0.00000
        -0.18987   -0.00000   -1.56908
    site 2:
        -1.36536   -0.00000   -0.15486
        -0.00000   -1.74200   -0.00000
        -0.01026   -0.00000   -3.26788
    site 3:
        -2.42504   -0.00000   -0.42755
        -0.00000   -2.68591   -0.00000
        -0.57013   -0.00000   -2.63987
    site 4:
        -3.22290   -0.00000   -0.55559
        -0.00000   -3.20386   -0.00000
        -0.56238   -0.00000   -1.70933
    site 5:
        -2.32068   -0.00000   -0.26188
        -0.00000   -2.64545   -0.00000
        -0.13073   -0.00000   -2.42302
    site 6:
        -1.36545    0.00000    0.15587
         0.00000   -1.74200   -0.00000
         0.01127   -0.00000   -3.26779
    site 7:
        -2.81633   -0.00000   -0.32341
        -0.00000   -2.49983   -0.00000
        -0.42815   -0.00000   -2.29947
    site 8:
        -2.47588    0.00000    0.29815
         0.00000   -2.43631   -0.00000
         0.16037   -0.00000   -2.36981
    site 9:
        -2.47564   -0.00000   -0.29821
        -0.00000   -2.43631   -0.00000
        -0.16042   -0.00000   -2.37006
    site 10:
        -2.32534   -0.00000   -0.01112
         0.00000   -2.04806   -0.00000
         0.14583   -0.00000   -2.96131
    site 11:
        -2.81673    0.00000    0.32313
         0.00000   -2.49983   -0.00000
         0.42788   -0.00000   -2.29907
    site 12:
        -2.32527    0.00000    0.01146
        -0.00000   -2.04806   -0.00000
        -0.14549   -0.00000   -2.96138
    site 13:
        -2.32089    0.00000    0.26194
         0.00000   -2.64545   -0.00000
         0.13078   -0.00000   -2.42282
    site 14:
        -1.97936    0.00000    0.21003
         0.00000   -2.82396   -0.00000
         0.18965   -0.00000   -1.56887
    site 15:
        -3.22349    0.00000    0.55479
         0.00000   -3.20386   -0.00000
         0.56157   -0.00000   -1.70874
    site 16:
         2.68245    0.00000    0.40924
        -0.00000    3.36726    0.00000
        -0.01113    0.00000    3.39116
    site 17:
         4.28716    0.00000    0.15939
         0.00000    5.27644    0.00000
         0.22210    0.00000    3.49477
    site 18:
         2.68266   -0.00000   -0.40962
         0.00000    3.36726    0.00000
         0.01075    0.00000    3.39095
    site 19:
         4.28736   -0.00000   -0.15897
        -0.00000    5.27644    0.00000
        -0.22168    0.00000    3.49457
    site 20:
         4.03842    0.00000    0.00452
         0.00000    3.95905    0.00000
         0.63009    0.00000    3.77622
    site 21:
         4.03875   -0.00000   -0.00438
        -0.00000    3.95905    0.00000
        -0.62995    0.00000    3.77588
    site 22:
         4.20620    0.00000    0.16307
         0.00000    4.31608    0.00000
         0.33732    0.00000    3.04239
    site 23:
         4.20647   -0.00000   -0.16246
        -0.00000    4.31608    0.00000
        -0.33671    0.00000    3.04213
    site 24:
         1.87418   -0.00000   -0.37910
        -0.00000    1.39117    0.00000
        -0.28383    0.00000    3.47199
    site 25:
         1.87383    0.00000    0.37826
         0.00000    1.39117    0.00000
         0.28298    0.00000    3.47235
    site 26:
         1.84272    0.00000    0.20084
         0.00000    1.77537    0.00000
         0.11703    0.00000    2.06279
    site 27:
         1.84289   -0.00000   -0.20095
        -0.00000    1.77537    0.00000
        -0.11715    0.00000    2.06263
  Z* charge neutrality: 2.564e-4 e pre-enforcement
```

The principal values of the electronic permittivity ε∞ are 6.965, 6.981 and 7.218, with a mean of 7.055. Their square roots, 2.639, 2.642 and 2.687, are the refractive indices well below the gap and above the vibrations.

The log of the vibrations tells of the spins and the U.

With spin, this code has no perturbation theory for an electric field in r²SCAN, so that is in the hybrid HSE06, without a U, on the same structure and in the same spin order.

### Born charges

A Born charge Z*(αβ) is the dipole along α that appears for each Å that the atom moves along β, which is also the force along β in a field along α. The charges have to sum to zero over the cell. Our DFT code's raw ones missed that by 0.00026 e, which it took off itself. The printed tensors come to the following in e, for one atom of each site:

| Site | Atoms | Mean | Principal values of the symmetric part |
| --- | --- | --- | --- |
| S1 | 2 | -2.584 | -3.04 -2.69 -2.02 |
| S2 | 2 | -2.124 | -2.82 -2.06 -1.49 |
| S3 | 2 | -2.125 | -3.27 -1.74 -1.36 |
| S5 | 2 | -2.712 | -3.41 -3.20 -1.53 |
| S6 | 2 | -2.463 | -2.65 -2.57 -2.17 |
| S8 | 2 | -2.539 | -3.01 -2.50 -2.10 |
| S9 | 2 | -2.427 | -2.66 -2.44 -2.19 |
| S11 | 2 | -2.445 | -2.97 -2.32 -2.05 |
| Sn1 | 2 | 3.147 | 2.63 3.37 3.44 |
| Sn2 | 2 | 4.353 | 3.45 4.33 5.28 |
| Gd1 | 2 | 3.925 | 3.56 3.96 4.25 |
| Gd3 | 2 | 3.855 | 2.99 4.26 4.32 |
| Tl1 | 2 | 2.246 | 1.39 1.81 3.54 |
| Tl3 | 2 | 1.894 | 1.76 1.78 2.15 |

The mean Born charges are -2.43 on S (nominally -2), +3.75 on Sn (nominally +4), +3.89 on Gd (nominally +3) and +2.07 on Tl (nominally +1). A Born charge differs from the ion's own charge because electrons shift along the bonds as their lengths change. The nominal charges are only those assumed for the formula, and needn't be the ions' own.

### The lattice's part

In a slow field the ions move too, along the modes that were calculated for the vibrations at Γ. A mode with the mass-weighted eigenvector e has the dipole p(α) = Σ Z*(αβ) e(β)/√m, summed over the atoms, and adds 4π(e²/4πε₀) p(α) p(β)/(V ω²) to the permittivity, where e²/4πε₀ = 14.400 eV Å.

For the mode that adds most, at 52 cm⁻¹ (B2), |p|² is 0.19830 e²/amu, ω² is 0.00986 eV/Å²/amu and V is 680.15 Å³. So it adds 4π × 14.400 × 0.19830/(680.15 × 0.00986) = 5.349 to the trace, or 1.783 to the mean. All the real modes that carry a dipole follow.

| cm⁻¹ | Symmetry | Dipole p (e/√amu) | Δε xx | yy | zz | yz | xz | xy | Mean |
| --- | --- | --- | --- | --- | --- | --- | --- | --- | --- |
| 16.2 | B2 | 0.0000 0.0000 -0.0556 | 0.000 | 0.000 | 0.857 | 0.000 | 0.000 | 0.000 | 0.286 |
| 24.8 | A1 | 0.0049 0.0000 0.0000 | 0.003 | 0.000 | 0.000 | 0.000 | 0.000 | 0.000 | 0.001 |
| 27.7 | B1 | 0.0000 0.1037 0.0000 | 0.000 | 1.012 | 0.000 | 0.000 | 0.000 | 0.000 | 0.337 |
| 31.6 | B1 | 0.0000 -0.0223 0.0000 | 0.000 | 0.036 | 0.000 | 0.000 | 0.000 | 0.000 | 0.012 |
| 34.4 | A1 | -0.0882 0.0000 0.0000 | 0.474 | 0.000 | 0.000 | 0.000 | 0.000 | 0.000 | 0.158 |
| 40.7 | B2 | 0.0000 0.0000 0.0629 | 0.000 | 0.000 | 0.173 | 0.000 | 0.000 | 0.000 | 0.058 |
| 44.0 | A1 | 0.0795 0.0000 0.0000 | 0.236 | 0.000 | 0.000 | 0.000 | 0.000 | 0.000 | 0.079 |
| 45.6 | B2 | 0.0000 0.0000 0.0073 | 0.000 | 0.000 | 0.002 | 0.000 | 0.000 | 0.000 | 0.001 |
| 51.7 | B1 | 0.0000 0.0899 0.0000 | 0.000 | 0.219 | 0.000 | 0.000 | 0.000 | 0.000 | 0.073 |
| 51.8 | B2 | -0.0001 0.0000 0.4453 | 0.000 | 0.000 | 5.349 | 0.000 | -0.001 | 0.000 | 1.783 |
| 52.9 | A1 | 0.0597 0.0000 0.0000 | 0.092 | 0.000 | 0.000 | 0.000 | 0.000 | 0.000 | 0.031 |
| 58.7 | B2 | -0.0001 0.0000 0.2112 | 0.000 | 0.000 | 0.935 | 0.000 | 0.000 | 0.000 | 0.312 |
| 63.8 | A1 | 0.1077 0.0000 0.0000 | 0.206 | 0.000 | 0.000 | 0.000 | 0.000 | 0.000 | 0.069 |
| 68.9 | A1 | 0.1572 0.0000 0.0000 | 0.376 | 0.000 | 0.000 | 0.000 | 0.000 | 0.000 | 0.125 |
| 73.3 | B2 | 0.0000 0.0000 0.1035 | 0.000 | 0.000 | 0.144 | 0.000 | 0.000 | 0.000 | 0.048 |
| 76.9 | A1 | 0.2507 0.0000 0.0001 | 0.770 | 0.000 | 0.000 | 0.000 | 0.000 | 0.000 | 0.257 |
| 77.4 | B1 | 0.0000 0.1076 0.0000 | 0.000 | 0.140 | 0.000 | 0.000 | 0.000 | 0.000 | 0.047 |
| 85.5 | B1 | 0.0000 -0.0442 0.0000 | 0.000 | 0.019 | 0.000 | 0.000 | 0.000 | 0.000 | 0.006 |
| 85.8 | A1 | -0.2106 0.0000 -0.0001 | 0.436 | 0.000 | 0.000 | 0.000 | 0.000 | 0.000 | 0.145 |
| 86.3 | B2 | -0.0001 0.0000 0.3002 | 0.000 | 0.000 | 0.875 | 0.000 | 0.000 | 0.000 | 0.292 |
| 91.7 | B2 | 0.0001 0.0000 -0.2932 | 0.000 | 0.000 | 0.740 | 0.000 | 0.000 | 0.000 | 0.247 |
| 97.1 | A1 | 0.5191 0.0000 0.0001 | 2.068 | 0.000 | 0.000 | 0.000 | 0.001 | 0.000 | 0.689 |
| 110.0 | B1 | 0.0000 -0.5244 0.0000 | 0.000 | 1.644 | 0.000 | 0.000 | 0.000 | 0.000 | 0.548 |
| 110.4 | B2 | 0.0000 0.0000 0.1288 | 0.000 | 0.000 | 0.098 | 0.000 | 0.000 | 0.000 | 0.033 |
| 110.7 | A1 | -0.0481 0.0000 0.0000 | 0.014 | 0.000 | 0.000 | 0.000 | 0.000 | 0.000 | 0.005 |
| 118.1 | B2 | 0.0001 0.0000 -0.2782 | 0.000 | 0.000 | 0.401 | 0.000 | 0.000 | 0.000 | 0.134 |
| 119.1 | A1 | -0.1932 0.0000 -0.0001 | 0.190 | 0.000 | 0.000 | 0.000 | 0.000 | 0.000 | 0.063 |
| 122.3 | B2 | 0.0000 0.0000 0.1760 | 0.000 | 0.000 | 0.150 | 0.000 | 0.000 | 0.000 | 0.050 |
| 129.1 | B2 | 0.0000 0.0000 -0.1049 | 0.000 | 0.000 | 0.048 | 0.000 | 0.000 | 0.000 | 0.016 |
| 132.7 | A1 | 0.2600 0.0000 0.0001 | 0.278 | 0.000 | 0.000 | 0.000 | 0.000 | 0.000 | 0.093 |
| 143.1 | B1 | 0.0000 -0.4180 0.0000 | 0.000 | 0.617 | 0.000 | 0.000 | 0.000 | 0.000 | 0.206 |
| 145.0 | A1 | 0.3882 0.0000 0.0001 | 0.519 | 0.000 | 0.000 | 0.000 | 0.000 | 0.000 | 0.173 |
| 150.3 | B2 | 0.0001 0.0000 -0.5468 | 0.000 | 0.000 | 0.958 | 0.000 | 0.000 | 0.000 | 0.319 |
| 159.8 | A1 | 0.1528 0.0000 0.0000 | 0.066 | 0.000 | 0.000 | 0.000 | 0.000 | 0.000 | 0.022 |
| 166.2 | B2 | -0.0002 0.0000 0.6481 | 0.000 | 0.000 | 1.100 | 0.000 | 0.000 | 0.000 | 0.367 |
| 177.0 | A1 | -0.2931 0.0000 -0.0001 | 0.198 | 0.000 | 0.000 | 0.000 | 0.000 | 0.000 | 0.066 |
| 186.3 | B2 | 0.0000 0.0000 -0.1178 | 0.000 | 0.000 | 0.029 | 0.000 | 0.000 | 0.000 | 0.010 |
| 199.7 | B1 | 0.0000 -0.8424 0.0000 | 0.000 | 1.287 | 0.000 | 0.000 | 0.000 | 0.000 | 0.429 |
| 199.7 | A1 | -0.8746 0.0000 -0.0002 | 1.387 | 0.000 | 0.000 | 0.000 | 0.000 | 0.000 | 0.462 |
| 209.0 | B1 | 0.0000 -1.3628 0.0000 | 0.000 | 3.077 | 0.000 | 0.000 | 0.000 | 0.000 | 1.026 |
| 212.5 | B1 | 0.0000 0.4643 0.0000 | 0.000 | 0.345 | 0.000 | 0.000 | 0.000 | 0.000 | 0.115 |
| 216.1 | B2 | 0.0001 0.0000 -0.3633 | 0.000 | 0.000 | 0.204 | 0.000 | 0.000 | 0.000 | 0.068 |
| 217.0 | A1 | 0.8959 0.0000 0.0002 | 1.233 | 0.000 | 0.000 | 0.000 | 0.000 | 0.000 | 0.411 |
| 229.4 | B2 | -0.0001 0.0000 0.2436 | 0.000 | 0.000 | 0.082 | 0.000 | 0.000 | 0.000 | 0.027 |
| 234.7 | B1 | 0.0000 0.6742 0.0000 | 0.000 | 0.597 | 0.000 | 0.000 | 0.000 | 0.000 | 0.199 |
| 241.6 | B2 | -0.0003 0.0000 1.0453 | 0.000 | 0.000 | 1.355 | 0.000 | 0.000 | 0.000 | 0.452 |
| 252.9 | A1 | 0.5128 0.0000 0.0001 | 0.297 | 0.000 | 0.000 | 0.000 | 0.000 | 0.000 | 0.099 |
| 259.7 | A1 | 0.6378 0.0000 0.0002 | 0.436 | 0.000 | 0.000 | 0.000 | 0.000 | 0.000 | 0.145 |
| 264.5 | A1 | 0.0981 0.0000 0.0000 | 0.010 | 0.000 | 0.000 | 0.000 | 0.000 | 0.000 | 0.003 |
| 265.1 | B1 | 0.0000 -0.3226 0.0000 | 0.000 | 0.107 | 0.000 | 0.000 | 0.000 | 0.000 | 0.036 |
| 269.9 | B2 | 0.0001 0.0000 -0.4395 | 0.000 | 0.000 | 0.192 | 0.000 | 0.000 | 0.000 | 0.064 |
| 280.0 | B2 | 0.0001 0.0000 -0.4170 | 0.000 | 0.000 | 0.160 | 0.000 | 0.000 | 0.000 | 0.053 |
| 291.4 | B2 | 0.0000 0.0000 -0.1028 | 0.000 | 0.000 | 0.009 | 0.000 | 0.000 | 0.000 | 0.003 |
| 291.8 | B1 | 0.0000 -0.7470 0.0000 | 0.000 | 0.474 | 0.000 | 0.000 | 0.000 | 0.000 | 0.158 |
| 293.8 | A1 | 0.6619 0.0000 0.0002 | 0.367 | 0.000 | 0.000 | 0.000 | 0.000 | 0.000 | 0.122 |
| 302.1 | A1 | -0.1349 0.0000 0.0000 | 0.014 | 0.000 | 0.000 | 0.000 | 0.000 | 0.000 | 0.005 |
| 303.5 | B2 | 0.0002 0.0000 -0.5741 | 0.000 | 0.000 | 0.259 | 0.000 | 0.000 | 0.000 | 0.086 |
| 316.8 | A1 | 0.4203 0.0000 0.0001 | 0.127 | 0.000 | 0.000 | 0.000 | 0.000 | 0.000 | 0.042 |
| 318.9 | B2 | 0.0000 0.0000 0.0370 | 0.000 | 0.000 | 0.001 | 0.000 | 0.000 | 0.000 | 0.000 |
| 321.2 | B2 | 0.0001 0.0000 -0.4841 | 0.000 | 0.000 | 0.164 | 0.000 | 0.000 | 0.000 | 0.055 |
| 327.3 | A1 | 0.0581 0.0000 0.0000 | 0.002 | 0.000 | 0.000 | 0.000 | 0.000 | 0.000 | 0.001 |
| 330.1 | A1 | 0.0560 0.0000 0.0000 | 0.002 | 0.000 | 0.000 | 0.000 | 0.000 | 0.000 | 0.001 |
| 336.9 | B2 | 0.0001 0.0000 -0.3737 | 0.000 | 0.000 | 0.089 | 0.000 | 0.000 | 0.000 | 0.030 |
| 356.6 | A1 | 0.2407 0.0000 0.0001 | 0.033 | 0.000 | 0.000 | 0.000 | 0.000 | 0.000 | 0.011 |
| 364.1 | B2 | 0.0001 0.0000 -0.5301 | 0.000 | 0.000 | 0.153 | 0.000 | 0.000 | 0.000 | 0.051 |
| 375.1 | A1 | 0.4144 0.0000 0.0001 | 0.088 | 0.000 | 0.000 | 0.000 | 0.000 | 0.000 | 0.029 |
| 377.8 | B2 | 0.0000 0.0000 -0.0297 | 0.000 | 0.000 | 0.000 | 0.000 | 0.000 | 0.000 | 0.000 |

With ε∞, the static permittivity is:

```
17.142   0.000  -0.001
 0.000  16.541   0.000
-0.001   0.000  21.509
```

Its principal values are 16.54, 17.14 and 21.51, with a mean of 18.40, of which the lattice gives 62%. It is the value at fixed cell shape, harmonic and at 0 K.

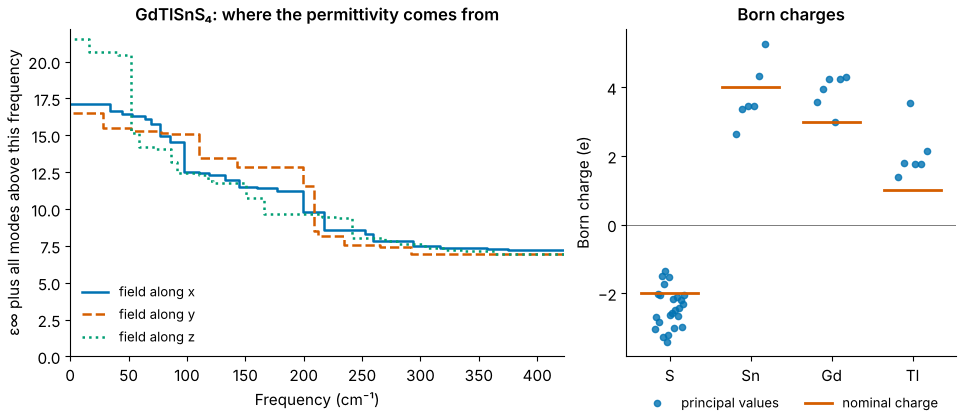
Left: the diagonal entries of the permittivity of polymorph S1 of GdTlSnS4, as ε∞ plus what each real polar mode adds, summed from the highest mode down, so that they reach the static values at zero frequency. Right: the three principal values of the Born charge of each site, by element.

### Longitudinal modes

A long longitudinal wave of polarisation carries its own field, which stiffens it. For a wave along the unit vector q, the dynamical matrix gains 4π(e²/4πε₀) (q·p)(q·p)′/(V q·ε∞·q) between any two polar modes. The table has the polar modes' frequencies in cm⁻¹, in order, without that field and for waves along each axis. A row needn't be one mode throughout, since the field mixes them.

| No field | q along x | q along y | q along z |
| --- | --- | --- | --- |
| 16.2 | 16.2 | 16.2 | 16.5 |
| 24.8 | 24.8 | 24.8 | 24.8 |
| 27.7 | 27.7 | 28.6 | 27.7 |
| 31.6 | 31.6 | 31.7 | 31.6 |
| 34.4 | 34.9 | 34.4 | 34.4 |
| 40.7 | 40.7 | 40.7 | 40.8 |
| 44.0 | 44.3 | 44.0 | 44.0 |
| 45.6 | 45.6 | 45.6 | 45.6 |
| 51.7 | 51.7 | 51.8 | 51.7 |
| 51.8 | 51.8 | 52.1 | 52.9 |
| 52.9 | 53.0 | 52.9 | 56.5 |
| 58.7 | 58.7 | 58.7 | 63.2 |
| 63.8 | 64.1 | 63.8 | 63.8 |
| 68.9 | 69.5 | 68.9 | 68.9 |
| 73.3 | 73.3 | 73.3 | 73.7 |
| 76.9 | 77.4 | 76.9 | 76.9 |
| 77.4 | 78.3 | 77.7 | 77.4 |
| 85.5 | 85.5 | 85.6 | 85.5 |
| 85.8 | 86.3 | 85.8 | 85.8 |
| 86.3 | 86.7 | 86.3 | 88.1 |
| 91.7 | 91.7 | 91.7 | 95.6 |
| 97.1 | 104.4 | 97.1 | 97.1 |
| 110.0 | 110.0 | 110.4 | 110.0 |
| 110.4 | 110.4 | 110.7 | 110.7 |
| 110.7 | 110.8 | 115.3 | 110.8 |
| 118.1 | 118.1 | 118.1 | 119.1 |
| 119.1 | 120.1 | 119.1 | 119.7 |
| 122.3 | 122.3 | 122.3 | 123.4 |
| 129.1 | 129.1 | 129.1 | 129.4 |
| 132.7 | 134.0 | 132.7 | 132.7 |
| 143.1 | 143.1 | 145.0 | 143.1 |
| 145.0 | 148.1 | 145.9 | 145.0 |
| 150.3 | 150.3 | 150.3 | 154.5 |
| 159.8 | 160.2 | 159.8 | 159.8 |
| 166.2 | 166.2 | 166.2 | 176.9 |
| 177.0 | 178.0 | 177.0 | 177.0 |
| 186.3 | 186.3 | 186.3 | 186.8 |
| 199.7 | 199.7 | 199.7 | 199.7 |
| 199.7 | 206.3 | 201.9 | 199.7 |
| 209.0 | 209.0 | 212.1 | 209.0 |
| 212.5 | 212.5 | 216.1 | 212.5 |
| 216.1 | 216.1 | 217.0 | 217.0 |
| 217.0 | 229.4 | 229.4 | 217.7 |
| 229.4 | 233.5 | 229.4 | 229.9 |
| 234.7 | 234.7 | 241.6 | 234.7 |
| 241.6 | 241.6 | 252.9 | 252.9 |
| 252.9 | 255.3 | 259.3 | 258.2 |
| 259.7 | 264.4 | 259.7 | 259.7 |
| 264.5 | 265.1 | 264.5 | 264.5 |
| 265.1 | 269.9 | 269.9 | 265.1 |
| 269.9 | 273.1 | 272.4 | 273.9 |
| 280.0 | 280.0 | 280.0 | 285.5 |
| 291.4 | 291.4 | 291.4 | 291.7 |
| 291.8 | 291.8 | 293.8 | 291.8 |
| 293.8 | 301.4 | 302.1 | 293.8 |
| 302.1 | 303.5 | 303.5 | 302.1 |
| 303.5 | 306.2 | 316.8 | 310.3 |
| 316.8 | 318.9 | 318.9 | 316.8 |
| 318.9 | 321.2 | 320.6 | 318.9 |
| 321.2 | 324.8 | 321.2 | 327.3 |
| 327.3 | 327.7 | 327.3 | 327.6 |
| 330.1 | 330.3 | 330.1 | 330.1 |
| 336.9 | 336.9 | 336.9 | 342.0 |
| 356.6 | 358.0 | 356.6 | 356.6 |
| 364.1 | 364.1 | 364.1 | 372.5 |
| 375.1 | 377.8 | 375.1 | 375.1 |
| 377.8 | 379.4 | 377.8 | 377.8 |

The Lyddane–Sachs–Teller relation checks the bookkeeping: the product of the squared frequencies with the field, over that without it, has to equal ε(0)/ε∞ along q. Along x the product is 2.375, and 17.142/7.218 = 2.375. Along y the product is 2.375, and 16.541/6.965 = 2.375. Along z the product is 3.081, and 21.509/6.981 = 3.081.

Over all directions the highest polar vibration reaches 379 cm⁻¹, against 378 without the field.

### Error bars

The response was calculated again on the same structure on a mesh of 4×2×1, to see how much rests on the k-points. That run printed:

```
  ε∞ (high-frequency dielectric tensor):
        7.234819     0.000000     0.000128
       -0.000000     6.759245    -0.000000
        0.000128    -0.000000     6.749991
  Born effective charges Z* (e; rows j = field, columns β = displacement):
    site 0:
        -2.42435    0.00000    0.42555
         0.00000   -2.68668   -0.00000
         0.55977   -0.00000   -2.62886
    site 1:
        -1.97388   -0.00000   -0.21341
        -0.00000   -2.82118   -0.00000
        -0.19120   -0.00000   -1.56056
    site 2:
        -1.37315   -0.00000   -0.15000
        -0.00000   -1.73963   -0.00000
        -0.00606   -0.00000   -3.25880
    site 3:
        -2.42383   -0.00000   -0.42545
        -0.00000   -2.68668   -0.00000
        -0.55966   -0.00000   -2.62939
    site 4:
        -3.24396   -0.00000   -0.55296
        -0.00000   -3.20625   -0.00000
        -0.56016   -0.00000   -1.70236
    site 5:
        -2.32301   -0.00000   -0.26893
        -0.00000   -2.63954   -0.00000
        -0.13239   -0.00000   -2.42492
    site 6:
        -1.37324    0.00000    0.15099
         0.00000   -1.73963   -0.00000
         0.00705   -0.00000   -3.25872
    site 7:
        -2.81243   -0.00000   -0.32059
        -0.00000   -2.51311   -0.00000
        -0.41944   -0.00000   -2.28886
    site 8:
        -2.46775    0.00000    0.29998
         0.00000   -2.43431   -0.00000
         0.16088   -0.00000   -2.36253
    site 9:
        -2.46750   -0.00000   -0.30003
        -0.00000   -2.43431   -0.00000
        -0.16093   -0.00000   -2.36275
    site 10:
        -2.32567   -0.00000   -0.00850
         0.00000   -2.04345   -0.00000
         0.13950   -0.00000   -3.00162
    site 11:
        -2.81283    0.00000    0.32031
         0.00000   -2.51311   -0.00000
         0.41916   -0.00000   -2.28846
    site 12:
        -2.32560    0.00000    0.00886
        -0.00000   -2.04346   -0.00000
        -0.13914   -0.00000   -3.00174
    site 13:
        -2.32322    0.00000    0.26898
         0.00000   -2.63954   -0.00000
         0.13244   -0.00000   -2.42472
    site 14:
        -1.97409    0.00000    0.21320
         0.00000   -2.82117   -0.00000
         0.19100   -0.00000   -1.56035
    site 15:
        -3.24454    0.00000    0.55214
         0.00000   -3.20624   -0.00000
         0.55935   -0.00000   -1.70177
    site 16:
         2.68233    0.00000    0.41340
        -0.00000    3.36696    0.00000
        -0.00974    0.00000    3.38713
    site 17:
         4.27618    0.00000    0.14831
         0.00000    5.28568    0.00000
         0.21465    0.00000    3.48447
    site 18:
         2.68255   -0.00000   -0.41378
         0.00000    3.36696    0.00000
         0.00938    0.00000    3.38691
    site 19:
         4.27638   -0.00000   -0.14790
        -0.00000    5.28568    0.00000
        -0.21423    0.00000    3.48427
    site 20:
         4.05401   -0.00000   -0.00599
         0.00000    3.95278    0.00000
         0.61035    0.00000    3.77164
    site 21:
         4.05432    0.00000    0.00614
        -0.00000    3.95278    0.00000
        -0.61019    0.00000    3.77131
    site 22:
         4.21764    0.00000    0.16065
         0.00000    4.31925    0.00000
         0.32079    0.00000    3.03765
    site 23:
         4.21789   -0.00000   -0.16003
        -0.00000    4.31925    0.00000
        -0.32017    0.00000    3.03738
    site 24:
         1.87703   -0.00000   -0.37866
        -0.00000    1.38536    0.00000
        -0.28742    0.00000    3.48070
    site 25:
         1.87667    0.00000    0.37782
         0.00000    1.38535    0.00000
         0.28657    0.00000    3.48104
    site 26:
         1.83695    0.00000    0.20686
         0.00000    1.77412    0.00000
         0.11090    0.00000    2.06703
    site 27:
         1.83711   -0.00000   -0.20698
        -0.00000    1.77412    0.00000
        -0.11103    0.00000    2.06686
  Z* charge neutrality: 3.112e-4 e pre-enforcement
```

Its mean ε∞ is 6.9147, and its Born charges differ from the first run's by at most 0.041 e. Our DFT code warns that this run's mesh is coarse for a field.

The mean of ε∞ is 7.05 ± 0.14. Worked out again, it changes by 0.140 with the field's response from the other k-mesh.

The mean static permittivity is 18.40 ± 0.15. Worked out again, it changes by 0.018 with every frequency raised by 0.06%, as the tests moved the first frozen mode, with its noise added in quadrature; by 0.140 with the field's response from the other k-mesh. In quadrature those give 0.141.

By our DFT code's own warning the response is unsettled on its k-mesh, so the true error from the mesh may be several times these bars.

The error bars are numerical, and rounded up. They leave out the functional's own error, which is usually the larger, and all effects of temperature.

```
Our DFT code, HSE06 with spin, ε∞ and the Born charges: 28 atoms (Pmc2_1 at rest), 4×2×1 k-points, 500 eV, 123 s on one NVIDIA H100 GPU
Our DFT code, HSE06 with spin, ε∞ and the Born charges on the finer mesh: 28 atoms (Pmc2_1 at rest), 6×2×2 k-points, 500 eV, 6.2 min on one NVIDIA H100 GPU
```

### Limits

The static value is harmonic, at 0 K and fixed cell shape, and leaves out any conduction by ions or electrons.

Further known sources of error: the mesh of k-points or wave vectors.

## The vibrations under pressure: polymorph S1 of GdTlSnS4

The modes are from r²SCAN+rVV10 with a Hubbard U of 3.8 eV on Gd, in our DFT code. The log of the vibrations tells of the spins and the U.

Pressure shortens bonds and usually raises their frequencies, and a mode that falls instead may point to a coming distortion. The elastic constants and the atoms' shifts under strain, from strained cells, gave the cell and the atoms for a small pressure of each sign. Each of those cells then had its force constants calculated as the relaxed one had, by displacements of 0.015 Å in r²SCAN+rVV10 with a Hubbard U of 3.8 eV on Gd, in our DFT code.

### The squeezed cell

Its vectors, as rows in Å, are:

```
  0.0000   -3.7931    0.0000
-11.1816    0.0000   -0.0030
  0.0042    0.0000  -15.8445
```

It returned this stress in GPa, positive in tension:

```
-0.5690   0.0000   0.0000
 0.0000  -0.5678   0.0000
 0.0000   0.0000  -0.5680
```

So its pressure is +0.5682 GPa from the relaxed cell's 0.0001, at a volume -1.20% from it. The largest force left on an atom is 4.0 meV/Å. Its displaced cells returned these forces in eV/Å, with the shifts in Å:

```
at rest
S1 0.00005 0.00000 0.00016
S2 -0.00068 0.00000 0.00123
S3 0.00208 0.00000 -0.00127
S4 0.00005 0.00000 -0.00016
S5 -0.00018 0.00000 0.00040
S6 -0.00001 0.00000 0.00032
S7 0.00208 0.00000 0.00127
S8 -0.00068 0.00000 0.00082
S9 0.00043 0.00000 0.00019
S10 0.00043 0.00000 -0.00019
S11 0.00048 0.00000 -0.00330
S12 -0.00068 0.00000 -0.00082
S13 0.00048 0.00000 0.00330
S14 -0.00001 0.00000 -0.00032
S15 -0.00068 0.00000 -0.00123
S16 -0.00018 0.00000 -0.00040
Sn1 -0.00137 0.00000 0.00328
Sn2 0.00017 0.00000 -0.00064
Sn3 -0.00137 0.00000 -0.00328
Sn4 0.00017 0.00000 0.00064
Gd1 0.00012 0.00000 0.00007
Gd2 0.00012 0.00000 -0.00007
Gd3 -0.00034 0.00000 0.00012
Gd4 -0.00034 0.00000 -0.00012
Tl1 0.00020 0.00000 -0.00401
Tl2 0.00020 0.00000 0.00401
Tl3 -0.00027 0.00000 -0.00035
Tl4 -0.00027 0.00000 0.00035

S1 moved by -0.01420 -0.00482 0.00000
S1 0.13825 0.02219 0.00906
S2 -0.00107 -0.00009 0.00151
S3 -0.00087 0.00001 -0.00253
S4 -0.00091 0.00005 0.00049
S5 -0.02741 -0.00001 0.00102
S6 0.00320 -0.00056 0.00891
S7 0.00257 0.00005 0.00274
S8 -0.01319 -0.00199 -0.00187
S9 -0.00091 -0.00217 -0.00791
S10 -0.00197 0.00012 0.00158
S11 0.00018 -0.00047 0.00007
S12 -0.00118 0.00007 0.00087
S13 -0.00067 0.00003 0.00315
S14 -0.00378 -0.00013 -0.00152
S15 -0.00295 -0.00015 -0.00230
S16 -0.00029 -0.00060 -0.00232
Sn1 0.00151 -0.00010 0.00432
Sn2 -0.06966 -0.00118 -0.02756
Sn3 -0.00089 -0.00019 -0.00460
Sn4 0.00225 0.00003 -0.00236
Gd1 0.01021 -0.00020 0.00264
Gd2 -0.00517 -0.00008 -0.00059
Gd3 0.00293 -0.00017 0.00000
Gd4 -0.02453 -0.01241 0.01569
Tl1 0.00052 0.00000 -0.00479
Tl2 -0.00563 -0.00208 0.00707
Tl3 0.00077 -0.00002 -0.00090
Tl4 -0.00132 0.00002 0.00014

S1 moved by 0.01420 0.00482 0.00000
S1 -0.14228 -0.02124 -0.01218
S2 -0.00030 0.00009 0.00097
S3 0.00505 -0.00002 -0.00001
S4 0.00101 -0.00005 -0.00080
S5 0.02671 0.00002 -0.00012
S6 -0.00320 0.00053 -0.00829
S7 0.00158 -0.00006 -0.00018
S8 0.01231 0.00209 0.00340
S9 0.00170 0.00223 0.00852
S10 0.00285 -0.00012 -0.00199
S11 0.00078 0.00048 -0.00663
S12 -0.00017 -0.00008 -0.00251
S13 0.00162 -0.00004 0.00344
S14 0.00369 0.00012 0.00088
S15 0.00158 0.00014 -0.00018
S16 -0.00007 0.00060 0.00154
Sn1 -0.00429 0.00010 0.00225
Sn2 0.07465 0.00081 0.02872
Sn3 -0.00183 0.00019 -0.00199
Sn4 -0.00192 -0.00002 0.00366
Gd1 -0.01008 0.00022 -0.00256
Gd2 0.00544 0.00008 0.00044
Gd3 -0.00363 0.00017 0.00023
Gd4 0.02334 0.01158 -0.01496
Tl1 -0.00012 0.00000 -0.00323
Tl2 0.00607 0.00218 0.00087
Tl3 -0.00129 0.00002 0.00020
Tl4 0.00078 -0.00002 0.00057

S1 moved by 0.00000 0.00000 -0.01500
S1 0.01100 0.00000 0.09654
S2 0.00032 0.00000 -0.00093
S3 0.00265 0.00000 0.00154
S4 -0.00064 0.00000 -0.00218
S5 0.00301 0.00000 0.00751
S6 0.00305 0.00000 -0.00962
S7 0.00200 0.00000 -0.00499
S8 0.00596 0.00000 0.00754
S9 -0.01235 0.00000 -0.01137
S10 0.00351 0.00000 -0.00161
S11 0.00102 0.00000 -0.01328
S12 0.00080 0.00000 -0.00411
S13 0.00076 0.00000 0.00190
S14 -0.00162 0.00000 0.00302
S15 -0.00217 0.00000 -0.00150
S16 -0.00091 0.00000 -0.00419
Sn1 0.00070 0.00000 0.00071
Sn2 -0.03063 0.00000 -0.03700
Sn3 -0.00408 0.00000 0.00398
Sn4 -0.00388 0.00000 0.00402
Gd1 -0.00333 0.00000 -0.00350
Gd2 -0.00147 0.00000 0.00755
Gd3 0.00375 0.00000 0.00129
Gd4 0.01798 0.00000 -0.04204
Tl1 -0.00024 0.00000 -0.00048
Tl2 0.00549 0.00000 -0.00136
Tl3 -0.00220 0.00000 -0.00021
Tl4 0.00149 0.00000 0.00276

S1 moved by 0.00000 0.00000 0.01500
S1 -0.01124 0.00000 -0.09678
S2 -0.00166 0.00000 0.00338
S3 0.00148 0.00000 -0.00401
S4 0.00073 0.00000 0.00185
S5 -0.00331 0.00000 -0.00672
S6 -0.00315 0.00000 0.01035
S7 0.00215 0.00000 0.00747
S8 -0.00746 0.00000 -0.00584
S9 0.01333 0.00000 0.01189
S10 -0.00265 0.00000 0.00122
S11 -0.00006 0.00000 0.00663
S12 -0.00216 0.00000 0.00245
S13 0.00020 0.00000 0.00471
S14 0.00157 0.00000 -0.00368
S15 0.00076 0.00000 -0.00097
S16 0.00057 0.00000 0.00337
Sn1 -0.00340 0.00000 0.00579
Sn2 0.03214 0.00000 0.03574
Sn3 0.00132 0.00000 -0.01049
Sn4 0.00424 0.00000 -0.00269
Gd1 0.00363 0.00000 0.00366
Gd2 0.00167 0.00000 -0.00764
Gd3 -0.00441 0.00000 -0.00102
Gd4 -0.01969 0.00000 0.04248
Tl1 0.00064 0.00000 -0.00753
Tl2 -0.00486 0.00000 0.00896
Tl3 0.00162 0.00000 -0.00051
Tl4 -0.00201 0.00000 -0.00205

S2 moved by -0.01420 -0.00482 0.00000
S1 -0.00034 -0.00009 0.00109
S2 0.14398 0.04229 -0.01968
S3 0.00072 0.00011 -0.00355
S4 -0.00219 -0.00014 0.00121
S5 -0.00104 -0.00001 -0.00015
S6 -0.00026 0.00003 -0.00035
S7 -0.00135 -0.00100 -0.00133
S8 0.00053 0.00003 0.00067
S9 0.00100 -0.00012 -0.00025
S10 -0.00051 -0.00002 -0.00053
S11 -0.00589 -0.00169 0.00161
S12 -0.00579 -0.00081 -0.00040
S13 -0.00123 0.00001 0.00105
S14 0.00015 0.00001 -0.00046
S15 -0.00196 -0.00007 -0.00144
S16 0.00218 -0.00080 -0.00095
Sn1 0.00091 -0.00006 0.00501
Sn2 -0.00065 0.00002 -0.00042
Sn3 -0.12479 -0.03776 0.01162
Sn4 0.00255 0.00020 0.00161
Gd1 0.00028 -0.00001 0.00146
Gd2 -0.00192 -0.00004 0.00506
Gd3 -0.00108 0.00005 -0.00156
Gd4 0.00047 0.00000 0.00026
Tl1 -0.00625 0.00012 -0.00533
Tl2 -0.00059 -0.00012 0.00178
Tl3 0.00002 -0.00028 0.00384
Tl4 0.00306 0.00013 0.00012

S2 moved by 0.01420 0.00482 0.00000
S1 0.00044 0.00009 -0.00078
S2 -0.14220 -0.03830 0.02156
S3 0.00342 -0.00011 0.00101
S4 0.00234 0.00015 -0.00156
S5 0.00068 0.00001 0.00094
S6 0.00025 -0.00002 0.00098
S7 0.00527 0.00092 0.00374
S8 -0.00189 -0.00002 0.00097
S9 -0.00014 0.00012 0.00062
S10 0.00137 0.00003 0.00015
S11 0.00680 0.00162 -0.00805
S12 0.00444 0.00080 -0.00125
S13 0.00222 -0.00001 0.00562
S14 -0.00017 -0.00001 -0.00018
S15 0.00060 0.00007 -0.00101
S16 -0.00252 0.00078 0.00020
Sn1 -0.00362 0.00006 0.00152
Sn2 0.00099 -0.00002 -0.00087
Sn3 0.11875 0.03394 -0.01754
Sn4 -0.00224 -0.00020 -0.00033
Gd1 -0.00003 0.00001 -0.00131
Gd2 0.00213 0.00004 -0.00516
Gd3 0.00044 -0.00005 0.00181
Gd4 -0.00115 0.00000 -0.00049
Tl1 0.00700 -0.00015 -0.00275
Tl2 0.00098 0.00012 0.00623
Tl3 -0.00053 0.00029 -0.00463
Tl4 -0.00361 -0.00012 0.00057

S2 moved by 0.00000 0.00000 -0.01500
S1 0.00033 0.00000 -0.00200
S2 -0.02301 0.00000 0.03255
S3 0.00011 0.00000 -0.00491
S4 0.00116 0.00000 -0.00043
S5 -0.00116 0.00000 -0.00098
S6 -0.00066 0.00000 -0.00139
S7 -0.00332 0.00000 0.00279
S8 -0.00064 0.00000 -0.00133
S9 0.00078 0.00000 -0.00241
S10 0.00015 0.00000 -0.00170
S11 0.01068 0.00000 -0.00578
S12 -0.00191 0.00000 -0.00212
S13 0.00008 0.00000 0.00556
S14 0.00044 0.00000 -0.00243
S15 -0.00046 0.00000 -0.00049
S16 -0.00156 0.00000 -0.00885
Sn1 -0.00022 0.00000 0.00221
Sn2 -0.00055 0.00000 0.00287
Sn3 0.01835 0.00000 -0.01625
Sn4 0.00082 0.00000 0.00275
Gd1 0.00046 0.00000 0.00358
Gd2 0.00309 0.00000 0.00352
Gd3 -0.00335 0.00000 0.00317
Gd4 -0.00011 0.00000 0.00197
Tl1 0.00135 0.00000 -0.00460
Tl2 -0.00025 0.00000 0.00697
Tl3 0.00103 0.00000 -0.00824
Tl4 -0.00164 0.00000 -0.00404

S2 moved by 0.00000 0.00000 0.01500
S1 -0.00024 0.00000 0.00231
S2 0.02062 0.00000 -0.03014
S3 0.00408 0.00000 0.00243
S4 -0.00107 0.00000 0.00009
S5 0.00082 0.00000 0.00178
S6 0.00065 0.00000 0.00203
S7 0.00745 0.00000 -0.00023
S8 -0.00073 0.00000 0.00298
S9 0.00007 0.00000 0.00279
S10 0.00071 0.00000 0.00134
S11 -0.00979 0.00000 -0.00081
S12 0.00062 0.00000 0.00046
S13 0.00087 0.00000 0.00103
S14 -0.00046 0.00000 0.00181
S15 -0.00091 0.00000 -0.00198
S16 0.00118 0.00000 0.00792
Sn1 -0.00255 0.00000 0.00438
Sn2 0.00089 0.00000 -0.00416
Sn3 -0.02002 0.00000 0.00925
Sn4 -0.00047 0.00000 -0.00148
Gd1 -0.00022 0.00000 -0.00348
Gd2 -0.00282 0.00000 -0.00368
Gd3 0.00267 0.00000 -0.00296
Gd4 -0.00057 0.00000 -0.00221
Tl1 -0.00105 0.00000 -0.00333
Tl2 0.00065 0.00000 0.00107
Tl3 -0.00145 0.00000 0.00804
Tl4 0.00108 0.00000 0.00476

S3 moved by -0.01420 -0.00482 0.00000
S1 -0.00294 0.00002 0.00071
S2 -0.00203 0.00012 -0.00065
S3 0.14300 0.01057 -0.05116
S4 0.00053 0.00006 -0.00010
S5 -0.01223 0.00063 -0.01486
S6 -0.00061 0.00000 -0.00079
S7 0.00164 0.00000 0.00156
S8 -0.01239 -0.00134 0.00987
S9 -0.00064 0.00013 0.00120
S10 0.00096 0.00032 0.00026
S11 -0.00101 -0.00007 -0.00249
S12 -0.00064 -0.00001 -0.00087
S13 0.00408 0.00064 0.00329
S14 0.00092 -0.00042 0.00120
S15 -0.00384 -0.00091 0.00379
S16 -0.00057 -0.00001 -0.00028
Sn1 -0.10003 -0.00067 0.06675
Sn2 0.00062 -0.00016 -0.00148
Sn3 0.00046 0.00000 -0.00358
Sn4 -0.00027 -0.00010 0.00117
Gd1 -0.01662 -0.00830 -0.01266
Gd2 0.00114 0.00002 0.00010
Gd3 -0.00079 0.00003 -0.00056
Gd4 0.00302 0.00003 0.00001
Tl1 -0.00017 0.00006 -0.00366
Tl2 0.00189 -0.00001 0.00429
Tl3 -0.00369 -0.00060 0.00019
Tl4 0.00019 -0.00001 -0.00123

S3 moved by 0.01420 0.00482 0.00000
S1 0.00298 -0.00001 -0.00040
S2 0.00066 -0.00011 0.00310
S3 -0.14302 -0.01033 0.05253
S4 -0.00045 -0.00006 -0.00025
S5 0.01197 -0.00068 0.01594
S6 0.00059 0.00001 0.00140
S7 0.00252 -0.00001 0.00095
S8 0.01099 0.00133 -0.00809
S9 0.00152 -0.00012 -0.00084
S10 -0.00013 -0.00032 -0.00070
S11 0.00197 0.00007 -0.00412
S12 -0.00072 0.00001 -0.00080
S13 -0.00315 -0.00068 0.00319
S14 -0.00087 0.00044 -0.00190
S15 0.00278 0.00100 -0.00641
S16 0.00023 0.00001 -0.00053
Sn1 0.10142 0.00027 -0.06430
Sn2 -0.00040 0.00012 0.00027
Sn3 -0.00319 0.00000 -0.00295
Sn4 0.00062 0.00010 0.00016
Gd1 0.01669 0.00852 0.01295
Gd2 -0.00090 -0.00002 -0.00020
Gd3 0.00010 -0.00003 0.00083
Gd4 -0.00366 -0.00003 -0.00021
Tl1 0.00056 -0.00006 -0.00431
Tl2 -0.00156 0.00001 0.00367
Tl3 0.00317 0.00054 -0.00098
Tl4 -0.00074 0.00001 0.00199

S3 moved by 0.00000 0.00000 -0.01500
S1 -0.00130 0.00000 0.00292
S2 -0.00309 0.00000 -0.00244
S3 -0.05460 0.00000 0.13948
S4 -0.00149 0.00000 -0.00639
S5 -0.01959 0.00000 -0.00966
S6 -0.00089 0.00000 -0.00337
S7 0.00175 0.00000 -0.00189
S8 0.00861 0.00000 -0.00068
S9 0.00160 0.00000 -0.00143
S10 -0.00110 0.00000 -0.00640
S11 -0.00120 0.00000 -0.00296
S12 0.00070 0.00000 -0.00532
S13 0.00544 0.00000 -0.01644
S14 0.00515 0.00000 -0.00797
S15 0.00201 0.00000 0.00031
S16 0.00065 0.00000 -0.00283
Sn1 0.06523 0.00000 -0.05986
Sn2 -0.00185 0.00000 -0.00072
Sn3 0.00214 0.00000 -0.00019
Sn4 -0.00020 0.00000 0.00771
Gd1 -0.00952 0.00000 -0.03304
Gd2 -0.00007 0.00000 0.00449
Gd3 -0.00001 0.00000 0.00647
Gd4 0.00494 0.00000 0.00235
Tl1 -0.00045 0.00000 0.00404
Tl2 -0.00023 0.00000 -0.00205
Tl3 -0.00075 0.00000 -0.00619
Tl4 -0.00188 0.00000 0.00204

S3 moved by 0.00000 0.00000 0.01500
S1 0.00137 0.00000 -0.00263
S2 0.00172 0.00000 0.00491
S3 0.05500 0.00000 -0.14189
S4 0.00159 0.00000 0.00608
S5 0.01944 0.00000 0.01047
S6 0.00088 0.00000 0.00400
S7 0.00240 0.00000 0.00444
S8 -0.00997 0.00000 0.00230
S9 -0.00075 0.00000 0.00179
S10 0.00195 0.00000 0.00602
S11 0.00216 0.00000 -0.00362
S12 -0.00206 0.00000 0.00369
S13 -0.00442 0.00000 0.02247
S14 -0.00523 0.00000 0.00744
S15 -0.00333 0.00000 -0.00271
S16 -0.00101 0.00000 0.00204
Sn1 -0.06475 0.00000 0.06501
Sn2 0.00218 0.00000 -0.00054
Sn3 -0.00487 0.00000 -0.00638
Sn4 0.00053 0.00000 -0.00643
Gd1 0.01025 0.00000 0.03517
Gd2 0.00032 0.00000 -0.00463
Gd3 -0.00066 0.00000 -0.00627
Gd4 -0.00561 0.00000 -0.00258
Tl1 0.00085 0.00000 -0.01203
Tl2 0.00062 0.00000 0.01009
Tl3 0.00006 0.00000 0.00516
Tl4 0.00134 0.00000 -0.00136

S5 moved by -0.01420 -0.00482 0.00000
S1 -0.02684 -0.00002 0.00314
S2 -0.00154 -0.00001 0.00030
S3 -0.01008 0.00067 -0.01988
S4 -0.00005 -0.00060 0.00053
S5 0.13068 0.02731 0.02323
S6 -0.00080 -0.00057 -0.01093
S7 0.00168 -0.00001 0.00049
S8 -0.01022 0.00053 -0.00026
S9 -0.00565 0.00014 -0.00166
S10 0.00750 -0.00486 0.00535
S11 -0.00017 0.00000 -0.00261
S12 0.00185 0.00034 -0.00167
S13 0.00188 0.00001 0.00159
S14 -0.01041 -0.00091 0.00869
S15 0.00168 -0.00078 0.00011
S16 -0.00299 -0.00002 -0.00018
Sn1 -0.00902 -0.00019 0.00648
Sn2 0.01406 0.00010 0.00455
Sn3 0.00030 0.00001 -0.00285
Sn4 -0.00659 0.00083 0.00071
Gd1 -0.04636 -0.01242 -0.00242
Gd2 0.00322 0.00004 0.00308
Gd3 0.00147 0.00007 -0.00339
Gd4 -0.03479 -0.00969 -0.01278
Tl1 -0.00029 0.00002 -0.00309
Tl2 0.00156 0.00002 0.00045
Tl3 0.00067 -0.00001 0.00238
Tl4 -0.00073 -0.00001 0.00063

S5 moved by 0.01420 0.00482 0.00000
S1 0.02729 0.00002 -0.00283
S2 0.00017 0.00001 0.00217
S3 0.01411 -0.00064 0.01710
S4 0.00018 0.00060 -0.00086
S5 -0.13017 -0.02699 -0.02325
S6 0.00075 0.00063 0.01163
S7 0.00247 0.00000 0.00206
S8 0.00893 -0.00053 0.00185
S9 0.00645 -0.00015 0.00204
S10 -0.00663 0.00478 -0.00587
S11 0.00113 0.00000 -0.00399
S12 -0.00323 -0.00032 0.00003
S13 -0.00088 0.00000 0.00503
S14 0.01027 0.00087 -0.00920
S15 -0.00303 0.00080 -0.00248
S16 0.00262 0.00002 -0.00060
Sn1 0.00613 0.00018 -0.00009
Sn2 -0.01363 -0.00011 -0.00583
Sn3 -0.00303 -0.00001 -0.00373
Sn4 0.00701 -0.00082 0.00064
Gd1 0.04401 0.01111 0.00255
Gd2 -0.00296 -0.00005 -0.00324
Gd3 -0.00220 -0.00007 0.00356
Gd4 0.03568 0.01070 0.01368
Tl1 0.00070 -0.00002 -0.00494
Tl2 -0.00113 -0.00002 0.00759
Tl3 -0.00122 0.00001 -0.00306
Tl4 0.00020 0.00001 0.00005

S5 moved by 0.00000 0.00000 -0.01500
S1 0.00061 0.00000 0.00730
S2 -0.00126 0.00000 -0.00015
S3 -0.01434 0.00000 -0.01135
S4 0.00207 0.00000 -0.00394
S5 0.02405 0.00000 0.06002
S6 -0.00462 0.00000 -0.00544
S7 0.00195 0.00000 -0.00117
S8 -0.00093 0.00000 0.00246
S9 -0.00198 0.00000 0.00145
S10 0.00399 0.00000 -0.01638
S11 0.00046 0.00000 -0.00429
S12 -0.00071 0.00000 -0.00282
S13 -0.00076 0.00000 -0.00022
S14 0.00188 0.00000 0.00370
S15 -0.00006 0.00000 -0.00971
S16 -0.00039 0.00000 -0.00050
Sn1 0.00350 0.00000 0.01100
Sn2 0.00173 0.00000 -0.00548
Sn3 -0.00060 0.00000 -0.00122
Sn4 0.00241 0.00000 0.00667
Gd1 0.00036 0.00000 -0.01486
Gd2 0.00257 0.00000 0.00261
Gd3 -0.00232 0.00000 -0.00141
Gd4 -0.01648 0.00000 -0.02339
Tl1 0.00005 0.00000 -0.00015
Tl2 -0.00041 0.00000 0.00243
Tl3 0.00047 0.00000 0.00188
Tl4 -0.00125 0.00000 0.00296

S5 moved by 0.00000 0.00000 0.01500
S1 -0.00060 0.00000 -0.00693
S2 -0.00011 0.00000 0.00261
S3 0.01818 0.00000 0.00878
S4 -0.00200 0.00000 0.00362
S5 -0.02491 0.00000 -0.05911
S6 0.00467 0.00000 0.00612
S7 0.00221 0.00000 0.00370
S8 -0.00038 0.00000 -0.00080
S9 0.00284 0.00000 -0.00108
S10 -0.00320 0.00000 0.01620
S11 0.00050 0.00000 -0.00231
S12 -0.00065 0.00000 0.00116
S13 0.00169 0.00000 0.00680
S14 -0.00186 0.00000 -0.00436
S15 -0.00128 0.00000 0.00706
S16 0.00005 0.00000 -0.00031
Sn1 -0.00610 0.00000 -0.00443
Sn2 -0.00141 0.00000 0.00418
Sn3 -0.00214 0.00000 -0.00533
Sn4 -0.00206 0.00000 -0.00529
Gd1 0.00011 0.00000 0.01483
Gd2 -0.00233 0.00000 -0.00273
Gd3 0.00162 0.00000 0.00169
Gd4 0.01634 0.00000 0.02302
Tl1 0.00034 0.00000 -0.00785
Tl2 0.00079 0.00000 0.00557
Tl3 -0.00101 0.00000 -0.00259
Tl4 0.00070 0.00000 -0.00223

S6 moved by -0.01420 -0.00482 0.00000
S1 0.00322 -0.00055 0.00311
S2 -0.00093 0.00003 0.00062
S3 0.00148 0.00000 -0.00211
S4 -0.00364 -0.00012 0.00134
S5 -0.00092 -0.00059 -0.00402
S6 0.12063 0.02661 -0.00536
S7 0.00297 -0.00042 -0.00363
S8 -0.00167 0.00006 0.00176
S9 -0.01550 -0.00208 0.01220
S10 -0.01807 -0.00269 -0.00220
S11 0.00061 -0.00001 -0.00368
S12 -0.00213 -0.00381 0.00867
S13 0.00053 0.00002 0.00339
S14 -0.00740 -0.00034 -0.00019
S15 -0.00052 0.00001 -0.00166
S16 -0.01043 -0.00088 -0.00213
Sn1 -0.00152 0.00002 0.00419
Sn2 0.00328 0.00016 -0.00734
Sn3 -0.00015 0.00003 -0.00153
Sn4 -0.04883 0.00004 0.01655
Gd1 0.00415 -0.00015 0.00346
Gd2 -0.01753 -0.00705 -0.00920
Gd3 0.00773 -0.00015 -0.00204
Gd4 -0.01604 -0.00808 -0.00897
Tl1 0.00148 -0.00004 -0.00538
Tl2 0.00016 0.00001 0.00376
Tl3 0.00010 0.00000 -0.00012
Tl4 -0.00107 -0.00001 0.00054

S6 moved by 0.01420 0.00482 0.00000
S1 -0.00318 0.00053 -0.00275
S2 -0.00043 -0.00003 0.00186
S3 0.00267 0.00000 -0.00043
S4 0.00383 0.00012 -0.00168
S5 0.00064 0.00062 0.00477
S6 -0.11748 -0.02708 0.00360
S7 0.00118 0.00045 0.00620
S8 0.00030 -0.00007 -0.00014
S9 0.01650 0.00225 -0.01200
S10 0.01850 0.00253 0.00166
S11 0.00035 0.00001 -0.00290
S12 0.00079 0.00369 -0.01021
S13 0.00043 -0.00002 0.00321
S14 0.00742 0.00035 -0.00043
S15 -0.00085 -0.00001 -0.00080
S16 0.01024 0.00089 0.00142
Sn1 -0.00122 -0.00002 0.00238
Sn2 -0.00288 -0.00018 0.00607
Sn3 -0.00260 -0.00003 -0.00505
Sn4 0.04580 0.00019 -0.01333
Gd1 -0.00392 0.00015 -0.00328
Gd2 0.01802 0.00764 0.00970
Gd3 -0.00844 0.00014 0.00226
Gd4 0.01524 0.00783 0.00872
Tl1 -0.00108 0.00004 -0.00263
Tl2 0.00024 0.00000 0.00424
Tl3 -0.00064 0.00000 -0.00059
Tl4 0.00054 0.00001 0.00016

S6 moved by 0.00000 0.00000 -0.01500
S1 0.00919 0.00000 -0.00992
S2 -0.00138 0.00000 -0.00048
S3 0.00092 0.00000 -0.00496
S4 0.00132 0.00000 0.00319
S5 -0.01218 0.00000 -0.00542
S6 -0.00448 0.00000 0.12828
S7 0.00046 0.00000 -0.00641
S8 -0.00018 0.00000 0.00077
S9 0.00983 0.00000 0.00274
S10 -0.00738 0.00000 0.00710
S11 0.00018 0.00000 -0.00802
S12 0.01514 0.00000 -0.01717
S13 0.00021 0.00000 0.00037
S14 -0.00011 0.00000 0.00209
S15 -0.00053 0.00000 -0.00336
S16 -0.00963 0.00000 0.00360
Sn1 -0.00113 0.00000 0.00751
Sn2 -0.00404 0.00000 -0.00221
Sn3 0.00106 0.00000 0.00093
Sn4 0.01550 0.00000 -0.03089
Gd1 0.00500 0.00000 -0.00037
Gd2 -0.00977 0.00000 -0.03423
Gd3 0.00230 0.00000 -0.00766
Gd4 -0.00691 0.00000 -0.03997
Tl1 -0.00272 0.00000 -0.00079
Tl2 -0.00015 0.00000 0.00961
Tl3 -0.00016 0.00000 0.00193
Tl4 -0.00037 0.00000 0.00375

S6 moved by 0.00000 0.00000 0.01500
S1 -0.00898 0.00000 0.01004
S2 0.00002 0.00000 0.00294
S3 0.00323 0.00000 0.00241
S4 -0.00121 0.00000 -0.00352
S5 0.01164 0.00000 0.00614
S6 0.00507 0.00000 -0.12686
S7 0.00373 0.00000 0.00901
S8 -0.00115 0.00000 0.00088
S9 -0.00890 0.00000 -0.00231
S10 0.00839 0.00000 -0.00737
S11 0.00079 0.00000 0.00142
S12 -0.01665 0.00000 0.01573
S13 0.00074 0.00000 0.00621
S14 0.00015 0.00000 -0.00269
S15 -0.00084 0.00000 0.00089
S16 0.00927 0.00000 -0.00445
Sn1 -0.00160 0.00000 -0.00093
Sn2 0.00431 0.00000 0.00091
Sn3 -0.00382 0.00000 -0.00747
Sn4 -0.01624 0.00000 0.03238
Gd1 -0.00473 0.00000 0.00043
Gd2 0.01082 0.00000 0.03485
Gd3 -0.00302 0.00000 0.00786
Gd4 0.00586 0.00000 0.03789
Tl1 0.00312 0.00000 -0.00721
Tl2 0.00054 0.00000 -0.00155
Tl3 -0.00039 0.00000 -0.00263
Tl4 -0.00016 0.00000 -0.00303

S8 moved by -0.01420 -0.00482 0.00000
S1 -0.01285 -0.00210 0.00653
S2 0.00053 0.00003 0.00128
S3 -0.00956 -0.00130 0.00749
S4 -0.00046 0.00008 -0.00156
S5 -0.00971 0.00052 0.00014
S6 -0.00098 0.00007 0.00077
S7 0.00212 -0.00001 -0.00005
S8 0.10136 0.02768 -0.01984
S9 -0.00203 0.00014 0.01328
S10 -0.00221 -0.00033 -0.00260
S11 0.00179 0.00015 -0.00747
S12 -0.00180 0.00001 -0.00144
S13 -0.00084 0.00015 0.00457
S14 -0.00148 -0.00373 -0.01531
S15 -0.00576 -0.00079 -0.00005
S16 0.00236 0.00033 -0.00038
Sn1 0.00105 -0.00103 0.00126
Sn2 -0.03764 -0.01810 0.02809
Sn3 -0.00325 0.00006 -0.00142
Sn4 0.00281 0.00009 0.00223
Gd1 -0.01352 -0.00211 -0.00767
Gd2 0.00078 0.00006 -0.00141
Gd3 -0.00474 -0.00007 0.00405
Gd4 0.00584 0.00006 -0.00455
Tl1 0.00034 0.00002 -0.00371
Tl2 -0.01265 0.00026 -0.00094
Tl3 -0.00071 -0.00012 -0.00197
Tl4 0.00120 -0.00001 0.00069

S8 moved by 0.01420 0.00482 0.00000
S1 0.01265 0.00198 -0.00618
S2 -0.00189 -0.00002 0.00119
S3 0.01383 0.00137 -0.01011
S4 0.00055 -0.00008 0.00124
S5 0.00945 -0.00054 0.00067
S6 0.00099 -0.00006 -0.00014
S7 0.00203 0.00001 0.00256
S8 -0.10397 -0.02664 0.02013
S9 0.00293 -0.00006 -0.01296
S10 0.00306 0.00034 0.00224
S11 -0.00082 -0.00014 0.00086
S12 0.00045 -0.00002 -0.00021
S13 0.00177 -0.00016 0.00199
S14 0.00143 0.00378 0.01478
S15 0.00447 0.00082 -0.00244
S16 -0.00272 -0.00033 -0.00043
Sn1 -0.00371 0.00106 0.00529
Sn2 0.03800 0.01683 -0.02818
Sn3 0.00051 -0.00006 -0.00512
Sn4 -0.00249 -0.00009 -0.00094
Gd1 0.01544 0.00216 0.00838
Gd2 -0.00055 -0.00006 0.00134
Gd3 0.00409 0.00006 -0.00378
Gd4 -0.00660 -0.00005 0.00428
Tl1 0.00005 -0.00002 -0.00430
Tl2 0.01261 -0.00022 0.00853
Tl3 0.00018 0.00012 0.00127
Tl4 -0.00174 0.00001 0.00004

S8 moved by 0.00000 0.00000 -0.01500
S1 -0.00272 0.00000 0.00687
S2 -0.00084 0.00000 -0.00093
S3 0.01159 0.00000 -0.00272
S4 -0.00175 0.00000 -0.00346
S5 -0.00128 0.00000 0.00203
S6 0.00099 0.00000 0.00025
S7 0.00212 0.00000 -0.00325
S8 -0.02109 0.00000 0.12170
S9 0.01327 0.00000 -0.02065
S10 -0.00133 0.00000 -0.00079
S11 0.00159 0.00000 -0.00772
S12 -0.00003 0.00000 -0.00301
S13 0.00085 0.00000 0.00021
S14 -0.00986 0.00000 -0.01671
S15 -0.00112 0.00000 -0.00253
S16 0.00073 0.00000 -0.00240
Sn1 -0.00039 0.00000 0.00374
Sn2 0.02906 0.00000 -0.06770
Sn3 -0.00137 0.00000 0.00157
Sn4 0.00058 0.00000 0.00383
Gd1 -0.00663 0.00000 -0.01697
Gd2 -0.00319 0.00000 0.00629
Gd3 -0.00040 0.00000 0.00565
Gd4 -0.00082 0.00000 -0.00420
Tl1 0.00007 0.00000 0.00006
Tl2 -0.00783 0.00000 -0.00135
Tl3 -0.00009 0.00000 -0.00071
Tl4 -0.00012 0.00000 0.00292

S8 moved by 0.00000 0.00000 0.01500
S1 0.00284 0.00000 -0.00651
S2 -0.00053 0.00000 0.00338
S3 -0.00738 0.00000 0.00026
S4 0.00183 0.00000 0.00310
S5 0.00094 0.00000 -0.00123
S6 -0.00101 0.00000 0.00036
S7 0.00204 0.00000 0.00576
S8 0.02126 0.00000 -0.12154
S9 -0.01263 0.00000 0.02143
S10 0.00216 0.00000 0.00039
S11 -0.00061 0.00000 0.00113
S12 -0.00133 0.00000 0.00134
S13 0.00013 0.00000 0.00636
S14 0.01007 0.00000 0.01620
S15 -0.00022 0.00000 0.00004
S16 -0.00106 0.00000 0.00158
Sn1 -0.00231 0.00000 0.00283
Sn2 -0.03039 0.00000 0.06752
Sn3 -0.00135 0.00000 -0.00811
Sn4 -0.00023 0.00000 -0.00250
Gd1 0.00709 0.00000 0.01699
Gd2 0.00342 0.00000 -0.00639
Gd3 -0.00030 0.00000 -0.00533
Gd4 0.00014 0.00000 0.00402
Tl1 0.00033 0.00000 -0.00804
Tl2 0.00797 0.00000 0.00924
Tl3 -0.00042 0.00000 -0.00009
Tl4 -0.00042 0.00000 -0.00219

S9 moved by -0.01420 -0.00482 0.00000
S1 -0.00121 -0.00223 -0.01198
S2 -0.00011 -0.00012 0.00157
S3 0.00099 0.00012 -0.00016
S4 -0.00235 0.00011 -0.00307
S5 -0.00624 0.00015 -0.00190
S6 -0.01607 -0.00221 0.00923
S7 0.00263 0.00032 0.00272
S8 -0.00318 0.00008 0.01304
S9 0.06333 0.03293 -0.04065
S10 -0.00556 -0.00047 -0.00086
S11 0.00067 -0.00004 -0.00364
S12 -0.00331 -0.00035 0.00084
S13 -0.00002 -0.00001 0.00353
S14 -0.01809 -0.00253 0.00713
S15 -0.00162 -0.00002 -0.00097
S16 0.00691 -0.00475 -0.00387
Sn1 0.00056 0.00008 0.00286
Sn2 -0.02186 -0.01764 0.01949
Sn3 -0.00286 -0.00001 -0.00361
Sn4 0.00783 -0.00036 -0.00005
Gd1 0.00691 0.00001 -0.00441
Gd2 -0.00652 -0.00194 0.00586
Gd3 -0.00729 -0.00052 0.00635
Gd4 0.00801 -0.00066 0.00205
Tl1 0.00089 0.00000 -0.00344
Tl2 -0.00208 0.00005 0.00558
Tl3 -0.00053 0.00000 -0.00147
Tl4 0.00018 -0.00001 -0.00017

S9 moved by 0.01420 0.00482 0.00000
S1 0.00140 0.00217 0.01235
S2 -0.00125 0.00012 0.00089
S3 0.00315 -0.00012 -0.00238
S4 0.00247 -0.00013 0.00277
S5 0.00586 -0.00014 0.00266
S6 0.01593 0.00211 -0.00850
S7 0.00154 -0.00032 -0.00017
S8 0.00179 -0.00013 -0.01148
S9 -0.06306 -0.03386 0.04116
S10 0.00638 0.00047 0.00049
S11 0.00029 0.00004 -0.00295
S12 0.00196 0.00032 -0.00246
S13 0.00099 0.00001 0.00308
S14 0.01848 0.00269 -0.00779
S15 0.00026 0.00002 -0.00150
S16 -0.00722 0.00489 0.00293
Sn1 -0.00330 -0.00008 0.00371
Sn2 0.02211 0.01854 -0.02131
Sn3 0.00011 0.00001 -0.00295
Sn4 -0.00755 0.00034 0.00134
Gd1 -0.00660 -0.00002 0.00456
Gd2 0.00674 0.00192 -0.00582
Gd3 0.00757 0.00058 -0.00563
Gd4 -0.00934 0.00060 -0.00246
Tl1 -0.00049 0.00000 -0.00460
Tl2 0.00249 -0.00005 0.00241
Tl3 0.00000 0.00000 0.00077
Tl4 -0.00072 0.00001 0.00088

S9 moved by 0.00000 0.00000 -0.01500
S1 -0.00875 0.00000 -0.01156
S2 -0.00114 0.00000 -0.00136
S3 0.00316 0.00000 -0.00287
S4 -0.00185 0.00000 -0.00157
S5 -0.00213 0.00000 0.00167
S6 0.01279 0.00000 0.00276
S7 0.00159 0.00000 -0.00491
S8 0.01337 0.00000 -0.02046
S9 -0.04316 0.00000 0.14572
S10 0.00113 0.00000 0.00391
S11 0.00083 0.00000 -0.00748
S12 0.00185 0.00000 -0.00142
S13 0.00064 0.00000 0.00019
S14 0.00195 0.00000 0.00697
S15 -0.00032 0.00000 -0.00275
S16 -0.00603 0.00000 -0.01659
Sn1 -0.00117 0.00000 0.00588
Sn2 0.02121 0.00000 -0.07239
Sn3 -0.00097 0.00000 0.00251
Sn4 -0.00264 0.00000 -0.00086
Gd1 -0.00205 0.00000 -0.00504
Gd2 0.00264 0.00000 -0.01623
Gd3 0.00629 0.00000 -0.00592
Gd4 0.00322 0.00000 -0.01337
Tl1 0.00007 0.00000 -0.00074
Tl2 0.00059 0.00000 0.01005
Tl3 -0.00041 0.00000 0.00277
Tl4 -0.00072 0.00000 0.00310

S9 moved by 0.00000 0.00000 0.01500
S1 0.00859 0.00000 0.01170
S2 -0.00022 0.00000 0.00383
S3 0.00100 0.00000 0.00036
S4 0.00193 0.00000 0.00126
S5 0.00178 0.00000 -0.00086
S6 -0.01276 0.00000 -0.00228
S7 0.00259 0.00000 0.00751
S8 -0.01436 0.00000 0.02161
S9 0.04339 0.00000 -0.14430
S10 -0.00030 0.00000 -0.00433
S11 0.00013 0.00000 0.00091
S12 -0.00325 0.00000 -0.00025
S13 0.00032 0.00000 0.00642
S14 -0.00212 0.00000 -0.00750
S15 -0.00104 0.00000 0.00029
S16 0.00580 0.00000 0.01599
Sn1 -0.00156 0.00000 0.00067
Sn2 -0.01958 0.00000 0.06896
Sn3 -0.00181 0.00000 -0.00909
Sn4 0.00296 0.00000 0.00220
Gd1 0.00229 0.00000 0.00507
Gd2 -0.00316 0.00000 0.01761
Gd3 -0.00674 0.00000 0.00638
Gd4 -0.00406 0.00000 0.01307
Tl1 0.00033 0.00000 -0.00728
Tl2 -0.00019 0.00000 -0.00205
Tl3 -0.00014 0.00000 -0.00347
Tl4 0.00019 0.00000 -0.00240

S11 moved by -0.01420 -0.00482 0.00000
S1 -0.00024 -0.00048 0.00065
S2 -0.00698 -0.00163 0.01085
S3 0.00059 -0.00007 -0.00284
S4 -0.00110 0.00004 -0.00043
S5 -0.00082 0.00000 0.00038
S6 0.00013 0.00000 0.00003
S7 0.00568 0.00066 -0.00332
S8 0.00063 0.00015 0.00187
S9 0.00061 -0.00004 0.00052
S10 -0.00007 0.00000 -0.00034
S11 0.05922 0.00728 -0.05484
S12 -0.00198 0.00016 -0.00117
S13 -0.00653 -0.00027 0.00502
S14 0.00004 0.00002 -0.00006
S15 -0.00241 0.00001 -0.00085
S16 0.00118 0.00001 0.00077
Sn1 0.00270 0.00003 0.00312
Sn2 0.00004 0.00000 -0.00136
Sn3 -0.04485 -0.00082 0.04497
Sn4 0.00142 -0.00004 0.00061
Gd1 0.00016 0.00001 0.00076
Gd2 -0.00095 -0.00002 0.00000
Gd3 0.00027 0.00000 -0.00128
Gd4 -0.00001 -0.00001 -0.00030
Tl1 0.00583 -0.00006 -0.00294
Tl2 -0.00078 -0.00268 0.00204
Tl3 0.00484 0.00003 0.00159
Tl4 -0.01662 -0.00226 -0.00344

S11 moved by 0.01420 0.00482 0.00000
S1 0.00035 0.00047 -0.00038
S2 0.00572 0.00168 -0.00852
S3 0.00357 0.00007 0.00035
S4 0.00119 -0.00003 0.00009
S5 0.00048 0.00000 0.00042
S6 -0.00013 0.00001 0.00061
S7 -0.00155 -0.00066 0.00600
S8 -0.00199 -0.00014 -0.00022
S9 0.00023 0.00004 -0.00014
S10 0.00094 0.00001 -0.00004
S11 -0.05789 -0.00679 0.05030
S12 0.00064 -0.00016 -0.00048
S13 0.00752 0.00027 0.00159
S14 -0.00006 -0.00002 -0.00056
S15 0.00104 -0.00001 -0.00160
S16 -0.00157 0.00000 -0.00155
Sn1 -0.00547 -0.00003 0.00340
Sn2 0.00033 0.00000 0.00008
Sn3 0.04235 0.00052 -0.05317
Sn4 -0.00111 0.00004 0.00066
Gd1 0.00008 -0.00001 -0.00064
Gd2 0.00122 0.00002 -0.00018
Gd3 -0.00092 0.00000 0.00151
Gd4 -0.00069 0.00001 0.00007
Tl1 -0.00541 0.00006 -0.00502
Tl2 0.00112 0.00270 0.00598
Tl3 -0.00536 -0.00003 -0.00231
Tl4 0.01536 0.00199 0.00377

S11 moved by 0.00000 0.00000 -0.01500
S1 0.00359 0.00000 -0.00979
S2 0.00454 0.00000 -0.00129
S3 0.00293 0.00000 -0.00095
S4 0.00020 0.00000 -0.00155
S5 0.00055 0.00000 -0.00060
S6 -0.00043 0.00000 -0.00441
S7 0.00191 0.00000 -0.01851
S8 -0.00508 0.00000 -0.00362
S9 0.00007 0.00000 -0.00401
S10 0.00019 0.00000 -0.00330
S11 -0.05734 0.00000 0.16939
S12 -0.00204 0.00000 -0.00389
S13 -0.00132 0.00000 0.00781
S14 -0.00010 0.00000 -0.00324
S15 0.00170 0.00000 0.00103
S16 0.00165 0.00000 -0.00390
Sn1 -0.00429 0.00000 0.00049
Sn2 0.00295 0.00000 0.00597
Sn3 0.06139 0.00000 -0.12981
Sn4 0.00065 0.00000 0.00567
Gd1 0.00126 0.00000 0.00274
Gd2 -0.00223 0.00000 0.00810
Gd3 -0.00117 0.00000 0.00447
Gd4 -0.00370 0.00000 0.00516
Tl1 -0.00036 0.00000 -0.00535
Tl2 0.00053 0.00000 0.00219
Tl3 0.00192 0.00000 -0.00426
Tl4 -0.00797 0.00000 -0.01456

S11 moved by 0.00000 0.00000 0.01500
S1 -0.00350 0.00000 0.01012
S2 -0.00566 0.00000 0.00369
S3 0.00121 0.00000 -0.00161
S4 -0.00010 0.00000 0.00126
S5 -0.00091 0.00000 0.00138
S6 0.00039 0.00000 0.00503
S7 0.00200 0.00000 0.02040
S8 0.00371 0.00000 0.00523
S9 0.00079 0.00000 0.00438
S10 0.00066 0.00000 0.00293
S11 0.05390 0.00000 -0.16840
S12 0.00069 0.00000 0.00226
S13 0.00231 0.00000 -0.00124
S14 0.00009 0.00000 0.00260
S15 -0.00312 0.00000 -0.00350
S16 -0.00198 0.00000 0.00311
Sn1 0.00157 0.00000 0.00615
Sn2 -0.00264 0.00000 -0.00726
Sn3 -0.05936 0.00000 0.11600
Sn4 -0.00030 0.00000 -0.00440
Gd1 -0.00100 0.00000 -0.00260
Gd2 0.00242 0.00000 -0.00818
Gd3 0.00048 0.00000 -0.00423
Gd4 0.00304 0.00000 -0.00537
Tl1 0.00068 0.00000 -0.00272
Tl2 -0.00015 0.00000 0.00624
Tl3 -0.00244 0.00000 0.00356
Tl4 0.00722 0.00000 0.01518

Sn1 moved by -0.01420 -0.00482 0.00000
S1 0.00294 -0.00010 0.00210
S2 0.00159 -0.00006 0.00235
S3 -0.10072 -0.00026 0.06229
S4 0.00052 -0.00019 0.00240
S5 -0.00775 -0.00019 0.00491
S6 -0.00016 0.00003 0.00054
S7 0.00390 0.00000 -0.00205
S8 0.00172 -0.00105 0.00173
S9 0.00236 0.00008 0.00037
S10 -0.00106 -0.00001 -0.00060
S11 0.00457 0.00003 -0.00606
S12 -0.00256 0.00006 -0.00081
S13 -0.04315 -0.00054 -0.05461
S14 0.00122 0.00003 -0.00263
S15 -0.12080 -0.03391 -0.01911
S16 0.00148 0.00001 -0.00112
Sn1 0.28233 0.03676 0.00310
Sn2 -0.00510 0.00027 -0.00002
Sn3 -0.00514 0.00002 -0.00063
Sn4 0.00189 -0.00001 0.00010
Gd1 0.01084 -0.00023 0.01353
Gd2 -0.00033 0.00001 0.00148
Gd3 -0.00192 0.00000 0.00097
Gd4 -0.00085 -0.00001 -0.00390
Tl1 0.00103 -0.00002 -0.00933
Tl2 -0.00992 0.00013 0.00194
Tl3 -0.01361 -0.00071 -0.00829
Tl4 -0.00335 -0.00016 0.01138

Sn1 moved by 0.01420 0.00482 0.00000
S1 -0.00286 0.00010 -0.00179
S2 -0.00294 0.00006 0.00014
S3 0.10073 0.00069 -0.06075
S4 -0.00042 0.00019 -0.00272
S5 0.00741 0.00019 -0.00418
S6 0.00014 -0.00002 0.00009
S7 0.00025 0.00000 0.00458
S8 -0.00304 0.00104 -0.00009
S9 -0.00150 -0.00008 0.00000
S10 0.00191 0.00002 0.00020
S11 -0.00360 -0.00003 -0.00052
S12 0.00120 -0.00006 -0.00083
S13 0.04399 0.00080 0.05962
S14 -0.00123 -0.00004 0.00199
S15 0.12273 0.03779 0.01730
S16 -0.00184 -0.00001 0.00033
Sn1 -0.28388 -0.04129 0.00047
Sn2 0.00543 -0.00027 -0.00127
Sn3 0.00239 -0.00002 -0.00595
Sn4 -0.00155 0.00001 0.00120
Gd1 -0.01060 0.00023 -0.01337
Gd2 0.00058 -0.00001 -0.00161
Gd3 0.00124 0.00000 -0.00074
Gd4 0.00019 0.00001 0.00366
Tl1 -0.00064 0.00001 0.00133
Tl2 0.01024 -0.00013 0.00607
Tl3 0.01289 0.00066 0.00745
Tl4 0.00278 0.00017 -0.01063

Sn1 moved by 0.00000 0.00000 -0.01500
S1 0.00110 0.00000 -0.00236
S2 0.00115 0.00000 0.00014
S3 0.06970 0.00000 -0.06305
S4 0.00143 0.00000 0.00706
S5 0.00326 0.00000 0.00800
S6 0.00093 0.00000 0.00451
S7 0.00240 0.00000 0.00435
S8 -0.00280 0.00000 0.00130
S9 -0.00004 0.00000 0.00280
S10 0.00078 0.00000 0.00558
S11 0.00032 0.00000 -0.00614
S12 -0.00263 0.00000 0.00401
S13 -0.05365 0.00000 -0.12318
S14 -0.00185 0.00000 0.00389
S15 -0.01664 0.00000 -0.01425
S16 -0.00064 0.00000 0.00166
Sn1 0.00446 0.00000 0.20625
Sn2 0.00175 0.00000 -0.00396
Sn3 -0.00416 0.00000 -0.00532
Sn4 0.00067 0.00000 -0.00731
Gd1 0.00733 0.00000 -0.01633
Gd2 0.00048 0.00000 -0.00512
Gd3 -0.00120 0.00000 -0.00504
Gd4 -0.00788 0.00000 -0.00445
Tl1 0.00157 0.00000 -0.01985
Tl2 -0.00095 0.00000 0.00944
Tl3 -0.01133 0.00000 0.01774
Tl4 0.00641 0.00000 -0.00036

Sn1 moved by 0.00000 0.00000 0.01500
S1 -0.00108 0.00000 0.00271
S2 -0.00253 0.00000 0.00232
S3 -0.06874 0.00000 0.06182
S4 -0.00132 0.00000 -0.00741
S5 -0.00368 0.00000 -0.00743
S6 -0.00098 0.00000 -0.00393
S7 0.00174 0.00000 -0.00184
S8 0.00145 0.00000 0.00040
S9 0.00086 0.00000 -0.00241
S10 0.00008 0.00000 -0.00603
S11 0.00062 0.00000 -0.00048
S12 0.00128 0.00000 -0.00568
S13 0.05002 0.00000 0.12268
S14 0.00187 0.00000 -0.00451
S15 0.01420 0.00000 0.01126
S16 0.00028 0.00000 -0.00246
Sn1 0.00184 0.00000 -0.19326
Sn2 -0.00137 0.00000 0.00261
Sn3 0.00146 0.00000 -0.00123
Sn4 -0.00032 0.00000 0.00867
Gd1 -0.00743 0.00000 0.01645
Gd2 -0.00022 0.00000 0.00502
Gd3 0.00050 0.00000 0.00527
Gd4 0.00741 0.00000 0.00427
Tl1 -0.00120 0.00000 0.01188
Tl2 0.00129 0.00000 -0.00147
Tl3 0.01083 0.00000 -0.01832
Tl4 -0.00689 0.00000 0.00109

Sn2 moved by -0.01420 -0.00482 0.00000
S1 -0.07441 -0.00087 -0.03084
S2 -0.00151 0.00003 0.00056
S3 0.00258 -0.00014 -0.00317
S4 0.00212 0.00002 0.00368
S5 0.01364 0.00011 0.00190
S6 0.00307 0.00017 -0.00366
S7 0.00163 -0.00010 0.00162
S8 -0.03856 -0.01679 0.02854
S9 -0.02144 -0.01854 0.01963
S10 0.00811 -0.00035 0.00245
S11 0.00033 0.00000 -0.00063
S12 0.00197 0.00008 -0.00120
S13 0.00174 -0.00004 0.00285
S14 -0.04564 -0.00016 -0.01447
S15 0.00171 0.00020 -0.00184
S16 -0.00696 0.00083 -0.00253
Sn1 -0.00662 0.00027 0.00475
Sn2 0.19790 0.03427 -0.00808
Sn3 0.00035 -0.00001 -0.00375
Sn4 -0.00782 0.00015 -0.00204
Gd1 -0.02384 0.00024 0.01179
Gd2 -0.00261 0.00099 0.00567
Gd3 0.01305 -0.00012 -0.01736
Gd4 -0.02633 -0.00007 0.01433
Tl1 -0.00021 -0.00001 -0.00489
Tl2 0.00871 -0.00022 -0.00565
Tl3 0.00020 0.00007 0.00211
Tl4 -0.00121 0.00000 0.00026

Sn2 moved by 0.01420 0.00482 0.00000
S1 0.06990 0.00112 0.02870
S2 0.00014 -0.00002 0.00192
S3 0.00156 0.00014 0.00065
S4 -0.00204 -0.00002 -0.00401
S5 -0.01405 -0.00010 -0.00108
S6 -0.00308 -0.00016 0.00425
S7 0.00252 0.00010 0.00093
S8 0.03708 0.01814 -0.02770
S9 0.02254 0.01764 -0.01894
S10 -0.00726 0.00036 -0.00285
S11 0.00063 0.00000 -0.00592
S12 -0.00333 -0.00009 -0.00044
S13 -0.00079 0.00004 0.00375
S14 0.04898 -0.00001 0.01562
S15 -0.00307 -0.00020 -0.00062
S16 0.00664 -0.00082 0.00171
Sn1 0.00390 -0.00027 0.00180
Sn2 -0.19643 -0.03480 0.00796
Sn3 -0.00308 0.00001 -0.00283
Sn4 0.00814 -0.00015 0.00332
Gd1 0.02428 -0.00021 -0.01165
Gd2 0.00288 -0.00100 -0.00584
Gd3 -0.01376 0.00014 0.01764
Gd4 0.02543 0.00004 -0.01453
Tl1 0.00060 0.00001 -0.00313
Tl2 -0.00827 0.00021 0.01365
Tl3 -0.00074 -0.00007 -0.00281
Tl4 0.00067 0.00000 0.00045

Sn2 moved by 0.00000 0.00000 -0.01500
S1 -0.03001 0.00000 -0.03622
S2 -0.00044 0.00000 0.00475
S3 0.00111 0.00000 -0.00134
S4 0.00321 0.00000 0.00320
S5 0.00531 0.00000 -0.00442
S6 -0.00705 0.00000 -0.00127
S7 0.00154 0.00000 0.00835
S8 0.02982 0.00000 -0.06738
S9 0.02135 0.00000 -0.06947
S10 0.00116 0.00000 -0.00171
S11 -0.00028 0.00000 0.00334
S12 -0.00235 0.00000 0.00235
S13 0.00050 0.00000 0.00832
S14 -0.01546 0.00000 -0.03192
S15 -0.00169 0.00000 0.00087
S16 -0.00021 0.00000 0.00556
Sn1 -0.00069 0.00000 0.00000
Sn2 -0.00851 0.00000 0.20326
Sn3 -0.00078 0.00000 -0.01128
Sn4 0.00299 0.00000 -0.00245
Gd1 0.00780 0.00000 0.02212
Gd2 0.00870 0.00000 -0.01433
Gd3 -0.01488 0.00000 -0.01339
Gd4 0.00602 0.00000 0.02162
Tl1 0.00058 0.00000 -0.00978
Tl2 -0.00777 0.00000 -0.01043
Tl3 0.00033 0.00000 -0.00487
Tl4 -0.00030 0.00000 -0.00347

Sn2 moved by 0.00000 0.00000 0.01500
S1 0.02931 0.00000 0.03652
S2 -0.00092 0.00000 -0.00228
S3 0.00297 0.00000 -0.00116
S4 -0.00314 0.00000 -0.00351
S5 -0.00565 0.00000 0.00524
S6 0.00711 0.00000 0.00186
S7 0.00262 0.00000 -0.00580
S8 -0.02966 0.00000 0.06785
S9 -0.02180 0.00000 0.07188
S10 -0.00031 0.00000 0.00134
S11 0.00124 0.00000 -0.00989
S12 0.00100 0.00000 -0.00398
S13 0.00045 0.00000 -0.00175
S14 0.01607 0.00000 0.03137
S15 0.00036 0.00000 -0.00335
S16 -0.00013 0.00000 -0.00640
Sn1 -0.00202 0.00000 0.00657
Sn2 0.00874 0.00000 -0.20537
Sn3 -0.00195 0.00000 0.00470
Sn4 -0.00267 0.00000 0.00372
Gd1 -0.00761 0.00000 -0.02198
Gd2 -0.00847 0.00000 0.01415
Gd3 0.01434 0.00000 0.01371
Gd4 -0.00667 0.00000 -0.02189
Tl1 -0.00018 0.00000 0.00176
Tl2 0.00808 0.00000 0.01832
Tl3 -0.00086 0.00000 0.00417
Tl4 -0.00025 0.00000 0.00418

Gd1 moved by -0.01420 -0.00482 0.00000
S1 0.01012 -0.00021 -0.00313
S2 -0.00053 -0.00001 0.00155
S3 -0.01452 -0.00847 -0.01076
S4 -0.00526 -0.00008 0.00131
S5 -0.04411 -0.01112 0.00053
S6 0.00402 -0.00015 0.00490
S7 0.00309 0.00001 0.00145
S8 -0.01601 -0.00214 -0.00604
S9 0.00716 0.00001 -0.00189
S10 -0.00618 -0.00192 -0.00288
S11 0.00052 0.00001 -0.00223
S12 0.00000 0.00006 0.00232
S13 -0.00060 -0.00002 0.00548
S14 -0.01799 -0.00768 0.00985
S15 -0.00269 -0.00004 -0.00400
S16 0.00290 0.00005 -0.00272
Sn1 0.00925 -0.00022 0.01028
Sn2 -0.02396 0.00023 0.00675
Sn3 -0.00181 0.00001 -0.00361
Sn4 -0.00256 0.00098 -0.00745
Gd1 0.13969 0.03039 0.00270
Gd2 -0.00505 0.00000 -0.00049
Gd3 0.00105 0.00004 0.01372
Gd4 -0.03166 0.00040 -0.01002
Tl1 0.00051 0.00001 -0.00571
Tl2 -0.00394 -0.00004 0.00148
Tl3 -0.00073 -0.00008 -0.00173
Tl4 -0.00073 0.00000 0.00036

Gd1 moved by 0.01420 0.00482 0.00000
S1 -0.01018 0.00020 0.00345
S2 -0.00084 0.00001 0.00090
S3 0.01879 0.00834 0.00797
S4 0.00535 0.00008 -0.00166
S5 0.04626 0.01240 0.00033
S6 -0.00406 0.00016 -0.00432
S7 0.00106 -0.00002 0.00108
S8 0.01295 0.00213 0.00699
S9 -0.00635 -0.00002 0.00222
S10 0.00708 0.00194 0.00260
S11 0.00043 -0.00001 -0.00436
S12 -0.00133 -0.00006 -0.00393
S13 0.00157 0.00002 0.00108
S14 0.01757 0.00701 -0.00966
S15 0.00135 0.00003 0.00160
S16 -0.00328 -0.00005 0.00192
Sn1 -0.01219 0.00023 -0.00371
Sn2 0.02416 -0.00023 -0.00785
Sn3 -0.00091 -0.00001 -0.00295
Sn4 0.00293 -0.00100 0.00880
Gd1 -0.14002 -0.03081 -0.00300
Gd2 0.00528 0.00000 0.00039
Gd3 -0.00177 -0.00003 -0.01349
Gd4 0.03148 -0.00041 0.00998
Tl1 -0.00010 -0.00001 -0.00229
Tl2 0.00434 0.00003 0.00651
Tl3 0.00023 0.00009 0.00107
Tl4 0.00019 0.00000 0.00034

Gd1 moved by 0.00000 0.00000 -0.01500
S1 0.00282 0.00000 -0.00342
S2 0.00078 0.00000 0.00476
S3 -0.01177 0.00000 -0.03638
S4 0.00060 0.00000 0.00742
S5 -0.00286 0.00000 -0.01441
S6 0.00352 0.00000 -0.00008
S7 0.00192 0.00000 0.00582
S8 -0.00915 0.00000 -0.01616
S9 -0.00430 0.00000 -0.00486
S10 -0.00541 0.00000 -0.01631
S11 0.00122 0.00000 -0.00063
S12 0.00078 0.00000 0.00555
S13 0.00039 0.00000 0.01142
S14 0.00962 0.00000 -0.03443
S15 -0.00609 0.00000 0.00239
S16 -0.00352 0.00000 0.00227
Sn1 0.01287 0.00000 -0.01319
Sn2 0.01249 0.00000 0.02137
Sn3 -0.00300 0.00000 -0.00835
Sn4 -0.00586 0.00000 -0.01351
Gd1 0.00358 0.00000 0.12897
Gd2 0.00059 0.00000 -0.00375
Gd3 0.00715 0.00000 -0.01436
Gd4 -0.00464 0.00000 0.00871
Tl1 0.00071 0.00000 -0.01242
Tl2 0.00083 0.00000 0.00573
Tl3 -0.00409 0.00000 -0.00837
Tl4 0.00082 0.00000 -0.00380

Gd1 moved by 0.00000 0.00000 0.01500
S1 -0.00266 0.00000 0.00374
S2 -0.00214 0.00000 -0.00230
S3 0.01526 0.00000 0.03183
S4 -0.00048 0.00000 -0.00778
S5 0.00236 0.00000 0.01528
S6 -0.00360 0.00000 0.00072
S7 0.00223 0.00000 -0.00329
S8 0.00777 0.00000 0.01780
S9 0.00517 0.00000 0.00525
S10 0.00694 0.00000 0.01752
S11 -0.00026 0.00000 -0.00597
S12 -0.00213 0.00000 -0.00713
S13 0.00058 0.00000 -0.00485
S14 -0.01036 0.00000 0.03464
S15 0.00470 0.00000 -0.00481
S16 0.00316 0.00000 -0.00307
Sn1 -0.01554 0.00000 0.01959
Sn2 -0.01227 0.00000 -0.02273
Sn3 0.00026 0.00000 0.00179
Sn4 0.00630 0.00000 0.01498
Gd1 -0.00229 0.00000 -0.12936
Gd2 -0.00035 0.00000 0.00363
Gd3 -0.00802 0.00000 0.01476
Gd4 0.00389 0.00000 -0.00914
Tl1 -0.00030 0.00000 0.00441
Tl2 -0.00042 0.00000 0.00234
Tl3 0.00353 0.00000 0.00766
Tl4 -0.00135 0.00000 0.00449

Gd3 moved by -0.01420 -0.00482 0.00000
S1 0.00334 -0.00018 0.00403
S2 -0.00144 0.00005 -0.00163
S3 0.00163 0.00003 -0.00096
S4 -0.02356 -0.01161 -0.01748
S5 0.00167 0.00007 -0.00145
S6 0.00810 -0.00014 0.00284
S7 0.00543 0.00003 -0.00375
S8 -0.00513 -0.00007 0.00077
S9 -0.00742 -0.00056 0.00620
S10 0.00943 -0.00061 -0.00377
S11 0.00107 0.00000 -0.00408
S12 0.00557 0.00006 -0.00038
S13 0.00082 -0.00001 0.00650
S14 -0.01561 -0.00786 0.00565
S15 0.00013 0.00000 -0.00145
S16 -0.03613 -0.01071 0.01564
Sn1 -0.00296 0.00000 0.00247
Sn2 0.01365 -0.00013 -0.01455
Sn3 -0.00189 -0.00001 0.00397
Sn4 -0.02564 -0.00005 -0.00530
Gd1 0.00147 0.00003 0.00725
Gd2 -0.03167 0.00041 0.00404
Gd3 0.11394 0.03146 0.00182
Gd4 -0.01327 -0.00012 0.00285
Tl1 -0.00157 -0.00009 -0.01326
Tl2 0.00079 0.00000 0.00294
Tl3 0.00105 0.00000 -0.00003
Tl4 -0.00180 0.00000 0.00112

Gd3 moved by 0.01420 0.00482 0.00000
S1 -0.00322 0.00017 -0.00369
S2 0.00008 -0.00005 0.00407
S3 0.00253 -0.00003 -0.00159
S4 0.02429 0.01237 0.01819
S5 -0.00200 -0.00006 0.00229
S6 -0.00806 0.00015 -0.00221
S7 -0.00126 -0.00003 0.00624
S8 0.00371 0.00006 0.00087
S9 0.00744 0.00054 -0.00612
S10 -0.00792 0.00065 0.00311
S11 -0.00011 0.00000 -0.00252
S12 -0.00687 -0.00005 -0.00129
S13 0.00014 0.00001 0.00012
S14 0.01568 0.00804 -0.00645
S15 -0.00149 0.00000 -0.00102
S16 0.03435 0.00969 -0.01545
Sn1 0.00020 0.00000 0.00408
Sn2 -0.01316 0.00013 0.01313
Sn3 -0.00084 0.00001 -0.01051
Sn4 0.02611 0.00006 0.00674
Gd1 -0.00135 -0.00003 -0.00711
Gd2 0.03148 -0.00040 -0.00402
Gd3 -0.11359 -0.03142 -0.00299
Gd4 0.01261 0.00012 -0.00308
Tl1 0.00196 0.00008 0.00521
Tl2 -0.00039 0.00000 0.00509
Tl3 -0.00157 0.00000 -0.00067
Tl4 0.00125 0.00000 -0.00041

Gd3 moved by 0.00000 0.00000 -0.01500
S1 -0.00008 0.00000 0.00129
S2 -0.00243 0.00000 0.00427
S3 0.00133 0.00000 0.00512
S4 -0.01562 0.00000 -0.04203
S5 -0.00388 0.00000 -0.00114
S6 -0.00227 0.00000 -0.00747
S7 0.00195 0.00000 0.00376
S8 0.00346 0.00000 0.00630
S9 0.00664 0.00000 -0.00605
S10 -0.00196 0.00000 -0.01348
S11 -0.00098 0.00000 0.00105
S12 0.00399 0.00000 -0.00493
S13 0.00067 0.00000 0.00858
S14 0.00967 0.00000 -0.04018
S15 -0.00108 0.00000 0.00086
S16 0.01347 0.00000 -0.02360
Sn1 -0.00047 0.00000 -0.00188
Sn2 -0.01844 0.00000 -0.01426
Sn3 0.00257 0.00000 -0.00765
Sn4 -0.01507 0.00000 0.02240
Gd1 0.01457 0.00000 -0.01462
Gd2 0.01071 0.00000 0.00887
Gd3 0.00175 0.00000 0.13481
Gd4 -0.00347 0.00000 0.00154
Tl1 -0.00328 0.00000 -0.01428
Tl2 -0.00120 0.00000 -0.00123
Tl3 -0.00058 0.00000 -0.00431
Tl4 0.00001 0.00000 -0.00176

Gd3 moved by 0.00000 0.00000 0.01500
S1 0.00016 0.00000 -0.00101
S2 0.00114 0.00000 -0.00186
S3 0.00281 0.00000 -0.00763
S4 0.01674 0.00000 0.04252
S5 0.00347 0.00000 0.00195
S6 0.00227 0.00000 0.00806
S7 0.00219 0.00000 -0.00117
S8 -0.00480 0.00000 -0.00468
S9 -0.00603 0.00000 0.00624
S10 0.00280 0.00000 0.01297
S11 0.00197 0.00000 -0.00765
S12 -0.00534 0.00000 0.00329
S13 0.00029 0.00000 -0.00196
S14 -0.00903 0.00000 0.03768
S15 -0.00029 0.00000 -0.00332
S16 -0.01445 0.00000 0.02278
Sn1 -0.00227 0.00000 0.00843
Sn2 0.01851 0.00000 0.01285
Sn3 -0.00541 0.00000 0.00106
Sn4 0.01543 0.00000 -0.02110
Gd1 -0.01418 0.00000 0.01450
Gd2 -0.01038 0.00000 -0.00898
Gd3 -0.00321 0.00000 -0.13275
Gd4 0.00280 0.00000 -0.00175
Tl1 0.00373 0.00000 0.00624
Tl2 0.00159 0.00000 0.00925
Tl3 0.00005 0.00000 0.00361
Tl4 -0.00056 0.00000 0.00245

Tl1 moved by -0.01420 -0.00482 0.00000
S1 0.00037 0.00000 -0.00026
S2 -0.00758 0.00015 0.00241
S3 0.00171 0.00005 -0.00186
S4 -0.00579 -0.00218 -0.00510
S5 -0.00067 0.00002 0.00027
S6 0.00127 -0.00004 -0.00244
S7 0.00379 -0.00001 0.00167
S8 -0.00054 0.00002 0.00070
S9 0.00111 0.00000 0.00007
S10 -0.00185 0.00006 -0.00055
S11 0.00610 -0.00005 -0.00380
S12 -0.01307 0.00022 0.00644
S13 -0.00045 -0.00268 0.00302
S14 -0.00005 0.00000 0.00001
S15 -0.00145 -0.00012 -0.00081
S16 0.00117 0.00003 0.00019
Sn1 -0.00057 -0.00001 0.00455
Sn2 -0.00023 -0.00001 -0.00030
Sn3 -0.01153 0.00013 -0.00221
Sn4 0.00863 -0.00022 0.00812
Gd1 0.00042 0.00001 0.00053
Gd2 -0.00402 -0.00004 -0.00068
Gd3 -0.00209 -0.00008 -0.00322
Gd4 0.00024 0.00000 0.00120
Tl1 0.03223 0.00459 -0.01021
Tl2 0.00024 0.00000 0.00413
Tl3 -0.00049 -0.00001 0.00218
Tl4 -0.00692 0.00017 -0.00406

Tl1 moved by 0.01420 0.00482 0.00000
S1 -0.00027 0.00000 0.00057
S2 0.00568 -0.00012 0.00014
S3 0.00244 -0.00006 -0.00063
S4 0.00591 0.00208 0.00470
S5 0.00032 -0.00002 0.00054
S6 -0.00129 0.00005 0.00309
S7 0.00035 0.00001 0.00086
S8 -0.00083 -0.00002 0.00095
S9 -0.00027 0.00000 0.00032
S10 0.00272 -0.00005 0.00020
S11 -0.00514 0.00006 -0.00282
S12 0.01220 -0.00026 -0.00852
S13 0.00146 0.00269 0.00366
S14 0.00003 -0.00001 -0.00064
S15 0.00012 0.00012 -0.00165
S16 -0.00152 -0.00002 -0.00095
Sn1 -0.00224 0.00002 0.00193
Sn2 0.00058 0.00001 -0.00100
Sn3 0.00864 -0.00012 -0.00433
Sn4 -0.00835 0.00022 -0.00689
Gd1 -0.00019 -0.00001 -0.00042
Gd2 0.00426 0.00004 0.00051
Gd3 0.00144 0.00008 0.00342
Gd4 -0.00093 0.00000 -0.00145
Tl1 -0.03179 -0.00451 0.00250
Tl2 0.00015 0.00000 0.00391
Tl3 0.00002 0.00001 -0.00287
Tl4 0.00650 -0.00018 0.00488

Tl1 moved by 0.00000 0.00000 -0.01500
S1 -0.00077 0.00000 0.00368
S2 -0.00202 0.00000 0.00059
S3 0.00241 0.00000 0.00677
S4 -0.00338 0.00000 -0.00564
S5 0.00080 0.00000 0.00424
S6 -0.00147 0.00000 0.00352
S7 0.00173 0.00000 -0.00481
S8 -0.00037 0.00000 0.00486
S9 0.00104 0.00000 0.00345
S10 -0.00125 0.00000 0.00586
S11 0.00157 0.00000 -0.00459
S12 0.00450 0.00000 -0.00622
S13 0.00254 0.00000 0.00154
S14 0.00024 0.00000 0.00526
S15 0.00166 0.00000 0.00171
S16 0.00360 0.00000 -0.00197
Sn1 -0.00698 0.00000 -0.01251
Sn2 -0.00076 0.00000 -0.00640
Sn3 0.00083 0.00000 0.00218
Sn4 0.01043 0.00000 -0.01380
Gd1 -0.00168 0.00000 -0.00834
Gd2 0.00278 0.00000 0.00163
Gd3 -0.01011 0.00000 -0.01019
Gd4 0.00080 0.00000 -0.00534
Tl1 -0.00659 0.00000 0.03628
Tl2 0.00008 0.00000 0.00057
Tl3 0.00601 0.00000 -0.00511
Tl4 -0.00568 0.00000 0.00279

Tl1 moved by 0.00000 0.00000 0.01500
S1 0.00087 0.00000 -0.00337
S2 0.00071 0.00000 0.00185
S3 0.00173 0.00000 -0.00930
S4 0.00318 0.00000 0.00468
S5 -0.00116 0.00000 -0.00346
S6 0.00144 0.00000 -0.00291
S7 0.00238 0.00000 0.00733
S8 -0.00098 0.00000 -0.00324
S9 -0.00019 0.00000 -0.00309
S10 0.00210 0.00000 -0.00624
S11 -0.00063 0.00000 -0.00197
S12 -0.00549 0.00000 0.00436
S13 -0.00162 0.00000 0.00559
S14 -0.00026 0.00000 -0.00590
S15 -0.00303 0.00000 -0.00419
S16 -0.00394 0.00000 0.00117
Sn1 0.00427 0.00000 0.01922
Sn2 0.00110 0.00000 0.00514
Sn3 -0.00353 0.00000 -0.00873
Sn4 -0.00997 0.00000 0.01494
Gd1 0.00192 0.00000 0.00850
Gd2 -0.00253 0.00000 -0.00176
Gd3 0.00939 0.00000 0.01034
Gd4 -0.00147 0.00000 0.00513
Tl1 0.00687 0.00000 -0.04387
Tl2 0.00031 0.00000 0.00744
Tl3 -0.00663 0.00000 0.00447
Tl4 0.00517 0.00000 -0.00213

Tl3 moved by -0.01420 -0.00482 0.00000
S1 0.00109 -0.00002 -0.00167
S2 -0.00042 -0.00028 0.00243
S3 -0.00131 -0.00055 -0.00157
S4 -0.00100 0.00002 -0.00181
S5 0.00079 -0.00001 0.00111
S6 0.00036 0.00000 0.00043
S7 0.00254 -0.00001 0.00281
S8 -0.00113 -0.00012 0.00097
S9 0.00015 0.00000 0.00006
S10 0.00088 0.00000 0.00025
S11 0.00560 0.00003 -0.00121
S12 0.00079 -0.00001 -0.00096
S13 -0.01509 -0.00199 0.01026
S14 -0.00082 -0.00001 -0.00021
S15 0.00266 0.00013 0.00005
S16 -0.00065 -0.00001 0.00053
Sn1 -0.01455 -0.00066 -0.00717
Sn2 0.00065 0.00007 -0.00007
Sn3 -0.00441 -0.00017 -0.00964
Sn4 -0.00077 0.00000 0.00066
Gd1 -0.00035 -0.00008 -0.00357
Gd2 -0.00033 0.00000 -0.00110
Gd3 0.00097 0.00000 -0.00019
Gd4 -0.00188 0.00000 -0.00039
Tl1 -0.00005 -0.00001 0.00198
Tl2 -0.00659 0.00018 0.00922
Tl3 0.03723 0.00353 -0.00120
Tl4 -0.00437 -0.00003 0.00003

Tl3 moved by 0.01420 0.00482 0.00000
S1 -0.00098 0.00002 0.00195
S2 -0.00097 0.00029 0.00009
S3 0.00554 0.00059 -0.00079
S4 0.00110 -0.00002 0.00150
S5 -0.00111 0.00002 -0.00029
S6 -0.00037 0.00000 0.00021
S7 0.00161 0.00001 -0.00024
S8 -0.00024 0.00012 0.00066
S9 0.00069 0.00000 0.00031
S10 -0.00002 0.00001 -0.00061
S11 -0.00460 -0.00004 -0.00534
S12 -0.00215 0.00001 -0.00067
S13 0.01690 0.00227 -0.00413
S14 0.00079 0.00001 -0.00041
S15 -0.00400 -0.00013 -0.00253
S16 0.00029 0.00001 -0.00132
Sn1 0.01195 0.00071 0.01382
Sn2 -0.00029 -0.00007 -0.00120
Sn3 0.00172 0.00015 0.00296
Sn4 0.00110 0.00000 0.00061
Gd1 0.00060 0.00009 0.00366
Gd2 0.00058 0.00000 0.00096
Gd3 -0.00164 0.00000 0.00041
Gd4 0.00117 0.00000 0.00015
Tl1 0.00045 0.00001 -0.00999
Tl2 0.00684 -0.00017 -0.00105
Tl3 -0.03874 -0.00391 0.00062
Tl4 0.00378 0.00003 0.00066

Tl3 moved by 0.00000 0.00000 -0.01500
S1 -0.00053 0.00000 0.00031
S2 0.00376 0.00000 -0.00718
S3 0.00277 0.00000 -0.00677
S4 0.00027 0.00000 0.00223
S5 0.00269 0.00000 0.00263
S6 0.00024 0.00000 0.00259
S7 0.00379 0.00000 0.00296
S8 -0.00239 0.00000 0.00054
S9 -0.00075 0.00000 0.00329
S10 0.00098 0.00000 0.00256
S11 0.00252 0.00000 -0.00722
S12 -0.00102 0.00000 0.00173
S13 0.00444 0.00000 -0.01160
S14 -0.00022 0.00000 0.00306
S15 -0.00044 0.00000 -0.00561
S16 -0.00049 0.00000 0.00219
Sn1 -0.00970 0.00000 0.02119
Sn2 0.00275 0.00000 -0.00514
Sn3 -0.01305 0.00000 -0.00399
Sn4 0.00027 0.00000 -0.00318
Gd1 -0.00134 0.00000 -0.00792
Gd2 0.00011 0.00000 -0.00421
Gd3 0.00000 0.00000 -0.00384
Gd4 -0.00115 0.00000 -0.00222
Tl1 0.00289 0.00000 -0.00879
Tl2 0.00490 0.00000 0.00644
Tl3 -0.00136 0.00000 0.02509
Tl4 0.00005 0.00000 0.00084

Tl3 moved by 0.00000 0.00000 0.01500
S1 0.00064 0.00000 0.00001
S2 -0.00519 0.00000 0.00910
S3 0.00153 0.00000 0.00458
S4 -0.00019 0.00000 -0.00258
S5 -0.00305 0.00000 -0.00183
S6 -0.00026 0.00000 -0.00196
S7 0.00039 0.00000 -0.00045
S8 0.00104 0.00000 0.00117
S9 0.00161 0.00000 -0.00294
S10 -0.00013 0.00000 -0.00294
S11 -0.00159 0.00000 0.00060
S12 -0.00034 0.00000 -0.00337
S13 -0.00317 0.00000 0.01813
S14 0.00019 0.00000 -0.00371
S15 -0.00091 0.00000 0.00318
S16 0.00013 0.00000 -0.00299
Sn1 0.00693 0.00000 -0.01486
Sn2 -0.00244 0.00000 0.00391
Sn3 0.01019 0.00000 -0.00253
Sn4 0.00006 0.00000 0.00447
Gd1 0.00162 0.00000 0.00811
Gd2 0.00013 0.00000 0.00409
Gd3 -0.00067 0.00000 0.00408
Gd4 0.00047 0.00000 0.00200
Tl1 -0.00244 0.00000 0.00080
Tl2 -0.00454 0.00000 0.00151
Tl3 0.00059 0.00000 -0.02545
Tl4 -0.00061 0.00000 -0.00011
```

### The stretched cell

Its vectors, as rows in Å, are:

```
  0.0000   -3.8131    0.0000
-11.2552    0.0000   -0.0030
  0.0042    0.0000  -16.0386
```

It returned this stress in GPa, positive in tension:

```
0.5347  0.0000  0.0000
0.0000  0.5364  0.0000
0.0000  0.0000  0.5362
```

So its pressure is -0.5358 GPa from the relaxed cell's 0.0001, at a volume +1.20% from it. The largest force left on an atom is 3.7 meV/Å. Its displaced cells returned these forces in eV/Å, with the shifts in Å:

```
at rest
S1 -0.00006 0.00000 0.00004
S2 -0.00076 0.00000 0.00112
S3 0.00194 0.00000 -0.00135
S4 -0.00006 0.00000 -0.00004
S5 -0.00017 0.00000 0.00036
S6 0.00003 0.00000 0.00029
S7 0.00194 0.00000 0.00135
S8 -0.00064 0.00000 0.00074
S9 0.00045 0.00000 0.00015
S10 0.00045 0.00000 -0.00015
S11 0.00042 0.00000 -0.00290
S12 -0.00064 0.00000 -0.00074
S13 0.00041 0.00000 0.00290
S14 0.00003 0.00000 -0.00029
S15 -0.00076 0.00000 -0.00112
S16 -0.00017 0.00000 -0.00036
Sn1 -0.00120 0.00000 0.00336
Sn2 0.00020 0.00000 -0.00059
Sn3 -0.00120 0.00000 -0.00336
Sn4 0.00020 0.00000 0.00059
Gd1 0.00011 0.00000 0.00001
Gd2 0.00011 0.00000 -0.00001
Gd3 -0.00037 0.00000 0.00012
Gd4 -0.00037 0.00000 -0.00012
Tl1 0.00033 0.00000 -0.00372
Tl2 0.00033 0.00000 0.00372
Tl3 -0.00028 0.00000 -0.00027
Tl4 -0.00028 0.00000 0.00027

S1 moved by -0.01421 -0.00481 0.00000
S1 0.13303 0.02121 0.00868
S2 -0.00110 -0.00007 0.00138
S3 -0.00079 0.00001 -0.00262
S4 -0.00109 0.00005 0.00061
S5 -0.02694 -0.00001 0.00096
S6 0.00326 -0.00052 0.00879
S7 0.00241 0.00005 0.00274
S8 -0.01296 -0.00197 -0.00208
S9 -0.00095 -0.00215 -0.00767
S10 -0.00206 0.00013 0.00167
S11 0.00014 -0.00039 0.00017
S12 -0.00115 0.00007 0.00092
S13 -0.00060 0.00003 0.00281
S14 -0.00391 -0.00013 -0.00150
S15 -0.00258 -0.00009 -0.00188
S16 -0.00031 -0.00061 -0.00233
Sn1 0.00126 -0.00009 0.00425
Sn2 -0.06660 -0.00130 -0.02512
Sn3 -0.00075 -0.00016 -0.00460
Sn4 0.00224 0.00002 -0.00242
Gd1 0.01043 -0.00019 0.00260
Gd2 -0.00528 -0.00008 -0.00050
Gd3 0.00306 -0.00017 0.00006
Gd4 -0.02333 -0.01167 0.01388
Tl1 0.00066 0.00000 -0.00452
Tl2 -0.00554 -0.00197 0.00650
Tl3 0.00067 -0.00001 -0.00079
Tl4 -0.00123 0.00001 0.00002

S1 moved by 0.01421 0.00481 0.00000
S1 -0.13718 -0.02030 -0.01188
S2 -0.00044 0.00008 0.00086
S3 0.00470 -0.00002 -0.00009
S4 0.00097 -0.00005 -0.00070
S5 0.02627 0.00002 -0.00015
S6 -0.00317 0.00047 -0.00822
S7 0.00148 -0.00005 -0.00002
S8 0.01215 0.00207 0.00345
S9 0.00180 0.00221 0.00820
S10 0.00299 -0.00013 -0.00200
S11 0.00069 0.00039 -0.00592
S12 -0.00012 -0.00007 -0.00240
S13 0.00142 -0.00004 0.00296
S14 0.00391 0.00013 0.00092
S15 0.00106 0.00008 -0.00038
S16 -0.00004 0.00061 0.00163
Sn1 -0.00369 0.00010 0.00247
Sn2 0.07153 0.00095 0.02625
Sn3 -0.00162 0.00016 -0.00214
Sn4 -0.00185 -0.00002 0.00360
Gd1 -0.01033 0.00021 -0.00263
Gd2 0.00554 0.00007 0.00046
Gd3 -0.00382 0.00018 0.00017
Gd4 0.02208 0.01087 -0.01319
Tl1 0.00000 0.00000 -0.00292
Tl2 0.00624 0.00207 0.00087
Tl3 -0.00122 0.00001 0.00026
Tl4 0.00065 -0.00001 0.00052

S1 moved by 0.00000 0.00000 -0.01500
S1 0.01055 0.00000 0.09233
S2 0.00017 0.00000 -0.00095
S3 0.00247 0.00000 0.00148
S4 -0.00075 0.00000 -0.00204
S5 0.00302 0.00000 0.00725
S6 0.00312 0.00000 -0.00956
S7 0.00187 0.00000 -0.00484
S8 0.00634 0.00000 0.00756
S9 -0.01248 0.00000 -0.01082
S10 0.00356 0.00000 -0.00153
S11 0.00100 0.00000 -0.01245
S12 0.00084 0.00000 -0.00391
S13 0.00075 0.00000 0.00153
S14 -0.00154 0.00000 0.00320
S15 -0.00209 0.00000 -0.00117
S16 -0.00089 0.00000 -0.00396
Sn1 0.00090 0.00000 0.00098
Sn2 -0.02831 0.00000 -0.03612
Sn3 -0.00375 0.00000 0.00362
Sn4 -0.00381 0.00000 0.00380
Gd1 -0.00356 0.00000 -0.00370
Gd2 -0.00142 0.00000 0.00748
Gd3 0.00377 0.00000 0.00111
Gd4 0.01621 0.00000 -0.03988
Tl1 -0.00014 0.00000 -0.00021
Tl2 0.00489 0.00000 -0.00177
Tl3 -0.00210 0.00000 -0.00004
Tl4 0.00138 0.00000 0.00261

S1 moved by 0.00000 0.00000 0.01500
S1 -0.01099 0.00000 -0.09274
S2 -0.00168 0.00000 0.00318
S3 0.00139 0.00000 -0.00412
S4 0.00062 0.00000 0.00193
S5 -0.00330 0.00000 -0.00655
S6 -0.00314 0.00000 0.01025
S7 0.00201 0.00000 0.00749
S8 -0.00774 0.00000 -0.00603
S9 0.01352 0.00000 0.01126
S10 -0.00265 0.00000 0.00121
S11 -0.00017 0.00000 0.00661
S12 -0.00212 0.00000 0.00241
S13 0.00009 0.00000 0.00427
S14 0.00158 0.00000 -0.00380
S15 0.00054 0.00000 -0.00107
S16 0.00056 0.00000 0.00322
Sn1 -0.00325 0.00000 0.00569
Sn2 0.02981 0.00000 0.03496
Sn3 0.00134 0.00000 -0.01029
Sn4 0.00422 0.00000 -0.00258
Gd1 0.00384 0.00000 0.00375
Gd2 0.00160 0.00000 -0.00745
Gd3 -0.00449 0.00000 -0.00083
Gd4 -0.01793 0.00000 0.04028
Tl1 0.00080 0.00000 -0.00722
Tl2 -0.00401 0.00000 0.00877
Tl3 0.00149 0.00000 -0.00052
Tl4 -0.00192 0.00000 -0.00206

S2 moved by -0.01421 -0.00481 0.00000
S1 -0.00039 -0.00008 0.00092
S2 0.13983 0.04069 -0.01833
S3 0.00064 0.00009 -0.00361
S4 -0.00186 -0.00009 0.00119
S5 -0.00100 0.00000 -0.00019
S6 -0.00026 0.00002 -0.00038
S7 -0.00178 -0.00110 -0.00196
S8 0.00048 0.00002 0.00056
S9 0.00103 -0.00010 -0.00031
S10 -0.00048 -0.00001 -0.00053
S11 -0.00612 -0.00177 0.00220
S12 -0.00570 -0.00077 -0.00026
S13 -0.00142 0.00004 0.00057
S14 0.00020 0.00001 -0.00046
S15 -0.00222 -0.00009 -0.00133
S16 0.00219 -0.00064 -0.00068
Sn1 0.00121 -0.00006 0.00515
Sn2 -0.00060 0.00002 -0.00031
Sn3 -0.12218 -0.03619 0.01004
Sn4 0.00248 0.00020 0.00151
Gd1 0.00030 -0.00001 0.00143
Gd2 -0.00196 -0.00004 0.00540
Gd3 -0.00114 0.00004 -0.00135
Gd4 0.00040 0.00000 0.00027
Tl1 -0.00432 0.00006 -0.00507
Tl2 -0.00041 -0.00008 0.00148
Tl3 -0.00004 -0.00032 0.00383
Tl4 0.00313 0.00016 0.00018

S2 moved by 0.01421 0.00481 0.00000
S1 0.00027 0.00007 -0.00083
S2 -0.13828 -0.03682 0.02004
S3 0.00324 -0.00010 0.00090
S4 0.00178 0.00009 -0.00130
S5 0.00066 0.00001 0.00090
S6 0.00033 -0.00003 0.00096
S7 0.00546 0.00103 0.00453
S8 -0.00176 -0.00002 0.00091
S9 -0.00012 0.00010 0.00061
S10 0.00139 0.00002 0.00023
S11 0.00690 0.00169 -0.00785
S12 0.00444 0.00076 -0.00123
S13 0.00228 -0.00003 0.00529
S14 -0.00014 -0.00001 -0.00011
S15 0.00070 0.00010 -0.00090
S16 -0.00253 0.00062 0.00001
Sn1 -0.00359 0.00007 0.00154
Sn2 0.00100 -0.00002 -0.00087
Sn3 0.11658 0.03249 -0.01618
Sn4 -0.00210 -0.00020 -0.00033
Gd1 -0.00007 0.00001 -0.00141
Gd2 0.00216 0.00003 -0.00541
Gd3 0.00042 -0.00004 0.00160
Gd4 -0.00114 -0.00001 -0.00051
Tl1 0.00526 -0.00009 -0.00243
Tl2 0.00106 0.00009 0.00596
Tl3 -0.00049 0.00033 -0.00446
Tl4 -0.00371 -0.00015 0.00036

S2 moved by 0.00000 0.00000 -0.01500
S1 0.00021 0.00000 -0.00202
S2 -0.02156 0.00000 0.03102
S3 0.00016 0.00000 -0.00482
S4 0.00073 0.00000 -0.00010
S5 -0.00110 0.00000 -0.00096
S6 -0.00057 0.00000 -0.00138
S7 -0.00395 0.00000 0.00259
S8 -0.00058 0.00000 -0.00129
S9 0.00082 0.00000 -0.00228
S10 0.00015 0.00000 -0.00161
S11 0.01063 0.00000 -0.00501
S12 -0.00184 0.00000 -0.00202
S13 -0.00004 0.00000 0.00515
S14 0.00045 0.00000 -0.00229
S15 -0.00054 0.00000 -0.00044
S16 -0.00105 0.00000 -0.00733
Sn1 -0.00016 0.00000 0.00246
Sn2 -0.00040 0.00000 0.00270
Sn3 0.01704 0.00000 -0.01764
Sn4 0.00081 0.00000 0.00271
Gd1 0.00047 0.00000 0.00346
Gd2 0.00270 0.00000 0.00393
Gd3 -0.00302 0.00000 0.00298
Gd4 -0.00022 0.00000 0.00190
Tl1 0.00152 0.00000 -0.00467
Tl2 -0.00003 0.00000 0.00652
Tl3 0.00103 0.00000 -0.00748
Tl4 -0.00165 0.00000 -0.00409

S2 moved by 0.00000 0.00000 0.01500
S1 -0.00034 0.00000 0.00211
S2 0.01902 0.00000 -0.02887
S3 0.00375 0.00000 0.00217
S4 -0.00086 0.00000 -0.00001
S5 0.00078 0.00000 0.00168
S6 0.00064 0.00000 0.00197
S7 0.00781 0.00000 0.00014
S8 -0.00072 0.00000 0.00276
S9 0.00008 0.00000 0.00258
S10 0.00076 0.00000 0.00133
S11 -0.00986 0.00000 -0.00077
S12 0.00062 0.00000 0.00053
S13 0.00086 0.00000 0.00062
S14 -0.00039 0.00000 0.00173
S15 -0.00098 0.00000 -0.00181
S16 0.00069 0.00000 0.00651
Sn1 -0.00227 0.00000 0.00429
Sn2 0.00081 0.00000 -0.00389
Sn3 -0.01838 0.00000 0.01053
Sn4 -0.00041 0.00000 -0.00154
Gd1 -0.00025 0.00000 -0.00347
Gd2 -0.00246 0.00000 -0.00398
Gd3 0.00229 0.00000 -0.00276
Gd4 -0.00052 0.00000 -0.00215
Tl1 -0.00095 0.00000 -0.00268
Tl2 0.00070 0.00000 0.00094
Tl3 -0.00148 0.00000 0.00742
Tl4 0.00107 0.00000 0.00464

S3 moved by -0.01421 -0.00481 0.00000
S1 -0.00284 0.00002 0.00055
S2 -0.00207 0.00010 -0.00059
S3 0.13550 0.00989 -0.05253
S4 0.00040 0.00005 0.00000
S5 -0.01135 0.00063 -0.01404
S6 -0.00053 -0.00001 -0.00076
S7 0.00148 0.00001 0.00167
S8 -0.01131 -0.00117 0.00887
S9 -0.00060 0.00011 0.00113
S10 0.00098 0.00030 0.00036
S11 -0.00099 -0.00005 -0.00212
S12 -0.00055 -0.00001 -0.00078
S13 0.00411 0.00064 0.00268
S14 0.00083 -0.00042 0.00133
S15 -0.00424 -0.00102 0.00437
S16 -0.00058 -0.00001 -0.00018
Sn1 -0.09489 -0.00089 0.06606
Sn2 0.00081 -0.00014 -0.00141
Sn3 0.00054 -0.00001 -0.00375
Sn4 -0.00026 -0.00009 0.00105
Gd1 -0.01640 -0.00767 -0.01161
Gd2 0.00110 0.00001 0.00009
Gd3 -0.00076 0.00003 -0.00060
Gd4 0.00276 0.00002 0.00000
Tl1 0.00001 0.00004 -0.00344
Tl2 0.00213 -0.00001 0.00416
Tl3 -0.00348 -0.00034 0.00087
Tl4 0.00020 -0.00002 -0.00141

S3 moved by 0.01421 0.00481 0.00000
S1 0.00266 -0.00001 -0.00047
S2 0.00053 -0.00009 0.00282
S3 -0.13531 -0.00967 0.05365
S4 -0.00053 -0.00005 -0.00013
S5 0.01109 -0.00067 0.01500
S6 0.00060 0.00000 0.00133
S7 0.00241 -0.00001 0.00100
S8 0.00998 0.00117 -0.00728
S9 0.00152 -0.00010 -0.00085
S10 -0.00009 -0.00030 -0.00072
S11 0.00183 0.00005 -0.00368
S12 -0.00073 0.00001 -0.00073
S13 -0.00330 -0.00067 0.00299
S14 -0.00069 0.00045 -0.00197
S15 0.00301 0.00111 -0.00677
S16 0.00025 0.00000 -0.00055
Sn1 0.09617 0.00050 -0.06334
Sn2 -0.00051 0.00010 0.00030
Sn3 -0.00292 0.00001 -0.00294
Sn4 0.00067 0.00009 0.00017
Gd1 0.01643 0.00787 0.01179
Gd2 -0.00088 -0.00002 -0.00008
Gd3 0.00001 -0.00003 0.00088
Gd4 -0.00346 -0.00003 -0.00021
Tl1 0.00065 -0.00004 -0.00395
Tl2 -0.00154 0.00001 0.00322
Tl3 0.00293 0.00029 -0.00149
Tl4 -0.00078 0.00002 0.00200

S3 moved by 0.00000 0.00000 -0.01500
S1 -0.00141 0.00000 0.00284
S2 -0.00315 0.00000 -0.00238
S3 -0.05613 0.00000 0.13726
S4 -0.00152 0.00000 -0.00621
S5 -0.01907 0.00000 -0.00946
S6 -0.00086 0.00000 -0.00338
S7 0.00159 0.00000 -0.00203
S8 0.00831 0.00000 -0.00061
S9 0.00166 0.00000 -0.00142
S10 -0.00109 0.00000 -0.00624
S11 -0.00101 0.00000 -0.00277
S12 0.00064 0.00000 -0.00520
S13 0.00465 0.00000 -0.01613
S14 0.00520 0.00000 -0.00782
S15 0.00269 0.00000 0.00014
S16 0.00072 0.00000 -0.00271
Sn1 0.06501 0.00000 -0.06291
Sn2 -0.00195 0.00000 -0.00051
Sn3 0.00229 0.00000 -0.00021
Sn4 -0.00018 0.00000 0.00753
Gd1 -0.00862 0.00000 -0.03056
Gd2 -0.00018 0.00000 0.00470
Gd3 -0.00001 0.00000 0.00637
Gd4 0.00485 0.00000 0.00239
Tl1 -0.00036 0.00000 0.00438
Tl2 -0.00040 0.00000 -0.00239
Tl3 0.00023 0.00000 -0.00476
Tl4 -0.00190 0.00000 0.00211

S3 moved by 0.00000 0.00000 0.01500
S1 0.00127 0.00000 -0.00277
S2 0.00161 0.00000 0.00462
S3 0.05609 0.00000 -0.13951
S4 0.00140 0.00000 0.00612
S5 0.01893 0.00000 0.01019
S6 0.00093 0.00000 0.00396
S7 0.00230 0.00000 0.00475
S8 -0.00960 0.00000 0.00206
S9 -0.00076 0.00000 0.00171
S10 0.00199 0.00000 0.00594
S11 0.00184 0.00000 -0.00301
S12 -0.00192 0.00000 0.00373
S13 -0.00377 0.00000 0.02138
S14 -0.00520 0.00000 0.00734
S15 -0.00416 0.00000 -0.00231
S16 -0.00107 0.00000 0.00200
Sn1 -0.06400 0.00000 0.06792
Sn2 0.00234 0.00000 -0.00064
Sn3 -0.00468 0.00000 -0.00652
Sn4 0.00058 0.00000 -0.00635
Gd1 0.00930 0.00000 0.03252
Gd2 0.00040 0.00000 -0.00472
Gd3 -0.00072 0.00000 -0.00616
Gd4 -0.00558 0.00000 -0.00263
Tl1 0.00102 0.00000 -0.01178
Tl2 0.00105 0.00000 0.00984
Tl3 -0.00091 0.00000 0.00393
Tl4 0.00133 0.00000 -0.00159

S5 moved by -0.01421 -0.00481 0.00000
S1 -0.02650 -0.00002 0.00303
S2 -0.00160 0.00000 0.00023
S3 -0.00933 0.00066 -0.01947
S4 -0.00018 -0.00061 0.00064
S5 0.12414 0.02555 0.02230
S6 -0.00085 -0.00059 -0.01103
S7 0.00153 -0.00001 0.00051
S8 -0.01016 0.00050 -0.00036
S9 -0.00560 0.00013 -0.00168
S10 0.00762 -0.00505 0.00538
S11 -0.00015 0.00000 -0.00226
S12 0.00194 0.00037 -0.00153
S13 0.00167 0.00001 0.00117
S14 -0.01056 -0.00086 0.00869
S15 0.00161 -0.00062 -0.00026
S16 -0.00302 -0.00002 -0.00013
Sn1 -0.00849 -0.00017 0.00663
Sn2 0.01421 0.00010 0.00470
Sn3 0.00044 0.00002 -0.00291
Sn4 -0.00656 0.00089 0.00064
Gd1 -0.04329 -0.01150 -0.00288
Gd2 0.00322 0.00004 0.00317
Gd3 0.00148 0.00007 -0.00344
Gd4 -0.03295 -0.00892 -0.01137
Tl1 -0.00016 0.00002 -0.00279
Tl2 0.00165 0.00003 0.00013
Tl3 0.00067 -0.00001 0.00230
Tl4 -0.00077 -0.00001 0.00061

S5 moved by 0.01421 0.00481 0.00000
S1 0.02671 0.00001 -0.00295
S2 0.00006 0.00001 0.00201
S3 0.01311 -0.00064 0.01653
S4 0.00009 0.00061 -0.00074
S5 -0.12366 -0.02525 -0.02236
S6 0.00089 0.00063 0.01168
S7 0.00236 0.00001 0.00221
S8 0.00894 -0.00049 0.00178
S9 0.00645 -0.00014 0.00200
S10 -0.00671 0.00496 -0.00582
S11 0.00098 0.00000 -0.00352
S12 -0.00323 -0.00035 0.00006
S13 -0.00081 0.00000 0.00463
S14 0.01050 0.00083 -0.00914
S15 -0.00311 0.00064 -0.00190
S16 0.00268 0.00001 -0.00057
Sn1 0.00597 0.00017 -0.00006
Sn2 -0.01373 -0.00011 -0.00588
Sn3 -0.00283 -0.00001 -0.00382
Sn4 0.00703 -0.00087 0.00060
Gd1 0.04100 0.01026 0.00289
Gd2 -0.00298 -0.00005 -0.00322
Gd3 -0.00227 -0.00007 0.00361
Gd4 0.03373 0.00988 0.01222
Tl1 0.00083 -0.00002 -0.00465
Tl2 -0.00095 -0.00003 0.00733
Tl3 -0.00124 0.00001 -0.00282
Tl4 0.00021 0.00001 -0.00008

S5 moved by 0.00000 0.00000 -0.01500
S1 0.00048 0.00000 0.00697
S2 -0.00134 0.00000 -0.00021
S3 -0.01352 0.00000 -0.01119
S4 0.00202 0.00000 -0.00364
S5 0.02311 0.00000 0.05857
S6 -0.00449 0.00000 -0.00524
S7 0.00176 0.00000 -0.00101
S8 -0.00104 0.00000 0.00224
S9 -0.00186 0.00000 0.00145
S10 0.00380 0.00000 -0.01598
S11 0.00042 0.00000 -0.00389
S12 -0.00073 0.00000 -0.00263
S13 -0.00068 0.00000 -0.00030
S14 0.00172 0.00000 0.00381
S15 -0.00039 0.00000 -0.00811
S16 -0.00040 0.00000 -0.00032
Sn1 0.00288 0.00000 0.01036
Sn2 0.00161 0.00000 -0.00522
Sn3 -0.00042 0.00000 -0.00138
Sn4 0.00235 0.00000 0.00633
Gd1 0.00091 0.00000 -0.01503
Gd2 0.00258 0.00000 0.00255
Gd3 -0.00226 0.00000 -0.00159
Gd4 -0.01570 0.00000 -0.02320
Tl1 0.00018 0.00000 -0.00008
Tl2 -0.00023 0.00000 0.00227
Tl3 0.00044 0.00000 0.00186
Tl4 -0.00120 0.00000 0.00263

S5 moved by 0.00000 0.00000 0.01500
S1 -0.00069 0.00000 -0.00683
S2 -0.00020 0.00000 0.00244
S3 0.01712 0.00000 0.00845
S4 -0.00217 0.00000 0.00355
S5 -0.02393 0.00000 -0.05779
S6 0.00462 0.00000 0.00588
S7 0.00214 0.00000 0.00370
S8 -0.00020 0.00000 -0.00075
S9 0.00277 0.00000 -0.00115
S10 -0.00297 0.00000 0.01588
S11 0.00041 0.00000 -0.00190
S12 -0.00056 0.00000 0.00113
S13 0.00148 0.00000 0.00608
S14 -0.00161 0.00000 -0.00442
S15 -0.00112 0.00000 0.00573
S16 0.00007 0.00000 -0.00040
Sn1 -0.00516 0.00000 -0.00363
Sn2 -0.00123 0.00000 0.00403
Sn3 -0.00197 0.00000 -0.00533
Sn4 -0.00193 0.00000 -0.00506
Gd1 -0.00047 0.00000 0.01490
Gd2 -0.00237 0.00000 -0.00256
Gd3 0.00150 0.00000 0.00188
Gd4 0.01548 0.00000 0.02284
Tl1 0.00048 0.00000 -0.00735
Tl2 0.00088 0.00000 0.00516
Tl3 -0.00101 0.00000 -0.00240
Tl4 0.00063 0.00000 -0.00206

S6 moved by -0.01421 -0.00481 0.00000
S1 0.00313 -0.00051 0.00303
S2 -0.00106 0.00003 0.00055
S3 0.00137 0.00000 -0.00220
S4 -0.00393 -0.00013 0.00141
S5 -0.00100 -0.00059 -0.00398
S6 0.11667 0.02520 -0.00578
S7 0.00270 -0.00042 -0.00355
S8 -0.00163 0.00006 0.00171
S9 -0.01487 -0.00197 0.01157
S10 -0.01755 -0.00266 -0.00200
S11 0.00057 -0.00001 -0.00332
S12 -0.00223 -0.00378 0.00844
S13 0.00044 0.00001 0.00300
S14 -0.00719 -0.00032 -0.00002
S15 -0.00059 0.00001 -0.00152
S16 -0.01061 -0.00084 -0.00190
Sn1 -0.00139 0.00002 0.00419
Sn2 0.00325 0.00015 -0.00727
Sn3 0.00015 0.00003 -0.00164
Sn4 -0.04663 -0.00012 0.01513
Gd1 0.00427 -0.00015 0.00335
Gd2 -0.01652 -0.00639 -0.00762
Gd3 0.00790 -0.00013 -0.00197
Gd4 -0.01617 -0.00743 -0.00849
Tl1 0.00163 -0.00005 -0.00504
Tl2 0.00028 0.00000 0.00350
Tl3 0.00009 0.00000 -0.00005
Tl4 -0.00109 -0.00001 0.00046

S6 moved by 0.01421 0.00481 0.00000
S1 -0.00331 0.00048 -0.00289
S2 -0.00047 -0.00003 0.00170
S3 0.00251 0.00000 -0.00050
S4 0.00389 0.00013 -0.00154
S5 0.00074 0.00063 0.00464
S6 -0.11349 -0.02561 0.00407
S7 0.00118 0.00045 0.00629
S8 0.00034 -0.00007 -0.00026
S9 0.01591 0.00213 -0.01144
S10 0.01804 0.00250 0.00154
S11 0.00026 0.00001 -0.00246
S12 0.00096 0.00366 -0.00983
S13 0.00039 -0.00001 0.00280
S14 0.00730 0.00033 -0.00055
S15 -0.00093 -0.00001 -0.00072
S16 0.01044 0.00085 0.00126
Sn1 -0.00101 -0.00002 0.00253
Sn2 -0.00279 -0.00017 0.00610
Sn3 -0.00255 -0.00003 -0.00510
Sn4 0.04373 0.00033 -0.01210
Gd1 -0.00406 0.00015 -0.00328
Gd2 0.01699 0.00694 0.00821
Gd3 -0.00867 0.00013 0.00219
Gd4 0.01530 0.00718 0.00821
Tl1 -0.00097 0.00004 -0.00240
Tl2 0.00038 0.00000 0.00393
Tl3 -0.00065 0.00000 -0.00050
Tl4 0.00053 0.00001 0.00008

S6 moved by 0.00000 0.00000 -0.01500
S1 0.00897 0.00000 -0.00995
S2 -0.00147 0.00000 -0.00056
S3 0.00084 0.00000 -0.00503
S4 0.00122 0.00000 0.00345
S5 -0.01225 0.00000 -0.00524
S6 -0.00491 0.00000 0.12224
S7 0.00023 0.00000 -0.00620
S8 -0.00010 0.00000 0.00081
S9 0.00941 0.00000 0.00292
S10 -0.00730 0.00000 0.00703
S11 0.00018 0.00000 -0.00746
S12 0.01530 0.00000 -0.01616
S13 0.00016 0.00000 0.00005
S14 -0.00023 0.00000 0.00218
S15 -0.00058 0.00000 -0.00314
S16 -0.00959 0.00000 0.00373
Sn1 -0.00105 0.00000 0.00734
Sn2 -0.00395 0.00000 -0.00234
Sn3 0.00120 0.00000 0.00082
Sn4 0.01421 0.00000 -0.03064
Gd1 0.00503 0.00000 -0.00041
Gd2 -0.00798 0.00000 -0.03224
Gd3 0.00222 0.00000 -0.00769
Gd4 -0.00642 0.00000 -0.03731
Tl1 -0.00260 0.00000 -0.00075
Tl2 0.00000 0.00000 0.00916
Tl3 -0.00013 0.00000 0.00193
Tl4 -0.00041 0.00000 0.00346

S6 moved by 0.00000 0.00000 0.01500
S1 -0.00900 0.00000 0.00986
S2 -0.00006 0.00000 0.00279
S3 0.00304 0.00000 0.00232
S4 -0.00133 0.00000 -0.00355
S5 0.01172 0.00000 0.00588
S6 0.00558 0.00000 -0.12090
S7 0.00371 0.00000 0.00896
S8 -0.00117 0.00000 0.00067
S9 -0.00843 0.00000 -0.00257
S10 0.00836 0.00000 -0.00722
S11 0.00065 0.00000 0.00167
S12 -0.01673 0.00000 0.01487
S13 0.00066 0.00000 0.00572
S14 0.00035 0.00000 -0.00272
S15 -0.00095 0.00000 0.00089
S16 0.00924 0.00000 -0.00449
Sn1 -0.00134 0.00000 -0.00061
Sn2 0.00429 0.00000 0.00114
Sn3 -0.00361 0.00000 -0.00752
Sn4 -0.01483 0.00000 0.03202
Gd1 -0.00478 0.00000 0.00036
Gd2 0.00897 0.00000 0.03295
Gd3 -0.00300 0.00000 0.00790
Gd4 0.00532 0.00000 0.03530
Tl1 0.00326 0.00000 -0.00666
Tl2 0.00065 0.00000 -0.00168
Tl3 -0.00043 0.00000 -0.00247
Tl4 -0.00014 0.00000 -0.00291

S8 moved by -0.01421 -0.00481 0.00000
S1 -0.01277 -0.00208 0.00673
S2 0.00036 0.00002 0.00119
S3 -0.00865 -0.00114 0.00708
S4 -0.00058 0.00007 -0.00145
S5 -0.00967 0.00049 -0.00004
S6 -0.00094 0.00006 0.00080
S7 0.00204 -0.00001 0.00013
S8 0.09408 0.02638 -0.02067
S9 -0.00182 0.00018 0.01313
S10 -0.00223 -0.00032 -0.00241
S11 0.00155 0.00012 -0.00675
S12 -0.00175 0.00002 -0.00130
S13 -0.00081 0.00015 0.00407
S14 -0.00157 -0.00369 -0.01540
S15 -0.00579 -0.00075 0.00003
S16 0.00241 0.00036 -0.00029
Sn1 0.00130 -0.00094 0.00120
Sn2 -0.03729 -0.01712 0.02652
Sn3 -0.00304 0.00005 -0.00166
Sn4 0.00279 0.00008 0.00210
Gd1 -0.00949 -0.00204 -0.00651
Gd2 0.00083 0.00006 -0.00143
Gd3 -0.00491 -0.00005 0.00411
Gd4 0.00594 0.00006 -0.00461
Tl1 0.00046 0.00001 -0.00340
Tl2 -0.01083 0.00016 0.00007
Tl3 -0.00072 -0.00012 -0.00184
Tl4 0.00108 -0.00001 0.00057

S8 moved by 0.01421 0.00481 0.00000
S1 0.01235 0.00196 -0.00661
S2 -0.00189 -0.00002 0.00105
S3 0.01264 0.00120 -0.00987
S4 0.00045 -0.00007 0.00135
S5 0.00943 -0.00051 0.00077
S6 0.00104 -0.00007 -0.00022
S7 0.00186 0.00001 0.00256
S8 -0.09647 -0.02538 0.02088
S9 0.00278 -0.00011 -0.01289
S10 0.00313 0.00032 0.00213
S11 -0.00071 -0.00011 0.00095
S12 0.00048 -0.00002 -0.00019
S13 0.00160 -0.00015 0.00168
S14 0.00160 0.00375 0.01493
S15 0.00434 0.00078 -0.00230
S16 -0.00276 -0.00036 -0.00045
Sn1 -0.00362 0.00097 0.00551
Sn2 0.03772 0.01590 -0.02657
Sn3 0.00064 -0.00004 -0.00505
Sn4 -0.00241 -0.00008 -0.00091
Gd1 0.01122 0.00210 0.00704
Gd2 -0.00064 -0.00006 0.00146
Gd3 0.00420 0.00005 -0.00384
Gd4 -0.00677 -0.00006 0.00434
Tl1 0.00020 -0.00001 -0.00403
Tl2 0.01107 -0.00013 0.00699
Tl3 0.00017 0.00012 0.00130
Tl4 -0.00165 0.00001 -0.00001

S8 moved by 0.00000 0.00000 -0.01500
S1 -0.00297 0.00000 0.00686
S2 -0.00096 0.00000 -0.00091
S3 0.01050 0.00000 -0.00265
S4 -0.00182 0.00000 -0.00323
S5 -0.00129 0.00000 0.00185
S6 0.00107 0.00000 0.00035
S7 0.00197 0.00000 -0.00312
S8 -0.02190 0.00000 0.11786
S9 0.01325 0.00000 -0.02052
S10 -0.00125 0.00000 -0.00065
S11 0.00136 0.00000 -0.00712
S12 -0.00005 0.00000 -0.00277
S13 0.00072 0.00000 -0.00002
S14 -0.00949 0.00000 -0.01576
S15 -0.00126 0.00000 -0.00241
S16 0.00068 0.00000 -0.00225
Sn1 0.00002 0.00000 0.00387
Sn2 0.02762 0.00000 -0.06703
Sn3 -0.00117 0.00000 0.00126
Sn4 0.00058 0.00000 0.00353
Gd1 -0.00535 0.00000 -0.01639
Gd2 -0.00327 0.00000 0.00630
Gd3 -0.00026 0.00000 0.00536
Gd4 -0.00063 0.00000 -0.00426
Tl1 0.00016 0.00000 0.00021
Tl2 -0.00575 0.00000 -0.00092
Tl3 -0.00035 0.00000 -0.00015
Tl4 -0.00017 0.00000 0.00273

S8 moved by 0.00000 0.00000 0.01500
S1 0.00286 0.00000 -0.00673
S2 -0.00058 0.00000 0.00313
S3 -0.00656 0.00000 0.00002
S4 0.00168 0.00000 0.00310
S5 0.00096 0.00000 -0.00113
S6 -0.00101 0.00000 0.00021
S7 0.00192 0.00000 0.00580
S8 0.02211 0.00000 -0.11787
S9 -0.01256 0.00000 0.02123
S10 0.00212 0.00000 0.00032
S11 -0.00052 0.00000 0.00133
S12 -0.00123 0.00000 0.00128
S13 0.00012 0.00000 0.00578
S14 0.00978 0.00000 0.01529
S15 -0.00023 0.00000 0.00014
S16 -0.00100 0.00000 0.00151
Sn1 -0.00238 0.00000 0.00285
Sn2 -0.02883 0.00000 0.06695
Sn3 -0.00121 0.00000 -0.00796
Sn4 -0.00017 0.00000 -0.00231
Gd1 0.00578 0.00000 0.01632
Gd2 0.00347 0.00000 -0.00630
Gd3 -0.00050 0.00000 -0.00503
Gd4 -0.00011 0.00000 0.00407
Tl1 0.00050 0.00000 -0.00761
Tl2 0.00619 0.00000 0.00824
Tl3 -0.00020 0.00000 -0.00046
Tl4 -0.00040 0.00000 -0.00216

S9 moved by -0.01421 -0.00481 0.00000
S1 -0.00139 -0.00221 -0.01224
S2 -0.00019 -0.00010 0.00147
S3 0.00088 0.00010 -0.00021
S4 -0.00257 0.00012 -0.00298
S5 -0.00620 0.00014 -0.00186
S6 -0.01541 -0.00210 0.00878
S7 0.00249 0.00030 0.00282
S8 -0.00296 0.00012 0.01292
S9 0.06068 0.03183 -0.03830
S10 -0.00547 -0.00044 -0.00075
S11 0.00058 -0.00003 -0.00319
S12 -0.00332 -0.00033 0.00087
S13 -0.00003 0.00000 0.00316
S14 -0.01757 -0.00249 0.00711
S15 -0.00169 -0.00001 -0.00083
S16 0.00702 -0.00494 -0.00363
Sn1 0.00062 0.00007 0.00282
Sn2 -0.02210 -0.01666 0.01835
Sn3 -0.00263 0.00000 -0.00378
Sn4 0.00787 -0.00035 -0.00015
Gd1 0.00696 0.00002 -0.00442
Gd2 -0.00610 -0.00191 0.00475
Gd3 -0.00784 -0.00057 0.00616
Gd4 0.00973 -0.00062 0.00252
Tl1 0.00103 0.00000 -0.00312
Tl2 -0.00199 0.00005 0.00532
Tl3 -0.00054 0.00000 -0.00133
Tl4 0.00017 -0.00001 -0.00024

S9 moved by 0.01421 0.00481 0.00000
S1 0.00137 0.00214 0.01239
S2 -0.00134 0.00010 0.00077
S3 0.00300 -0.00011 -0.00250
S4 0.00247 -0.00014 0.00291
S5 0.00585 -0.00012 0.00253
S6 0.01537 0.00199 -0.00811
S7 0.00142 -0.00029 -0.00010
S8 0.00164 -0.00017 -0.01151
S9 -0.06052 -0.03271 0.03866
S10 0.00634 0.00044 0.00047
S11 0.00025 0.00003 -0.00259
S12 0.00205 0.00031 -0.00232
S13 0.00086 0.00001 0.00264
S14 0.01802 0.00266 -0.00771
S15 0.00018 0.00001 -0.00141
S16 -0.00731 0.00507 0.00278
Sn1 -0.00302 -0.00007 0.00391
Sn2 0.02243 0.01753 -0.02004
Sn3 0.00023 0.00001 -0.00294
Sn4 -0.00753 0.00033 0.00134
Gd1 -0.00667 -0.00003 0.00446
Gd2 0.00630 0.00187 -0.00462
Gd3 0.00809 0.00063 -0.00541
Gd4 -0.01102 0.00057 -0.00290
Tl1 -0.00036 0.00000 -0.00434
Tl2 0.00266 -0.00005 0.00209
Tl3 -0.00002 0.00000 0.00079
Tl4 -0.00073 0.00000 0.00078

S9 moved by 0.00000 0.00000 -0.01500
S1 -0.00857 0.00000 -0.01108
S2 -0.00124 0.00000 -0.00131
S3 0.00299 0.00000 -0.00291
S4 -0.00201 0.00000 -0.00142
S5 -0.00211 0.00000 0.00166
S6 0.01220 0.00000 0.00297
S7 0.00139 0.00000 -0.00470
S8 0.01328 0.00000 -0.02039
S9 -0.04060 0.00000 0.14014
S10 0.00108 0.00000 0.00388
S11 0.00078 0.00000 -0.00692
S12 0.00174 0.00000 -0.00124
S13 0.00057 0.00000 -0.00006
S14 0.00183 0.00000 0.00689
S15 -0.00036 0.00000 -0.00259
S16 -0.00602 0.00000 -0.01620
Sn1 -0.00102 0.00000 0.00590
Sn2 0.02006 0.00000 -0.07018
Sn3 -0.00069 0.00000 0.00212
Sn4 -0.00243 0.00000 -0.00102
Gd1 -0.00211 0.00000 -0.00499
Gd2 0.00147 0.00000 -0.01376
Gd3 0.00601 0.00000 -0.00633
Gd4 0.00391 0.00000 -0.01293
Tl1 0.00020 0.00000 -0.00056
Tl2 0.00078 0.00000 0.00949
Tl3 -0.00042 0.00000 0.00267
Tl4 -0.00073 0.00000 0.00286

S9 moved by 0.00000 0.00000 0.01500
S1 0.00818 0.00000 0.01100
S2 -0.00028 0.00000 0.00355
S3 0.00090 0.00000 0.00023
S4 0.00187 0.00000 0.00133
S5 0.00177 0.00000 -0.00094
S6 -0.01209 0.00000 -0.00253
S7 0.00253 0.00000 0.00748
S8 -0.01420 0.00000 0.02137
S9 0.04082 0.00000 -0.13874
S10 -0.00020 0.00000 -0.00421
S11 0.00005 0.00000 0.00115
S12 -0.00306 0.00000 -0.00027
S13 0.00026 0.00000 0.00585
S14 -0.00190 0.00000 -0.00736
S15 -0.00115 0.00000 0.00035
S16 0.00580 0.00000 0.01567
Sn1 -0.00137 0.00000 0.00081
Sn2 -0.01842 0.00000 0.06690
Sn3 -0.00174 0.00000 -0.00885
Sn4 0.00281 0.00000 0.00225
Gd1 0.00233 0.00000 0.00491
Gd2 -0.00195 0.00000 0.01513
Gd3 -0.00650 0.00000 0.00680
Gd4 -0.00479 0.00000 0.01262
Tl1 0.00046 0.00000 -0.00688
Tl2 -0.00012 0.00000 -0.00207
Tl3 -0.00015 0.00000 -0.00321
Tl4 0.00017 0.00000 -0.00232

S11 moved by -0.01421 -0.00481 0.00000
S1 -0.00034 -0.00040 0.00058
S2 -0.00723 -0.00171 0.01075
S3 0.00054 -0.00005 -0.00269
S4 -0.00107 0.00004 -0.00037
S5 -0.00073 0.00000 0.00036
S6 0.00020 -0.00001 0.00007
S7 0.00564 0.00065 -0.00257
S8 0.00048 0.00012 0.00163
S9 0.00061 -0.00003 0.00050
S10 0.00001 0.00000 -0.00030
S11 0.06126 0.00681 -0.05444
S12 -0.00184 0.00015 -0.00103
S13 -0.00628 -0.00025 0.00454
S14 0.00006 0.00002 -0.00005
S15 -0.00261 0.00004 -0.00069
S16 0.00106 0.00000 0.00068
Sn1 0.00282 0.00002 0.00329
Sn2 0.00005 0.00000 -0.00127
Sn3 -0.04553 -0.00100 0.04497
Sn4 0.00130 -0.00004 0.00055
Gd1 0.00016 0.00001 0.00056
Gd2 -0.00082 -0.00003 -0.00013
Gd3 0.00024 0.00000 -0.00115
Gd4 -0.00007 -0.00001 -0.00033
Tl1 0.00587 -0.00006 -0.00273
Tl2 -0.00096 -0.00189 0.00203
Tl3 0.00485 0.00005 0.00153
Tl4 -0.01767 -0.00244 -0.00431

S11 moved by 0.01421 0.00481 0.00000
S1 0.00022 0.00038 -0.00053
S2 0.00580 0.00176 -0.00865
S3 0.00336 0.00005 0.00002
S4 0.00094 -0.00003 0.00025
S5 0.00040 0.00001 0.00036
S6 -0.00011 0.00000 0.00052
S7 -0.00177 -0.00065 0.00540
S8 -0.00177 -0.00011 -0.00015
S9 0.00028 0.00003 -0.00019
S10 0.00090 0.00001 0.00000
S11 -0.06007 -0.00630 0.05078
S12 0.00057 -0.00015 -0.00046
S13 0.00714 0.00025 0.00125
S14 0.00000 -0.00001 -0.00052
S15 0.00109 -0.00003 -0.00155
S16 -0.00143 -0.00001 -0.00138
Sn1 -0.00524 -0.00003 0.00339
Sn2 0.00037 0.00000 0.00008
Sn3 0.04341 0.00070 -0.05338
Sn4 -0.00092 0.00004 0.00062
Gd1 0.00006 -0.00001 -0.00056
Gd2 0.00107 0.00003 0.00006
Gd3 -0.00096 0.00000 0.00139
Gd4 -0.00069 0.00000 0.00009
Tl1 -0.00519 0.00005 -0.00466
Tl2 0.00158 0.00191 0.00542
Tl3 -0.00541 -0.00005 -0.00208
Tl4 0.01637 0.00215 0.00445

S11 moved by 0.00000 0.00000 -0.01500
S1 0.00314 0.00000 -0.00947
S2 0.00466 0.00000 -0.00103
S3 0.00276 0.00000 -0.00125
S4 0.00003 0.00000 -0.00140
S5 0.00049 0.00000 -0.00065
S6 -0.00043 0.00000 -0.00428
S7 0.00201 0.00000 -0.01770
S8 -0.00470 0.00000 -0.00349
S9 0.00014 0.00000 -0.00389
S10 0.00018 0.00000 -0.00309
S11 -0.05746 0.00000 0.16492
S12 -0.00190 0.00000 -0.00363
S13 -0.00131 0.00000 0.00720
S14 -0.00007 0.00000 -0.00312
S15 0.00171 0.00000 0.00114
S16 0.00167 0.00000 -0.00354
Sn1 -0.00411 0.00000 0.00082
Sn2 0.00284 0.00000 0.00565
Sn3 0.06188 0.00000 -0.12982
Sn4 0.00071 0.00000 0.00536
Gd1 0.00128 0.00000 0.00268
Gd2 -0.00231 0.00000 0.00808
Gd3 -0.00111 0.00000 0.00425
Gd4 -0.00365 0.00000 0.00501
Tl1 -0.00029 0.00000 -0.00484
Tl2 0.00071 0.00000 0.00537
Tl3 0.00199 0.00000 -0.00401
Tl4 -0.00886 0.00000 -0.01529

S11 moved by 0.00000 0.00000 0.01500
S1 -0.00329 0.00000 0.00959
S2 -0.00597 0.00000 0.00321
S3 0.00111 0.00000 -0.00148
S4 -0.00014 0.00000 0.00134
S5 -0.00084 0.00000 0.00135
S6 0.00048 0.00000 0.00486
S7 0.00168 0.00000 0.01981
S8 0.00342 0.00000 0.00495
S9 0.00077 0.00000 0.00419
S10 0.00072 0.00000 0.00281
S11 0.05386 0.00000 -0.16322
S12 0.00062 0.00000 0.00217
S13 0.00217 0.00000 -0.00145
S14 0.00014 0.00000 0.00254
S15 -0.00327 0.00000 -0.00339
S16 -0.00199 0.00000 0.00283
Sn1 0.00173 0.00000 0.00598
Sn2 -0.00247 0.00000 -0.00684
Sn3 -0.05950 0.00000 0.11598
Sn4 -0.00030 0.00000 -0.00420
Gd1 -0.00105 0.00000 -0.00265
Gd2 0.00249 0.00000 -0.00807
Gd3 0.00035 0.00000 -0.00401
Gd4 0.00292 0.00000 -0.00524
Tl1 0.00088 0.00000 -0.00265
Tl2 -0.00006 0.00000 0.00236
Tl3 -0.00254 0.00000 0.00347
Tl4 0.00807 0.00000 0.01576

Sn1 moved by -0.01421 -0.00481 0.00000
S1 0.00241 -0.00010 0.00201
S2 0.00164 -0.00006 0.00213
S3 -0.09545 -0.00049 0.06169
S4 0.00037 -0.00016 0.00236
S5 -0.00740 -0.00017 0.00413
S6 -0.00016 0.00001 0.00043
S7 0.00368 -0.00001 -0.00195
S8 0.00184 -0.00095 0.00187
S9 0.00227 0.00007 0.00032
S10 -0.00098 0.00000 -0.00066
S11 0.00445 0.00002 -0.00565
S12 -0.00248 0.00005 -0.00077
S13 -0.04411 -0.00072 -0.05535
S14 0.00140 0.00003 -0.00257
S15 -0.11853 -0.03246 -0.01764
S16 0.00146 0.00001 -0.00109
Sn1 0.27541 0.03556 0.00367
Sn2 -0.00471 0.00025 -0.00020
Sn3 -0.00499 0.00003 -0.00059
Sn4 0.00188 -0.00001 0.00023
Gd1 0.01011 -0.00016 0.01281
Gd2 -0.00031 0.00001 0.00164
Gd3 -0.00197 0.00000 0.00098
Gd4 -0.00054 -0.00001 -0.00346
Tl1 0.00106 0.00000 -0.00880
Tl2 -0.00939 0.00013 0.00138
Tl3 -0.01361 -0.00074 -0.00776
Tl4 -0.00336 -0.00012 0.01085

Sn1 moved by 0.01421 0.00481 0.00000
S1 -0.00255 0.00010 -0.00192
S2 -0.00316 0.00006 0.00014
S3 0.09561 0.00090 -0.06044
S4 -0.00050 0.00016 -0.00246
S5 0.00706 0.00017 -0.00348
S6 0.00023 -0.00002 0.00015
S7 0.00021 0.00001 0.00465
S8 -0.00308 0.00096 -0.00040
S9 -0.00136 -0.00007 -0.00002
S10 0.00188 0.00001 0.00034
S11 -0.00361 -0.00002 -0.00012
S12 0.00120 -0.00004 -0.00072
S13 0.04477 0.00098 0.05949
S14 -0.00132 -0.00003 0.00199
S15 0.12022 0.03622 0.01598
S16 -0.00180 -0.00002 0.00038
Sn1 -0.27689 -0.03993 0.00029
Sn2 0.00511 -0.00025 -0.00097
Sn3 0.00258 -0.00003 -0.00615
Sn4 -0.00148 0.00001 0.00096
Gd1 -0.00989 0.00016 -0.01276
Gd2 0.00053 -0.00001 -0.00165
Gd3 0.00123 0.00000 -0.00074
Gd4 -0.00018 0.00001 0.00322
Tl1 -0.00040 -0.00001 0.00138
Tl2 0.00997 -0.00012 0.00604
Tl3 0.01288 0.00069 0.00708
Tl4 0.00276 0.00013 -0.01025

Sn1 moved by 0.00000 0.00000 -0.01500
S1 0.00084 0.00000 -0.00230
S2 0.00113 0.00000 0.00020
S3 0.06860 0.00000 -0.06597
S4 0.00124 0.00000 0.00690
S5 0.00334 0.00000 0.00725
S6 0.00090 0.00000 0.00425
S7 0.00237 0.00000 0.00450
S8 -0.00291 0.00000 0.00127
S9 -0.00014 0.00000 0.00270
S10 0.00089 0.00000 0.00530
S11 0.00035 0.00000 -0.00549
S12 -0.00243 0.00000 0.00385
S13 -0.05382 0.00000 -0.12352
S14 -0.00177 0.00000 0.00389
S15 -0.01516 0.00000 -0.01545
S16 -0.00065 0.00000 0.00161
Sn1 0.00510 0.00000 0.21015
Sn2 0.00190 0.00000 -0.00396
Sn3 -0.00412 0.00000 -0.00552
Sn4 0.00076 0.00000 -0.00686
Gd1 0.00588 0.00000 -0.01695
Gd2 0.00058 0.00000 -0.00501
Gd3 -0.00130 0.00000 -0.00492
Gd4 -0.00704 0.00000 -0.00422
Tl1 0.00161 0.00000 -0.01832
Tl2 -0.00069 0.00000 0.00907
Tl3 -0.01131 0.00000 0.01750
Tl4 0.00585 0.00000 0.00003

Sn1 moved by 0.00000 0.00000 0.01500
S1 -0.00104 0.00000 0.00242
S2 -0.00268 0.00000 0.00203
S3 -0.06809 0.00000 0.06486
S4 -0.00135 0.00000 -0.00701
S5 -0.00372 0.00000 -0.00674
S6 -0.00085 0.00000 -0.00371
S7 0.00151 0.00000 -0.00181
S8 0.00164 0.00000 0.00026
S9 0.00102 0.00000 -0.00239
S10 0.00002 0.00000 -0.00566
S11 0.00046 0.00000 -0.00033
S12 0.00115 0.00000 -0.00536
S13 0.05007 0.00000 0.12233
S14 0.00187 0.00000 -0.00445
S15 0.01257 0.00000 0.01274
S16 0.00031 0.00000 -0.00233
Sn1 0.00169 0.00000 -0.19750
Sn2 -0.00146 0.00000 0.00272
Sn3 0.00176 0.00000 -0.00119
Sn4 -0.00035 0.00000 0.00811
Gd1 -0.00597 0.00000 0.01697
Gd2 -0.00034 0.00000 0.00501
Gd3 0.00055 0.00000 0.00515
Gd4 0.00648 0.00000 0.00402
Tl1 -0.00097 0.00000 0.01091
Tl2 0.00131 0.00000 -0.00167
Tl3 0.01077 0.00000 -0.01792
Tl4 -0.00635 0.00000 0.00054

Sn2 moved by -0.01421 -0.00481 0.00000
S1 -0.07138 -0.00101 -0.02869
S2 -0.00157 0.00002 0.00055
S3 0.00260 -0.00013 -0.00337
S4 0.00197 0.00002 0.00375
S5 0.01378 0.00011 0.00171
S6 0.00306 0.00016 -0.00364
S7 0.00148 -0.00009 0.00172
S8 -0.03821 -0.01587 0.02706
S9 -0.02170 -0.01753 0.01849
S10 0.00815 -0.00033 0.00233
S11 0.00025 0.00000 -0.00036
S12 0.00196 0.00008 -0.00109
S13 0.00152 -0.00004 0.00241
S14 -0.04350 -0.00030 -0.01321
S15 0.00154 0.00020 -0.00170
S16 -0.00695 0.00089 -0.00240
Sn1 -0.00610 0.00025 0.00494
Sn2 0.19107 0.03255 -0.00847
Sn3 0.00049 -0.00001 -0.00389
Sn4 -0.00754 0.00014 -0.00202
Gd1 -0.02344 0.00024 0.01177
Gd2 -0.00253 0.00095 0.00550
Gd3 0.01309 -0.00012 -0.01738
Gd4 -0.02581 -0.00005 0.01438
Tl1 -0.00006 -0.00001 -0.00459
Tl2 0.00885 -0.00020 -0.00595
Tl3 0.00016 0.00006 0.00196
Tl4 -0.00119 0.00000 0.00018

Sn2 moved by 0.01421 0.00481 0.00000
S1 0.06675 0.00124 0.02645
S2 0.00003 -0.00002 0.00170
S3 0.00128 0.00012 0.00069
S4 -0.00211 -0.00002 -0.00385
S5 -0.01417 -0.00010 -0.00098
S6 -0.00298 -0.00017 0.00417
S7 0.00241 0.00009 0.00100
S8 0.03680 0.01716 -0.02634
S9 0.02283 0.01667 -0.01790
S10 -0.00725 0.00034 -0.00264
S11 0.00057 0.00000 -0.00540
S12 -0.00324 -0.00008 -0.00038
S13 -0.00070 0.00004 0.00338
S14 0.04686 0.00015 0.01434
S15 -0.00305 -0.00019 -0.00054
S16 0.00664 -0.00088 0.00166
Sn1 0.00372 -0.00025 0.00177
Sn2 -0.18956 -0.03306 0.00838
Sn3 -0.00287 0.00001 -0.00285
Sn4 0.00792 -0.00015 0.00320
Gd1 0.02386 -0.00022 -0.01175
Gd2 0.00279 -0.00097 -0.00556
Gd3 -0.01387 0.00013 0.01766
Gd4 0.02485 0.00002 -0.01458
Tl1 0.00073 0.00001 -0.00286
Tl2 -0.00815 0.00019 0.01337
Tl3 -0.00072 -0.00006 -0.00249
Tl4 0.00062 0.00000 0.00036

Sn2 moved by 0.00000 0.00000 -0.01500
S1 -0.02750 0.00000 -0.03550
S2 -0.00047 0.00000 0.00442
S3 0.00101 0.00000 -0.00127
S4 0.00310 0.00000 0.00315
S5 0.00542 0.00000 -0.00426
S6 -0.00698 0.00000 -0.00147
S7 0.00148 0.00000 0.00830
S8 0.02816 0.00000 -0.06685
S9 0.02012 0.00000 -0.06739
S10 0.00124 0.00000 -0.00178
S11 -0.00030 0.00000 0.00337
S12 -0.00223 0.00000 0.00218
S13 0.00045 0.00000 0.00766
S14 -0.01403 0.00000 -0.03159
S15 -0.00171 0.00000 0.00100
S16 -0.00018 0.00000 0.00532
Sn1 -0.00078 0.00000 0.00002
Sn2 -0.00893 0.00000 0.19882
Sn3 -0.00080 0.00000 -0.01085
Sn4 0.00294 0.00000 -0.00215
Gd1 0.00794 0.00000 0.02167
Gd2 0.00870 0.00000 -0.01394
Gd3 -0.01510 0.00000 -0.01298
Gd4 0.00542 0.00000 0.02121
Tl1 0.00073 0.00000 -0.00929
Tl2 -0.00771 0.00000 -0.00990
Tl3 0.00025 0.00000 -0.00452
Tl4 -0.00023 0.00000 -0.00337

Sn2 moved by 0.00000 0.00000 0.01500
S1 0.02664 0.00000 0.03558
S2 -0.00106 0.00000 -0.00218
S3 0.00281 0.00000 -0.00139
S4 -0.00325 0.00000 -0.00324
S5 -0.00574 0.00000 0.00499
S6 0.00713 0.00000 0.00202
S7 0.00242 0.00000 -0.00558
S8 -0.02796 0.00000 0.06713
S9 -0.02047 0.00000 0.06969
S10 -0.00034 0.00000 0.00148
S11 0.00113 0.00000 -0.00912
S12 0.00095 0.00000 -0.00365
S13 0.00037 0.00000 -0.00190
S14 0.01468 0.00000 0.03109
S15 0.00023 0.00000 -0.00326
S16 -0.00013 0.00000 -0.00607
Sn1 -0.00159 0.00000 0.00671
Sn2 0.00918 0.00000 -0.20077
Sn3 -0.00158 0.00000 0.00412
Sn4 -0.00257 0.00000 0.00331
Gd1 -0.00777 0.00000 -0.02164
Gd2 -0.00849 0.00000 0.01388
Gd3 0.01450 0.00000 0.01330
Gd4 -0.00614 0.00000 -0.02148
Tl1 -0.00006 0.00000 0.00185
Tl2 0.00828 0.00000 0.01722
Tl3 -0.00081 0.00000 0.00399
Tl4 -0.00034 0.00000 0.00392

Gd1 moved by -0.01421 -0.00481 0.00000
S1 0.01025 -0.00021 -0.00346
S2 -0.00059 -0.00001 0.00146
S3 -0.01442 -0.00783 -0.00997
S4 -0.00547 -0.00007 0.00136
S5 -0.04110 -0.01027 0.00104
S6 0.00419 -0.00015 0.00491
S7 0.00293 0.00001 0.00162
S8 -0.01176 -0.00208 -0.00485
S9 0.00724 0.00002 -0.00198
S10 -0.00572 -0.00188 -0.00172
S11 0.00046 0.00001 -0.00179
S12 0.00011 0.00006 0.00247
S13 -0.00052 -0.00003 0.00514
S14 -0.01693 -0.00698 0.00814
S15 -0.00280 -0.00004 -0.00354
S16 0.00292 0.00004 -0.00271
Sn1 0.00871 -0.00016 0.00898
Sn2 -0.02352 0.00023 0.00694
Sn3 -0.00161 0.00001 -0.00379
Sn4 -0.00244 0.00095 -0.00752
Gd1 0.13057 0.02806 0.00151
Gd2 -0.00526 0.00000 -0.00047
Gd3 0.00101 0.00004 0.01378
Gd4 -0.03166 0.00038 -0.01010
Tl1 0.00067 0.00001 -0.00547
Tl2 -0.00387 -0.00003 0.00140
Tl3 -0.00070 -0.00008 -0.00154
Tl4 -0.00071 0.00000 0.00015

Gd1 moved by 0.01421 0.00481 0.00000
S1 -0.01053 0.00019 0.00355
S2 -0.00095 0.00001 0.00077
S3 0.01841 0.00771 0.00702
S4 0.00535 0.00007 -0.00149
S5 0.04319 0.01148 -0.00024
S6 -0.00414 0.00015 -0.00438
S7 0.00095 -0.00001 0.00107
S8 0.00895 0.00206 0.00572
S9 -0.00638 -0.00003 0.00223
S10 0.00667 0.00190 0.00150
S11 0.00036 -0.00001 -0.00399
S12 -0.00136 -0.00006 -0.00392
S13 0.00137 0.00003 0.00061
S14 0.01659 0.00635 -0.00793
S15 0.00131 0.00003 0.00135
S16 -0.00328 -0.00005 0.00198
Sn1 -0.01129 0.00017 -0.00224
Sn2 0.02378 -0.00023 -0.00793
Sn3 -0.00077 -0.00001 -0.00293
Sn4 0.00287 -0.00097 0.00876
Gd1 -0.13104 -0.02846 -0.00198
Gd2 0.00547 -0.00001 0.00048
Gd3 -0.00179 -0.00002 -0.01355
Gd4 0.03141 -0.00039 0.01004
Tl1 -0.00001 -0.00001 -0.00194
Tl2 0.00453 0.00003 0.00601
Tl3 0.00018 0.00008 0.00104
Tl4 0.00015 0.00000 0.00039

Gd1 moved by 0.00000 0.00000 -0.01500
S1 0.00272 0.00000 -0.00367
S2 0.00074 0.00000 0.00458
S3 -0.01071 0.00000 -0.03386
S4 0.00045 0.00000 0.00740
S5 -0.00327 0.00000 -0.01458
S6 0.00351 0.00000 -0.00009
S7 0.00185 0.00000 0.00606
S8 -0.00778 0.00000 -0.01563
S9 -0.00423 0.00000 -0.00479
S10 -0.00419 0.00000 -0.01386
S11 0.00101 0.00000 -0.00023
S12 0.00089 0.00000 0.00559
S13 0.00052 0.00000 0.01096
S14 0.00805 0.00000 -0.03247
S15 -0.00648 0.00000 0.00286
S16 -0.00355 0.00000 0.00220
Sn1 0.01232 0.00000 -0.01368
Sn2 0.01256 0.00000 0.02103
Sn3 -0.00293 0.00000 -0.00837
Sn4 -0.00559 0.00000 -0.01323
Gd1 0.00239 0.00000 0.12130
Gd2 0.00061 0.00000 -0.00385
Gd3 0.00697 0.00000 -0.01406
Gd4 -0.00473 0.00000 0.00850
Tl1 0.00088 0.00000 -0.01207
Tl2 0.00115 0.00000 0.00572
Tl3 -0.00403 0.00000 -0.00786
Tl4 0.00086 0.00000 -0.00388

Gd1 moved by 0.00000 0.00000 0.01500
S1 -0.00279 0.00000 0.00377
S2 -0.00226 0.00000 -0.00234
S3 0.01399 0.00000 0.02922
S4 -0.00056 0.00000 -0.00753
S5 0.00279 0.00000 0.01535
S6 -0.00349 0.00000 0.00068
S7 0.00204 0.00000 -0.00336
S8 0.00649 0.00000 0.01708
S9 0.00514 0.00000 0.00511
S10 0.00571 0.00000 0.01503
S11 -0.00018 0.00000 -0.00556
S12 -0.00216 0.00000 -0.00701
S13 0.00032 0.00000 -0.00520
S14 -0.00867 0.00000 0.03272
S15 0.00493 0.00000 -0.00505
S16 0.00320 0.00000 -0.00291
Sn1 -0.01468 0.00000 0.02024
Sn2 -0.01228 0.00000 -0.02228
Sn3 0.00054 0.00000 0.00165
Sn4 0.00609 0.00000 0.01460
Gd1 -0.00116 0.00000 -0.12168
Gd2 -0.00039 0.00000 0.00384
Gd3 -0.00789 0.00000 0.01445
Gd4 0.00391 0.00000 -0.00894
Tl1 -0.00021 0.00000 0.00464
Tl2 -0.00049 0.00000 0.00177
Tl3 0.00346 0.00000 0.00731
Tl4 -0.00142 0.00000 0.00441

Gd3 moved by -0.01421 -0.00481 0.00000
S1 0.00338 -0.00018 0.00397
S2 -0.00155 0.00004 -0.00140
S3 0.00156 0.00003 -0.00102
S4 -0.02243 -0.01091 -0.01572
S5 0.00173 0.00008 -0.00140
S6 0.00835 -0.00013 0.00276
S7 0.00506 0.00003 -0.00361
S8 -0.00522 -0.00005 0.00085
S9 -0.00794 -0.00061 0.00592
S10 0.01111 -0.00058 -0.00438
S11 0.00102 0.00000 -0.00359
S12 0.00575 0.00006 -0.00050
S13 0.00073 0.00000 0.00601
S14 -0.01565 -0.00721 0.00519
S15 0.00002 0.00001 -0.00127
S16 -0.03420 -0.00989 0.01489
Sn1 -0.00281 0.00000 0.00248
Sn2 0.01376 -0.00012 -0.01468
Sn3 -0.00138 -0.00001 0.00306
Sn4 -0.02506 -0.00003 -0.00482
Gd1 0.00145 0.00003 0.00705
Gd2 -0.03164 0.00039 0.00415
Gd3 0.10869 0.02927 0.00255
Gd4 -0.01341 -0.00012 0.00294
Tl1 -0.00143 -0.00008 -0.01287
Tl2 0.00092 0.00000 0.00255
Tl3 0.00099 0.00000 -0.00005
Tl4 -0.00178 0.00000 0.00094

Gd3 moved by 0.01421 0.00481 0.00000
S1 -0.00349 0.00017 -0.00386
S2 0.00001 -0.00004 0.00362
S3 0.00233 -0.00003 -0.00170
S4 0.02296 0.01163 0.01661
S5 -0.00203 -0.00007 0.00216
S6 -0.00822 0.00013 -0.00218
S7 -0.00116 -0.00002 0.00627
S8 0.00388 0.00006 0.00062
S9 0.00799 0.00059 -0.00592
S10 -0.00965 0.00061 0.00385
S11 -0.00018 0.00000 -0.00221
S12 -0.00696 -0.00005 -0.00100
S13 0.00010 0.00001 -0.00021
S14 0.01582 0.00740 -0.00593
S15 -0.00153 0.00000 -0.00098
S16 0.03249 0.00891 -0.01466
Sn1 0.00039 0.00000 0.00424
Sn2 -0.01321 0.00012 0.01336
Sn3 -0.00101 0.00001 -0.00975
Sn4 0.02559 0.00004 0.00616
Gd1 -0.00136 -0.00003 -0.00701
Gd2 0.03143 -0.00038 -0.00401
Gd3 -0.10837 -0.02924 -0.00367
Gd4 0.01270 0.00011 -0.00319
Tl1 0.00208 0.00007 0.00540
Tl2 -0.00026 0.00000 0.00489
Tl3 -0.00154 0.00000 -0.00049
Tl4 0.00120 0.00000 -0.00039

Gd3 moved by 0.00000 0.00000 -0.01500
S1 -0.00013 0.00000 0.00100
S2 -0.00229 0.00000 0.00396
S3 0.00115 0.00000 0.00493
S4 -0.01386 0.00000 -0.03975
S5 -0.00392 0.00000 -0.00137
S6 -0.00216 0.00000 -0.00752
S7 0.00183 0.00000 0.00389
S8 0.00357 0.00000 0.00592
S9 0.00644 0.00000 -0.00651
S10 -0.00241 0.00000 -0.01299
S11 -0.00091 0.00000 0.00124
S12 0.00409 0.00000 -0.00490
S13 0.00063 0.00000 0.00803
S14 0.00918 0.00000 -0.03748
S15 -0.00117 0.00000 0.00091
S16 0.01197 0.00000 -0.02337
Sn1 -0.00029 0.00000 -0.00168
Sn2 -0.01843 0.00000 -0.01380
Sn3 0.00229 0.00000 -0.00749
Sn4 -0.01509 0.00000 0.02194
Gd1 0.01461 0.00000 -0.01437
Gd2 0.01077 0.00000 0.00872
Gd3 0.00250 0.00000 0.12976
Gd4 -0.00361 0.00000 0.00181
Tl1 -0.00309 0.00000 -0.01384
Tl2 -0.00112 0.00000 -0.00127
Tl3 -0.00056 0.00000 -0.00398
Tl4 0.00001 0.00000 -0.00178

Gd3 moved by 0.00000 0.00000 0.01500
S1 -0.00001 0.00000 -0.00094
S2 0.00082 0.00000 -0.00177
S3 0.00272 0.00000 -0.00760
S4 0.01471 0.00000 0.04043
S5 0.00353 0.00000 0.00210
S6 0.00223 0.00000 0.00807
S7 0.00205 0.00000 -0.00113
S8 -0.00483 0.00000 -0.00447
S9 -0.00579 0.00000 0.00663
S10 0.00330 0.00000 0.01256
S11 0.00177 0.00000 -0.00702
S12 -0.00536 0.00000 0.00342
S13 0.00019 0.00000 -0.00222
S14 -0.00847 0.00000 0.03511
S15 -0.00034 0.00000 -0.00314
S16 -0.01292 0.00000 0.02265
Sn1 -0.00210 0.00000 0.00839
Sn2 0.01857 0.00000 0.01249
Sn3 -0.00477 0.00000 0.00074
Sn4 0.01551 0.00000 -0.02074
Gd1 -0.01425 0.00000 0.01414
Gd2 -0.01047 0.00000 -0.00873
Gd3 -0.00396 0.00000 -0.12778
Gd4 0.00288 0.00000 -0.00203
Tl1 0.00381 0.00000 0.00639
Tl2 0.00178 0.00000 0.00871
Tl3 0.00001 0.00000 0.00344
Tl4 -0.00058 0.00000 0.00231

Tl1 moved by -0.01421 -0.00481 0.00000
S1 0.00027 0.00000 -0.00040
S2 -0.00578 0.00008 0.00233
S3 0.00162 0.00004 -0.00198
S4 -0.00594 -0.00206 -0.00430
S5 -0.00066 0.00003 0.00021
S6 0.00133 -0.00005 -0.00247
S7 0.00377 -0.00001 0.00204
S8 -0.00051 0.00001 0.00058
S9 0.00114 0.00000 0.00003
S10 -0.00187 0.00005 -0.00057
S11 0.00595 -0.00005 -0.00346
S12 -0.01136 0.00013 0.00472
S13 -0.00084 -0.00190 0.00257
S14 -0.00002 0.00000 0.00002
S15 -0.00148 -0.00008 -0.00078
S16 0.00113 0.00003 0.00018
Sn1 -0.00050 0.00001 0.00454
Sn2 -0.00019 -0.00001 -0.00022
Sn3 -0.01094 0.00013 -0.00241
Sn4 0.00866 -0.00019 0.00814
Gd1 0.00045 0.00001 0.00052
Gd2 -0.00409 -0.00004 -0.00081
Gd3 -0.00211 -0.00007 -0.00316
Gd4 0.00021 0.00000 0.00125
Tl1 0.02779 0.00382 -0.00887
Tl2 0.00038 0.00000 0.00393
Tl3 -0.00039 -0.00001 0.00201
Tl4 -0.00603 0.00013 -0.00367

Tl1 moved by 0.01421 0.00481 0.00000
S1 -0.00040 0.00000 0.00049
S2 0.00380 -0.00006 -0.00001
S3 0.00226 -0.00004 -0.00068
S4 0.00584 0.00197 0.00413
S5 0.00033 -0.00002 0.00050
S6 -0.00127 0.00004 0.00308
S7 0.00010 0.00001 0.00066
S8 -0.00078 -0.00001 0.00090
S9 -0.00025 0.00000 0.00027
S10 0.00279 -0.00005 0.00029
S11 -0.00511 0.00006 -0.00235
S12 0.01054 -0.00016 -0.00659
S13 0.00170 0.00190 0.00330
S14 0.00008 0.00000 -0.00059
S15 -0.00001 0.00009 -0.00147
S16 -0.00147 -0.00003 -0.00087
Sn1 -0.00196 0.00000 0.00211
Sn2 0.00060 0.00001 -0.00097
Sn3 0.00841 -0.00012 -0.00430
Sn4 -0.00833 0.00020 -0.00701
Gd1 -0.00023 -0.00001 -0.00052
Gd2 0.00431 0.00003 0.00075
Gd3 0.00141 0.00008 0.00337
Gd4 -0.00096 0.00000 -0.00150
Tl1 -0.02712 -0.00376 0.00171
Tl2 0.00028 0.00000 0.00353
Tl3 -0.00011 0.00001 -0.00254
Tl4 0.00556 -0.00014 0.00430

Tl1 moved by 0.00000 0.00000 -0.01500
S1 -0.00091 0.00000 0.00355
S2 -0.00214 0.00000 0.00012
S3 0.00220 0.00000 0.00672
S4 -0.00318 0.00000 -0.00565
S5 0.00081 0.00000 0.00399
S6 -0.00136 0.00000 0.00324
S7 0.00144 0.00000 -0.00477
S8 -0.00030 0.00000 0.00464
S9 0.00109 0.00000 0.00330
S10 -0.00126 0.00000 0.00563
S11 0.00143 0.00000 -0.00398
S12 0.00317 0.00000 -0.00542
S13 0.00219 0.00000 0.00459
S14 0.00026 0.00000 0.00512
S15 0.00160 0.00000 0.00166
S16 0.00364 0.00000 -0.00180
Sn1 -0.00655 0.00000 -0.01118
Sn2 -0.00071 0.00000 -0.00615
Sn3 0.00128 0.00000 0.00201
Sn4 0.01046 0.00000 -0.01303
Gd1 -0.00175 0.00000 -0.00833
Gd2 0.00254 0.00000 0.00196
Gd3 -0.01002 0.00000 -0.01004
Gd4 0.00087 0.00000 -0.00510
Tl1 -0.00531 0.00000 0.03097
Tl2 0.00012 0.00000 0.00017
Tl3 0.00538 0.00000 -0.00457
Tl4 -0.00498 0.00000 0.00233

Tl1 moved by 0.00000 0.00000 0.01500
S1 0.00078 0.00000 -0.00347
S2 0.00064 0.00000 0.00210
S3 0.00167 0.00000 -0.00944
S4 0.00278 0.00000 0.00489
S5 -0.00115 0.00000 -0.00329
S6 0.00143 0.00000 -0.00268
S7 0.00242 0.00000 0.00747
S8 -0.00097 0.00000 -0.00319
S9 -0.00019 0.00000 -0.00302
S10 0.00216 0.00000 -0.00593
S11 -0.00061 0.00000 -0.00178
S12 -0.00412 0.00000 0.00374
S13 -0.00139 0.00000 0.00158
S14 -0.00019 0.00000 -0.00572
S15 -0.00313 0.00000 -0.00392
S16 -0.00396 0.00000 0.00109
Sn1 0.00419 0.00000 0.01805
Sn2 0.00111 0.00000 0.00499
Sn3 -0.00363 0.00000 -0.00873
Sn4 -0.00996 0.00000 0.01409
Gd1 0.00197 0.00000 0.00838
Gd2 -0.00232 0.00000 -0.00199
Gd3 0.00926 0.00000 0.01020
Gd4 -0.00160 0.00000 0.00488
Tl1 0.00588 0.00000 -0.03783
Tl2 0.00054 0.00000 0.00727
Tl3 -0.00602 0.00000 0.00408
Tl4 0.00444 0.00000 -0.00183

Tl3 moved by -0.01421 -0.00481 0.00000
S1 0.00089 -0.00002 -0.00167
S2 -0.00055 -0.00032 0.00233
S3 -0.00122 -0.00030 -0.00074
S4 -0.00100 0.00001 -0.00161
S5 0.00080 -0.00001 0.00105
S6 0.00041 0.00000 0.00044
S7 0.00243 -0.00002 0.00289
S8 -0.00109 -0.00011 0.00066
S9 0.00018 0.00000 0.00002
S10 0.00090 0.00000 0.00028
S11 0.00556 0.00005 -0.00072
S12 0.00073 -0.00001 -0.00084
S13 -0.01618 -0.00215 0.01067
S14 -0.00078 -0.00001 -0.00016
S15 0.00268 0.00015 0.00016
S16 -0.00067 -0.00001 0.00051
Sn1 -0.01438 -0.00068 -0.00705
Sn2 0.00065 0.00006 -0.00009
Sn3 -0.00423 -0.00013 -0.00920
Sn4 -0.00071 0.00000 0.00053
Gd1 -0.00032 -0.00008 -0.00356
Gd2 -0.00031 0.00000 -0.00110
Gd3 0.00090 0.00000 -0.00016
Gd4 -0.00187 0.00000 -0.00040
Tl1 0.00019 -0.00001 0.00168
Tl2 -0.00553 0.00014 0.00824
Tl3 0.03667 0.00347 -0.00223
Tl4 -0.00415 -0.00003 0.00004

Tl3 moved by 0.01421 0.00481 0.00000
S1 -0.00101 0.00001 0.00173
S2 -0.00101 0.00033 -0.00004
S3 0.00518 0.00033 -0.00180
S4 0.00088 -0.00001 0.00152
S5 -0.00111 0.00002 -0.00032
S6 -0.00033 0.00000 0.00015
S7 0.00146 0.00002 -0.00016
S8 -0.00020 0.00012 0.00080
S9 0.00071 -0.00001 0.00028
S10 0.00000 0.00001 -0.00057
S11 -0.00469 -0.00006 -0.00502
S12 -0.00201 0.00001 -0.00062
S13 0.01786 0.00244 -0.00537
S14 0.00083 0.00001 -0.00041
S15 -0.00417 -0.00015 -0.00242
S16 0.00032 0.00001 -0.00122
Sn1 0.01212 0.00074 0.01386
Sn2 -0.00023 -0.00006 -0.00109
Sn3 0.00188 0.00013 0.00236
Sn4 0.00110 0.00000 0.00063
Gd1 0.00056 0.00009 0.00354
Gd2 0.00054 0.00000 0.00106
Gd3 -0.00164 0.00000 0.00038
Gd4 0.00111 0.00000 0.00016
Tl1 0.00047 0.00001 -0.00911
Tl2 0.00607 -0.00013 -0.00067
Tl3 -0.03824 -0.00385 0.00187
Tl4 0.00354 0.00003 0.00048

Tl3 moved by 0.00000 0.00000 -0.01500
S1 -0.00061 0.00000 0.00029
S2 0.00358 0.00000 -0.00659
S3 0.00325 0.00000 -0.00554
S4 0.00020 0.00000 0.00228
S5 0.00253 0.00000 0.00249
S6 0.00027 0.00000 0.00249
S7 0.00375 0.00000 0.00320
S8 -0.00230 0.00000 0.00092
S9 -0.00066 0.00000 0.00308
S10 0.00099 0.00000 0.00244
S11 0.00231 0.00000 -0.00665
S12 -0.00095 0.00000 0.00170
S13 0.00519 0.00000 -0.01266
S14 -0.00017 0.00000 0.00289
S15 -0.00066 0.00000 -0.00546
S16 -0.00053 0.00000 0.00199
Sn1 -0.00905 0.00000 0.02095
Sn2 0.00253 0.00000 -0.00482
Sn3 -0.01239 0.00000 -0.00360
Sn4 0.00029 0.00000 -0.00305
Gd1 -0.00124 0.00000 -0.00755
Gd2 0.00023 0.00000 -0.00415
Gd3 -0.00014 0.00000 -0.00358
Gd4 -0.00108 0.00000 -0.00217
Tl1 0.00276 0.00000 -0.00803
Tl2 0.00452 0.00000 0.00578
Tl3 -0.00256 0.00000 0.02262
Tl4 -0.00006 0.00000 0.00074

Tl3 moved by 0.00000 0.00000 0.01500
S1 0.00050 0.00000 -0.00019
S2 -0.00518 0.00000 0.00831
S3 0.00075 0.00000 0.00314
S4 -0.00033 0.00000 -0.00240
S5 -0.00287 0.00000 -0.00178
S6 -0.00020 0.00000 -0.00191
S7 0.00016 0.00000 -0.00051
S8 0.00102 0.00000 0.00061
S9 0.00158 0.00000 -0.00280
S10 -0.00009 0.00000 -0.00275
S11 -0.00150 0.00000 0.00083
S12 -0.00033 0.00000 -0.00319
S13 -0.00405 0.00000 0.01838
S14 0.00023 0.00000 -0.00348
S15 -0.00085 0.00000 0.00326
S16 0.00019 0.00000 -0.00270
Sn1 0.00663 0.00000 -0.01447
Sn2 -0.00217 0.00000 0.00369
Sn3 0.00989 0.00000 -0.00308
Sn4 0.00010 0.00000 0.00424
Gd1 0.00149 0.00000 0.00762
Gd2 -0.00001 0.00000 0.00414
Gd3 -0.00059 0.00000 0.00384
Gd4 0.00034 0.00000 0.00193
Tl1 -0.00205 0.00000 0.00062
Tl2 -0.00390 0.00000 0.00161
Tl3 0.00178 0.00000 -0.02279
Tl4 -0.00053 0.00000 -0.00018
```

### The modes' shifts

Each relaxed mode's eigenvector was applied to the two cells' dynamical matrices, which gives its frequency in each to first order and keeps the modes paired. The bulk modulus from the two cells is 1.1041/0.02400 = 46.0 GPa. For the highest mode the slope is (379.95 − 375.36)/1.1041 = 4.15 cm⁻¹ per GPa, and its Grüneisen parameter, the modulus times the slope over the frequency, is 46.0 × 4.15/377.8 = 0.51. An error bar is half the difference between the slopes from squeezing and from stretching, so it holds both the noise and the curvature.

| cm⁻¹ | Symmetry | Squeezed | Stretched | Slope (cm⁻¹ per GPa) | Grüneisen parameter | Kinetic energy and motion |
| --- | --- | --- | --- | --- | --- | --- |
| 16.17 | B2 | 16.07 | 16.30 | -0.21 ± 0.04 | -0.60 | Tl 70%, Sn 15% |
| 21.39 | A2 | 21.53 | 21.29 | 0.21 ± 0.02 | 0.46 | Tl 89% |
| 24.83 | A1 | 25.10 | 24.63 | 0.43 ± 0.06 | 0.79 | Tl 56%, S 18% |
| 27.73 | B1 | 28.57 | 26.98 | 1.44 ± 0.05 | 2.38 | Tl 63%, Gd 17% |
| 31.61 | B1 | 32.19 | 31.13 | 0.96 ± 0.06 | 1.40 | Tl 90% |
| 32.74 | A2 | 33.62 | 31.98 | 1.49 ± 0.07 | 2.09 | Tl 99% |
| 34.45 | A1 | 35.40 | 33.54 | 1.68 ± 0.01 | 2.24 | Tl 77% |
| 40.69 | B2 | 42.25 | 39.22 | 2.74 ± 0.02 | 3.10 | Tl 86% |
| 44.04 | A1 | 45.12 | 42.99 | 1.93 ± 0.03 | 2.02 | Tl 76% |
| 45.64 | B2 | 47.03 | 44.31 | 2.46 ± 0.02 | 2.48 | Tl 70% |
| 46.18 | A2 | 46.69 | 45.73 | 0.87 ± 0.04 | 0.87 | Sn 62%, S 22% |
| 51.71 | B1 | 51.99 | 51.52 | 0.42 ± 0.09 | 0.38 | Sn 68%, S 19% |
| 51.79 | B2 | 53.66 | 50.08 | 3.25 ± 0.05 | 2.88 | Tl 55%, Sn 17%, S 15% |
| 52.90 | A1 | 54.35 | 51.47 | 2.60 ± 0.07 | 2.26 | Tl 62%, Gd 15% |
| 58.75 | B2 | 60.37 | 57.19 | 2.89 ± 0.03 | 2.26 | Gd 49%, Tl 32% |
| 63.83 | A1 | 65.18 | 62.57 | 2.36 ± 0.01 | 1.70 | Sn 39%, Gd 26%, S 23% |
| 64.29 | A2 | 64.94 | 63.71 | 1.11 ± 0.04 | 0.79 | Gd 39%, Sn 37%, S 22% |
| 68.93 | A1 | 71.13 | 66.92 | 3.81 ± 0.06 | 2.54 | Tl 33%, S 28%, Gd 23% |
| 73.09 | A2 | 73.89 | 72.29 | 1.45 ± 0.04 | 0.91 | Sn 51%, Gd 30%, S 19% |
| 73.26 | B2 | 75.05 | 71.59 | 3.13 ± 0.01 | 1.97 | Sn 50%, S 23%, Gd 16% |
| 76.88 | A1 | 77.16 | 76.65 | 0.46 ± 0.05 | 0.28 | Sn 29%, S 25%, Tl 24% |
| 77.39 | B1 | 78.09 | 76.72 | 1.24 ± 0.02 | 0.74 | Sn 51%, Gd 32%, S 17% |
| 78.52 | A2 | 79.53 | 77.51 | 1.84 ± 0.05 | 1.08 | Gd 83% |
| 85.51 | B1 | 86.76 | 84.28 | 2.25 ± 0.05 | 1.21 | Gd 75%, S 17% |
| 85.82 | A1 | 86.67 | 85.02 | 1.49 ± 0.02 | 0.80 | Sn 32%, S 28%, Gd 28% |
| 86.32 | B2 | 87.52 | 85.16 | 2.13 ± 0.03 | 1.14 | Sn 38%, Tl 28%, S 25% |
| 91.68 | B2 | 93.01 | 90.45 | 2.32 ± 0.02 | 1.17 | Sn 41%, S 34%, Gd 23% |
| 97.09 | A1 | 98.62 | 95.66 | 2.68 ± 0.03 | 1.27 | Gd 60%, S 29% |
| 109.99 | B1 | 112.10 | 108.37 | 3.38 ± 0.34 | 1.41 | S 91% |
| 110.44 | B2 | 111.55 | 109.38 | 1.97 ± 0.01 | 0.82 | Gd 49%, S 31%, Sn 18% |
| 110.73 | A1 | 112.32 | 109.27 | 2.76 ± 0.04 | 1.15 | S 57%, Sn 31% |
| 113.39 | A2 | 115.49 | 111.74 | 3.40 ± 0.31 | 1.38 | S 92% |
| 118.13 | B2 | 118.82 | 117.52 | 1.18 ± 0.04 | 0.46 | S 60%, Sn 21%, Gd 18% |
| 119.14 | A1 | 119.95 | 118.42 | 1.39 ± 0.05 | 0.54 | S 44%, Gd 29%, Sn 24% |
| 122.26 | B2 | 123.65 | 120.92 | 2.47 ± 0.04 | 0.93 | S 41%, Gd 36%, Sn 22% |
| 129.10 | B2 | 130.47 | 127.77 | 2.44 ± 0.05 | 0.87 | Gd 78% |
| 132.65 | A1 | 134.42 | 130.93 | 3.16 ± 0.06 | 1.10 | Gd 72%, S 25% |
| 143.10 | B1 | 145.49 | 140.81 | 4.24 ± 0.04 | 1.36 | S 83%, Gd 16% |
| 143.51 | A2 | 145.93 | 141.19 | 4.29 ± 0.03 | 1.37 | S 85% |
| 144.95 | A1 | 143.95 | 145.95 | -1.81 ± 0.05 | -0.57 | S 78% |
| 150.28 | B2 | 151.36 | 149.28 | 1.88 ± 0.01 | 0.58 | S 71%, Gd 17% |
| 159.75 | A1 | 161.00 | 158.60 | 2.17 ± 0.03 | 0.63 | S 62%, Sn 29% |
| 166.20 | B2 | 167.06 | 165.40 | 1.50 ± 0.02 | 0.42 | S 83% |
| 176.96 | A1 | 178.81 | 175.22 | 3.25 ± 0.01 | 0.85 | S 75%, Gd 20% |
| 186.31 | B2 | 187.72 | 185.01 | 2.45 ± 0.04 | 0.60 | S 86% |
| 194.77 | A2 | 197.30 | 192.23 | 4.60 ± 0.16 | 1.09 | S 92% |
| 199.73 | B1 | 202.04 | 197.39 | 4.20 ± 0.15 | 0.97 | S 90% |
| 199.73 | A1 | 203.86 | 195.69 | 7.40 ± 0.15 | 1.71 | S 89% |
| 208.51 | A2 | 211.66 | 205.38 | 5.69 ± 0.16 | 1.26 | S 92% |
| 208.96 | B1 | 212.26 | 205.67 | 5.97 ± 0.17 | 1.31 | S 84% |
| 212.48 | B1 | 215.94 | 209.05 | 6.24 ± 0.17 | 1.35 | S 95% |
| 216.10 | B2 | 219.88 | 212.41 | 6.77 ± 0.13 | 1.44 | S 84% |
| 216.99 | A1 | 220.45 | 213.62 | 6.19 ± 0.10 | 1.31 | S 89% |
| 220.52 | A2 | 224.10 | 216.95 | 6.48 ± 0.18 | 1.35 | S 88% |
| 229.39 | B2 | 232.72 | 226.17 | 5.93 ± 0.09 | 1.19 | S 95% |
| 234.65 | B1 | 237.37 | 231.96 | 4.90 ± 0.13 | 0.96 | S 97%; stretches Sn–S |
| 235.33 | A2 | 238.06 | 232.63 | 4.92 ± 0.13 | 0.96 | S 97%; stretches Sn–S |
| 241.58 | B2 | 244.26 | 238.94 | 4.81 ± 0.10 | 0.92 | S 86% |
| 252.90 | A1 | 256.02 | 249.81 | 5.63 ± 0.15 | 1.02 | S 95% |
| 259.70 | A1 | 263.09 | 256.35 | 6.10 ± 0.14 | 1.08 | S 88% |
| 264.10 | A2 | 266.44 | 261.74 | 4.26 ± 0.14 | 0.74 | S 89%; stretches Sn–S |
| 264.49 | A1 | 267.53 | 261.50 | 5.46 ± 0.13 | 0.95 | S 95% |
| 265.15 | B1 | 267.58 | 262.70 | 4.42 ± 0.15 | 0.77 | S 89%; stretches Sn–S |
| 269.86 | B2 | 272.62 | 267.10 | 5.00 ± 0.14 | 0.85 | S 89%; stretches Sn–S |
| 280.00 | B2 | 282.55 | 277.47 | 4.60 ± 0.12 | 0.76 | S 93%; stretches Sn–S |
| 291.44 | B2 | 295.08 | 287.85 | 6.55 ± 0.16 | 1.03 | S 94% |
| 291.76 | B1 | 294.64 | 288.92 | 5.18 ± 0.12 | 0.82 | S 81%, Sn 19%; stretches Sn–S |
| 292.04 | A2 | 294.86 | 289.26 | 5.08 ± 0.12 | 0.80 | S 82%, Sn 18%; stretches Sn–S |
| 293.79 | A1 | 296.88 | 290.73 | 5.57 ± 0.14 | 0.87 | S 87%; stretches Sn–S |
| 302.11 | A1 | 304.57 | 299.67 | 4.45 ± 0.12 | 0.68 | S 80%, Sn 18%; stretches Sn–S |
| 303.47 | B2 | 305.79 | 301.13 | 4.22 ± 0.15 | 0.64 | S 86%; stretches Sn–S |
| 316.85 | A1 | 318.74 | 314.88 | 3.50 ± 0.17 | 0.51 | S 91%; stretches Sn–S |
| 318.87 | B2 | 320.65 | 317.01 | 3.30 ± 0.16 | 0.48 | S 92%; stretches Sn–S |
| 321.20 | B2 | 324.19 | 318.24 | 5.39 ± 0.14 | 0.77 | S 94%; stretches Sn–S |
| 327.26 | A1 | 330.45 | 324.08 | 5.77 ± 0.16 | 0.81 | S 95% |
| 330.06 | A1 | 333.22 | 326.92 | 5.71 ± 0.16 | 0.80 | S 95%; stretches Sn–S |
| 336.94 | B2 | 340.25 | 333.62 | 6.00 ± 0.19 | 0.82 | S 90%; stretches Sn–S |
| 356.65 | A1 | 357.67 | 355.64 | 1.84 ± 0.04 | 0.24 | S 81%, Sn 19%; stretches Sn–S |
| 364.06 | B2 | 365.34 | 362.67 | 2.42 ± 0.18 | 0.31 | S 80%, Sn 19%; stretches Sn–S |
| 375.14 | A1 | 377.20 | 372.71 | 4.06 ± 0.45 | 0.50 | S 79%, Sn 21%; stretches Sn–S |
| 377.77 | B2 | 379.95 | 375.36 | 4.15 ± 0.34 | 0.51 | S 77%, Sn 23%; stretches Sn–S |

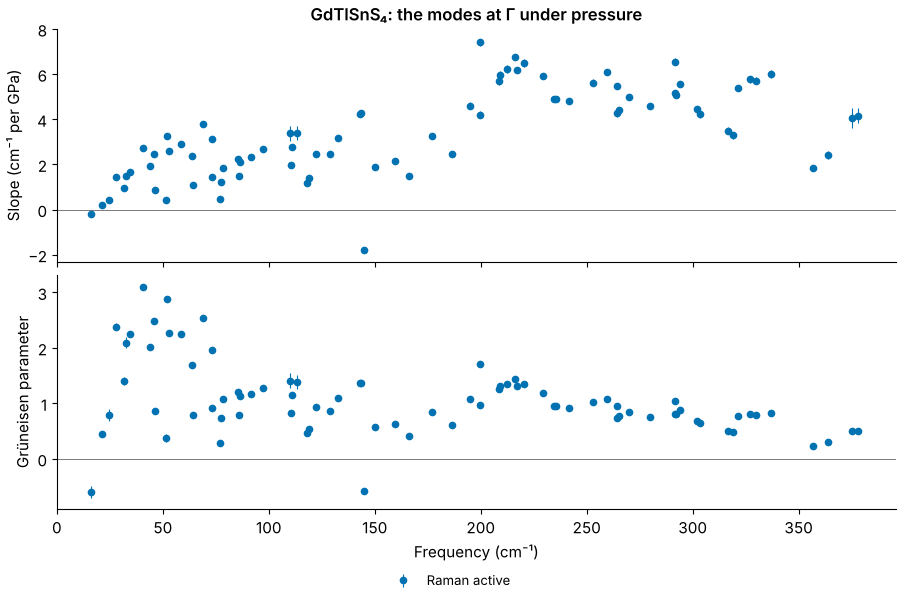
The slope with pressure (top) and the Grüneisen parameter (bottom) of each mode at Γ of polymorph S1 of GdTlSnS4. An error bar is half the difference between the slopes from squeezing and from stretching.

The error bars are numerical, and rounded up. They leave out the functional's own error, which is usually the larger, and all effects of temperature.

```
Our DFT code, r²SCAN+rVV10+U with spin, the forces in the squeezed cell: 28 atoms (Pmc2_1 at rest), 8×3×2 k-points, 500 eV, 6 s (median of 57 runs) on one NVIDIA H100 GPU
Our DFT code, r²SCAN+rVV10+U with spin, the forces in the stretched cell: 28 atoms (Pmc2_1 at rest), 8×3×2 k-points, 500 eV, 6 s (median of 57 runs) on one NVIDIA H100 GPU
```

## Thermal expansion and heat capacity of polymorph S1

The phonons here are calculated in the learned interatomic potential that was used for the structure search.

A harmonic crystal doesn't expand. A real one does because its frequencies change with strain, so that straining it can lower the phonons' free energy at the cost of some elastic energy. Two routes are taken. The first expands to first order about the static structure, which gives every direction. The second finds the least of the free energy over several volumes, which also gives the bulk modulus against temperature, but it keeps the static shape of the cell at each volume. Neither includes the change of frequency that the phonons' own amplitudes bring.

### Polymorph S1

The structure (Pmc2_1, 28 atoms) was taken from DFT and relaxed again in the learned potential, since phonons need a structure at rest in the forces that are used. Its volume went from 24.250 to 23.825 Å³ per atom, a change of −1.7%, and the furthest that an atom moved within the cell was 0.063 Å. The conventional cell is then a = 3.781, b = 15.843 and c = 11.137 Å, with α = 90.0°, β = 90.0° and γ = 90.0°.

The force constants come from moving each of the 28 atoms of the primitive cell by ±0.02 Å along three axes, in a supercell of 1848 atoms whose shortest repeat is 36.9 Å. On a mesh of 20×6×4 wave vectors, which avoids Γ, the frequencies reach 11.65 THz and average 5.31 THz. The lowest is 0.22 THz, so none is imaginary.

The mesh's modes are spread as follows, per atom of the crystal. Each mode is divided among the elements by their shares of its kinetic energy.

| Frequency (THz) | All | S | Sn | Gd | Tl |
| --- | --- | --- | --- | --- | --- |
| 0.00 to 0.39 | 0.0024 | 0.0004 | 0.0004 | 0.0005 | 0.0010 |
| 0.39 to 0.78 | 0.0484 | 0.0060 | 0.0057 | 0.0026 | 0.0340 |
| 0.78 to 1.17 | 0.1814 | 0.0095 | 0.0090 | 0.0058 | 0.1571 |
| 1.17 to 1.55 | 0.1930 | 0.0120 | 0.0174 | 0.0089 | 0.1547 |
| 1.55 to 1.94 | 0.0784 | 0.0097 | 0.0161 | 0.0172 | 0.0355 |
| 1.94 to 2.33 | 0.1268 | 0.0245 | 0.0500 | 0.0386 | 0.0136 |
| 2.33 to 2.72 | 0.2124 | 0.0406 | 0.0753 | 0.0765 | 0.0199 |
| 2.72 to 3.11 | 0.1688 | 0.0312 | 0.0457 | 0.0881 | 0.0039 |
| 3.11 to 3.50 | 0.1204 | 0.0580 | 0.0275 | 0.0332 | 0.0017 |
| 3.50 to 3.88 | 0.1071 | 0.0484 | 0.0215 | 0.0356 | 0.0016 |
| 3.88 to 4.27 | 0.1408 | 0.0695 | 0.0241 | 0.0451 | 0.0020 |
| 4.27 to 4.66 | 0.0997 | 0.0635 | 0.0169 | 0.0182 | 0.0010 |
| 4.66 to 5.05 | 0.0836 | 0.0546 | 0.0186 | 0.0096 | 0.0008 |
| 5.05 to 5.44 | 0.0708 | 0.0539 | 0.0038 | 0.0127 | 0.0004 |
| 5.44 to 5.83 | 0.0518 | 0.0438 | 0.0029 | 0.0048 | 0.0003 |
| 5.83 to 6.22 | 0.0839 | 0.0766 | 0.0031 | 0.0040 | 0.0003 |
| 6.22 to 6.60 | 0.1034 | 0.0944 | 0.0036 | 0.0053 | 0.0002 |
| 6.60 to 6.99 | 0.0915 | 0.0825 | 0.0032 | 0.0057 | 0.0001 |
| 6.99 to 7.38 | 0.1027 | 0.0956 | 0.0033 | 0.0037 | 0.0001 |
| 7.38 to 7.77 | 0.1062 | 0.0995 | 0.0030 | 0.0037 | 0.0000 |
| 7.77 to 8.16 | 0.1049 | 0.0980 | 0.0040 | 0.0029 | 0.0000 |
| 8.16 to 8.55 | 0.0888 | 0.0818 | 0.0053 | 0.0017 | 0.0000 |
| 8.55 to 8.93 | 0.1232 | 0.1141 | 0.0072 | 0.0018 | 0.0000 |
| 8.93 to 9.32 | 0.0702 | 0.0627 | 0.0066 | 0.0009 | 0.0000 |
| 9.32 to 9.71 | 0.1112 | 0.0981 | 0.0126 | 0.0004 | 0.0001 |
| 9.71 to 10.10 | 0.1304 | 0.1200 | 0.0097 | 0.0006 | 0.0000 |
| 10.10 to 10.49 | 0.0549 | 0.0487 | 0.0059 | 0.0002 | 0.0000 |
| 10.49 to 10.88 | 0.0506 | 0.0419 | 0.0086 | 0.0001 | 0.0000 |
| 10.88 to 11.27 | 0.0506 | 0.0415 | 0.0090 | 0.0001 | 0.0000 |
| 11.27 to 11.65 | 0.0417 | 0.0334 | 0.0082 | 0.0000 | 0.0000 |

#### Heat capacity and entropy

With x = hν/kT, a mode adds k·x²eˣ/(eˣ − 1)² to the heat capacity, k[x/(eˣ − 1) − ln(1 − e⁻ˣ)] to the entropy, and hν/2 + kT ln(1 − e⁻ˣ) to the free energy. These are averaged over the mesh, and given per atom. The mean square frequency is 38.04 THz², which corresponds to a Debye temperature of (h/k)·√(5⟨ν²⟩/3) = 382 K.

| T (K) | Free energy (meV) | Energy (meV) | Entropy (k) | Cv (k) | Cv (J/(g K)) |
| --- | --- | --- | --- | --- | --- |
| 0 | 32.92 | 32.92 | 0.0000 | 0.0000 | 0.0000 |
| 30 | 32.64 | 33.49 | 0.3274 | 0.5660 | 0.0541 |
| 40 | 32.28 | 34.08 | 0.5223 | 0.7964 | 0.0762 |
| 50 | 31.74 | 34.86 | 0.7229 | 1.0067 | 0.0963 |
| 75 | 29.65 | 37.53 | 1.2202 | 1.4612 | 0.1397 |
| 100 | 26.50 | 41.09 | 1.6923 | 1.8225 | 0.1743 |
| 125 | 22.38 | 45.32 | 2.1298 | 2.0949 | 0.2003 |
| 150 | 17.35 | 50.06 | 2.5303 | 2.2946 | 0.2194 |
| 200 | 4.90 | 60.55 | 3.2289 | 2.5485 | 0.2437 |
| 250 | −10.31 | 71.86 | 3.8144 | 2.6915 | 0.2574 |
| 300 | −27.85 | 83.66 | 4.3133 | 2.7776 | 0.2656 |
| 350 | −47.38 | 95.76 | 4.7459 | 2.8328 | 0.2709 |
| 400 | −68.67 | 108.05 | 5.1267 | 2.8700 | 0.2745 |
| 450 | −91.50 | 120.47 | 5.4664 | 2.8962 | 0.2770 |
| 500 | −115.73 | 132.99 | 5.7726 | 2.9152 | 0.2788 |
| 600 | −167.84 | 158.23 | 6.3065 | 2.9405 | 0.2812 |
| 700 | −224.19 | 183.65 | 6.7610 | 2.9561 | 0.2827 |
| 800 | −284.19 | 209.17 | 7.1565 | 2.9662 | 0.2837 |
| 900 | −347.40 | 234.76 | 7.5063 | 2.9732 | 0.2843 |
| 1000 | −413.46 | 260.40 | 7.8198 | 2.9783 | 0.2848 |

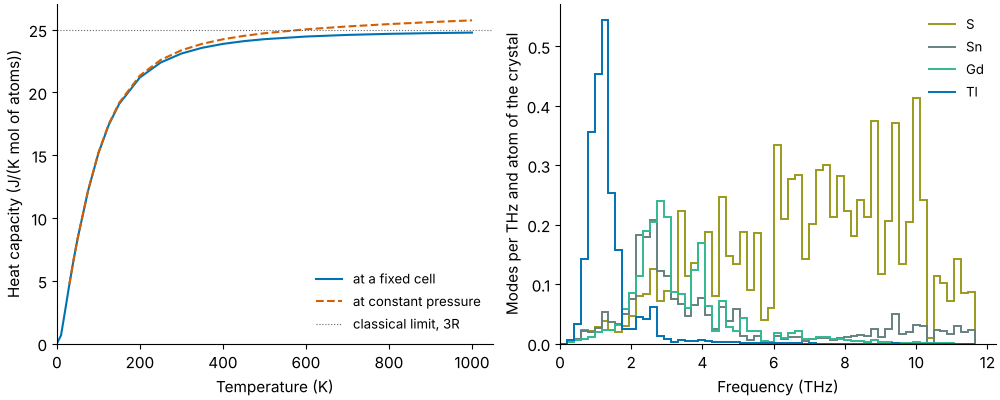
The lattice's heat capacity in S1 (left), and the density of the phonons from which it comes, divided among the elements by their shares of each mode's kinetic energy (right).

#### Stiffness

The cell was strained by ±0.6% in each of the six Voigt directions, with shears as engineering strains, and its atoms were relaxed each time. x, y and z are the Cartesian axes in which the conventional cell's unit vectors are a = (−1.000, 0.000, 0.000), b = (0.000, 1.000, 0.000), c = (0.000, 0.000, −1.000). Stresses are in GPa, and positive in tension.

| Strain | xx | yy | zz | yz | xz | xy | Energy (meV/atom) | Largest shift (Å) |
| --- | --- | --- | --- | --- | --- | --- | --- | --- |
| +xx | 0.698 | 0.155 | 0.198 | 0.000 | 0.000 | 0.000 | 0.316 | 0.010 |
| −xx | −0.722 | −0.161 | −0.201 | 0.000 | 0.000 | 0.000 | 0.324 | 0.010 |
| +yy | 0.151 | 0.409 | 0.172 | 0.000 | 0.000 | 0.000 | 0.187 | 0.021 |
| −yy | −0.164 | −0.435 | −0.182 | 0.000 | 0.000 | 0.000 | 0.196 | 0.020 |
| +zz | 0.194 | 0.172 | 0.552 | 0.000 | 0.000 | 0.000 | 0.249 | 0.014 |
| −zz | −0.205 | −0.182 | −0.592 | 0.000 | 0.000 | 0.000 | 0.265 | 0.013 |
| +yz | −0.001 | 0.008 | −0.003 | 0.048 | 0.000 | 0.000 | 0.021 | 0.059 |
| −yz | −0.001 | 0.008 | −0.003 | −0.047 | 0.000 | 0.000 | 0.021 | 0.059 |
| +xz | −0.001 | −0.001 | −0.002 | 0.000 | 0.180 | 0.000 | 0.084 | 0.018 |
| −xz | −0.001 | −0.001 | −0.002 | 0.000 | −0.180 | 0.000 | 0.084 | 0.018 |
| +xy | 0.000 | −0.003 | −0.001 | 0.000 | 0.000 | 0.115 | 0.055 | 0.021 |
| −xy | 0.000 | −0.003 | −0.001 | 0.000 | 0.000 | −0.115 | 0.055 | 0.021 |

Each column of the stiffness is the difference between two such stresses over 0.012. So C₁₁ = (0.698 − (−0.722))/0.012 = 118.4 GPa. Making the matrix symmetric and giving it the relaxed structure's symmetry changes no entry by more than 0.1 GPa.

| C (GPa) | xx | yy | zz | yz | xz | xy |
| --- | --- | --- | --- | --- | --- | --- |
| xx | 118.4 | 26.3 | 33.3 | 0.0 | 0.0 | 0.0 |
| yy | 26.3 | 70.3 | 29.5 | 0.0 | 0.0 | 0.0 |
| zz | 33.3 | 29.5 | 95.4 | 0.0 | 0.0 | 0.0 |
| yz | 0.0 | 0.0 | 0.0 | 7.9 | 0.0 | 0.0 |
| xz | 0.0 | 0.0 | 0.0 | 0.0 | 30.1 | 0.0 |
| xy | 0.0 | 0.0 | 0.0 | 0.0 | 0.0 | 19.1 |

Its least eigenvalue is 7.9 GPa, so it resists every strain. Its inverse is the compliance S, and one over the sum of S's upper left nine entries is the static bulk modulus under even pressure, 48.9 GPa.

#### Grüneisen parameters

The force constants were calculated again in each of the twelve strained cells. A mode with eigenvector e and angular frequency ω then has γᵢ = −⟨e|∂D/∂εᵢ|e⟩/(2ω²) = −∂ln ω/∂εᵢ, where D is the dynamical matrix, and its volume parameter is the mean of γ along x, y and z. The optical modes at Γ are these. Each tensor is given the relaxed structure's symmetry, since a supercell can have less. Modes within 0.005 THz share their mean. No separate long-range electric term is added to the phonons, so the splitting of longitudinal from transverse optical modes is missing at Γ and rough near it.

| Mode | THz | Mostly | γ xx | γ yy | γ zz | γ volume |
| --- | --- | --- | --- | --- | --- | --- |
| 4 | 0.49 | Tl 70% | 2.50 | −6.34 | 4.13 | 0.10 |
| 5 | 0.67 | Tl 90% | −0.13 | 1.76 | −0.60 | 0.35 |
| 6 | 0.74 | Tl 55% | 1.58 | 0.94 | 0.95 | 1.16 |
| 7 | 0.83 | Tl 69% | 0.90 | 4.12 | 0.60 | 1.87 |
| 8 | 0.99 | Tl 86% | 0.77 | 2.23 | −0.94 | 0.69 |
| 9 | 1.00 | Tl 99% | 1.40 | 2.96 | 0.55 | 1.64 |
| 10 | 1.06 | Tl 78% | 1.29 | 2.55 | 2.10 | 1.98 |
| 11 | 1.25 | Tl 85% | 2.05 | 4.13 | 1.46 | 2.55 |
| 12 | 1.37 | Tl 77% | 1.32 | 1.91 | 3.60 | 2.28 |
| 13 | 1.41 | Tl 68% | 1.66 | 2.24 | 4.22 | 2.71 |
| 14 | 1.42 | Sn 63% | 0.27 | 1.18 | 0.90 | 0.78 |
| 15 | 1.57 | Tl 57% | 1.30 | 3.95 | 3.12 | 2.79 |
| 16 | 1.59 | Sn 68% | −0.45 | 1.40 | 0.04 | 0.33 |
| 17 | 1.62 | Tl 62% | 1.05 | 2.01 | 3.88 | 2.31 |
| 18 | 1.79 | Gd 48% | 1.33 | 2.47 | 3.17 | 2.33 |
| 19 | 1.96 | Sn 45% | 1.07 | 0.97 | 0.47 | 0.84 |
| 20 | 1.97 | Sn 38% | 0.71 | 1.71 | 2.69 | 1.70 |
| 21 | 2.13 | Tl 34% | 1.24 | 3.61 | 2.33 | 2.39 |
| 22 | 2.24 | Sn 42% | 0.97 | 1.13 | 0.81 | 0.97 |
| 23 | 2.29 | Sn 50% | 1.11 | 2.56 | 1.55 | 1.74 |
| 24 | 2.33 | Sn 55% | 1.06 | 0.86 | 0.08 | 0.67 |
| 25 | 2.39 | Sn 30% | 1.05 | 0.34 | 0.38 | 0.59 |
| 26 | 2.43 | Gd 83% | 1.31 | 0.61 | 1.52 | 1.15 |
| 27 | 2.65 | Sn 34% | 0.79 | 1.06 | 1.17 | 1.00 |
| 28 | 2.67 | Sn 37% | 1.29 | 0.77 | 1.85 | 1.30 |
| 29 | 2.67 | Gd 75% | 1.82 | 0.77 | 1.81 | 1.47 |
| 30 | 2.81 | Sn 41% | 0.23 | 1.54 | 1.67 | 1.15 |
| 31 | 3.00 | Gd 61% | 0.56 | 0.38 | 3.38 | 1.44 |
| 32 | 3.37 | Gd 43% | 0.72 | 0.82 | 0.58 | 0.71 |
| 33 | 3.43 | S 52% | 0.84 | 1.57 | 1.03 | 1.15 |
| 34 | 3.45 | S 91% | 0.67 | 2.27 | 1.16 | 1.37 |
| 35 | 3.52 | S 93% | 0.47 | 2.14 | 1.22 | 1.28 |
| 36 | 3.63 | S 59% | 0.77 | 0.40 | 1.38 | 0.85 |
| 37 | 3.73 | S 49% | 0.89 | 0.46 | −0.08 | 0.42 |
| 38 | 3.79 | Gd 44% | 0.77 | 0.33 | 2.06 | 1.05 |
| 39 | 3.98 | Gd 79% | 0.47 | 0.43 | 1.84 | 0.92 |
| 40 | 4.11 | Gd 69% | 0.55 | 0.93 | 1.64 | 1.04 |
| 41 | 4.47 | S 76% | 0.83 | −1.09 | 0.06 | −0.07 |
| 42 | 4.57 | S 84% | 1.23 | 2.27 | −0.44 | 1.02 |
| 43 | 4.58 | S 85% | 1.18 | 2.30 | −0.42 | 1.02 |
| 44 | 4.64 | S 71% | 0.39 | 0.55 | 1.16 | 0.70 |
| 45 | 4.84 | S 66% | 0.25 | −0.08 | 1.80 | 0.66 |
| 46 | 5.16 | S 84% | 0.96 | −0.20 | 1.08 | 0.61 |
| 47 | 5.45 | S 73% | 1.00 | 0.78 | 0.96 | 0.92 |
| 48 | 5.68 | S 86% | 0.80 | 0.45 | 0.51 | 0.58 |
| 49 | 6.01 | S 92% | 1.16 | 1.34 | 0.78 | 1.09 |
| 50 | 6.11 | S 89% | 1.01 | 1.28 | 3.54 | 1.94 |
| 51 | 6.16 | S 91% | 0.77 | 1.35 | 0.63 | 0.92 |
| 52 | 6.49 | S 92% | 1.76 | 0.91 | 1.42 | 1.36 |
| 53 | 6.53 | S 82% | 2.13 | 1.19 | 1.04 | 1.45 |
| 54 | 6.62 | S 97% | 1.77 | 0.83 | 1.63 | 1.41 |
| 55 | 6.66 | S 85% | 1.16 | 1.03 | 2.59 | 1.59 |
| 56 | 6.74 | S 89% | 1.66 | 1.35 | 0.87 | 1.29 |
| 57 | 6.86 | S 88% | 1.97 | 0.98 | 1.57 | 1.51 |
| 58 | 7.02 | S 95% | 1.25 | 1.44 | 0.95 | 1.22 |
| 59 | 7.24 | S 96% | 1.29 | 0.67 | 1.34 | 1.10 |
| 60 | 7.31 | S 97% | 1.18 | 0.84 | 1.17 | 1.07 |
| 61 | 7.42 | S 85% | 1.33 | 0.54 | 1.39 | 1.09 |
| 62 | 7.73 | S 96% | 0.73 | 0.52 | 1.62 | 0.95 |
| 63 | 7.97 | S 86% | 1.25 | 0.67 | 1.93 | 1.28 |
| 64 | 8.07 | S 88% | 1.55 | 0.72 | 0.35 | 0.87 |
| 65 | 8.12 | S 94% | 1.15 | 1.22 | 0.78 | 1.05 |
| 66 | 8.13 | S 88% | 1.52 | 0.72 | 0.45 | 0.90 |
| 67 | 8.24 | S 89% | 0.96 | 0.43 | 1.59 | 0.99 |
| 68 | 8.59 | S 94% | 0.72 | 0.47 | 1.28 | 0.83 |
| 69 | 8.91 | S 93% | 1.19 | 0.65 | 1.61 | 1.15 |
| 70 | 9.02 | S 88% | 1.22 | 0.65 | 1.13 | 1.00 |
| 71 | 9.17 | S 81% | 1.28 | 0.66 | 0.50 | 0.81 |
| 72 | 9.17 | S 81% | 1.24 | 0.65 | 0.48 | 0.79 |
| 73 | 9.26 | S 79% | 1.16 | 0.19 | 1.09 | 0.82 |
| 74 | 9.31 | S 86% | 1.13 | 0.36 | 0.80 | 0.76 |
| 75 | 9.74 | S 91% | 1.34 | 0.13 | 0.46 | 0.64 |
| 76 | 9.81 | S 92% | 1.24 | 0.17 | 0.43 | 0.61 |
| 77 | 9.83 | S 94% | 1.01 | 0.83 | 0.48 | 0.77 |
| 78 | 10.01 | S 97% | 0.97 | 0.63 | 0.92 | 0.84 |
| 79 | 10.08 | S 93% | 0.79 | 0.54 | 1.30 | 0.88 |
| 80 | 10.32 | S 90% | 0.75 | 0.48 | 1.40 | 0.88 |
| 81 | 10.89 | S 81% | 0.31 | 0.38 | 0.32 | 0.33 |
| 82 | 11.12 | S 80% | 0.29 | 0.30 | 0.49 | 0.36 |
| 83 | 11.58 | S 79% | 0.47 | 0.36 | 0.71 | 0.51 |
| 84 | 11.62 | S 77% | 0.55 | 0.51 | 0.60 | 0.55 |

Over the whole mesh, with the branches numbered by frequency at each wave vector:

| Branch | Range (THz) | Mean γ | Its standard deviation | Heat capacity at 300 K (k) | Mostly |
| --- | --- | --- | --- | --- | --- |
| 1 | 0.22 to 0.85 | 1.10 | 0.97 | 0.999 | Tl 82% |
| 2 | 0.25 to 0.86 | 1.69 | 0.59 | 0.999 | Tl 83% |
| 3 | 0.40 to 1.08 | 1.62 | 0.60 | 0.998 | Tl 83% |
| 4 | 0.54 to 1.09 | 2.04 | 0.82 | 0.998 | Tl 90% |
| 5 | 0.69 to 1.24 | 1.52 | 0.58 | 0.998 | Tl 82% |
| 6 | 0.76 to 1.32 | 1.65 | 0.65 | 0.997 | Tl 81% |
| 7 | 0.85 to 1.34 | 1.19 | 0.73 | 0.997 | Tl 87% |
| 8 | 0.96 to 1.35 | 1.15 | 0.82 | 0.997 | Tl 88% |
| 9 | 1.02 to 1.39 | 1.70 | 0.55 | 0.997 | Tl 84% |
| 10 | 1.05 to 1.42 | 1.91 | 0.52 | 0.996 | Tl 80% |
| 11 | 1.14 to 1.60 | 2.04 | 0.37 | 0.996 | Tl 83% |
| 12 | 1.28 to 1.61 | 2.10 | 0.25 | 0.995 | Tl 86% |
| 13 | 1.33 to 2.30 | 1.57 | 0.64 | 0.992 | Sn 35% |
| 14 | 1.40 to 2.34 | 1.42 | 0.45 | 0.992 | Sn 39% |
| 15 | 1.46 to 2.45 | 1.32 | 0.49 | 0.991 | Sn 37% |
| 16 | 1.57 to 2.46 | 1.49 | 0.36 | 0.990 | Gd 46% |
| 17 | 1.63 to 2.50 | 1.46 | 0.48 | 0.990 | Gd 37% |
| 18 | 1.75 to 2.54 | 1.23 | 0.55 | 0.989 | Gd 42% |
| 19 | 1.91 to 2.66 | 0.71 | 0.56 | 0.988 | Sn 38% |
| 20 | 1.96 to 2.69 | 0.81 | 0.58 | 0.987 | Sn 38% |
| 21 | 2.10 to 2.73 | 0.97 | 0.40 | 0.987 | Gd 44% |
| 22 | 2.15 to 2.77 | 0.94 | 0.44 | 0.986 | Gd 41% |
| 23 | 2.22 to 2.84 | 1.00 | 0.23 | 0.985 | Gd 46% |
| 24 | 2.28 to 2.90 | 1.06 | 0.34 | 0.985 | Gd 49% |
| 25 | 2.42 to 3.01 | 0.94 | 0.22 | 0.983 | Gd 46% |
| 26 | 2.47 to 3.04 | 0.96 | 0.23 | 0.983 | Gd 45% |
| 27 | 2.60 to 3.27 | 1.05 | 0.24 | 0.981 | Gd 39% |
| 28 | 2.67 to 3.34 | 0.88 | 0.28 | 0.980 | Gd 33% |
| 29 | 2.69 to 3.45 | 0.93 | 0.22 | 0.979 | S 50% |
| 30 | 2.78 to 3.46 | 0.96 | 0.16 | 0.978 | S 47% |
| 31 | 2.99 to 3.98 | 0.78 | 0.32 | 0.975 | S 43% |
| 32 | 3.07 to 4.04 | 0.87 | 0.13 | 0.973 | Gd 47% |
| 33 | 3.35 to 4.07 | 0.96 | 0.18 | 0.972 | Gd 41% |
| 34 | 3.39 to 4.09 | 0.81 | 0.15 | 0.971 | S 47% |
| 35 | 3.51 to 4.10 | 0.76 | 0.21 | 0.969 | S 50% |
| 36 | 3.53 to 4.23 | 0.90 | 0.27 | 0.968 | S 49% |
| 37 | 3.72 to 4.34 | 0.92 | 0.34 | 0.966 | S 54% |
| 38 | 3.72 to 4.40 | 0.77 | 0.27 | 0.965 | S 55% |
| 39 | 3.96 to 4.59 | 0.86 | 0.27 | 0.962 | S 57% |
| 40 | 4.03 to 4.70 | 0.85 | 0.22 | 0.961 | S 50% |
| 41 | 4.47 to 4.98 | 0.65 | 0.22 | 0.955 | S 57% |
| 42 | 4.53 to 5.04 | 0.75 | 0.12 | 0.954 | S 57% |
| 43 | 4.59 to 5.24 | 0.74 | 0.20 | 0.950 | S 74% |
| 44 | 4.64 to 5.35 | 0.78 | 0.19 | 0.949 | S 73% |
| 45 | 4.79 to 5.50 | 0.85 | 0.14 | 0.945 | S 84% |
| 46 | 4.98 to 5.57 | 0.81 | 0.14 | 0.943 | S 85% |
| 47 | 5.37 to 6.16 | 0.95 | 0.12 | 0.933 | S 85% |
| 48 | 5.49 to 6.23 | 0.90 | 0.16 | 0.932 | S 86% |
| 49 | 6.02 to 6.26 | 1.66 | 0.33 | 0.924 | S 92% |
| 50 | 6.08 to 6.31 | 1.60 | 0.26 | 0.922 | S 92% |
| 51 | 6.20 to 6.56 | 1.42 | 0.20 | 0.917 | S 91% |
| 52 | 6.36 to 6.59 | 1.47 | 0.18 | 0.915 | S 91% |
| 53 | 6.50 to 6.78 | 1.40 | 0.14 | 0.911 | S 89% |
| 54 | 6.54 to 6.82 | 1.35 | 0.08 | 0.909 | S 90% |
| 55 | 6.65 to 7.12 | 1.17 | 0.26 | 0.904 | S 93% |
| 56 | 6.78 to 7.26 | 1.22 | 0.17 | 0.900 | S 92% |
| 57 | 6.87 to 7.49 | 1.10 | 0.14 | 0.894 | S 92% |
| 58 | 6.99 to 7.56 | 1.22 | 0.10 | 0.893 | S 93% |
| 59 | 7.26 to 7.57 | 1.21 | 0.15 | 0.891 | S 92% |
| 60 | 7.29 to 7.76 | 1.05 | 0.06 | 0.887 | S 95% |
| 61 | 7.49 to 7.86 | 1.13 | 0.11 | 0.882 | S 94% |
| 62 | 7.66 to 7.92 | 1.11 | 0.08 | 0.879 | S 94% |
| 63 | 7.81 to 8.14 | 1.10 | 0.11 | 0.874 | S 93% |
| 64 | 7.85 to 8.32 | 1.11 | 0.10 | 0.871 | S 93% |
| 65 | 8.12 to 8.50 | 1.09 | 0.11 | 0.864 | S 92% |
| 66 | 8.16 to 8.53 | 1.07 | 0.07 | 0.862 | S 92% |
| 67 | 8.27 to 8.77 | 1.00 | 0.08 | 0.857 | S 93% |
| 68 | 8.61 to 8.80 | 0.96 | 0.07 | 0.853 | S 92% |
| 69 | 8.78 to 8.91 | 0.91 | 0.08 | 0.849 | S 92% |
| 70 | 8.84 to 9.04 | 0.91 | 0.05 | 0.847 | S 91% |
| 71 | 9.01 to 9.26 | 0.88 | 0.05 | 0.839 | S 91% |
| 72 | 9.16 to 9.47 | 0.84 | 0.05 | 0.834 | S 89% |
| 73 | 9.21 to 9.47 | 0.81 | 0.09 | 0.831 | S 86% |
| 74 | 9.34 to 9.50 | 0.78 | 0.08 | 0.830 | S 89% |
| 75 | 9.56 to 9.84 | 0.85 | 0.10 | 0.821 | S 90% |
| 76 | 9.64 to 9.87 | 0.84 | 0.11 | 0.819 | S 91% |
| 77 | 9.86 to 10.06 | 0.81 | 0.03 | 0.813 | S 93% |
| 78 | 9.94 to 10.07 | 0.81 | 0.02 | 0.812 | S 93% |
| 79 | 10.04 to 10.20 | 0.79 | 0.05 | 0.808 | S 89% |
| 80 | 10.07 to 10.38 | 0.78 | 0.06 | 0.805 | S 89% |
| 81 | 10.58 to 10.97 | 0.34 | 0.01 | 0.786 | S 82% |
| 82 | 10.60 to 11.18 | 0.35 | 0.01 | 0.784 | S 82% |
| 83 | 11.19 to 11.64 | 0.58 | 0.04 | 0.765 | S 81% |
| 84 | 11.19 to 11.65 | 0.58 | 0.03 | 0.765 | S 81% |

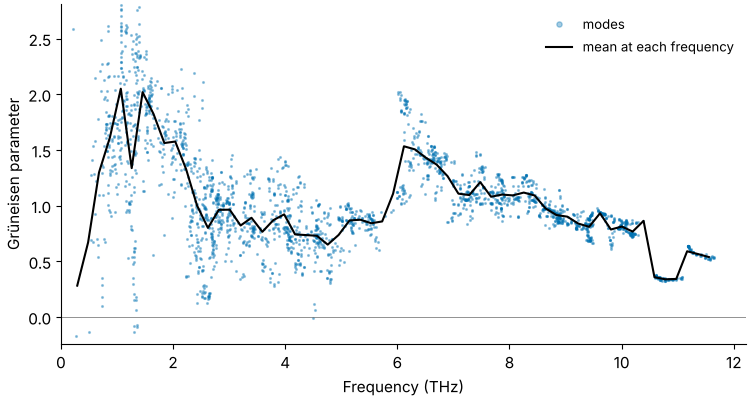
The volume Grüneisen parameters of 2,500 modes of S1 picked at random from the mesh, of which 11 lie outside the plot. A positive one softens as the crystal swells. Modes with a negative one hold 0.5% of the heat capacity at 300 K.

#### Expansion to first order

Warming at a fixed cell builds up a thermal pressure, positive in compression, whose slope with temperature is Σ c·γᵢ/V over the modes, where c is a mode's heat capacity. Letting the cell yield turns that into α = S·Σ c·γ/V. At 300 K, Cv = 2.7776 k per atom and V = 23.825 Å³ per atom, so Cv/V = 1.6096 MPa/K.

| Direction | γ, weighted by heat capacity | Thermal pressure's slope (MPa/K) | α (10⁻⁶/K) |
| --- | --- | --- | --- |
| xx | 1.183 | 1.904 | 9.86 |
| yy | 0.963 | 1.550 | 13.55 |
| zz | 1.130 | 1.819 | 11.44 |
| yz | 0.000 | 0.000 | 0.00 |
| xz | 0.000 | 0.000 | 0.00 |
| xy | 0.000 | 0.000 | 0.00 |

The first three add up to a volume coefficient of 34.9×10⁻⁶/K, and the shears are engineering strains. The tensor's principal values are 9.9, 11.4, 13.6×10⁻⁶/K. Zero-point motion alone swells the static cell by 0.41% in volume. The heat capacity at constant pressure adds T·V·α·C·α, which is 0.0314 k per atom at 300 K.

| T (K) | γ = αBV/Cv | α along a (10⁻⁶/K) | along b | along c | α volume | Volume over the static one (%) | Cp (J/(K mol of atoms)) |
| --- | --- | --- | --- | --- | --- | --- | --- |
| 30 | 1.479 | 1.36 | 5.82 | 2.73 | 9.91 | 0.421 | 4.708 |
| 40 | 1.375 | 1.94 | 7.21 | 3.82 | 12.97 | 0.432 | 6.627 |
| 50 | 1.302 | 2.58 | 8.22 | 4.73 | 15.53 | 0.447 | 8.379 |
| 75 | 1.201 | 4.30 | 9.95 | 6.54 | 20.79 | 0.492 | 12.172 |
| 100 | 1.149 | 5.83 | 11.08 | 7.91 | 24.82 | 0.550 | 15.197 |
| 125 | 1.119 | 6.99 | 11.84 | 8.93 | 27.77 | 0.616 | 17.486 |
| 150 | 1.099 | 7.84 | 12.37 | 9.67 | 29.88 | 0.688 | 19.173 |
| 200 | 1.077 | 8.91 | 13.00 | 10.61 | 32.53 | 0.844 | 21.341 |
| 250 | 1.066 | 9.51 | 13.35 | 11.13 | 33.99 | 1.011 | 22.585 |
| 300 | 1.059 | 9.86 | 13.55 | 11.44 | 34.86 | 1.183 | 23.355 |
| 350 | 1.055 | 10.09 | 13.68 | 11.65 | 35.42 | 1.359 | 23.867 |
| 400 | 1.053 | 10.24 | 13.77 | 11.78 | 35.79 | 1.537 | 24.230 |
| 450 | 1.051 | 10.35 | 13.83 | 11.88 | 36.05 | 1.717 | 24.500 |
| 500 | 1.050 | 10.43 | 13.87 | 11.94 | 36.25 | 1.898 | 24.710 |
| 600 | 1.048 | 10.53 | 13.93 | 12.04 | 36.50 | 2.261 | 25.023 |
| 700 | 1.047 | 10.59 | 13.97 | 12.09 | 36.65 | 2.627 | 25.253 |
| 800 | 1.046 | 10.63 | 13.99 | 12.13 | 36.75 | 2.994 | 25.438 |
| 900 | 1.045 | 10.66 | 14.01 | 12.15 | 36.82 | 3.362 | 25.597 |
| 1000 | 1.045 | 10.68 | 14.02 | 12.17 | 36.87 | 3.731 | 25.739 |

Under 30 K the mesh is too coarse for the few modes that count.

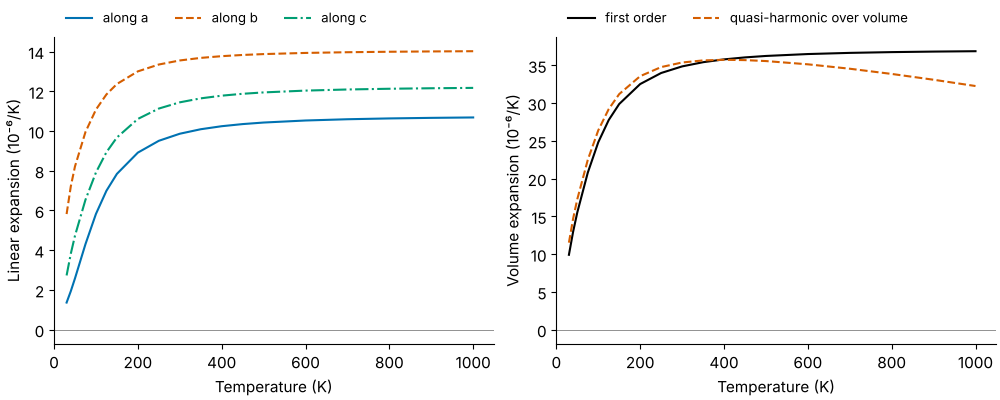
The coefficients of thermal expansion of S1, along the conventional cell's axes to first order (left) and of its volume (right). The quasi-harmonic curve ends where its least free energy leaves the volumes in the fit, or at 1,000 K.

#### The quasi-harmonic approximation over volume

At each of these volumes the cell's shape and the atoms were relaxed in the static potential, and the phonons were calculated again. Energies are in meV per atom, the static one being measured from the static minimum.

| Change (%) | Volume (Å³/atom) | Static energy | Static pressure (GPa) | Lowest mode (THz) | Mean (THz) | Phonons' free energy at 0 K | 300 K | 600 K | 900 K | In the fit |
| --- | --- | --- | --- | --- | --- | --- | --- | --- | --- | --- |
| −3.5 | 22.991 | 4.85 | 1.938 | 0.20 | 5.481 | 34.00 | −24.95 | −162.33 | −339.21 | no |
| −2.0 | 23.349 | 1.53 | 1.054 | 0.21 | 5.404 | 33.53 | −26.19 | −164.68 | −342.71 | no |
| −1.0 | 23.587 | 0.37 | 0.508 | 0.21 | 5.355 | 33.22 | −27.00 | −166.22 | −344.99 | yes |
| 0.0 | 23.825 | 0.00 | 0.000 | 0.22 | 5.307 | 32.92 | −27.85 | −167.84 | −347.40 | yes |
| 1.0 | 24.063 | 0.35 | −0.471 | 0.22 | 5.259 | 32.63 | −28.72 | −169.52 | −349.90 | yes |
| 2.0 | 24.302 | 1.38 | −0.901 | 0.22 | 5.214 | 32.35 | −29.59 | −171.19 | −352.38 | yes |
| 3.5 | 24.659 | 4.04 | −1.473 | 0.21 | 5.152 | 31.96 | −30.87 | −173.64 | −356.03 | yes |
| 5.0 | 25.016 | 7.87 | −1.938 | 0.19 | 5.098 | 31.63 | −32.03 | −175.88 | −359.37 | yes |
| 7.0 | 25.493 | 14.32 | −2.365 | 0.17 | 5.051 | 31.33 | −33.09 | −177.94 | −362.44 | yes |
| 9.5 | 26.089 | 23.74 | −2.641 | 0.11 | 5.015 | 31.11 | −34.06 | −179.81 | −365.24 | yes |

Modes that are imaginary or under 0.1 THz are left out of the sums, and take their entropy with them. So the fit uses the longest run of volumes round the static one in which a real lowest mode keeps a third of its frequency, the share that is left out changes by under 0.05%, the cell relaxed, and the results lie on smooth curves.

The static energy is fitted by a third-order Birch–Murnaghan curve, which gives the calculated pressures within 0.07 GPa, and the phonons' free energy by a parabola, which misses it at 300 K by at most 0.126 meV per atom. Their sum F is least at the equilibrium volume. There B = V·∂²F/∂V², α = (∂s/∂V)/B with s the entropy, and Cp = Cv + T·V·B·α².

| T (K) | Volume (Å³/atom) | B (GPa) | α volume (10⁻⁶/K) | The same to first order | Cp (J/(K mol of atoms)) |
| --- | --- | --- | --- | --- | --- |
| 0 | 23.9265 | 52.2 | 0.0 | 0.0 | 0.000 |
| 50 | 23.9372 | 52.0 | 17.3 | 15.5 | 8.429 |
| 75 | 23.9491 | 51.9 | 22.5 | 20.8 | 12.235 |
| 100 | 23.9641 | 51.7 | 26.4 | 24.8 | 15.268 |
| 125 | 23.9810 | 51.5 | 29.2 | 27.8 | 17.559 |
| 150 | 23.9991 | 51.3 | 31.2 | 29.9 | 19.245 |
| 200 | 24.0379 | 51.0 | 33.6 | 32.5 | 21.406 |
| 250 | 24.0791 | 50.6 | 34.8 | 34.0 | 22.643 |
| 300 | 24.1217 | 50.2 | 35.4 | 34.9 | 23.405 |
| 350 | 24.1642 | 49.9 | 35.7 | 35.4 | 23.908 |
| 400 | 24.2074 | 49.6 | 35.7 | 35.8 | 24.260 |
| 450 | 24.2505 | 49.3 | 35.7 | 36.1 | 24.518 |
| 500 | 24.2943 | 49.1 | 35.6 | 36.2 | 24.715 |
| 600 | 24.3800 | 48.6 | 35.1 | 36.5 | 24.996 |
| 700 | 24.4650 | 48.2 | 34.6 | 36.7 | 25.187 |
| 800 | 24.5488 | 47.9 | 33.9 | 36.8 | 25.325 |
| 900 | 24.6314 | 47.6 | 33.1 | 36.8 | 25.429 |
| 1000 | 24.7121 | 47.5 | 32.3 | 36.9 | 25.509 |

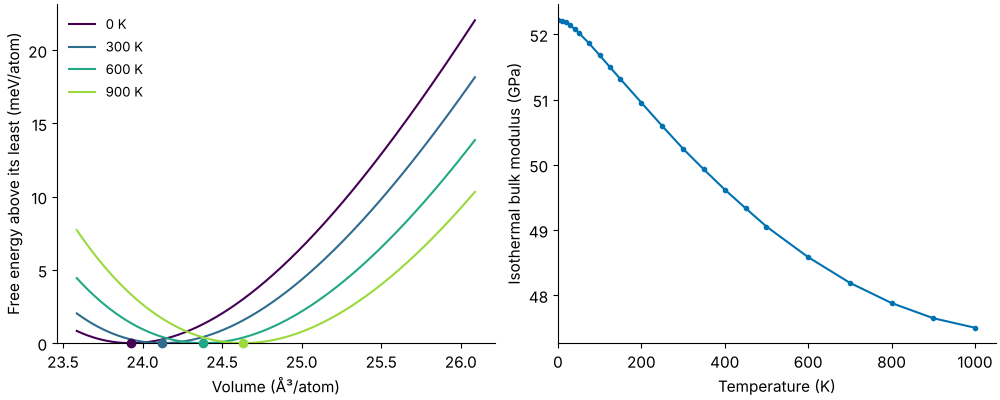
The fitted quasi-harmonic free energy of S1 against volume, each curve measured from its own lowest value, with a dot on each minimum that lies inside the range (left). The bulk modulus is the curvature at the minimum (right).

#### Error bars

The first-order calculation was repeated with a supercell of 728 atoms, a mesh of 14×4×4 and strains of ±1.0%. Its lowest mode is 0.26 THz. At 300 K the two runs give the following.

| Run | α along a (10⁻⁶/K) | along b | along c | α volume | γ = αBV/Cv | Static B (GPa) | Cp (J/(K mol of atoms)) | Entropy (J/(K mol of atoms)) |
| --- | --- | --- | --- | --- | --- | --- | --- | --- |
| Main | 9.86 | 13.55 | 11.44 | 34.86 | 1.06 | 48.92 | 23.36 | 35.86 |
| Repeated | 9.74 | 13.29 | 11.78 | 34.82 | 1.06 | 48.87 | 23.35 | 35.87 |

The fit over volume was repeated without an outer volume.

| Fit | B (GPa) | α volume (10⁻⁶/K) |
| --- | --- | --- |
| All volumes | 50.25 | 35.38 |
| Without the smallest | 51.80 | 35.80 |
| Without the largest | 48.37 | 36.02 |

The potential was tested against r²SCAN+rVV10 (with 2 of the cell's spins up and 2 down, and U = 4.90 eV on Gd, from the calculation of U) in a cell of 28 atoms of S1, at rest and with every atom moved at random by about 0.06 Å along each axis, one way and then the opposite way. The part of the forces that changes sign is harmonic, and the part that keeps its sign is anharmonic.

| Part | DFT's rms force (eV/Å) | The potential's over DFT's, by least squares | Rms miss |
| --- | --- | --- | --- |
| Harmonic | 0.4448 | 0.98 | 3% |
| Anharmonic | 0.0767 | 1.02 | 6% |

Scaling each set of constants to match DFT gives a further row. The expansion goes as the cubic constants over the square of the harmonic ones, γ as their plain ratio, B as the harmonic ones, and the entropy as −1.5R times their logarithm.

| Value | Source | Arithmetic | Change |
| --- | --- | --- | --- |
| Volume expansion, first order (10⁻⁶/K) | supercell, mesh and strain | 34.82 − 34.86 | −0.04 |
| Volume expansion, first order (10⁻⁶/K) | the two theories | 35.38 − 34.86 | 0.52 |
| Volume expansion, first order (10⁻⁶/K) | the potential against DFT | 34.86 × (0.98²/1.02 − 1) | −2.04 |
| Volume expansion, quasi-harmonic over volume (10⁻⁶/K) | the two theories | 34.86 − 35.38 | −0.52 |
| Volume expansion, quasi-harmonic over volume (10⁻⁶/K) | the fit's range | 36.02 − 35.38 | 0.64 |
| Volume expansion, quasi-harmonic over volume (10⁻⁶/K) | the potential against DFT | 35.38 × (0.98²/1.02 − 1) | −2.07 |
| Grüneisen parameter, αBV/Cv | supercell, mesh and strain | 1.06 − 1.06 | 0.00 |
| Grüneisen parameter, αBV/Cv | the two theories | 0.52 × 0.0304, which is BV/Cv in 10⁶ K | 0.02 |
| Grüneisen parameter, αBV/Cv | the potential against DFT | 1.06 × (0.98/1.02 − 1) | −0.04 |
| Cp (J/(K mol of atoms)) | supercell, mesh and strain | 23.35 − 23.36 | −0.01 |
| Cp (J/(K mol of atoms)) | the expansion's bar | 2 × 2.11/34.86 × 0.26, which is Cp − Cv | 0.03 |
| Vibrational entropy (J/(K mol of atoms)) | supercell, mesh and strain | 35.87 − 35.86 | 0.01 |
| Vibrational entropy (J/(K mol of atoms)) | the potential against DFT | 1.5R × ln 0.98 | −0.25 |
| Static bulk modulus (GPa) | supercell, mesh and strain | 48.87 − 48.92 | −0.05 |
| Static bulk modulus (GPa) | the potential against DFT | 48.92 × (1/0.98 − 1) | 1.00 |
| Bulk modulus, quasi-harmonic over volume (GPa) | the fit's range | 48.37 − 50.25 | −1.88 |
| Bulk modulus, quasi-harmonic over volume (GPa) | the potential against DFT | 50.25 × (1/0.98 − 1) | 1.03 |

A value's bar is the root of the sum of the squares of its changes, and at least one in the last place that is printed.

### The polymorph's values

| At 300 K | Value | Error bar | The bar covers |
| --- | --- | --- | --- |
| Volume expansion, first order (10⁻⁶/K) | 34.9 | ±2.1 | supercell, mesh and strain; the two theories; the potential against DFT |
| Volume expansion, quasi-harmonic over volume (10⁻⁶/K) | 35.4 | ±2.2 | the two theories; the fit's range; the potential against DFT |
| Grüneisen parameter, αBV/Cv | 1.06 | ±0.04 | supercell, mesh and strain; the two theories; the potential against DFT |
| Cp (J/(K mol of atoms)) | 23.36 | ±0.03 | supercell, mesh and strain; the expansion's bar |
| Vibrational entropy (J/(K mol of atoms)) | 35.86 | ±0.25 | supercell, mesh and strain; the potential against DFT |
| Static bulk modulus (GPa) | 48.9 | ±1.0 | supercell, mesh and strain; the potential against DFT |
| Bulk modulus, quasi-harmonic over volume (GPa) | 50.2 | ±2.1 | the fit's range; the potential against DFT |
| Cp (J/(g K)) | 0.269 | ±0.001 | supercell, mesh and strain; the expansion's bar |
| Debye temperature of the hot limit, from the mean square frequency (K) | 382 | not calculated | nothing |

The linear expansion of S1 at 300 K, to first order and in 10⁻⁶/K, is:

| Run | Along a | Along b | Along c | Least principal value | Middle | Greatest |
| --- | --- | --- | --- | --- | --- | --- |
| Main | 9.9 | 13.6 | 11.4 | 9.9 | 11.4 | 13.6 |
| Repeated with other settings | 9.7 | 13.3 | 11.8 | 9.7 | 11.8 | 13.3 |

As a test, six supercells were drawn from the harmonic phonons' own distribution of displacements, with zero-point motion. This is the rms force that the harmonic constants miss in them, as a share of the whole, at the first of 100, 300 and 600 K where it passes 40%. The test's supercell is smaller than the phonons', and has harmonic constants of its own. A large share need not shift an element's mean frequency much.

| T (K) | All atoms of S1 | S | Sn | Gd | Tl |
| --- | --- | --- | --- | --- | --- |
| 300 | 24% | 22% | 26% | 21% | 43% |

No bar covers anharmonicity beyond the quasi-harmonic level or the functional's error. The test against DFT enters only as overall ratios of the forces in a fixed cell, and strains nothing, so the potential's error can be far over these bars, most of all in the bulk modulus. The potential has no spins, so magnetic order, its heat capacity and its coupling to the lattice are left out. For Tl in S1 43% of the rms force isn't harmonic at 300 K, so that element's motion is rough from there. No separate long-range electric term is added to the phonons, so the splitting of longitudinal from transverse optical modes is missing at Γ and rough near it. Values above room temperature assume that the phase survives.

Relaxed in the learned potential, S1 has the same structure as S16, with no atom over 0.01 Å from its counterpart. So these values are that one structure's, and can't tell those polymorphs apart.

Relaxed in the learned potential, S1 has the same structure as S2 and S16, with no atom over 0.01 Å from its counterpart. So these values are that one structure's, and can't tell those polymorphs apart.

The route over volume fits a parabola to the phonons' free energy and entropy. On the same volumes, other polynomials give:

| T (K) | Fit | Volume expansion (10⁻⁶/K) | Bulk modulus (GPa) |
| --- | --- | --- | --- |
| 300 | Parabola, as above | 35.4 | 50.2 |
| 300 | Cubic | 37.0 | 47.2 |
| 300 | Quartic | 39.5 | 45.8 |

So these quasi-harmonic values hang on the fit's order, which no bar covers. The higher orders also follow the noise more, so they don't replace the parabola's.

Further known sources of error: the form of the fit or interpolation.

## Optical properties of GdTlSnS4 in polymorph S1

It is one ordered structure, in space group Pmc21.

#### Set-up

The cell has 28 atoms, and these vectors in Å, which fix the axes x, y and z and all fractional coordinates: a₁ = (-3.8040, 0.0000, 0.0000); a₂ = (0.0000, 0.0000, -11.2443); a₃ = (0.0000, -15.8741, 0.0000). The ground state is that of r²SCAN+rVV10 in VASP, at 600 eV on a 5×2×1 mesh, with 284 valence electrons. A Hubbard U − J of 4.9 eV on the f shell of Gd is added, as calculated in VASP for this composition, from linear response, and the structure is kept as it was relaxed, without a U and with the relaxation's own spins. The spins are in the lowest collinear order that was found for a cell of 28 atoms, with opposed sublattices.

```
       N       E                     dE             d eps       ncg     rms          rms(c)
DAV:   1     0.459888709279E+04    0.45989E+04   -0.11430E+05  7764   0.714E+03
DAV:   2     0.138973778207E+04   -0.32091E+04   -0.28433E+04  7360   0.188E+03
DAV:   3    -0.269983855480E+02   -0.14167E+04   -0.13104E+04  7928   0.625E+02
DAV:   4    -0.532847600381E+03   -0.50585E+03   -0.47427E+03  8476   0.406E+02
DAV:   5    -0.638038675366E+03   -0.10519E+03   -0.10264E+03  8336   0.253E+02
DAV:   6    -0.661987093510E+03   -0.23948E+02   -0.23619E+02  8640   0.118E+02    0.438E+02
DAV:   7    -0.617201499954E+03    0.44786E+02   -0.99759E+01  7456   0.136E+02    0.162E+02
DAV:   8    -0.623682015395E+03   -0.64805E+01   -0.37876E+01  8616   0.422E+01    0.134E+02
DAV:   9    -0.623321672359E+03    0.36034E+00   -0.19726E+01  8624   0.376E+01    0.109E+02
DAV:  10    -0.625414705409E+03   -0.20930E+01   -0.65075E+00  8448   0.228E+01    0.580E+01
DAV:  11    -0.625605025417E+03   -0.19032E+00   -0.17044E+00  8640   0.987E+00    0.357E+01
DAV:  12    -0.625640502964E+03   -0.35478E-01   -0.66158E-01  8632   0.717E+00    0.232E+01
DAV:  13    -0.625650961674E+03   -0.10459E-01   -0.44810E-01  8640   0.438E+00    0.127E+01
DAV:  14    -0.625675625910E+03   -0.24664E-01   -0.25483E-01  8640   0.313E+00    0.371E+00
DAV:  15    -0.625687626605E+03   -0.12001E-01   -0.15688E-01  8640   0.251E+00    0.256E+00
DAV:  16    -0.625698049368E+03   -0.10423E-01   -0.11210E-01  8640   0.200E+00    0.127E+00
DAV:  17    -0.625705419385E+03   -0.73700E-02   -0.78395E-02  8640   0.179E+00    0.985E-01
DAV:  18    -0.625710897285E+03   -0.54779E-02   -0.56864E-02  8640   0.137E+00    0.902E-01
DAV:  19    -0.625714950214E+03   -0.40529E-02   -0.40763E-02  8640   0.126E+00    0.595E-01
DAV:  20    -0.625717977435E+03   -0.30272E-02   -0.30465E-02  8640   0.991E-01    0.451E-01
DAV:  21    -0.625720228852E+03   -0.22514E-02   -0.22511E-02  8640   0.917E-01    0.156E-01
DAV:  22    -0.625721906794E+03   -0.16779E-02   -0.16793E-02  8640   0.743E-01    0.127E-01
DAV:  23    -0.625723134674E+03   -0.12279E-02   -0.12353E-02  8640   0.676E-01    0.176E-01
DAV:  24    -0.625724057696E+03   -0.92302E-03   -0.92713E-03  8640   0.540E-01    0.223E-01
DAV:  25    -0.625724737127E+03   -0.67943E-03   -0.68506E-03  8640   0.502E-01    0.158E-01
DAV:  26    -0.625725240993E+03   -0.50387E-03   -0.50741E-03  8640   0.398E-01    0.119E-01
DAV:  27    -0.625725618239E+03   -0.37725E-03   -0.37903E-03  8608   0.357E-01    0.932E-02
DAV:  28    -0.625725902413E+03   -0.28417E-03   -0.28464E-03  8496   0.293E-01    0.925E-02
DAV:  29    -0.625726120765E+03   -0.21835E-03   -0.21601E-03  8488   0.263E-01    0.793E-02
DAV:  30    -0.625726281270E+03   -0.16050E-03   -0.16215E-03  8256   0.220E-01    0.806E-02
DAV:  31    -0.625726403037E+03   -0.12177E-03   -0.12246E-03  8064   0.193E-01    0.821E-02
DAV:  32    -0.625726494747E+03   -0.91710E-04   -0.92013E-04  7488   0.166E-01    0.823E-02
DAV:  33    -0.625726563160E+03   -0.68414E-04   -0.69446E-04  7008   0.142E-01    0.841E-02
DAV:  34    -0.625726615265E+03   -0.52105E-04   -0.52069E-04  6432   0.124E-01    0.872E-02
DAV:  35    -0.625726654065E+03   -0.38800E-04   -0.39269E-04  6024   0.104E-01    0.886E-02
DAV:  36    -0.625726682978E+03   -0.28913E-04   -0.29351E-04  5448   0.928E-02    0.902E-02
DAV:  37    -0.625726704766E+03   -0.21788E-04   -0.22173E-04  5112   0.773E-02    0.912E-02
DAV:  38    -0.625726721026E+03   -0.16260E-04   -0.16634E-04  4728   0.717E-02    0.919E-02
DAV:  39    -0.625726733100E+03   -0.12074E-04   -0.12407E-04  4392   0.593E-02    0.927E-02
DAV:  40    -0.625726741963E+03   -0.88629E-05   -0.91690E-05  3912   0.561E-02    0.932E-02
DAV:  41    -0.625726748758E+03   -0.67951E-05   -0.70130E-05  3816   0.469E-02
   1 F= -.62572675E+03 E0= -.62572675E+03  d E =-.514972-102  mag=     0.0000
```

Its density was then held while many empty bands were found on other meshes. ε₂ is the sum of the squared dipoles of all the vertical transitions at each energy, broadened by Gaussians of 0.1 eV, since tetrahedra need too much memory in so large a cell. This treats electrons and holes as independent, so it has no excitons, no local fields and no transitions that need a phonon. These are the optical run's main settings.

```
ENCUT = 600
NBANDS = 339
ISMEAR = 0
SIGMA = 0.1
ISPIN = 2
LDAU = True
LDAUL = -1 -1 3 -1
LDAUU = 0.0 0.0 4.9 0.0
METAGGA = R2SCAN
LUSE_VDW = True
BPARAM = 11.95
CPARAM = 0.0093
ICHARG = 11
LOPTICS = True
OMEGAMAX = 120
NEDOS = 12001
CSHIFT = 1e-06
```

#### Convergence

Both meshes are moved off Γ by half a step, along each axis that has more than one point. A point that lies right on a light band's edge gives that edge too much weight, and here the edge is at Γ.

On the 8×2×2 mesh VASP's real part begins with the static tensor:

```
  frequency dependent      REAL DIELECTRIC FUNCTION (independent particle, no local field effects) density-density
     E(ev)        X           Y           Z
    0.000000    7.695605    7.862899    8.248558
```

On the 10×3×3 mesh VASP's real part begins with the static tensor:

```
  frequency dependent      REAL DIELECTRIC FUNCTION (independent particle, no local field effects) density-density
     E(ev)        X           Y           Z
    0.000000    7.707317    7.868469    8.316437
```

| Mesh | Distinct points | Bands | Complete to (eV) | Least direct gap (eV) | ε₁(0) along x | Along y | Along z | Mean |
| --- | --- | --- | --- | --- | --- | --- | --- | --- |
| 8×2×2 | 4 | 352 | 21.62 | 1.633 | 7.694 | 7.861 | 8.246 | 7.934 |
| 10×3×3 | 20 | 352 | 21.58 | 1.472 | 7.705 | 7.866 | 8.314 | 7.962 |

A run is complete up to its top band's lowest level, measured from the valence top. VASP rounds the number of bands up to suit its processors, so two meshes can have unlike numbers. The finer mesh is the one used from here on. As a check, the static limit was also summed directly from the dipoles at the mesh's points, as ε = 1 + (8π e²/V) Σ w r²/ΔE, where r² is the squared dipole as a mean over x, y and z, with e² = 14.400 eV Å, V = 678.99 Å³ and w each point's weight with its spins. That gives 7.962, against 7.964 from VASP. Up to 19 eV, where both runs are complete, this sum is 7.804 on the coarser mesh and 7.833 on the finer. The table shows how this sum and the oscillator strengths build up with the transitions' energy.

| Up to (eV) | ε₁(0) so far | Electrons' worth of strength |
| --- | --- | --- |
| 2 | 1.115 | 0.19 |
| 3 | 1.812 | 2.51 |
| 4 | 2.929 | 9.43 |
| 5 | 4.284 | 23.08 |
| 6 | 5.481 | 40.75 |
| 7 | 6.309 | 57.83 |
| 8 | 6.803 | 71.33 |
| 9 | 7.091 | 81.49 |
| 10 | 7.283 | 90.00 |
| 12 | 7.547 | 105.46 |
| 14 | 7.695 | 117.63 |
| 16 | 7.775 | 126.39 |
| 18 | 7.820 | 132.69 |
| 20 | 7.842 | 136.52 |
| 22 | 7.854 | 139.17 |
| 24 | 7.865 | 142.15 |
| 26 | 7.887 | 148.71 |
| 28 | 7.919 | 160.36 |
| 30 | 7.937 | 167.64 |
| all | 7.962 | 182.38 |

A complete set of bands would give about the cell's 284 electrons, so 102 are missing, all in transitions above 21.58 eV. One electron's strength at the energy ΔE adds (4π e² ħ²/mV)/ΔE² = 2.03 eV²/ΔE² to the static permittivity. So the permittivity here is too low, by at most 102 × 2.03/21.58² = 0.44, and by less as far as those transitions lie higher.

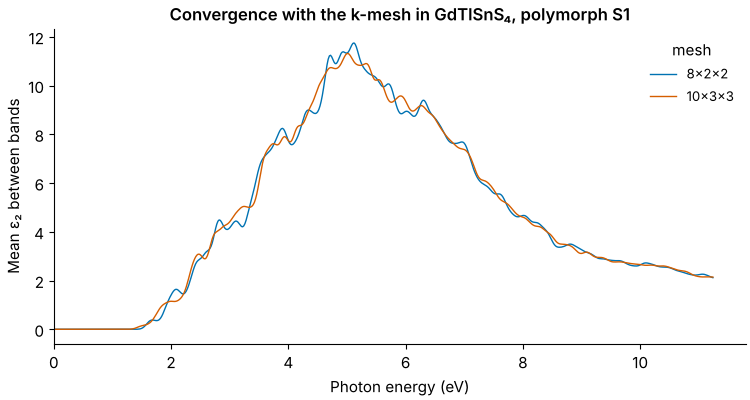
The mean ε₂ of transitions between bands on each k-mesh, as calculated, with no shift and no further smoothing.

#### The gap

The band edges were sought on the finer mesh and in a further run at the held density, at Γ and at the points where the band edges lay without a U. These are VASP's levels in eV round the gap, where the edges and the least direct gap lie.

```
 spin component 2
 k-point     2 :       0.0000    0.0000    0.0000
  band No.  band energies     occupation
    141       3.7784      1.00000
    142       3.9402      1.00000
    143       5.1925      0.00000
    144       5.6492      0.00000
 spin component 1
 k-point     2 :       0.0000    0.0000    0.0000
  band No.  band energies     occupation
    141       3.7996      1.00000
    142       3.8944      1.00000
    143       5.1626      0.00000
    144       5.5752      0.00000
```

So r²SCAN+rVV10+U has the valence top at Γ, spin 2 and the conduction bottom at Γ, spin 1, and its gap is 5.1626 − 3.9402 = 1.222 eV. The least direct gap is 1.252 eV, at Γ, spin 2.

A semilocal functional tends to make gaps too narrow, so the levels were calculated again in the hybrid HSE06, with no U. A gap needs fewer k-points than a spectrum does. It was run at 500 eV on a 4×2×1 mesh, with the points where the band edges lay without a U added at no weight where the mesh lacks them. r²SCAN+U was run first with the same settings and no rVV10, to give the starting orbitals and a gap to compare with.

```
 spin component 1
 k-point     1 :       0.0000    0.0000    0.0000
  band No.  band energies     occupation
    141       3.8147      1.00000
    142       3.9106      1.00000
    143       5.2017      0.00000
    144       5.6079      0.00000
 k-point     2 :       0.2500    0.0000    0.0000
  band No.  band energies     occupation
    141       3.6684      1.00000
    142       3.7427      1.00000
    143       6.1550      0.00000
    144       6.4430      0.00000
 k-point     3 :       0.5000    0.0000    0.0000
  band No.  band energies     occupation
    141       3.4916      1.00000
    142       3.5910      1.00000
    143       5.5044      0.00000
    144       5.9272      0.00000
 k-point     4 :       0.0000    0.5000    0.0000
  band No.  band energies     occupation
    141       3.8113      1.00000
    142       3.8113      1.00000
    143       5.5889      0.00000
    144       5.5889      0.00000
 k-point     5 :       0.2500    0.5000    0.0000
  band No.  band energies     occupation
    141       3.7216      1.00000
    142       3.7216      1.00000
    143       6.2536      0.00000
    144       6.2536      0.00000
 k-point     6 :       0.5000    0.5000    0.0000
  band No.  band energies     occupation
    141       3.4362      1.00000
    142       3.4362      1.00000
    143       5.8222      0.00000
    144       5.8222      0.00000
 spin component 2
 k-point     1 :       0.0000    0.0000    0.0000
  band No.  band energies     occupation
    141       3.7935      1.00000
    142       3.9564      1.00000
    143       5.2317      0.00000
    144       5.6809      0.00000
 k-point     2 :       0.2500    0.0000    0.0000
  band No.  band energies     occupation
    141       3.6593      1.00000
    142       3.7434      1.00000
    143       6.1335      0.00000
    144       6.4476      0.00000
 k-point     3 :       0.5000    0.0000    0.0000
  band No.  band energies     occupation
    141       3.4747      1.00000
    142       3.6168      1.00000
    143       5.5062      0.00000
    144       5.9290      0.00000
 k-point     4 :       0.0000    0.5000    0.0000
  band No.  band energies     occupation
    141       3.8043      1.00000
    142       3.8043      1.00000
    143       5.5853      0.00000
    144       5.5853      0.00000
 k-point     5 :       0.2500    0.5000    0.0000
  band No.  band energies     occupation
    141       3.7403      1.00000
    142       3.7403      1.00000
    143       6.2398      0.00000
    144       6.2398      0.00000
 k-point     6 :       0.5000    0.5000    0.0000
  band No.  band energies     occupation
    141       3.4511      1.00000
    142       3.4511      1.00000
    143       5.8242      0.00000
    144       5.8242      0.00000
```

Its gap is 5.2017 − 3.9564 = 1.245 eV, and its least direct gap among these few points 1.275 eV. The hybrid then took these settings and cycles.

```
ENCUT = 500
NBANDS = 160
ISPIN = 2
GGA = PE
LHFCALC = True
HFSCREEN = 0.20787
PRECFOCK = Fast
```

```
       N       E                     dE             d eps       ncg     rms          rms(c)
DAV:   1    -0.236478632902E+03   -0.23648E+03   -0.86942E+00  5808   0.165E+01    0.836E+01
DAV:   2    -0.236601330324E+03   -0.12270E+00   -0.10079E+00  7576   0.862E+00    0.630E+01
DAV:   3    -0.236613664983E+03   -0.12335E-01   -0.13857E-01  7112   0.328E+00    0.446E+01
DAV:   4    -0.236616311818E+03   -0.26468E-02   -0.43395E-02  6096   0.170E+00    0.330E+01
DAV:   5    -0.236617120026E+03   -0.80821E-03   -0.19222E-02  4416   0.102E+00    0.246E+01
DAV:   6    -0.236617569831E+03   -0.44980E-03   -0.11858E-02  3608   0.767E-01    0.184E+01
DAV:   7    -0.236617957675E+03   -0.38784E-03   -0.82879E-03  3080   0.651E-01    0.137E+01
DAV:   8    -0.236618317507E+03   -0.35983E-03   -0.62700E-03  2920   0.605E-01    0.103E+01
DAV:   9    -0.236618649976E+03   -0.33247E-03   -0.49737E-03  2920   0.572E-01    0.771E+00
DAV:  10    -0.236618949104E+03   -0.29913E-03   -0.39299E-03  2880   0.562E-01    0.577E+00
DAV:  11    -0.236619213896E+03   -0.26479E-03   -0.31991E-03  2896   0.521E-01    0.431E+00
DAV:  12    -0.236619440777E+03   -0.22688E-03   -0.25603E-03  2752   0.515E-01
   1 F= -.23661944E+03 E0= -.23661944E+03  d E =-.411408E-80  mag=     0.0000
```

These are its levels at every point that was run.

```
 spin component 1
 k-point     1 :       0.0000    0.0000    0.0000
  band No.  band energies     occupation
    141       3.5222      1.00000
    142       3.5899      1.00000
    143       5.3722      0.00000
    144       5.7988      0.00000
 k-point     2 :       0.2500    0.0000    0.0000
  band No.  band energies     occupation
    141       3.3305      1.00000
    142       3.4106      1.00000
    143       6.3651      0.00000
    144       6.6747      0.00000
 k-point     3 :       0.5000    0.0000    0.0000
  band No.  band energies     occupation
    141       3.1798      1.00000
    142       3.2555      1.00000
    143       5.6942      0.00000
    144       6.0137      0.00000
 k-point     4 :       0.0000    0.5000    0.0000
  band No.  band energies     occupation
    141       3.5086      1.00000
    142       3.5086      1.00000
    143       5.7886      0.00000
    144       5.7886      0.00000
 k-point     5 :       0.2500    0.5000    0.0000
  band No.  band energies     occupation
    141       3.3851      1.00000
    142       3.3851      1.00000
    143       6.4691      0.00000
    144       6.4691      0.00000
 k-point     6 :       0.5000    0.5000    0.0000
  band No.  band energies     occupation
    141       3.0839      1.00000
    142       3.0839      1.00000
    143       5.9839      0.00000
    144       5.9839      0.00000
 spin component 2
 k-point     1 :       0.0000    0.0000    0.0000
  band No.  band energies     occupation
    141       3.5024      1.00000
    142       3.6573      1.00000
    143       5.4004      0.00000
    144       5.8703      0.00000
 k-point     2 :       0.2500    0.0000    0.0000
  band No.  band energies     occupation
    141       3.3153      1.00000
    142       3.4079      1.00000
    143       6.3398      0.00000
    144       6.6974      0.00000
 k-point     3 :       0.5000    0.0000    0.0000
  band No.  band energies     occupation
    141       3.1589      1.00000
    142       3.2792      1.00000
    143       5.6964      0.00000
    144       6.0288      0.00000
 k-point     4 :       0.0000    0.5000    0.0000
  band No.  band energies     occupation
    141       3.5053      1.00000
    142       3.5053      1.00000
    143       5.7821      0.00000
    144       5.7822      0.00000
 k-point     5 :       0.2500    0.5000    0.0000
  band No.  band energies     occupation
    141       3.4058      1.00000
    142       3.4058      1.00000
    143       6.4520      0.00000
    144       6.4520      0.00000
 k-point     6 :       0.5000    0.5000    0.0000
  band No.  band energies     occupation
    141       3.1007      1.00000
    142       3.1007      1.00000
    143       5.9873      0.00000
    144       5.9873      0.00000
```

The valence top lies at Γ in spin 2 and the conduction bottom at Γ in spin 1, so the gap is 5.3722 − 3.6573 = 1.715 eV. Among these points the least direct gap is 1.743 eV, at Γ. At the same settings the hybrid thus changes the gap by +0.470 eV. Those settings, with no rVV10, a lower cutoff and fewer points, take the gap from r²SCAN+rVV10+U's 1.222 to 1.245 eV, which no error bar here covers. Against the gap of the spectrum's own bands, HSE06's lies 1.7149 − 1.2224 = 0.4925 eV higher. Moving all their empty levels up by that puts their least direct gap at 1.252 + 0.492 = 1.74 eV.

These are the gaps within each spin, from the levels of those two runs.

| Spin | r²SCAN+U (eV) | HSE06 (eV) | Change |
| --- | --- | --- | --- |
| 1 | 1.291 | 1.782 | +0.491 |
| 2 | 1.275 | 1.743 | +0.468 |

For an error bar both were run again on a 3×1×1 mesh. First r²SCAN+U, then HSE06:

```
 spin component 2
 k-point     1 :       0.0000    0.0000    0.0000
  band No.  band energies     occupation
    141       3.7945      1.00000
    142       3.9666      1.00000
    143       5.2362      0.00000
    144       5.6872      0.00000
 spin component 1
 k-point     1 :       0.0000    0.0000    0.0000
  band No.  band energies     occupation
    141       3.8163      1.00000
    142       3.9203      1.00000
    143       5.2062      0.00000
    144       5.6148      0.00000
```

```
 spin component 2
 k-point     1 :       0.0000    0.0000    0.0000
  band No.  band energies     occupation
    141       3.5035      1.00000
    142       3.6641      1.00000
    143       5.4187      0.00000
    144       5.8878      0.00000
 spin component 1
 k-point     1 :       0.0000    0.0000    0.0000
  band No.  band energies     occupation
    141       3.5239      1.00000
    142       3.5967      1.00000
    143       5.3903      0.00000
    144       5.8169      0.00000
```

Here the gaps are 5.2062 − 3.9666 = 1.240 eV and 5.3903 − 3.6641 = 1.726 eV, so the hybrid's change is +0.487 eV. HSE06's gaps on the two meshes differ by |1.7149 − 1.7262| = 0.0113 eV.

Heavy atoms' orbitals make up part of the band edges, so r²SCAN+U was also run with spinors and spin–orbit coupling, self-consistently on a 3×1×1 mesh with the points where the band edges lay without a U added, and with the spins along z. These are the edges without the coupling, and then with it, where each level holds one electron.

```
 spin component 2
 k-point     1 :       0.0000    0.0000    0.0000
  band No.  band energies     occupation
    141       3.7945      1.00000
    142       3.9666      1.00000
    143       5.2361      0.00000
    144       5.6871      0.00000
 spin component 1
 k-point     1 :       0.0000    0.0000    0.0000
  band No.  band energies     occupation
    141       3.8163      1.00000
    142       3.9203      1.00000
    143       5.2061      0.00000
    144       5.6147      0.00000
```

```
 k-point     1 :       0.0000    0.0000    0.0000
  band No.  band energies     occupation
    281       3.7864      1.00000
    282       3.8089      1.00000
    283       3.9076      1.00000
    284       3.9548      1.00000
    285       5.1893      0.00000
    286       5.2204      0.00000
    287       5.5973      0.00000
    288       5.6726      0.00000
```

The gap goes from 5.2061 − 3.9666 = 1.240 eV to 5.1893 − 3.9548 = 1.235 eV, a change of -0.005 eV. Added to HSE06's gap, that gives 1.71 eV. The spectrum below leaves the coupling out.

#### Which transitions are allowed

A transition's oscillator strength along an axis is f = ΔE |r|² / (ħ²/2m), with r the dipole between its two states, read from VASP's file WAVEDER. It is added up over degenerate levels, for one spin. ħ²/2m is 3.810 eV Å². Here and below, physical constants are CODATA's. V1 is the highest filled band and C1 the lowest empty one. Here a transition counts as allowed if f reaches 0.05 along some axis, as forbidden if it stays under 0.001, and as weak in between. These are the lowest at the points of the further run, among those from at most the 11 highest filled bands to at most the 7 lowest empty ones, with r²SCAN+rVV10+U's own energies.

At (0.05, 0.167, 0.167):

| ΔE (eV) | Spin | From | To | r² along x, y, z (Å²) | f along x | f along y | f along z | Kind |
| --- | --- | --- | --- | --- | --- | --- | --- | --- |
| 1.472 | 2 | V1 (S p 68% and Tl s 16%) | C1 (Sn s 36%, S p 28% and S s 11%) | 0.0064, 0.0326, 0.3103 | 0.0025 | 0.0126 | 0.1198 | allowed |
| 1.481 | 1 | V1 (S p 68% and Tl s 17%) | C1 (Sn s 36%, S p 27% and S s 11%) | 0.0052, 0.0278, 0.3189 | 0.0020 | 0.0108 | 0.1239 | allowed |
| 1.574 | 1 | V2 (S p 59% and Tl s 26%) | C1 (Sn s 36%, S p 27% and S s 11%) | 0.0061, 0.1486, 0.0773 | 0.0025 | 0.0614 | 0.0319 | allowed |
| 1.615 | 2 | V2 (S p 58% and Tl s 27%) | C1 (Sn s 36%, S p 28% and S s 11%) | 0.0072, 0.1605, 0.1088 | 0.0031 | 0.0680 | 0.0461 | allowed |
| 1.730 | 1 | V3 (S p 75%) | C1 (Sn s 36%, S p 27% and S s 11%) | 0.0175, 0.0634, 0.4938 | 0.0080 | 0.0288 | 0.2242 | allowed |
| 1.760 | 2 | V3 (S p 74%) | C1 (Sn s 36%, S p 28% and S s 11%) | 0.0147, 0.0788, 0.5091 | 0.0068 | 0.0364 | 0.2351 | allowed |
| 1.778 | 1 | V1 (S p 68% and Tl s 17%) | C2 (Sn s 36%, S p 29% and Gd d 14%) | 0.0237, 0.3605, 0.0139 | 0.0111 | 0.1683 | 0.0065 | allowed |
| 1.786 | 2 | V1 (S p 68% and Tl s 16%) | C2 (Sn s 37%, S p 31% and Gd d 10%) | 0.0352, 0.2000, 0.0003 | 0.0165 | 0.0937 | 0.0001 | allowed |
| 1.794 | 1 | V4 (S p 69% and Tl s 15%) | C1 (Sn s 36%, S p 27% and S s 11%) | 0.0043, 0.0817, 0.4095 | 0.0020 | 0.0385 | 0.1928 | allowed |
| 1.825 | 2 | V4 (S p 69% and Tl s 15%) | C1 (Sn s 36%, S p 28% and S s 11%) | 0.0018, 0.0854, 0.4113 | 0.0009 | 0.0409 | 0.1970 | allowed |
| 1.863 | 1 | V5 (S p 85%) | C1 (Sn s 36%, S p 27% and S s 11%) | 0.1467, 0.0223, 0.0636 | 0.0717 | 0.0109 | 0.0311 | allowed |
| 1.872 | 1 | V2 (S p 59% and Tl s 26%) | C2 (Sn s 36%, S p 29% and Gd d 14%) | 0.0447, 0.2817, 0.2182 | 0.0220 | 0.1384 | 0.1072 | allowed |

At Γ:

| ΔE (eV) | Spin | From | To | r² along x, y, z (Å²) | f along x | f along y | f along z | Kind |
| --- | --- | --- | --- | --- | --- | --- | --- | --- |
| 1.252 | 2 | V1 (S p 69% and Tl s 16%) | C1 (Sn s 38%, S p 25% and S s 12%) | 0.0000, 0.0000, 0.1909 | 0.0000 | 0.0000 | 0.0628 | allowed |
| 1.268 | 1 | V1 (S p 68% and Tl s 17%) | C1 (Sn s 37%, S p 25% and S s 12%) | 0.0000, 0.0000, 0.0985 | 0.0000 | 0.0000 | 0.0328 | weak |
| 1.363 | 1 | V2 (S p 58% and Tl s 27%) | C1 (Sn s 37%, S p 25% and S s 12%) | 0.0000, 0.0163, 0.0000 | 0.0000 | 0.0058 | 0.0000 | weak |
| 1.414 | 2 | V2 (S p 56% and Tl s 28%) | C1 (Sn s 38%, S p 25% and S s 12%) | 0.0000, 0.0178, 0.0000 | 0.0000 | 0.0066 | 0.0000 | weak |
| 1.557 | 1 | V3 (S p 78%) | C1 (Sn s 37%, S p 25% and S s 12%) | 0.0000, 0.0000, 1.8615 | 0.0000 | 0.0000 | 0.7605 | allowed |
| 1.563 | 1 | V4 (S p 57% and Tl s 28%) | C1 (Sn s 37%, S p 25% and S s 12%) | 0.0000, 0.0649, 0.0000 | 0.0000 | 0.0266 | 0.0000 | weak |
| 1.587 | 2 | V3 (S p 58% and Tl s 28%) | C1 (Sn s 38%, S p 25% and S s 12%) | 0.0000, 0.0423, 0.0000 | 0.0000 | 0.0176 | 0.0000 | weak |
| 1.606 | 2 | V4 (S p 78%) | C1 (Sn s 38%, S p 25% and S s 12%) | 0.0000, 0.0000, 1.6818 | 0.0000 | 0.0000 | 0.7089 | allowed |
| 1.611 | 1 | V5 (S p 88%) | C1 (Sn s 37%, S p 25% and S s 12%) | 0.1271, 0.0000, 0.0000 | 0.0538 | 0.0000 | 0.0000 | allowed |
| 1.616 | 1 | V6 (S p 87%) | C1 (Sn s 37%, S p 25% and S s 12%) | 0.0000, 0.0000, 0.0000 | 0.0000 | 0.0000 | 0.0000 | forbidden |
| 1.642 | 2 | V5 (S p 88%) | C1 (Sn s 38%, S p 25% and S s 12%) | 0.1274, 0.0000, 0.0000 | 0.0549 | 0.0000 | 0.0000 | allowed |
| 1.644 | 2 | V6 (S p 88%) | C1 (Sn s 38%, S p 25% and S s 12%) | 0.0000, 0.0000, 0.0000 | 0.0000 | 0.0000 | 0.0000 | forbidden |

The lowest transition, at Γ, goes from S p 69% and Tl s 16% to Sn s 38%, S p 25% and S s 12%. It is allowed, with f = 0.063 along z.

#### The spectrum

These are rows of VASP's imaginary part, every 0.1 eV and then every 0.5, on the 10×3×3 mesh, from just under the gap, before any shift.

```
  frequency dependent IMAGINARY DIELECTRIC FUNCTION (independent particle, no local field effects) density-density
     E(ev)      X         Y         Z
    1.000000    0.000000    0.000000    0.000000
    1.100000    0.000000    0.000000    0.000000
    1.200000    0.000003    0.000013    0.000134
    1.300000    0.000228    0.001252    0.012085
    1.400000    0.002923    0.021798    0.150329
    1.500000    0.008459    0.128694    0.294544
    1.600000    0.028811    0.240731    0.350860
    1.700000    0.084560    0.332610    0.865717
    1.800000    0.191394    0.916658    1.357736
    1.900000    0.339866    1.068910    1.792033
    2.000000    0.431537    1.022546    2.034217
    2.100000    0.745511    1.061365    1.690692
    2.200000    1.148283    1.405233    1.614948
    2.300000    1.883349    2.309440    2.031378
    2.400000    2.985771    2.657752    2.925459
    2.500000    3.003810    2.740044    3.489398
    2.600000    3.100742    2.344733    3.394938
    2.700000    3.654959    3.321828    4.160701
    2.800000    3.482394    4.136223    4.419272
    2.900000    4.143971    4.342103    4.205548
    3.000000    4.387798    4.255931    4.592744
    3.100000    3.922091    5.022604    5.246067
    3.200000    3.841181    5.730888    5.355736
    3.300000    4.097853    5.230727    5.730965
    3.400000    4.344761    5.292011    5.658682
    3.500000    4.760975    6.800126    6.550008
    3.600000    5.898862    7.553920    8.047111
    3.700000    6.674503    7.331036    8.715818
    3.800000    6.556063    7.475222    8.592912
    3.900000    6.419529    7.967153    9.066859
    4.000000    6.308648    7.620088    9.370683
    4.100000    6.248242    7.719966   10.014047
    4.200000    6.444494    8.587791   10.136321
    4.300000    7.331766    8.960051    9.805320
    4.400000    8.557934    9.083311   10.050850
    4.500000    9.684406    9.686030   10.225523
    4.600000   10.329934   10.650408   10.058433
    4.700000   11.403710   11.392682    9.334464
    4.800000   11.453076   11.099831    9.455617
    4.900000   11.054649   11.470567   10.180108
    5.000000   11.864905   11.426138   10.620357
    5.100000   11.642243   10.937998   10.571598
    5.200000   11.219951   11.154185   10.130772
    5.300000   11.171646   10.966562   10.503672
    5.400000   10.625087   10.411093   10.913714
    5.500000   10.107323    9.976942   10.556291
    5.600000   10.354352    9.830217    9.979881
    5.700000    9.614177    9.416007    9.315815
    5.800000    9.650783    9.104714    9.290847
    5.900000   10.086664    8.940589    9.689625
    6.000000   10.254465    8.470285    9.358673
    6.100000    9.738330    8.020368    9.151877
    6.200000    9.955228    7.601941    9.658312
    6.300000   10.126382    7.445804    9.881090
    6.400000    9.617903    7.611799    9.391446
    6.500000    9.121674    7.803263    9.022427
    6.600000    8.661572    7.377903    8.695374
    6.700000    8.317690    6.866187    8.553453
    6.800000    8.201947    6.699331    8.079881
    6.900000    7.931548    6.718911    7.685948
    7.000000    7.709103    6.937286    7.503321
    7.100000    7.260548    6.903295    7.144529
    7.200000    6.371115    6.338542    6.618862
    7.300000    6.351525    6.019516    6.003610
    7.400000    6.165355    5.912465    5.937505
    7.500000    5.760564    5.414727    6.013377
    7.600000    5.526142    4.938866    5.662927
    7.700000    5.484693    4.813961    5.310782
    7.800000    5.315216    4.634086    4.962718
    7.900000    5.205385    4.353756    4.632390
    8.000000    5.063458    4.275225    4.473465
    8.100000    4.806447    4.255528    4.237677
    8.200000    4.517958    4.140032    4.085397
    8.300000    4.414935    4.019135    4.146730
    8.400000    4.241421    3.812054    4.020918
    8.500000    4.032542    3.608462    3.808038
    8.600000    3.653931    3.449004    3.461942
    8.700000    3.522847    3.427956    3.498813
    8.800000    3.415141    3.345870    3.536187
    8.900000    3.271165    3.052409    3.423411
    9.000000    3.180094    2.907569    3.275426
    9.100000    3.148717    3.054635    3.285228
    9.200000    3.035186    2.954707    3.025402
    9.300000    3.053654    2.912599    2.875229
    9.400000    2.941320    3.008925    2.753557
    9.500000    2.833823    2.857853    2.640152
    9.600000    2.959728    2.622196    2.703955
    9.700000    2.951167    2.682685    2.658600
    9.800000    2.900779    2.762688    2.483242
    9.900000    2.838919    2.719266    2.471320
   10.000000    2.829418    2.715254    2.407478
   10.100000    2.880273    2.678853    2.291876
   10.200000    2.894000    2.708572    2.306645
   10.300000    2.917995    2.637246    2.237206
   10.400000    2.883454    2.681152    2.222822
   10.500000    2.757543    2.614267    2.235640
   10.600000    2.718431    2.457359    2.202485
   10.700000    2.588624    2.459949    2.169847
   10.800000    2.422580    2.465990    2.167698
   10.900000    2.319157    2.372851    2.004593
   11.000000    2.239270    2.298947    1.945202
   11.100000    2.179872    2.314800    1.947994
   11.200000    2.138342    2.319556    1.984190
   11.500000    1.961332    2.219064    1.956141
   12.000000    1.714748    2.237047    1.741665
   12.500000    1.610176    1.772442    1.740580
   13.000000    1.350666    1.501420    1.371408
   13.500000    1.268014    1.380370    1.306628
   14.000000    1.226328    1.174104    1.183383
   14.500000    1.005153    1.009555    0.982096
   15.000000    0.940798    0.958385    0.939501
   15.500000    0.877355    0.829531    0.796784
   16.000000    0.711611    0.732877    0.682637
   16.500000    0.624110    0.710144    0.622761
   17.000000    0.568453    0.654891    0.598964
   17.500000    0.511681    0.567950    0.522876
   18.000000    0.393246    0.458241    0.425337
   18.500000    0.364168    0.378707    0.360273
   19.000000    0.333185    0.317457    0.309932
   19.500000    0.272299    0.269206    0.259856
   20.000000    0.244556    0.243866    0.235837
   20.500000    0.230735    0.214520    0.222043
   21.000000    0.201816    0.198660    0.196689
   21.500000    0.189334    0.185891    0.188097
```

Every transition under 30 eV was moved up by the 0.492 eV that brings the gap to HSE06's, with its dipole kept, and ε₁ was found again. That takes the mean static permittivity from 7.96 to 7.32, with principal values from 7.11 to 7.61.

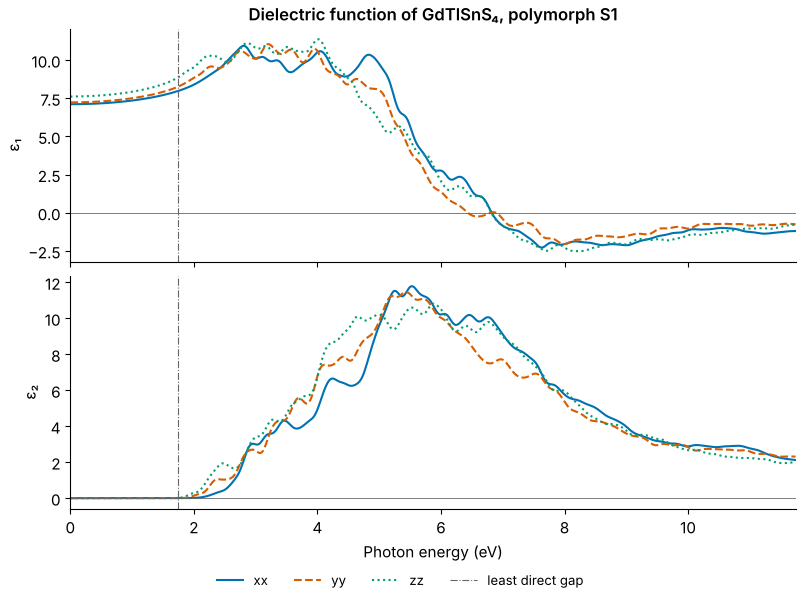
The real (top) and imaginary (bottom) diagonal parts of the dielectric tensor from independent transitions in r²SCAN+rVV10+U, moved up by 0.49 eV to HSE06's gap, smoothed by 0.05 eV.

The table gives the tensor that results, in the axes above, each value as a mean over 0.02 eV. The complex index is n + ik = √ε, the absorption coefficient is α = 4πk/λ, and the reflectance face on is |(√ε − 1)/(√ε + 1)|². In the table n, k and α are those of the mean of the tensor's diagonal, and R is the mean over its three principal polarisations.

| Energy (eV) | ε₁ xx | ε₁ yy | ε₁ zz | ε₂ xx | ε₂ yy | ε₂ zz | n | k | α (1/µm) | R (%) |
| --- | --- | --- | --- | --- | --- | --- | --- | --- | --- | --- |
| 0.0 | 7.11 | 7.23 | 7.61 | 0.00 | 0.00 | 0.00 | 2.705 | 0.000 | 0.00 | 21.2 |
| 0.5 | 7.17 | 7.29 | 7.69 | 0.00 | 0.00 | 0.00 | 2.717 | 0.000 | 0.00 | 21.3 |
| 0.8 | 7.26 | 7.40 | 7.81 | 0.00 | 0.00 | 0.00 | 2.737 | 0.000 | 0.00 | 21.6 |
| 0.9 | 7.30 | 7.45 | 7.86 | 0.00 | 0.00 | 0.00 | 2.745 | 0.000 | 0.00 | 21.7 |
| 1.0 | 7.35 | 7.50 | 7.93 | 0.00 | 0.00 | 0.00 | 2.755 | 0.000 | 0.00 | 21.8 |
| 1.1 | 7.40 | 7.56 | 8.00 | 0.00 | 0.00 | 0.00 | 2.767 | 0.000 | 0.00 | 22.0 |
| 1.2 | 7.47 | 7.64 | 8.08 | 0.00 | 0.00 | 0.00 | 2.780 | 0.000 | 0.00 | 22.2 |
| 1.3 | 7.54 | 7.72 | 8.18 | 0.00 | 0.00 | 0.00 | 2.795 | 0.000 | 0.00 | 22.4 |
| 1.4 | 7.62 | 7.81 | 8.29 | 0.00 | 0.00 | 0.00 | 2.812 | 0.000 | 0.00 | 22.6 |
| 1.5 | 7.70 | 7.91 | 8.42 | 0.00 | 0.00 | 0.00 | 2.831 | 0.000 | 0.00 | 22.8 |
| 1.6 | 7.80 | 8.04 | 8.57 | 0.00 | 0.00 | 0.00 | 2.853 | 0.000 | 0.00 | 23.1 |
| 1.7 | 7.92 | 8.18 | 8.76 | 0.00 | 0.00 | 0.00 | 2.879 | 0.000 | 0.00 | 23.4 |
| 1.8 | 8.05 | 8.36 | 9.02 | 0.00 | 0.00 | 0.01 | 2.911 | 0.001 | 0.02 | 23.9 |
| 1.9 | 8.20 | 8.59 | 9.33 | 0.00 | 0.02 | 0.16 | 2.951 | 0.011 | 0.20 | 24.4 |
| 2.0 | 8.39 | 8.85 | 9.49 | 0.01 | 0.14 | 0.30 | 2.985 | 0.025 | 0.50 | 24.8 |
| 2.1 | 8.61 | 9.04 | 9.93 | 0.03 | 0.24 | 0.39 | 3.032 | 0.036 | 0.78 | 25.4 |
| 2.2 | 8.87 | 9.46 | 10.29 | 0.09 | 0.37 | 0.92 | 3.089 | 0.075 | 1.66 | 26.1 |
| 2.3 | 9.15 | 9.64 | 10.28 | 0.21 | 0.95 | 1.40 | 3.116 | 0.137 | 3.19 | 26.5 |
| 2.4 | 9.39 | 9.42 | 10.23 | 0.34 | 1.06 | 1.82 | 3.116 | 0.172 | 4.19 | 26.6 |
| 2.5 | 9.76 | 9.62 | 9.84 | 0.43 | 1.02 | 1.99 | 3.126 | 0.184 | 4.65 | 26.8 |
| 2.6 | 10.22 | 9.96 | 9.91 | 0.77 | 1.07 | 1.67 | 3.173 | 0.184 | 4.85 | 27.3 |
| 2.7 | 10.59 | 10.58 | 10.41 | 1.18 | 1.47 | 1.63 | 3.252 | 0.219 | 6.01 | 28.2 |
| 2.8 | 11.06 | 10.61 | 11.07 | 1.98 | 2.38 | 2.12 | 3.319 | 0.325 | 9.23 | 29.2 |
| 2.9 | 10.60 | 10.24 | 11.14 | 3.06 | 2.68 | 3.00 | 3.295 | 0.442 | 13.00 | 29.3 |
| 3.0 | 9.96 | 9.99 | 10.74 | 2.95 | 2.71 | 3.45 | 3.233 | 0.469 | 14.27 | 28.7 |
| 3.1 | 10.33 | 10.52 | 10.82 | 3.12 | 2.35 | 3.42 | 3.280 | 0.452 | 14.19 | 29.2 |
| 3.2 | 9.94 | 11.20 | 10.96 | 3.65 | 3.38 | 4.20 | 3.319 | 0.564 | 18.30 | 30.0 |
| 3.3 | 9.97 | 10.75 | 10.36 | 3.55 | 4.17 | 4.41 | 3.277 | 0.617 | 20.64 | 29.8 |
| 3.4 | 9.96 | 10.31 | 10.46 | 4.22 | 4.32 | 4.18 | 3.266 | 0.650 | 22.39 | 29.8 |
| 3.5 | 9.26 | 10.54 | 10.97 | 4.34 | 4.30 | 4.65 | 3.273 | 0.677 | 24.01 | 30.0 |
| 3.6 | 9.18 | 10.79 | 10.66 | 3.90 | 5.12 | 5.30 | 3.277 | 0.728 | 26.56 | 30.3 |
| 3.7 | 9.56 | 10.02 | 10.61 | 3.86 | 5.73 | 5.44 | 3.264 | 0.767 | 28.78 | 30.4 |
| 3.8 | 9.87 | 9.77 | 10.46 | 4.10 | 5.19 | 5.74 | 3.260 | 0.768 | 29.60 | 30.4 |
| 3.9 | 10.04 | 10.65 | 10.80 | 4.36 | 5.40 | 5.67 | 3.331 | 0.772 | 30.52 | 31.1 |
| 4.0 | 10.60 | 10.78 | 11.53 | 4.84 | 6.90 | 6.67 | 3.431 | 0.894 | 36.25 | 32.8 |
| 4.1 | 10.55 | 9.57 | 11.01 | 5.95 | 7.51 | 8.11 | 3.391 | 1.060 | 44.05 | 33.6 |
| 4.2 | 9.82 | 9.20 | 10.04 | 6.70 | 7.32 | 8.67 | 3.315 | 1.141 | 48.56 | 33.4 |
| 4.3 | 9.05 | 9.09 | 9.49 | 6.57 | 7.49 | 8.64 | 3.251 | 1.164 | 50.73 | 33.0 |
| 4.4 | 8.97 | 8.73 | 9.27 | 6.44 | 7.99 | 9.13 | 3.235 | 1.214 | 54.14 | 33.3 |
| 4.5 | 8.89 | 8.26 | 8.75 | 6.25 | 7.58 | 9.33 | 3.179 | 1.214 | 55.38 | 32.9 |
| 4.6 | 9.30 | 8.85 | 8.42 | 6.27 | 7.80 | 10.07 | 3.227 | 1.247 | 58.13 | 33.6 |
| 4.7 | 9.79 | 8.65 | 7.19 | 6.47 | 8.60 | 10.03 | 3.202 | 1.306 | 62.23 | 34.2 |
| 4.8 | 10.44 | 8.21 | 7.09 | 7.45 | 8.93 | 9.83 | 3.227 | 1.354 | 65.87 | 34.8 |
| 4.9 | 10.25 | 8.12 | 6.65 | 8.62 | 9.13 | 10.10 | 3.226 | 1.439 | 71.45 | 35.5 |
| 5.0 | 9.76 | 8.08 | 6.07 | 9.66 | 9.81 | 10.27 | 3.216 | 1.541 | 78.10 | 36.4 |
| 5.1 | 9.21 | 7.63 | 5.28 | 10.36 | 10.76 | 9.99 | 3.170 | 1.636 | 84.55 | 37.0 |
| 5.2 | 8.29 | 6.33 | 5.24 | 11.50 | 11.36 | 9.31 | 3.100 | 1.730 | 91.16 | 37.4 |
| 5.3 | 6.65 | 5.66 | 5.74 | 11.48 | 11.08 | 9.52 | 3.024 | 1.768 | 94.99 | 37.3 |
| 5.4 | 6.49 | 5.04 | 5.49 | 11.08 | 11.50 | 10.23 | 2.999 | 1.823 | 99.78 | 37.9 |
| 5.5 | 5.74 | 3.96 | 4.80 | 11.91 | 11.40 | 10.62 | 2.927 | 1.932 | 107.72 | 38.9 |
| 5.6 | 4.47 | 3.53 | 3.99 | 11.59 | 10.93 | 10.53 | 2.803 | 1.965 | 111.55 | 38.8 |
| 5.7 | 4.03 | 3.05 | 3.77 | 11.23 | 11.15 | 10.11 | 2.742 | 1.975 | 114.10 | 38.7 |
| 5.8 | 3.35 | 2.17 | 3.84 | 11.15 | 10.94 | 10.58 | 2.688 | 2.026 | 119.09 | 39.3 |
| 5.9 | 2.66 | 1.54 | 2.76 | 10.53 | 10.34 | 10.88 | 2.564 | 2.063 | 123.38 | 39.6 |
| 6.0 | 2.88 | 1.45 | 2.09 | 10.12 | 10.02 | 10.53 | 2.509 | 2.038 | 123.92 | 39.1 |
| 6.1 | 2.33 | 0.92 | 1.43 | 10.32 | 9.80 | 9.95 | 2.419 | 2.071 | 128.07 | 39.5 |
| 6.2 | 2.11 | 0.66 | 1.53 | 9.59 | 9.37 | 9.27 | 2.340 | 2.010 | 126.31 | 38.5 |
| 6.3 | 2.43 | 0.48 | 1.83 | 9.70 | 9.12 | 9.33 | 2.355 | 1.991 | 127.16 | 38.3 |
| 6.4 | 2.17 | 0.11 | 1.46 | 10.12 | 8.91 | 9.67 | 2.334 | 2.050 | 132.96 | 39.2 |
| 6.5 | 1.38 | -0.20 | 0.96 | 10.22 | 8.43 | 9.32 | 2.243 | 2.078 | 136.91 | 39.7 |
| 6.6 | 1.07 | -0.27 | 1.18 | 9.73 | 7.96 | 9.19 | 2.196 | 2.040 | 136.45 | 39.1 |
| 6.7 | 1.00 | -0.18 | 0.95 | 9.99 | 7.59 | 9.71 | 2.203 | 2.065 | 140.21 | 39.4 |
| 6.8 | 0.12 | 0.01 | 0.06 | 10.09 | 7.45 | 9.84 | 2.144 | 2.128 | 146.68 | 40.4 |
| 6.9 | -0.51 | 0.05 | -0.53 | 9.59 | 7.64 | 9.38 | 2.068 | 2.146 | 150.05 | 40.8 |
| 7.0 | -0.88 | -0.42 | -0.90 | 9.09 | 7.77 | 8.99 | 1.989 | 2.166 | 153.66 | 41.5 |
| 7.1 | -1.06 | -0.87 | -1.06 | 8.64 | 7.33 | 8.68 | 1.908 | 2.153 | 154.97 | 41.7 |
| 7.2 | -1.12 | -0.85 | -1.44 | 8.29 | 6.86 | 8.52 | 1.849 | 2.134 | 155.74 | 41.5 |
| 7.3 | -1.28 | -0.70 | -1.79 | 8.19 | 6.69 | 8.05 | 1.801 | 2.122 | 156.98 | 41.5 |
| 7.4 | -1.60 | -0.62 | -1.85 | 7.92 | 6.71 | 7.69 | 1.762 | 2.112 | 158.42 | 41.6 |
| 7.5 | -1.85 | -0.81 | -2.10 | 7.69 | 6.95 | 7.45 | 1.724 | 2.136 | 162.34 | 42.4 |
| 7.6 | -2.35 | -1.40 | -2.29 | 7.18 | 6.87 | 7.09 | 1.630 | 2.161 | 166.46 | 43.7 |
| 7.7 | -2.15 | -1.73 | -2.57 | 6.36 | 6.31 | 6.59 | 1.520 | 2.112 | 164.79 | 43.7 |
| 7.8 | -1.88 | -1.63 | -2.33 | 6.36 | 6.03 | 5.98 | 1.496 | 2.046 | 161.74 | 42.6 |
| 7.9 | -2.12 | -1.91 | -2.03 | 6.14 | 5.90 | 5.97 | 1.468 | 2.043 | 163.60 | 42.8 |
| 8.0 | -2.07 | -2.10 | -2.28 | 5.74 | 5.36 | 6.02 | 1.405 | 2.031 | 164.67 | 43.3 |
| 8.1 | -1.91 | -1.89 | -2.51 | 5.51 | 4.91 | 5.62 | 1.350 | 1.981 | 162.66 | 42.8 |
| 8.2 | -1.86 | -1.74 | -2.51 | 5.48 | 4.81 | 5.28 | 1.330 | 1.951 | 162.14 | 42.4 |
| 8.3 | -1.95 | -1.78 | -2.52 | 5.31 | 4.63 | 4.95 | 1.284 | 1.932 | 162.54 | 42.6 |
| 8.4 | -1.95 | -1.68 | -2.39 | 5.17 | 4.33 | 4.60 | 1.247 | 1.886 | 160.59 | 42.1 |
| 8.5 | -2.05 | -1.49 | -2.25 | 5.04 | 4.28 | 4.46 | 1.235 | 1.859 | 160.14 | 41.5 |
| 8.6 | -2.14 | -1.52 | -2.21 | 4.78 | 4.25 | 4.22 | 1.199 | 1.842 | 160.56 | 41.7 |
| 8.7 | -2.08 | -1.55 | -1.96 | 4.52 | 4.12 | 4.09 | 1.177 | 1.802 | 158.87 | 41.0 |
| 8.8 | -2.05 | -1.58 | -1.97 | 4.40 | 4.01 | 4.13 | 1.165 | 1.795 | 160.14 | 41.1 |
| 8.9 | -2.08 | -1.62 | -2.03 | 4.22 | 3.78 | 4.01 | 1.124 | 1.781 | 160.68 | 41.4 |
| 9.0 | -2.16 | -1.54 | -2.12 | 4.00 | 3.59 | 3.76 | 1.076 | 1.759 | 160.44 | 41.8 |
| 9.1 | -2.04 | -1.42 | -1.89 | 3.65 | 3.45 | 3.47 | 1.041 | 1.693 | 156.16 | 40.8 |
| 9.2 | -1.87 | -1.36 | -1.70 | 3.52 | 3.42 | 3.51 | 1.051 | 1.658 | 154.56 | 39.5 |
| 9.3 | -1.77 | -1.42 | -1.74 | 3.41 | 3.34 | 3.53 | 1.039 | 1.650 | 155.52 | 39.6 |
| 9.4 | -1.70 | -1.40 | -1.80 | 3.26 | 3.03 | 3.41 | 0.997 | 1.621 | 154.46 | 39.7 |
| 9.5 | -1.54 | -1.07 | -1.71 | 3.17 | 2.91 | 3.27 | 0.998 | 1.560 | 150.24 | 37.8 |
| 9.6 | -1.49 | -1.01 | -1.78 | 3.13 | 3.05 | 3.28 | 1.008 | 1.563 | 152.11 | 37.7 |
| 9.7 | -1.38 | -1.03 | -1.82 | 3.03 | 2.95 | 3.01 | 0.975 | 1.536 | 151.00 | 37.7 |
| 9.8 | -1.30 | -0.91 | -1.69 | 3.05 | 2.93 | 2.87 | 0.980 | 1.504 | 149.40 | 36.7 |
| 9.9 | -1.32 | -0.95 | -1.63 | 2.94 | 3.00 | 2.74 | 0.968 | 1.495 | 150.02 | 36.8 |
| 10.0 | -1.13 | -1.08 | -1.47 | 2.85 | 2.84 | 2.65 | 0.952 | 1.460 | 147.93 | 36.0 |
| 10.1 | -1.06 | -0.91 | -1.40 | 2.96 | 2.62 | 2.71 | 0.964 | 1.433 | 146.72 | 34.8 |
| 10.2 | -1.12 | -0.72 | -1.47 | 2.94 | 2.69 | 2.64 | 0.965 | 1.426 | 147.42 | 34.6 |
| 10.3 | -1.09 | -0.74 | -1.39 | 2.90 | 2.75 | 2.48 | 0.959 | 1.412 | 147.41 | 34.4 |
| 10.4 | -1.07 | -0.74 | -1.30 | 2.83 | 2.72 | 2.48 | 0.958 | 1.398 | 147.34 | 34.0 |
| 10.5 | -0.99 | -0.74 | -1.32 | 2.84 | 2.72 | 2.40 | 0.955 | 1.388 | 147.74 | 33.8 |
| 10.6 | -1.00 | -0.72 | -1.22 | 2.89 | 2.69 | 2.30 | 0.954 | 1.374 | 147.67 | 33.4 |
| 10.7 | -1.03 | -0.75 | -1.15 | 2.89 | 2.70 | 2.30 | 0.956 | 1.376 | 149.18 | 33.3 |
| 10.8 | -1.08 | -0.74 | -1.12 | 2.92 | 2.63 | 2.23 | 0.947 | 1.370 | 149.96 | 33.4 |
| 10.9 | -1.22 | -0.75 | -1.04 | 2.88 | 2.68 | 2.23 | 0.944 | 1.375 | 151.94 | 33.5 |
| 11.0 | -1.25 | -0.87 | -1.03 | 2.76 | 2.60 | 2.24 | 0.920 | 1.377 | 153.54 | 34.1 |
| 11.1 | -1.30 | -0.82 | -1.04 | 2.71 | 2.45 | 2.19 | 0.898 | 1.364 | 153.49 | 34.2 |
| 11.2 | -1.38 | -0.74 | -1.00 | 2.57 | 2.46 | 2.17 | 0.888 | 1.352 | 153.45 | 34.1 |
| 11.3 | -1.36 | -0.80 | -1.05 | 2.42 | 2.46 | 2.16 | 0.868 | 1.351 | 154.72 | 34.7 |
| 11.4 | -1.31 | -0.82 | -1.04 | 2.31 | 2.36 | 1.99 | 0.839 | 1.325 | 153.15 | 34.8 |
| 11.5 | -1.27 | -0.75 | -0.91 | 2.23 | 2.30 | 1.95 | 0.834 | 1.294 | 150.79 | 33.8 |
| 11.6 | -1.22 | -0.71 | -0.83 | 2.18 | 2.32 | 1.95 | 0.842 | 1.276 | 150.01 | 33.0 |
| 11.7 | -1.20 | -0.74 | -0.78 | 2.13 | 2.32 | 1.99 | 0.843 | 1.273 | 150.97 | 32.9 |
| 12.0 | -1.13 | -0.77 | -0.83 | 1.96 | 2.21 | 1.95 | 0.813 | 1.255 | 152.66 | 33.2 |
| 12.5 | -0.91 | -0.72 | -0.82 | 1.71 | 2.24 | 1.74 | 0.790 | 1.200 | 152.06 | 32.3 |
| 13.0 | -0.95 | -0.88 | -0.88 | 1.61 | 1.77 | 1.74 | 0.716 | 1.189 | 156.72 | 34.3 |
| 13.5 | -0.80 | -0.83 | -0.77 | 1.35 | 1.50 | 1.37 | 0.639 | 1.100 | 150.44 | 34.4 |
| 14.0 | -0.68 | -0.73 | -0.63 | 1.26 | 1.38 | 1.30 | 0.632 | 1.038 | 147.34 | 32.4 |
| 14.5 | -0.63 | -0.69 | -0.59 | 1.23 | 1.17 | 1.19 | 0.600 | 0.997 | 146.51 | 32.5 |
| 15.0 | -0.57 | -0.58 | -0.57 | 1.00 | 1.01 | 0.98 | 0.537 | 0.930 | 141.32 | 33.4 |
| 15.5 | -0.45 | -0.45 | -0.46 | 0.94 | 0.96 | 0.94 | 0.546 | 0.868 | 136.43 | 30.6 |
| 16.0 | -0.45 | -0.37 | -0.45 | 0.88 | 0.83 | 0.79 | 0.506 | 0.823 | 133.44 | 31.3 |
| 16.5 | -0.40 | -0.30 | -0.37 | 0.71 | 0.73 | 0.68 | 0.466 | 0.758 | 126.80 | 31.6 |
| 17.0 | -0.29 | -0.26 | -0.24 | 0.62 | 0.71 | 0.62 | 0.468 | 0.696 | 120.00 | 29.2 |
| 17.5 | -0.22 | -0.20 | -0.21 | 0.57 | 0.66 | 0.60 | 0.464 | 0.654 | 116.07 | 27.9 |
| 18.0 | -0.20 | -0.21 | -0.15 | 0.51 | 0.57 | 0.52 | 0.433 | 0.614 | 112.07 | 28.7 |
| 18.5 | -0.12 | -0.13 | -0.09 | 0.39 | 0.46 | 0.43 | 0.405 | 0.525 | 98.43 | 28.0 |
| 19.0 | -0.03 | -0.04 | -0.04 | 0.36 | 0.38 | 0.36 | 0.405 | 0.451 | 86.83 | 25.6 |
| 19.5 | 0.06 | 0.03 | 0.06 | 0.33 | 0.32 | 0.31 | 0.431 | 0.371 | 73.30 | 21.1 |
| 20.0 | 0.11 | 0.12 | 0.12 | 0.27 | 0.27 | 0.26 | 0.451 | 0.295 | 59.85 | 17.7 |
| 20.5 | 0.18 | 0.19 | 0.21 | 0.24 | 0.24 | 0.24 | 0.500 | 0.241 | 50.04 | 13.3 |
| 21.0 | 0.25 | 0.25 | 0.27 | 0.23 | 0.21 | 0.22 | 0.546 | 0.203 | 43.27 | 10.2 |
| 21.5 | 0.33 | 0.33 | 0.33 | 0.20 | 0.20 | 0.20 | 0.597 | 0.166 | 36.24 | 7.4 |
| 22.0 | 0.38 | 0.40 | 0.41 | 0.19 | 0.19 | 0.19 | 0.648 | 0.145 | 32.33 | 5.3 |

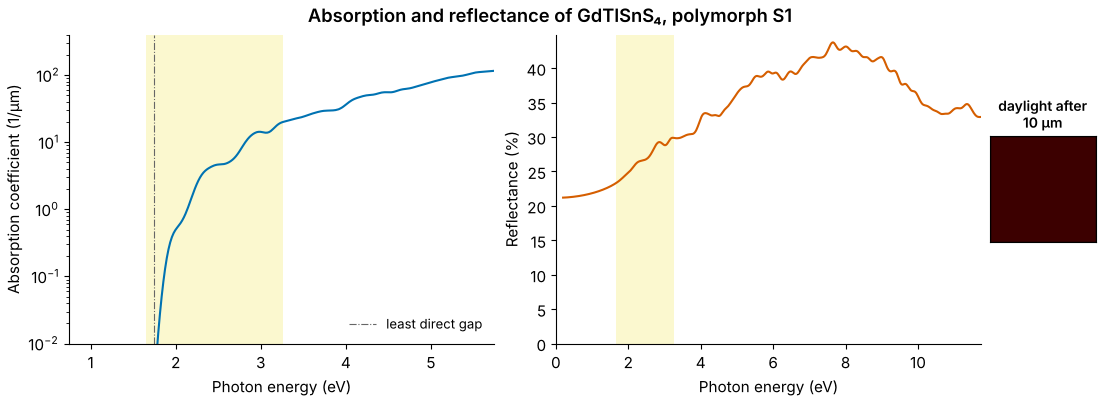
The absorption coefficient of the mean permittivity (left), and the reflectance face on as a mean over polarisations, smoothed by 0.05 eV (middle), moved up by 0.49 eV to HSE06's gap. Yellow marks the visible range. The square is the colour of daylight after 10 µm of the crystal, with no loss to reflection.

Daylight that has passed 10 µm of the crystal has the CIELAB coordinates L* 6, a* 36, b* 10, which is dark red. With no shift it has L* 0, a* 0, b* 0, which is black. Daylight and the eye are the CIE's standards, D65 and the observer of 1931.

These are the most prominent peaks of the mean ε₂ between bands below 12 eV, after smoothing by 0.1 eV. The shares are those of the transitions within 0.25 eV of each, by the shells on which they start and end.

| Energy (eV) | ε₂ | Largest shares |
| --- | --- | --- |
| 5.52 | 11.09 | S p → Gd d 17%, S p → Gd f 16% and S p → Tl p 9% |

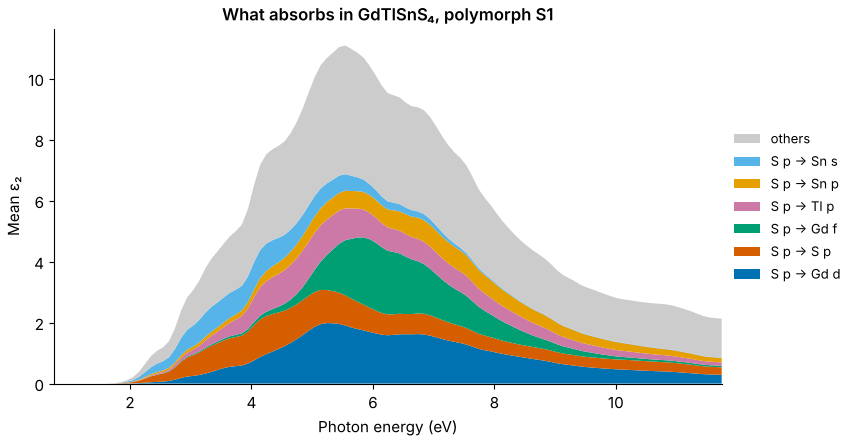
The mean ε₂, moved up by 0.49 eV to HSE06's gap, smoothed by 0.1 eV and split by the shells on which its transitions start and end. The shares are those at the coarser mesh's points, by the states' weights in the atoms' spheres.

#### Energy loss and films

A fast electron loses energy in proportion to −Im(1/ε), which peaks at a plasmon, where ε₁ passes through zero. A peak at which ε₁ stays far from zero comes from transitions between bands, and the main plasmon can lie above the range shown. Local fields, which are left out, move such peaks, and transitions above 30 eV count here only by their static part.

A free-standing film of thickness d passes the share |(1 − r²) e^(iδ) / (1 − r² e^(2iδ))|² of the light, with r = (√ε − 1)/(√ε + 1) and δ = 2π √ε d/λ. The table gives it in %, for the mean permittivity.

| Wavelength (nm) | 50 nm | 200 nm | 1000 nm |
| --- | --- | --- | --- |
| 193 | 0.1 | 0.0 | 0.0 |
| 248 | 1.0 | 0.0 | 0.0 |
| 355 | 18.6 | 0.4 | 0.0 |
| 405 | 29.4 | 3.3 | 0.0 |
| 486 | 33.3 | 17.7 | 0.5 |
| 589 | 34.6 | 73.0 | 22.7 |
| 656 | 37.4 | 60.4 | 76.0 |
| 1064 | 56.2 | 97.4 | 63.4 |
| 1550 | 71.9 | 52.8 | 41.8 |
| 2500 | 86.6 | 43.1 | 72.9 |

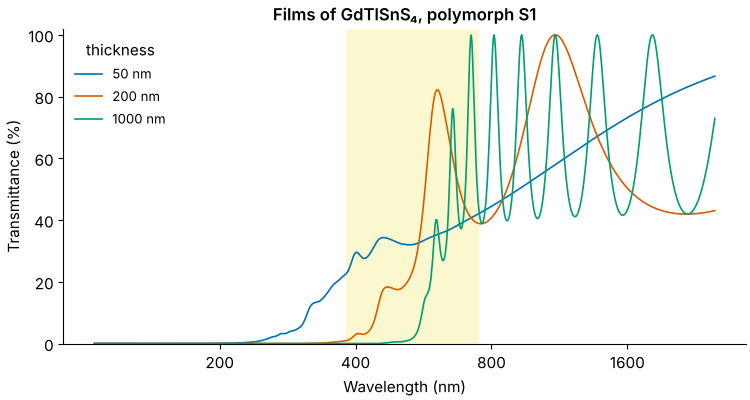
The transmittance of free-standing films of fine grains, with their interference fringes, moved up by 0.49 eV to HSE06's gap. Yellow marks the visible range.

#### Refractive index

Under the gap the principal indices are the roots of the tensor's eigenvalues, and the birefringence is the greatest less the least. The lattice's part, which lowers the index in the infrared, is left out.

| Wavelength (nm) | Least | Middle | Greatest | Mean | Birefringence |
| --- | --- | --- | --- | --- | --- |
| 1064 | 2.728 | 2.758 | 2.838 | 2.775 | 0.109 |
| 1550 | 2.694 | 2.720 | 2.794 | 2.736 | 0.100 |
| 2500 | 2.677 | 2.701 | 2.772 | 2.717 | 0.096 |
| 5000 | 2.669 | 2.692 | 2.763 | 2.708 | 0.094 |

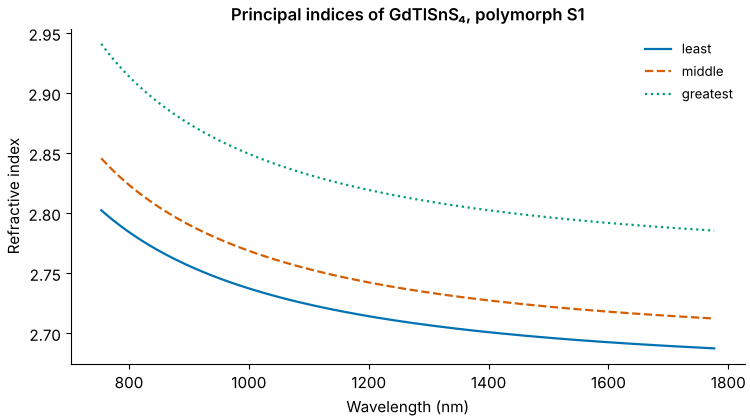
The three principal refractive indices where the crystal doesn't absorb by direct transitions, moved up by 0.49 eV to HSE06's gap. The lattice's part is left out.

Up to 1.31 eV the mean permittivity fits Sellmeier's form n² = 4.0786 + 3.2399 λ²/(λ² − 0.11991), with λ in µm, and misses by 1.3e-04 as a root mean square. From it come the group index, n − λ dn/dλ, and the dispersion of the group velocity, λ³/(2πc²) d²n/dλ². The lattice's part, which turns the dispersion negative in the infrared, is left out.

| Wavelength (nm) | Index | Group index | Dispersion (fs²/mm) |
| --- | --- | --- | --- |
| 1064 | 2.775 | 2.930 | 996 |
| 1550 | 2.737 | 2.802 | 573 |
| 2500 | 2.717 | 2.741 | 323 |

#### As a solar absorber

A film of thickness d with a mirror behind it absorbs the share 1 − exp(−2αd) of each energy in the standard spectrum AM1.5G (ASTM G173, 1000 W/m²), which gives its short-circuit current J. Its dark current is taken as the emission of a perfect absorber with its gap of 1.7149 eV, without spin–orbit coupling, at 300 K: J₀ = 2πq (kT)³ (x² + 2x + 2) exp(−x)/(h³c²) = 1.93e-23 mA/cm², with q the electron's charge and x the gap over kT. So a weak edge lowers the current, and isn't allowed to raise the open-circuit voltage, V = kT ln(J/J₀ + 1)/q. The efficiency is the greatest power on the diode's curve, J × V × the fill factor, over the sunlight's. All the sunlight above the gap would give 22.1 mA/cm² and 28.8%, which is Shockley and Queisser's limit. Defects, reflection and transport are left out.

| Thickness (nm) | J (mA/cm²) | Share of the light above the gap (%) | V (V) | Fill factor | Efficiency (%) |
| --- | --- | --- | --- | --- | --- |
| 50 | 5.49 | 25 | 1.396 | 0.909 | 7.0 |
| 100 | 8.01 | 36 | 1.406 | 0.910 | 10.2 |
| 200 | 10.60 | 48 | 1.413 | 0.910 | 13.6 |
| 500 | 13.53 | 61 | 1.420 | 0.910 | 17.5 |
| 1000 | 15.35 | 70 | 1.423 | 0.910 | 19.9 |
| 2000 | 16.92 | 77 | 1.425 | 0.910 | 21.9 |
| 5000 | 18.34 | 83 | 1.427 | 0.911 | 23.8 |

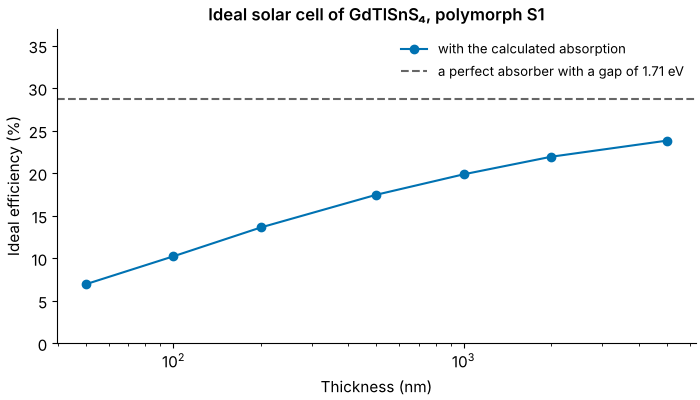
An ideal solar cell's efficiency against the film's thickness, with two passes of the light and a perfect absorber's dark current.

#### Error bars

Each value was found again from the coarser mesh's spectrum, and with the gap raised by its own error bar. Its error bar is the root of the sum of the two changes' squares. That covers the sampling of the Brillouin zone alone. The last column has each value with r²SCAN+rVV10+U's own gap, and so shows how much it hangs on the functional. Neither covers excitons, local fields or the lattice's motion.

|  | Finer mesh | Coarser mesh | Gap raised by its error bar | ± | With no shift |
| --- | --- | --- | --- | --- | --- |
| Mean electronic permittivity after the shift | 7.318 | 7.296 | 7.305 | 0.026 | 7.962 |
| Least principal permittivity | 7.110 | 7.100 | 7.097 | 0.016 | 7.705 |
| Greatest principal permittivity | 7.615 | 7.560 | 7.601 | 0.056 | 8.314 |
| Mean index at 1064 nm | 2.7749 | 2.7696 | 2.7719 | 0.0061 | – |
| Birefringence at 1064 nm without local fields | 0.1093 | 0.0988 | 0.1088 | 0.0105 | – |
| Energy at which absorption first reaches 1 per µm (eV) | 2.137 | 2.101 | 2.147 | 0.037 | 1.679 |
| Absorption 0.5 eV above the least direct gap (1/µm) | 2.33 | 1.32 | 2.35 | 1.01 | 1.79 |
| Absorption 1 eV above the least direct gap (1/µm) | 7.16 | 6.66 | 7.19 | 0.50 | 5.80 |
| Ideal solar efficiency of a 500 nm film (%) | 17.48 | 15.85 | 17.33 | 1.64 | 21.58 |
| Ideal solar efficiency of a 2 µm film (%) | 21.94 | 18.88 | 21.76 | 3.07 | 26.52 |
| Solar limit of a perfect absorber with the same gap (%) | 28.75 | 28.75 | 28.58 | 0.18 | 33.22 |
| Reflectance at 589 nm (%) | 25.42 | 25.36 | 25.32 | 0.11 | 27.77 |

The error bar of HSE06's gaps is the 0.0113 eV between its two meshes, and covers the mesh alone.

#### Limits

The filling of the f shell comes from one start, and other fillings weren't searched here.

The shift rests on HSE06. Another hybrid can give another gap, which the error bars don't cover.

Local fields differ between the axes, so they can change the birefringence by far more than its error bar here. A self-consistent response to a field includes them, and this spectrum doesn't.

Gaussians at a few k-points give the absorption just above the edge as separate bumps, and what they spill under the least direct gap is cut from ε₂ but kept in ε₁. So the onset and any thin film's efficiency are rough.

Transitions within an open shell (d–d or f–f), which are weak but can set a crystal's colour, aren't described by independent electrons. Nor are the multiplets and the pull of a hole left in such a shell, so an edge that starts on one is rough.

```

mean index at 1064 nm: 2.790, not 2.775 (0.5% more)
local fields are still left out, and the other values, tables and pictures keep the first bands
```

Further known sources of error: the limited number of empty bands.

## Carrier masses and polarons of GdTlSnS4 (S1)

The bands are VASP's, in r²SCAN, with a Hubbard U where the polymorph has one.

The values are those of state S1, which stands for the polymorph.

### The bands

The cell, in Å, is the one relaxed in r²SCAN+rVV10, with 28 atoms. Tensors below are in its Cartesian frame, directions in square brackets are the nearest short multiples of its vectors, within 8°, and k-points are fractions of its reciprocal vectors.

```
   -3.8040     0.0000     0.0000
    0.0000     0.0000   -11.2443
    0.0000   -15.8741     0.0000
```

The density was found in r²SCAN+U without spin–orbit coupling, in VASP, with plane waves to 500 eV on a 7×3×2 mesh. rVV10, which serves the forces, is left out. U − J is 4.9 eV on Gd f, as fixed by linear response in this compound. The moments were started opposed, as in the lowest of the calculated orders, and the cell ended with 0.0 μB. That state is kept at every temperature.

VASP printed these iterations, with the energy, its change and the residuals:

```
       N       E                     dE             d eps       ncg     rms          rms(c)
DAV:   1     0.425949652656E+04    0.42595E+04   -0.10307E+05 20620   0.646E+03
DAV:   2     0.125034679439E+04   -0.30091E+04   -0.26651E+04 18960   0.168E+03
DAV:   3    -0.943949373036E+02   -0.13447E+04   -0.12455E+04 21396   0.591E+02
DAV:   4    -0.557490125392E+03   -0.46310E+03   -0.43634E+03 22728   0.390E+02
DAV:   5    -0.650142603774E+03   -0.92652E+02   -0.90684E+02 22396   0.235E+02
DAV:   6    -0.671111135720E+03   -0.20969E+02   -0.20686E+02 23040   0.110E+02    0.407E+02
DAV:   7    -0.625950232532E+03    0.45161E+02   -0.93407E+01 19688   0.133E+02    0.151E+02
DAV:   8    -0.632103729114E+03   -0.61535E+01   -0.35356E+01 23000   0.398E+01    0.128E+02
DAV:   9    -0.632005133454E+03    0.98596E-01   -0.17976E+01 23040   0.353E+01    0.957E+01
DAV:  10    -0.633777907769E+03   -0.17728E+01   -0.58511E+00 22520   0.211E+01    0.566E+01
DAV:  11    -0.633949444898E+03   -0.17154E+00   -0.16085E+00 23040   0.947E+00    0.299E+01
DAV:  12    -0.633989125232E+03   -0.39680E-01   -0.61058E-01 23040   0.629E+00    0.224E+01
DAV:  13    -0.633999853295E+03   -0.10728E-01   -0.38861E-01 23024   0.427E+00    0.114E+01
DAV:  14    -0.634023783071E+03   -0.23930E-01   -0.24492E-01 23040   0.284E+00    0.357E+00
DAV:  15    -0.634035047176E+03   -0.11264E-01   -0.15192E-01 23040   0.252E+00    0.231E+00
DAV:  16    -0.634045267293E+03   -0.10220E-01   -0.10861E-01 23040   0.188E+00    0.799E-01
DAV:  17    -0.634052080585E+03   -0.68133E-02   -0.73862E-02 23040   0.180E+00    0.106E+00
DAV:  18    -0.634057119980E+03   -0.50394E-02   -0.52557E-02 23040   0.131E+00    0.103E+00
DAV:  19    -0.634060833088E+03   -0.37131E-02   -0.37429E-02 23040   0.123E+00    0.662E-01
DAV:  20    -0.634063588405E+03   -0.27553E-02   -0.27786E-02 23040   0.933E-01    0.484E-01
DAV:  21    -0.634065614217E+03   -0.20258E-02   -0.20202E-02 23040   0.889E-01    0.790E-02
DAV:  22    -0.634067107057E+03   -0.14928E-02   -0.14991E-02 22728   0.692E-01    0.148E-01
DAV:  23    -0.634068206021E+03   -0.10990E-02   -0.11055E-02 22400   0.639E-01    0.137E-01
DAV:  24    -0.634069026133E+03   -0.82011E-03   -0.82352E-03 20616   0.507E-01    0.186E-01
DAV:  25    -0.634069622292E+03   -0.59616E-03   -0.60514E-03 20072   0.474E-01    0.140E-01
DAV:  26    -0.634070059319E+03   -0.43703E-03   -0.43766E-03 17688   0.371E-01    0.106E-01
DAV:  27    -0.634070385592E+03   -0.32627E-03   -0.32571E-03 17032   0.324E-01    0.110E-01
DAV:  28    -0.634070621212E+03   -0.23562E-03   -0.23607E-03 14280   0.271E-01    0.916E-02
DAV:  29    -0.634070796891E+03   -0.17568E-03   -0.17731E-03 13960   0.233E-01    0.944E-02
DAV:  30    -0.634070922633E+03   -0.12574E-03   -0.12768E-03 12072   0.206E-01    0.955E-02
DAV:  31    -0.634071016982E+03   -0.94348E-04   -0.96051E-04 11592   0.174E-01    0.975E-02
DAV:  32    -0.634071085543E+03   -0.68561E-04   -0.70446E-04 10632   0.164E-01    0.993E-02
DAV:  33    -0.634071137256E+03   -0.51713E-04   -0.53562E-04 10392   0.137E-01    0.100E-01
DAV:  34    -0.634071176583E+03   -0.39326E-04   -0.40888E-04 10008   0.137E-01    0.102E-01
DAV:  35    -0.634071206906E+03   -0.30323E-04   -0.31741E-04  9984   0.116E-01    0.101E-01
DAV:  36    -0.634071231628E+03   -0.24722E-04   -0.24893E-04  9984   0.120E-01    0.976E-02
DAV:  37    -0.634071251354E+03   -0.19726E-04   -0.19699E-04  9984   0.105E-01    0.831E-02
DAV:  38    -0.634071267336E+03   -0.15982E-04   -0.15783E-04  9984   0.109E-01    0.807E-02
DAV:  39    -0.634071278751E+03   -0.11415E-04   -0.12642E-04  9960   0.971E-02    0.816E-02
DAV:  40    -0.634071287873E+03   -0.91216E-05   -0.10231E-04  9960   0.999E-02    0.821E-02
DAV:  41    -0.634071295816E+03   -0.79428E-05   -0.84971E-05  9888   0.891E-02    0.846E-02
DAV:  42    -0.634071300867E+03   -0.50508E-05   -0.69536E-05  9840   0.952E-02    0.831E-02
DAV:  43    -0.634071306045E+03   -0.51787E-05   -0.57775E-05  9624   0.812E-02    0.837E-02
DAV:  44    -0.634071310015E+03   -0.39696E-05   -0.47175E-05  9456   0.892E-02
   1 F= -.63407131E+03 E0= -.63407131E+03  d E =-.333934E-32  mag=     0.0000
```

Transport needs the bands' slopes within a few kT of each edge, which a uniform mesh smooths over where a valley is narrow. So the levels were found on a 10×4×4 mesh. It wasn't refined, though some bands bend sharply, so a light valley may come out too heavy. The mesh has 54 distinct k-points. 32 valence and 12 conduction levels come within 1.2 eV of the edges, and BoltzTraP2 fitted each by a Fourier series that reaches 117 Å in real space.

These are the levels in eV that VASP returned at those k-points, beginning with the nearest to either edge. V1 is the highest valence level and C1 the lowest conduction level.

| k | V3 | V2 | V1 | C1 | C2 | C3 |
| --- | --- | --- | --- | --- | --- | --- |
| (0, 0, 0) | 3.8141 | 3.9096 | 3.9552 | 5.1978 | 5.2277 | 5.6042 |
| (0.1, 0, 0) | 3.8135 | 3.9271 | 3.9575 | 5.6004 | 5.6384 | 5.8996 |
| (0.1, 0.25, 0) | 3.8116 | 3.9204 | 3.9427 | 5.7253 | 5.7449 | 5.9454 |
| (0, 0, 0.25) | 3.7980 | 3.8587 | 3.9095 | 5.2173 | 5.2552 | 5.5215 |
| (0.1, 0, 0.25) | 3.8014 | 3.8833 | 3.9182 | 5.6115 | 5.6537 | 5.8317 |
| (0.1, 0.25, 0.25) | 3.7849 | 3.8845 | 3.9108 | 5.7287 | 5.7558 | 5.9122 |
| (0, 0, 0.5) | 3.7300 | 3.8267 | 3.8756 | 5.2488 | 5.3050 | 5.4411 |
| (0, 0.25, 0) | 3.7808 | 3.8751 | 3.9000 | 5.3459 | 5.3581 | 5.6455 |
| (0.1, 0, 0.5) | 3.7769 | 3.8345 | 3.8767 | 5.6320 | 5.6854 | 5.7660 |
| (0.1, 0.5, 0) | 3.8687 | 3.8727 | 3.8727 | 5.9313 | 5.9313 | 5.9318 |
| (0.1, 0.25, 0.5) | 3.7579 | 3.8347 | 3.8711 | 5.7330 | 5.7729 | 5.8821 |
| (0, 0.25, 0.25) | 3.7490 | 3.8290 | 3.8616 | 5.3609 | 5.3814 | 5.6048 |
| (0.1, 0.5, 0.25) | 3.8378 | 3.8495 | 3.8495 | 5.9289 | 5.9289 | 5.9293 |
| (0.2, 0, 0) | 3.6839 | 3.8407 | 3.8474 | 6.2281 | 6.2717 | 6.2797 |
| (0.2, 0.25, 0) | 3.7405 | 3.8350 | 3.8465 | 6.2321 | 6.2615 | 6.2776 |
| (0.2, 0.5, 0) | 3.8053 | 3.8217 | 3.8217 | 6.2548 | 6.2548 | 6.2628 |
| (0.2, 0.25, 0.25) | 3.7441 | 3.8084 | 3.8206 | 6.2268 | 6.2397 | 6.3222 |
| (0, 0.25, 0.5) | 3.7044 | 3.7717 | 3.8197 | 5.3802 | 5.4177 | 5.5614 |
| (0.1, 0.5, 0.5) | 3.7955 | 3.8191 | 3.8191 | 5.9252 | 5.9252 | 5.9267 |
| (0.2, 0, 0.25) | 3.7195 | 3.8101 | 3.8173 | 6.2278 | 6.2570 | 6.2906 |
| (0, 0.5, 0) | 3.8034 | 3.8105 | 3.8105 | 5.5809 | 5.5809 | 5.5842 |
| (0.2, 0.5, 0.25) | 3.7849 | 3.8025 | 3.8025 | 6.2667 | 6.2667 | 6.2703 |
| (0.2, 0.25, 0.5) | 3.7557 | 3.7702 | 3.7854 | 6.2274 | 6.2373 | 6.3430 |
| (0, 0.5, 0.25) | 3.7743 | 3.7813 | 3.7813 | 5.5790 | 5.5790 | 5.5823 |
| (0.2, 0.5, 0.5) | 3.7584 | 3.7787 | 3.7787 | 6.2784 | 6.2784 | 6.2791 |
| (0.2, 0, 0.5) | 3.7615 | 3.7623 | 3.7730 | 6.2291 | 6.2597 | 6.2768 |
| (0, 0.5, 0.5) | 3.7246 | 3.7532 | 3.7532 | 5.5768 | 5.5768 | 5.5802 |
| (0.3, 0.25, 0.5) | 3.5976 | 3.7282 | 3.7334 | 6.0917 | 6.0927 | 6.2130 |
| (0.3, 0, 0.5) | 3.6026 | 3.7155 | 3.7194 | 5.9843 | 5.9887 | 6.2229 |
| (0.3, 0.25, 0.25) | 3.6092 | 3.7023 | 3.7075 | 6.0625 | 6.0664 | 6.2669 |
| (0.3, 0, 0.25) | 3.6162 | 3.6930 | 3.7001 | 5.9802 | 5.9809 | 6.2604 |
| (0.3, 0.5, 0.5) | 3.6712 | 3.6813 | 3.6813 | 6.2040 | 6.2040 | 6.2073 |
| (0.3, 0.25, 0) | 3.6187 | 3.6707 | 3.6774 | 6.0398 | 6.0468 | 6.3466 |
| (0.3, 0, 0) | 3.6238 | 3.6675 | 3.6772 | 5.9727 | 5.9747 | 6.3420 |
| (0.3, 0.5, 0.25) | 3.6557 | 3.6681 | 3.6681 | 6.1931 | 6.1931 | 6.2023 |
| (0.4, 0.25, 0.5) | 3.4631 | 3.6493 | 3.6607 | 5.7990 | 5.8166 | 5.8401 |
| (0.5, 0, 0) | 3.4889 | 3.5900 | 3.6159 | 5.5020 | 5.5038 | 5.9266 |
| (0.3, 0.5, 0) | 3.6401 | 3.6555 | 3.6555 | 6.1819 | 6.1819 | 6.1968 |
| (0.5, 0, 0.25) | 3.4599 | 3.5856 | 3.6126 | 5.5066 | 5.5149 | 5.7047 |
| (0.4, 0.25, 0.25) | 3.4422 | 3.6397 | 3.6512 | 5.7741 | 5.7772 | 5.9442 |
| (0.4, 0, 0) | 3.4638 | 3.6394 | 3.6479 | 5.6451 | 5.6506 | 6.0560 |
| (0.4, 0, 0.25) | 3.4401 | 3.6355 | 3.6462 | 5.6535 | 5.6639 | 5.8786 |
| (0.4, 0, 0.5) | 3.4395 | 3.6332 | 3.6462 | 5.6703 | 5.6952 | 5.7700 |
| (0.4, 0.25, 0) | 3.4551 | 3.6268 | 3.6397 | 5.7645 | 5.7651 | 6.1060 |
| (0.5, 0, 0.5) | 3.4169 | 3.5801 | 3.6087 | 5.5271 | 5.5606 | 5.5821 |
| (0.5, 0.25, 0) | 3.4598 | 3.5814 | 3.6008 | 5.6274 | 5.6299 | 5.8864 |
| (0.5, 0.25, 0.25) | 3.4442 | 3.5809 | 3.6006 | 5.6280 | 5.6307 | 5.7623 |
| (0.5, 0.25, 0.5) | 3.4248 | 3.5795 | 3.5998 | 5.6355 | 5.6592 | 5.6706 |
| (0.4, 0.5, 0.5) | 3.5679 | 3.5751 | 3.5751 | 5.9344 | 5.9344 | 5.9354 |
| (0.4, 0.5, 0.25) | 3.5515 | 3.5593 | 3.5593 | 5.9502 | 5.9502 | 5.9524 |
| (0.4, 0.5, 0) | 3.5307 | 3.5398 | 3.5398 | 5.9688 | 5.9688 | 5.9723 |
| (0.5, 0.5, 0.5) | 3.4515 | 3.4658 | 3.4658 | 5.7703 | 5.7703 | 5.7709 |
| (0.5, 0.5, 0.25) | 3.4435 | 3.4580 | 3.4580 | 5.7941 | 5.7941 | 5.7953 |
| (0.5, 0.5, 0) | 3.4350 | 3.4499 | 3.4499 | 5.8217 | 5.8217 | 5.8238 |

BoltzTraP2 returned 3.9602 eV for the valence band's top and 5.1978 eV for the conduction band's bottom. Their difference is a gap of 1.238 eV, against 1.208 eV in the run that relaxed the cell, which had rVV10 and other settings, and no Hubbard term. The gap is left as it is, with no hybrid's correction.

A series can swing between its points, so 36 further k-points beside the edges were calculated and kept out of the fit:

| k | V1 calculated | V1 fitted | C1 calculated | C1 fitted |
| --- | --- | --- | --- | --- |
| (0.003, −0.018, −0.011) | 3.9549 | 3.9548 | 5.1991 | 5.1988 |
| (−0.016, −0.013, 0.028) | 3.9550 | 3.9544 | 5.2103 | 5.2080 |
| (−0.01, 0.048, −0.071) | 3.9490 | 3.9485 | 5.2102 | 5.2075 |
| (−0.041, 0.088, 0.057) | 3.9510 | 3.9503 | 5.2970 | 5.2833 |
| (0.003, −0.018, 0.239) | 3.9123 | 3.9121 | 5.2170 | 5.2166 |
| (−0.016, −0.013, 0.278) | 3.9032 | 3.9037 | 5.2336 | 5.2319 |
| (−0.01, 0.048, 0.179) | 3.9274 | 3.9267 | 5.2187 | 5.2160 |
| (−0.041, 0.088, 0.307) | 3.8982 | 3.8988 | 5.3208 | 5.3090 |
| (0.003, −0.018, 0.489) | 3.8755 | 3.8753 | 5.2499 | 5.2495 |
| (−0.016, −0.013, −0.472) | 3.8768 | 3.8763 | 5.2597 | 5.2574 |
| (−0.01, 0.048, 0.429) | 3.8767 | 3.8764 | 5.2546 | 5.2526 |
| (−0.041, 0.088, −0.443) | 3.8782 | 3.8765 | 5.3377 | 5.3247 |
| (0.003, 0.232, −0.011) | 3.9071 | 3.9078 | 5.3289 | 5.3254 |
| (−0.016, 0.237, 0.028) | 3.9072 | 3.9071 | 5.3445 | 5.3416 |
| (−0.01, 0.298, −0.071) | 3.8782 | 3.8741 | 5.3996 | 5.4123 |
| (−0.041, 0.338, 0.057) | 3.8821 | 3.8701 | 5.5073 | 5.5322 |
| (0.003, 0.232, 0.239) | 3.8708 | 3.8713 | 5.3432 | 5.3402 |
| (−0.016, 0.237, 0.278) | 3.8622 | 3.8622 | 5.3624 | 5.3597 |
| (−0.01, 0.298, 0.179) | 3.8617 | 3.8577 | 5.4058 | 5.4174 |
| (−0.041, 0.338, 0.307) | 3.8395 | 3.8300 | 5.5216 | 5.5400 |
| (0.103, −0.018, −0.011) | 3.9564 | 3.9567 | 5.6209 | 5.6237 |
| (0.084, −0.013, 0.028) | 3.9602 | 3.9594 | 5.4983 | 5.4864 |
| (0.09, 0.048, −0.071) | 3.9558 | 3.9560 | 5.5424 | 5.5337 |
| (0.059, 0.088, 0.057) | 3.9547 | 3.9543 | 5.3754 | 5.3578 |
| (0.103, −0.018, 0.239) | 3.9202 | 3.9202 | 5.6306 | 5.6331 |
| (0.084, −0.013, 0.278) | 3.9135 | 3.9140 | 5.5142 | 5.5039 |
| (0.09, 0.048, 0.179) | 3.9374 | 3.9378 | 5.5476 | 5.5392 |
| (0.059, 0.088, 0.307) | 3.9033 | 3.9043 | 5.3968 | 5.3812 |
| (0.103, 0.232, −0.011) | 3.9451 | 3.9470 | 5.7290 | 5.7276 |
| (0.084, 0.237, 0.028) | 3.9416 | 3.9416 | 5.6176 | 5.6120 |
| (0.09, 0.298, −0.071) | 3.9286 | 3.9219 | 5.7084 | 5.7179 |
| (0.059, 0.338, 0.057) | 3.8980 | 3.8845 | 5.5799 | 5.6042 |
| (0.103, 0.232, 0.239) | 3.9153 | 3.9168 | 5.7322 | 5.7309 |
| (0.084, 0.237, 0.278) | 3.9025 | 3.9029 | 5.6261 | 5.6202 |
| (0.09, 0.298, 0.179) | 3.9145 | 3.9083 | 5.7103 | 5.7192 |
| (0.059, 0.338, 0.307) | 3.8566 | 3.8456 | 5.5916 | 5.6099 |

Over all the bands, weighted by how near each level is to its edge, the root mean square miss is 5.0 meV. The series overshoots the calculated edges by 3 meV at most.

### Valleys and band edges

A valley is a minimum of a band's distance from the gap. Minima with a barrier of under 15 meV between them count as one valley, which is placed at a point of symmetry if it holds one, and its depth is that of its lowest point. These lie within 0.3 eV of their edge. Copies are those that symmetry makes, less any that are joined in that way, and more copies or bands hold more carriers at the same energy. Each band here holds one electron to a cell, since the two spins are counted apart.

| Carriers | k | Depth (eV) | Copies | Bands |
| --- | --- | --- | --- | --- |
| holes | (0, 0, 0) | 0.000 | 1 | 1 |
| holes | (0.104, 0.139, 0) | 0.030 | 2 | 1 |
| holes | (0.125, 0.5, 0) | 0.082 | 2 | 2 |
| holes | (0, 0, 0) | 0.136 | 1 | 1 |
| holes | (0, 0, 0.5) | 0.262 | 1 | 1 |
| holes | (0.094, 0, 0.5) | 0.267 | 2 | 1 |
| electrons | (0, 0, 0) | 0.000 | 1 | 1 |
| electrons | (0, 0, 0) | 0.030 | 1 | 1 |
| electrons | (0, 0, 0.5) | 0.243 | 1 | 2 |

The highest valence band is 0.51 eV wide among the calculated points, and the lowest conduction band 1.08 eV.

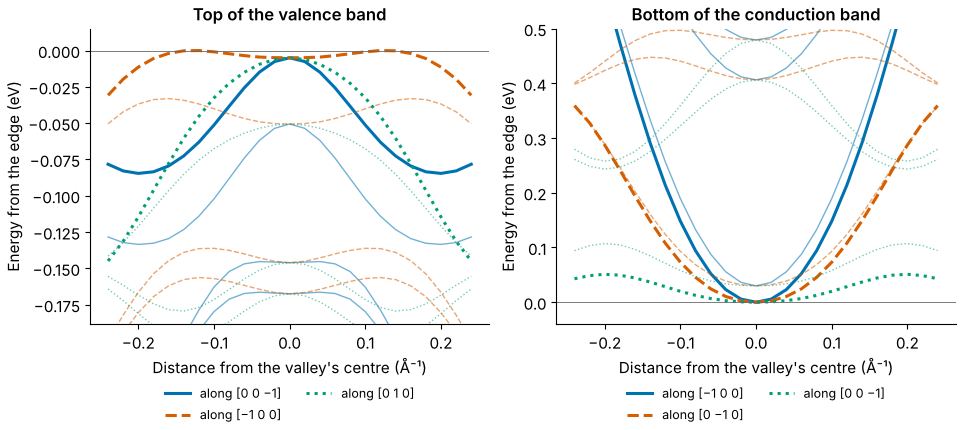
The interpolated bands of GdTlSnS4 (S1) near each edge, in r²SCAN+U, along the three principal axes of that side's conductivity. Thick lines are the band at the edge, and thin ones any of the next three that come into view. The two panels have their own scales.

The band at the holes' edge, in eV from that edge, through k = (0, 0, 0):

| Distance (Å⁻¹) | Along [0 0 −1] | Along [−1 0 0] | Along [0 1 0] |
| --- | --- | --- | --- |
| −0.24 | −0.0783 | −0.0308 | −0.1449 |
| −0.22 | −0.0829 | −0.0197 | −0.1313 |
| −0.20 | −0.0846 | −0.0114 | −0.1146 |
| −0.18 | −0.0835 | −0.0055 | −0.0963 |
| −0.16 | −0.0795 | −0.0020 | −0.0778 |
| −0.14 | −0.0726 | −0.0002 | −0.0604 |
| −0.12 | −0.0631 | 0.0000 | −0.0453 |
| −0.10 | −0.0513 | −0.0009 | −0.0326 |
| −0.08 | −0.0384 | −0.0022 | −0.0226 |
| −0.06 | −0.0257 | −0.0035 | −0.0150 |
| −0.04 | −0.0149 | −0.0045 | −0.0095 |
| −0.02 | −0.0076 | −0.0049 | −0.0062 |
| 0.00 | −0.0050 | −0.0050 | −0.0050 |
| 0.02 | −0.0076 | −0.0049 | −0.0062 |
| 0.04 | −0.0149 | −0.0045 | −0.0095 |
| 0.06 | −0.0257 | −0.0035 | −0.0150 |
| 0.08 | −0.0384 | −0.0022 | −0.0226 |
| 0.10 | −0.0513 | −0.0009 | −0.0326 |
| 0.12 | −0.0631 | 0.0000 | −0.0453 |
| 0.14 | −0.0726 | −0.0002 | −0.0604 |
| 0.16 | −0.0795 | −0.0020 | −0.0778 |
| 0.18 | −0.0835 | −0.0055 | −0.0963 |
| 0.20 | −0.0846 | −0.0114 | −0.1146 |
| 0.22 | −0.0829 | −0.0197 | −0.1313 |
| 0.24 | −0.0783 | −0.0308 | −0.1449 |

Its rise is its mean move away from the gap at ±0.04 Å⁻¹, and a parabola has m/mₑ = 3.81 eV Å² × k² over that rise. These masses are the fitted series' at this one point, and the next section's average over all the warm carriers. A rise that is smaller than the fit's miss of 5.0 meV gives only a rough one.

| Along | Rise (meV) | Mass (mₑ) |
| --- | --- | --- |
| [0 0 −1] | 9.90 | 0.62 |
| [−1 0 0] | −0.50 | bends towards the gap |
| [0 1 0] | 4.50 | 1.4 |

The band at the electrons' edge, in eV from that edge, through k = (0, 0, 0):

| Distance (Å⁻¹) | Along [−1 0 0] | Along [0 −1 0] | Along [0 0 −1] |
| --- | --- | --- | --- |
| −0.24 | 0.7764 | 0.3594 | 0.0429 |
| −0.22 | 0.6772 | 0.3277 | 0.0486 |
| −0.20 | 0.5750 | 0.2872 | 0.0510 |
| −0.18 | 0.4742 | 0.2416 | 0.0494 |
| −0.16 | 0.3786 | 0.1942 | 0.0443 |
| −0.14 | 0.2912 | 0.1488 | 0.0369 |
| −0.12 | 0.2140 | 0.1079 | 0.0284 |
| −0.10 | 0.1480 | 0.0731 | 0.0199 |
| −0.08 | 0.0941 | 0.0453 | 0.0125 |
| −0.06 | 0.0524 | 0.0245 | 0.0067 |
| −0.04 | 0.0230 | 0.0104 | 0.0028 |
| −0.02 | 0.0057 | 0.0025 | 0.0007 |
| 0.00 | 0.0000 | 0.0000 | 0.0000 |
| 0.02 | 0.0057 | 0.0025 | 0.0007 |
| 0.04 | 0.0230 | 0.0104 | 0.0028 |
| 0.06 | 0.0524 | 0.0245 | 0.0067 |
| 0.08 | 0.0941 | 0.0453 | 0.0125 |
| 0.10 | 0.1480 | 0.0731 | 0.0199 |
| 0.12 | 0.2140 | 0.1079 | 0.0284 |
| 0.14 | 0.2912 | 0.1488 | 0.0369 |
| 0.16 | 0.3786 | 0.1942 | 0.0443 |
| 0.18 | 0.4742 | 0.2416 | 0.0494 |
| 0.20 | 0.5750 | 0.2872 | 0.0510 |
| 0.22 | 0.6772 | 0.3277 | 0.0486 |
| 0.24 | 0.7764 | 0.3594 | 0.0429 |

Its rises and masses are found in the same way. A rise that is smaller than the fit's miss gives only a rough mass.

| Along | Rise (meV) | Mass (mₑ) |
| --- | --- | --- |
| [−1 0 0] | 23.00 | 0.27 |
| [0 −1 0] | 10.40 | 0.59 |
| [0 0 −1] | 2.80 | 2.2 |

### Effective masses

The mass that counts for conduction averages over every valley and band that the carriers occupy. With one time τ between collisions, σ = ne²τ/m, so the calculated σ/τ and n give the tensor 1/m without any knowledge of τ.

For holes at 300 K, BoltzTraP2 returned these densities and conductivities, with σ/τ in 10¹⁶ S/(m s):

| Fermi level into the band (eV) | Holes per cm³ | xx | xy | xz | yy | yz | zz |
| --- | --- | --- | --- | --- | --- | --- | --- |
| −0.230 | 1.21×10¹⁶ | 0.0173 | 0.0000 | 0.0000 | 0.0256 | 0.0000 | 0.0128 |
| −0.210 | 2.62×10¹⁶ | 0.0376 | 0.0000 | 0.0000 | 0.0554 | 0.0000 | 0.0278 |
| −0.190 | 5.67×10¹⁶ | 0.0815 | 0.0000 | 0.0000 | 0.1202 | 0.0000 | 0.0602 |
| −0.170 | 1.23×10¹⁷ | 0.1765 | 0.0000 | 0.0000 | 0.2604 | 0.0000 | 0.1304 |
| −0.150 | 2.66×10¹⁷ | 0.3825 | 0.0000 | 0.0000 | 0.5641 | 0.0000 | 0.2826 |
| −0.130 | 5.77×10¹⁷ | 0.8281 | 0.0000 | 0.0000 | 1.2207 | 0.0000 | 0.6117 |
| −0.110 | 1.25×10¹⁸ | 1.7908 | 0.0000 | 0.0000 | 2.6371 | 0.0000 | 1.3222 |
| −0.090 | 2.69×10¹⁸ | 3.8619 | 0.0000 | 0.0000 | 5.6743 | 0.0000 | 2.8487 |
| −0.070 | 5.76×10¹⁸ | 8.2801 | 0.0000 | 0.0000 | 12.1093 | 0.0000 | 6.0952 |
| −0.050 | 1.22×10¹⁹ | 17.5445 | 0.0000 | 0.0000 | 25.4100 | 0.0000 | 12.8587 |
| −0.030 | 2.52×10¹⁹ | 36.3404 | 0.0000 | 0.0000 | 51.6257 | 0.0000 | 26.3963 |
| −0.010 | 5.01×10¹⁹ | 72.3763 | 0.0000 | 0.0000 | 99.2162 | 0.0000 | 51.6560 |
| +0.010 | 9.39×10¹⁹ | 135.9880 | 0.0000 | 0.0000 | 175.7040 | 0.0000 | 94.0692 |

Between those rows, the 1.0×10¹⁷ holes per cm³ of a net doping of 10¹⁷ have this σ/τ, in the same unit:

```
    0.1436     0.0000     0.0000
    0.0000     0.2119     0.0000
    0.0000     0.0000     0.1061
```

Dividing by ne²/mₑ = 0.2818, also in that unit, gives 1/m in 1/mₑ:

```
    0.510     0.000     0.000
    0.000     0.752     0.000
    0.000     0.000     0.377
```

Its principal masses are 1.3 along [0 0 −1], 2.0 along [−1 0 0] and 2.7 along [0 −1 0]. The conductivity mass of grains side by side is their harmonic mean, 1.83 mₑ. The Fermi level lies 0.175 eV from the edge, inside the gap, where one parabolic band of free electrons would hold 2.84×10¹⁶ per cm³. The density-of-states mass is therefore (1.00×10¹⁷/2.84×10¹⁶)^(2/3) = 2.31 mₑ.

With four different tenths of the k-points left out of the fit, though never the two at the edges, the conductivity mass is 1.831, 1.834, 1.805 and 1.836. Its largest change, 0.026 mₑ, is taken as the error from the sampling.

For electrons at 300 K, BoltzTraP2 returned these densities and conductivities, with σ/τ in 10¹⁶ S/(m s):

| Fermi level into the band (eV) | Electrons per cm³ | xx | xy | xz | yy | yz | zz |
| --- | --- | --- | --- | --- | --- | --- | --- |
| −0.168 | 1.31×10¹⁶ | 0.1452 | 0.0000 | 0.0000 | 0.0137 | 0.0000 | 0.0687 |
| −0.148 | 2.84×10¹⁶ | 0.3146 | 0.0000 | 0.0000 | 0.0298 | 0.0000 | 0.1489 |
| −0.128 | 6.14×10¹⁶ | 0.6812 | 0.0000 | 0.0000 | 0.0644 | 0.0000 | 0.3224 |
| −0.108 | 1.33×10¹⁷ | 1.4730 | 0.0000 | 0.0000 | 0.1391 | 0.0000 | 0.6970 |
| −0.088 | 2.86×10¹⁷ | 3.1756 | 0.0000 | 0.0000 | 0.2994 | 0.0000 | 1.5027 |
| −0.068 | 6.13×10¹⁷ | 6.8048 | 0.0000 | 0.0000 | 0.6393 | 0.0000 | 3.2199 |
| −0.048 | 1.30×10¹⁸ | 14.4016 | 0.0000 | 0.0000 | 1.3429 | 0.0000 | 6.8143 |
| −0.028 | 2.68×10¹⁸ | 29.7625 | 0.0000 | 0.0000 | 2.7336 | 0.0000 | 14.0810 |
| −0.008 | 5.31×10¹⁸ | 59.0318 | 0.0000 | 0.0000 | 5.2696 | 0.0000 | 27.9213 |
| +0.012 | 9.90×10¹⁸ | 110.1610 | 0.0000 | 0.0000 | 9.3652 | 0.0000 | 52.0794 |
| +0.032 | 1.71×10¹⁹ | 190.5020 | 0.0000 | 0.0000 | 15.0342 | 0.0000 | 90.0072 |
| +0.052 | 2.72×10¹⁹ | 303.6460 | 0.0000 | 0.0000 | 21.6465 | 0.0000 | 143.3960 |
| +0.072 | 4.01×10¹⁹ | 447.9310 | 0.0000 | 0.0000 | 28.0729 | 0.0000 | 211.4450 |
| +0.092 | 5.52×10¹⁹ | 617.8380 | 0.0000 | 0.0000 | 33.1137 | 0.0000 | 291.3880 |
| +0.112 | 7.22×10¹⁹ | 806.5110 | 0.0000 | 0.0000 | 36.0132 | 0.0000 | 379.6330 |
| +0.132 | 9.04×10¹⁹ | 1007.3800 | 0.0000 | 0.0000 | 36.8255 | 0.0000 | 472.5310 |

Between those rows, the 1.0×10¹⁷ electrons per cm³ of a net doping of 10¹⁷ have this σ/τ, in the same unit:

```
    1.1093     0.0000     0.0000
    0.0000     0.1048     0.0000
    0.0000     0.0000     0.5249
```

Dividing by ne²/mₑ = 0.2818, also in that unit, gives 1/m in 1/mₑ:

```
    3.937     0.000     0.000
    0.000     0.372     0.000
    0.000     0.000     1.863
```

Its principal masses are 0.25 along [−1 0 0], 0.54 along [0 −1 0] and 2.7 along [0 0 −1]. The conductivity mass of grains side by side is their harmonic mean, 0.486 mₑ. The Fermi level lies 0.115 eV from the edge, inside the gap, where one parabolic band of free electrons would hold 2.93×10¹⁷ per cm³. The density-of-states mass is therefore (1.00×10¹⁷/2.93×10¹⁷)^(2/3) = 0.489 mₑ.

With four different tenths of the k-points left out of the fit, though never the two at the edges, the conductivity mass is 0.4864, 0.4871, 0.4778 and 0.4885. Its largest change, 0.0083 mₑ, is taken as the error from the sampling. BoltzTraP2's four fits and sums, for both carriers, took 13 s on 4 CPUs (AMD EPYC).

Hotter carriers reach further from the edge, where a band is no longer a parabola and other valleys begin:

| Carriers | T (K) | Lightest | Middle | Heaviest | Conductivity mass | Density-of-states mass |
| --- | --- | --- | --- | --- | --- | --- |
| holes | 300 | 1.33 | 1.96 | 2.66 | 1.83 | 2.31 |
| holes | 600 | 2.28 | 2.53 | 4.13 | 2.79 | 2.63 |
| holes | 900 | 2.77 | 4.25 | 5.89 | 3.91 | 2.82 |
| electrons | 300 | 0.254 | 0.537 | 2.69 | 0.486 | 0.489 |
| electrons | 600 | 0.255 | 0.550 | 4.21 | 0.503 | 0.522 |
| electrons | 900 | 0.268 | 0.613 | 5.13 | 0.540 | 0.548 |

### Polarons

A carrier in a polar crystal polarises the ions round it, and drags that cloud along. The coupling comes from the gap between the electronic permittivity ε∞ and the static one ε₀, which were calculated with the infrared response:

```
    6.965     0.000     0.000
    0.000     6.981     0.000
    0.000     0.000     7.218
```

```
   16.541     0.000     0.000
    0.000    21.509     0.000
    0.000     0.000    17.142
```

For long waves along x, y and z the longitudinal modes are the zeros of ε(ω), and each contributes a part of 1/ε∞ − 1/ε₀, here divided by three for the mean over the directions. The strongest are:

| Wave along | Energy (meV) | Frequency (THz) | Part of 1/ε∞ − 1/ε₀ |
| --- | --- | --- | --- |
| x | 39.7 | 9.61 | 0.0153 |
| y | 46.2 | 11.17 | 0.0041 |
| z | 40.3 | 9.74 | 0.0040 |
| y | 7.8 | 1.89 | 0.0040 |
| x | 33.8 | 8.17 | 0.0039 |
| z | 33.9 | 8.19 | 0.0038 |
| y | 21.9 | 5.30 | 0.0037 |
| z | 29.0 | 7.00 | 0.0034 |
| x | 32.1 | 7.77 | 0.0033 |
| z | 12.9 | 3.13 | 0.0030 |
| z | 38.0 | 9.18 | 0.0030 |
| y | 32.0 | 7.74 | 0.0028 |
| y | 42.4 | 10.25 | 0.0026 |
| y | 11.9 | 2.87 | 0.0024 |
| y | 40.6 | 9.82 | 0.0021 |
| y | 35.4 | 8.56 | 0.0021 |
| z | 47.0 | 11.37 | 0.0018 |
| y | 38.5 | 9.30 | 0.0018 |
| x | 14.3 | 3.46 | 0.0017 |
| x | 3.5 | 0.86 | 0.0012 |
| z | 18.4 | 4.44 | 0.0011 |
| y | 7.0 | 1.69 | 0.0010 |
| y | 34.0 | 8.21 | 0.0010 |
| y | 19.2 | 4.63 | 0.0009 |
| x | 28.4 | 6.88 | 0.0008 |
| z | 40.6 | 9.82 | 0.0008 |
| x | 18.1 | 4.37 | 0.0008 |
| z | 25.6 | 6.18 | 0.0007 |
| y | 15.3 | 3.70 | 0.0006 |
| y | 2.0 | 0.49 | 0.0006 |

All of them add up to 0.0867. They are replaced by the one phonon that a slow carrier would absorb as often, which is 23.3 meV at 300 K.

For holes, with their conductivity mass at 300 K, Fröhlich's coupling is α = (1/ε∞ − 1/ε₀) √(m Ry/ħω) = 0.0867 × √(1.83 × 13.606/0.0233) = 2.84. Feynman's model ties the carrier by a spring to a second particle that stands for the cloud, and chooses its two frequencies v and w, in units of ω, to make the energy least. At 0 K they are 3.39 and 2.59, which binds the polaron by 68.8 meV. At 300 K the free energy is least for 8.90 and 6.56. The length √(ħ/mω) is 13.4 Å, so the radius is 13.4 × √(3v/(2(v² − w²))) = 8.1 Å. That is only a few atoms, so the continuum is marginal. The mass rises by a factor of about (v/w)² = 1.84, and Hellwarth and Biaggio's formula gives a mobility of 4.4 cm²/(V s).

For electrons, with their conductivity mass at 300 K, Fröhlich's coupling is α = (1/ε∞ − 1/ε₀) √(m Ry/ħω) = 0.0867 × √(0.486 × 13.606/0.0233) = 1.46. Feynman's model ties the carrier by a spring to a second particle that stands for the cloud, and chooses its two frequencies v and w, in units of ω, to make the energy least. At 0 K they are 3.17 and 2.81, which binds the polaron by 34.7 meV. At 300 K the free energy is least for 8.13 and 7.02. The length √(ħ/mω) is 25.9 Å, so the radius is 25.9 × √(3v/(2(v² − w²))) = 22 Å. That spans many atoms, so the continuum applies. The mass rises by a factor of about (v/w)² = 1.34, and Hellwarth and Biaggio's formula gives a mobility of 42 cm²/(V s).

| Carriers | T (K) | Phonon (meV) | α | v | w | Radius (Å) | Mobility (cm²/(V s)) |
| --- | --- | --- | --- | --- | --- | --- | --- |
| holes | 300 | 23.3 | 2.84 | 8.90 | 6.56 | 8.1 | 4.4 |
| holes | 600 | 23.5 | 2.83 | 16.33 | 13.19 | 6.8 | 3.1 |
| holes | 900 | 23.4 | 2.83 | 23.88 | 20.10 | 6.2 | 2.7 |
| electrons | 300 | 23.3 | 1.46 | 8.13 | 7.02 | 22 | 42 |
| electrons | 600 | 23.5 | 1.46 | 15.34 | 13.81 | 19 | 28 |
| electrons | 900 | 23.4 | 1.46 | 22.71 | 20.85 | 17 | 23 |

The model takes one round, parabolic band, with its mass at 300 K in every row, and one phonon, and leaves out the short-range pull of the lattice, which can trap a carrier even where the radius is large.

### The undoped crystal, and its dopants

A band holds carriers as N = 2(m kT/2πħ²)^(3/2) levels at its edge would, with m the density-of-states mass above. Heat then excites nᵢ = √(N_c N_v) exp(−E_g/2kT) of each kind. The gap is 1.238 eV, as these bands have it, and is kept at its value for atoms at rest.

| T (K) | N_c (per cm³) | N_v (per cm³) | E_g/2kT | nᵢ (per cm³) | Fermi level above the valence top (eV) |
| --- | --- | --- | --- | --- | --- |
| 300 | 8.57×10¹⁸ | 8.82×10¹⁹ | 23.94 | 1.11×10⁹ | 0.649 |
| 600 | 2.68×10¹⁹ | 3.02×10²⁰ | 11.97 | 5.71×10¹⁴ | 0.681 |
| 900 | 5.30×10¹⁹ | 6.19×10²⁰ | 7.98 | 6.20×10¹⁶ | 0.714 |

A singly charged acceptor that kept the band's shape would hold one of its holes as a hydrogen atom does. With the mean static permittivity of 18.40, it is bound by 13.606 eV × 1.83/18.40² = 73.6 meV, at a radius of 0.529 Å × 18.40/1.83 = 5.3 Å.

A singly charged donor that kept the band's shape would hold one of its electrons as a hydrogen atom does. With the mean static permittivity of 18.40, it is bound by 13.606 eV × 0.486/18.40² = 19.5 meV, at a radius of 0.529 Å × 18.40/0.486 = 20 Å.

Doping fills the band, which moves the absorption edge up once the Fermi level is inside it, and the free carriers reflect light below their plasma energy ħ√((σ/τ)/(ε_vac ε∞)), where ε_vac is the vacuum's permittivity. Carriers with a mass over 3 are left out. With a mean ε∞ of 7.05, at 300 K:

| Carriers | Per cm³ | Fermi level into the band (eV) | Mean σ/τ (10¹⁶ S/(m s)) | Plasma energy (eV) |
| --- | --- | --- | --- | --- |
| holes | 10¹⁸ | −0.116 | 1.54 | 0.0103 |
| holes | 10¹⁹ | −0.055 | 15.3 | 0.0326 |
| holes | 10²⁰ | +0.012 | 143 | 0.0997 |
| holes | 10²¹ | +0.126 | 833 | 0.240 |
| electrons | 10¹⁸ | −0.055 | 5.80 | 0.0200 |
| electrons | 10¹⁹ | +0.013 | 57.8 | 0.0633 |
| electrons | 10²⁰ | +0.143 | 557 | 0.197 |
| electrons | 10²¹ | +0.464 | 3550 | 0.496 |

### The Hall effect

With one kind of carrier alone, a Hall measurement gives n/r in place of the carriers' density n. With one time between collisions, the factor r is 1 for a single parabolic band, and departs from it where bands are warped or where light and heavy carriers conduct together. The sums were taken on a mesh of 135×45×33. For each carrier, S is the sum of v²(−∂f/∂E) along an axis, in 1/mₑ, and A is that of the slopes times the band's curvature in the plane of two axes, in 1/mₑ². For a field along axis 3, r₃ = A₁₂/(S₁S₂), and likewise for the others. None is given where the carriers would have to move along an axis with a mass over 3, since they would hop. A time that changes with energy would raise r.

For holes, axes 1, 2 and 3 lie along [0 0 1], [−1 0 0] and [0 −1 0].

| T (K) | Per cm³ | S₁ | S₂ | S₃ | A₂₃ | A₁₃ | A₁₂ | r₁ | r₂ | r₃ |
| --- | --- | --- | --- | --- | --- | --- | --- | --- | --- | --- |
| 300 | 10¹⁷ | 0.7519 | 0.5097 | 0.3767 | 0.1083 | 0.2933 | 0.3529 | 0.56 | 1.04 | 0.92 |
| 300 | 10¹⁹ | 0.7418 | 0.5105 | 0.3747 | 0.1074 | 0.2881 | 0.3489 | 0.56 | 1.04 | 0.92 |
| 300 | 10²⁰ | 0.6590 | 0.5141 | 0.3541 | 0.09790 | 0.2427 | 0.3134 | 0.54 | 1.04 | 0.93 |
| 600 | 10¹⁷ | 0.3951 | 0.4388 | 0.2424 | 0.05753 | 0.1206 | 0.1694 | 0.54 | 1.26 | 0.98 |
| 600 | 10¹⁹ | 0.3917 | 0.4381 | 0.2411 | 0.05705 | 0.1189 | 0.1676 | 0.54 | 1.26 | 0.98 |
| 600 | 10²⁰ | 0.3627 | 0.4317 | 0.2299 | 0.05284 | 0.1051 | 0.1525 | 0.53 | 1.26 | 0.97 |
| 900 | 10¹⁷ | 0.2352 | 0.3615 | 0.1697 | 0.03052 | 0.06023 | 0.08902 | 0.50 | 1.51 | 1.05 |
| 900 | 10¹⁹ | 0.2338 | 0.3609 | 0.1690 | 0.03029 | 0.05965 | 0.08829 | 0.50 | 1.51 | 1.05 |
| 900 | 10²⁰ | 0.2215 | 0.3558 | 0.1636 | 0.02830 | 0.05468 | 0.08197 | 0.49 | 1.51 | 1.04 |

For electrons, axes 1, 2 and 3 lie along [1 0 0], [0 −1 0] and [0 0 1].

| T (K) | Per cm³ | S₁ | S₂ | S₃ | A₂₃ | A₁₃ | A₁₂ | r₁ | r₂ | r₃ |
| --- | --- | --- | --- | --- | --- | --- | --- | --- | --- | --- |
| 300 | 10¹⁷ | 3.935 | 1.863 | 0.3720 | 0.7028 | 1.513 | 7.324 | 1.01 | 1.03 | 1.00 |
| 300 | 10¹⁹ | 3.951 | 1.868 | 0.3356 | 0.6401 | 1.386 | 7.373 | 1.02 | 1.05 | 1.00 |
| 300 | 10²⁰ | 3.949 | 1.848 | 0.1301 | 0.2774 | 0.5773 | 7.290 | 1.15 | 1.12 | 1.00 |
| 600 | 10¹⁷ | 3.914 | 1.817 | 0.2375 | 0.4594 | 0.9872 | 7.120 | 1.06 | 1.06 | 1.00 |
| 600 | 10¹⁹ | 3.911 | 1.812 | 0.2223 | 0.4317 | 0.9271 | 7.092 | 1.07 | 1.07 | 1.00 |
| 600 | 10²⁰ | 3.827 | 1.711 | 0.1373 | 0.2654 | 0.5581 | 6.568 | 1.13 | 1.06 | 1.00 |
| 900 | 10¹⁷ | 3.729 | 1.632 | 0.1949 | 0.3409 | 0.7482 | 6.183 | 1.07 | 1.03 | 1.02 |
| 900 | 10¹⁹ | 3.716 | 1.619 | 0.1896 | 0.3284 | 0.7222 | 6.114 | 1.07 | 1.03 | 1.02 |
| 900 | 10²⁰ | 3.573 | 1.476 | 0.1662 | 0.2540 | 0.5740 | 5.384 | 1.04 | 0.97 | 1.02 |

### Limits

A mass's error bar is its largest change when a tenth of the k-points is left out of the fit. That covers the sampling alone, and not the functional or the model. Two of the holes' bands meet within 0.1 eV of the edge. The series rounds such a crossing, which can move the mass by more than its error bar. Spin–orbit coupling is left out of S1, though heavy elements make up much of a band edge in the run that relaxed the cell, so that side's mass is uncertain. Spin–orbit coupling is left out, though it's strong in the open f shell of Gd. So the moments are of spin alone, and wherever f states carry the current these values may be off by far more than their error bars. Any open shell's filling is the one in which the run settled, and wasn't compared with others. No Boltzmann mobility is given. Moments that heat has disordered would scatter the carriers and change their bands, which this calculation leaves out. Whether the crystal can be doped is a question for its defects.

## The gap against temperature of GdTlSnS4 in polymorph S1

Structure: S1 (Pmc21), 28 atoms
Spins: collinear, with opposed sublattices (Gd↑, Gd↑, Gd↓, Gd↓), held fully ordered at every temperature; U − J: Gd 4.9 eV, from the calculation of the Hubbard U

Atoms move even at 0 K, and that moves the band edges. The shift is found here by freezing the motion. In a supercell every phonon is given its root mean square amplitude at a temperature, with a random sign, and DFT gives the levels of that one arrangement. Each pattern of signs is calculated forward and reversed, which cancels every term that is odd in the displacements, and several patterns show how much is left of the cross terms between modes. The same signs serve at every temperature. Freezing the atoms is sound between levels that lie far more than a phonon's energy apart, and is rough for closer ones.

The levels are from VASP with r²SCAN+rVV10+U at a cutoff of 500 eV. The density is summed at the one wave vector (¼, ¼, ¼) of the supercell, which can split degenerate levels a little, and the wave vectors of the band edges are added with no weight. The weighted point alone sets the Fermi level, so the occupations that VASP prints at the others mean nothing, and the edges are found by counting bands. Only differences from the same supercell at rest are used. A single edge's shift is measured from the cell's mean electrostatic potential, and only the gap's is free of that reference.

### The magnetic state

The crystal's own cell was first run in r²SCAN+rVV10+U with its moment free, at 600 eV and on a 6×2×2 mesh. VASP's last line, and its levels at the edges, were:

```
   1 F= -.62573229E+03 E0= -.62573229E+03  d E =-.176117E-27  mag=     0.0000
 spin component 2
 k-point     1 :       0.0000    0.0000    0.0000
  band No.  band energies     occupation
    141       3.7794      1.00000
    142       3.9390      1.00000
    143       5.1919      0.00000
    144       5.6482      0.00000
 spin component 1
 k-point     1 :       0.0000    0.0000    0.0000
  band No.  band energies     occupation
    141       3.8007      1.00000
    142       3.8932      1.00000
    143       5.1620      0.00000
    144       5.5742      0.00000
```

The moments within the atoms' spheres, in μB, are +7.04 on Gd, +7.04 on Gd, −7.04 on Gd and −7.04 on Gd, and the gap is 1.223 eV. Every supercell is held at this cell's net moment, 0 μB for each cell in it, and takes these edges' wave vectors. The supercells' energies can't be compared with this one, as their cutoff and wave vectors differ.

### The supercells and their phonons

A displaced supercell samples only the phonons whose waves fit it, so it should be wide in every direction. Among the multiples of the cell of its size, the roundest was taken, and a smaller one to show how much the size matters.

| Supercell | Atoms | Rows, in the cell's vectors | Lengths (Å) | Volume (Å³) |
| --- | --- | --- | --- | --- |
| Main | 84 | 3 0 0; 1 1 0; 0 0 1 | 11.41, 11.87, 15.87 | 2037 |
| Small | 28 | 1 0 0; 0 1 0; 0 0 1 | 3.80, 11.24, 15.87 | 679 |

The phonons come from PET-MAD, a potential learned from r²SCAN, which is the one meant here unless another is named, by displacements of 0.02 Å at DFT's lattice. Its atoms were first relaxed, and moved by at most 0.166 Å. The modes are then laid on DFT's own positions. The main supercell has 249 modes besides the translations, all real. Their frequencies in THz are:

```
0.36 0.58 0.64 0.66 0.70 0.70 0.74 0.74 0.93 0.95 0.95 0.97 1.01 1.03 1.03 1.06
1.06 1.07 1.09 1.09 1.24 1.27 1.27 1.30 1.30 1.30 1.35 1.35 1.37 1.40 1.40 1.45
1.48 1.51 1.51 1.55 1.55 1.61 1.65 1.84 1.87 1.97 1.97 2.00 2.00 2.04 2.04 2.06
2.06 2.08 2.09 2.11 2.11 2.14 2.14 2.16 2.16 2.21 2.28 2.31 2.31 2.31 2.35 2.35
2.39 2.39 2.42 2.42 2.45 2.48 2.56 2.62 2.62 2.63 2.63 2.71 2.71 2.77 2.77 2.80
2.84 2.84 2.88 2.88 2.98 2.98 3.00 3.00 3.10 3.10 3.11 3.12 3.12 3.17 3.19 3.20
3.27 3.43 3.45 3.48 3.51 3.51 3.53 3.53 3.62 3.65 3.65 3.70 3.70 3.77 3.77 3.86
3.86 3.89 3.89 3.91 3.91 3.92 4.00 4.16 4.17 4.17 4.22 4.22 4.32 4.45 4.50 4.55
4.68 4.68 4.75 4.75 4.76 4.82 4.82 4.83 4.86 4.88 4.88 5.06 5.15 5.15 5.17 5.22
5.22 5.36 5.36 5.41 5.41 5.54 5.54 5.60 5.60 5.64 5.67 5.70 5.70 5.74 5.82 5.82
5.89 5.92 5.92 5.97 5.97 6.03 6.17 6.17 6.22 6.33 6.33 6.38 6.38 6.41 6.41 6.52
6.53 6.57 6.57 6.59 6.61 6.62 6.62 6.74 6.75 6.99 6.99 6.99 6.99 7.17 7.20 7.20
7.22 7.25 7.30 7.30 7.64 7.84 7.84 7.89 7.89 8.02 8.06 8.11 8.11 8.15 8.15 8.23
8.28 8.28 8.38 8.40 8.40 8.42 8.46 8.49 8.68 8.68 8.74 8.74 8.86 8.86 8.87 8.90
8.90 9.01 9.01 9.03 9.03 9.21 9.25 9.45 9.54 9.57 9.57 9.63 9.63 10.42 10.42 10.43
10.43 10.68 10.72 10.81 10.81 10.84 10.84 11.19 11.27
```

A mode of angular frequency ω has the mean square amplitude σ² = (ħ/2ω) coth(ħω/2kT), in coordinates weighted by the square root of the mass. Summed over the modes, that gives each element's root mean square displacement along one axis, in pm:

| T (K) | S | Sn | Gd | Tl |
| --- | --- | --- | --- | --- |
| 0 | 5.6 | 3.9 | 3.5 | 4.7 |
| 75 | 6.8 | 5.5 | 4.6 | 9.0 |
| 150 | 8.5 | 7.4 | 6.2 | 12.5 |
| 300 | 11.5 | 10.3 | 8.6 | 17.6 |
| 600 | 16.1 | 14.6 | 12.1 | 24.9 |

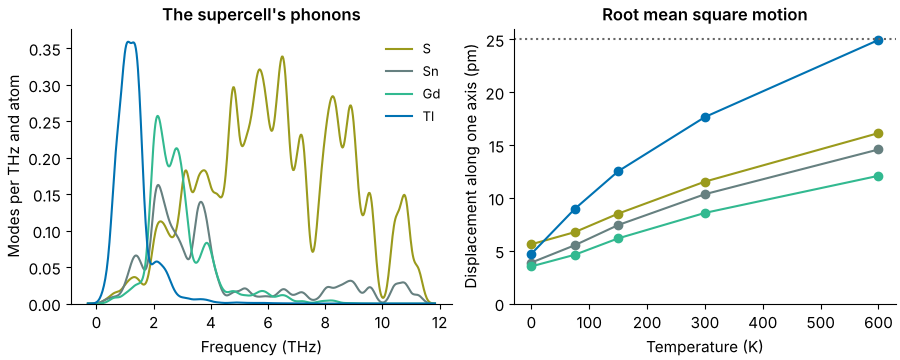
The phonons from which the supercell of 84 atoms is displaced, divided among the elements by their shares of each mode's kinetic energy (left), and each element's harmonic motion (right). Temperatures at which any element passes the dotted line aren't used.

Harmonic motion is taken as a guide only up to 25 pm, and the supercells are displaced as at 0, 300 and 600 K.

### The main supercell, of 84 atoms

At rest its 852 electrons fill 426 and 426 bands in the two spins. VASP's settings, its cycles and its levels round the gap were:

```
ENCUT = 500
EDIFF = 2.52e-05
NBANDS = 538
ISMEAR = 0
SIGMA = 0.02
ISPIN = 2
NUPDOWN = 0
LDAU = True
LDAUL = -1 -1 3 -1
LDAUU = 0.0 0.0 4.9 0.0
METAGGA = R2SCAN
LUSE_VDW = True
BPARAM = 11.95
CPARAM = 0.0093
ISYM = -1
```

```
       N       E                     dE             d eps       ncg     rms          rms(c)
DAV:   1     0.157174509724E+05    0.15717E+05   -0.26294E+05  7950   0.646E+03
DAV:   2     0.534568772187E+04   -0.10372E+05   -0.89702E+04  6000   0.185E+03
DAV:   3     0.735479257446E+03   -0.46102E+04   -0.41897E+04  6060   0.639E+02
DAV:   4    -0.122227467891E+04   -0.19578E+04   -0.17683E+04  8295   0.458E+02
DAV:   5    -0.178727979968E+04   -0.56501E+03   -0.53570E+03  7875   0.371E+02
DAV:   6    -0.196048634070E+04   -0.17321E+03   -0.17073E+03  8640   0.204E+02    0.140E+03
DAV:   7    -0.184000756289E+04    0.12048E+03   -0.44312E+02  7710   0.139E+02    0.462E+02
DAV:   8    -0.186889338199E+04   -0.28886E+02   -0.19730E+02  8625   0.575E+01    0.360E+02
DAV:   9    -0.187290083711E+04   -0.40075E+01   -0.64040E+01  8610   0.404E+01    0.117E+02
DAV:  10    -0.187558866778E+04   -0.26878E+01   -0.19465E+01  8580   0.211E+01    0.682E+01
DAV:  11    -0.187605653116E+04   -0.46786E+00   -0.62652E+00  8640   0.110E+01    0.764E+01
DAV:  12    -0.187638988530E+04   -0.33335E+00   -0.31614E+00  8415   0.854E+00    0.671E+01
DAV:  13    -0.187657115125E+04   -0.18127E+00   -0.18546E+00  8370   0.582E+00    0.180E+01
DAV:  14    -0.187665450204E+04   -0.83351E-01   -0.95458E-01  8640   0.343E+00    0.484E+00
DAV:  15    -0.187669870550E+04   -0.44203E-01   -0.59648E-01  8595   0.255E+00    0.388E+00
DAV:  16    -0.187673203774E+04   -0.33332E-01   -0.39677E-01  8640   0.227E+00    0.267E+00
DAV:  17    -0.187675776553E+04   -0.25728E-01   -0.28763E-01  8490   0.175E+00    0.138E+00
DAV:  18    -0.187677812758E+04   -0.20362E-01   -0.20758E-01  8610   0.167E+00    0.151E+00
DAV:  19    -0.187679370948E+04   -0.15582E-01   -0.15737E-01  8640   0.112E+00    0.733E-01
DAV:  20    -0.187680517962E+04   -0.11470E-01   -0.11512E-01  8640   0.118E+00    0.517E-01
DAV:  21    -0.187681363647E+04   -0.84568E-02   -0.84946E-02  8640   0.808E-01    0.400E-01
DAV:  22    -0.187682008788E+04   -0.64514E-02   -0.64462E-02  8640   0.864E-01    0.250E-01
DAV:  23    -0.187682494308E+04   -0.48552E-02   -0.48538E-02  8625   0.614E-01    0.235E-01
DAV:  24    -0.187682864045E+04   -0.36974E-02   -0.36930E-02  8640   0.641E-01    0.166E-01
DAV:  25    -0.187683143444E+04   -0.27940E-02   -0.28064E-02  8625   0.459E-01    0.117E-01
DAV:  26    -0.187683356725E+04   -0.21328E-02   -0.21416E-02  8640   0.478E-01    0.113E-01
DAV:  27    -0.187683520924E+04   -0.16420E-02   -0.16377E-02  8640   0.345E-01    0.139E-01
DAV:  28    -0.187683642940E+04   -0.12202E-02   -0.12490E-02  8640   0.355E-01    0.106E-01
DAV:  29    -0.187683737114E+04   -0.94174E-03   -0.94879E-03  8640   0.261E-01    0.119E-01
DAV:  30    -0.187683807764E+04   -0.70650E-03   -0.72551E-03  8595   0.268E-01    0.113E-01
DAV:  31    -0.187683860444E+04   -0.52680E-03   -0.55023E-03  8310   0.201E-01    0.114E-01
DAV:  32    -0.187683900361E+04   -0.39917E-03   -0.42223E-03  8220   0.204E-01    0.112E-01
DAV:  33    -0.187683931465E+04   -0.31103E-03   -0.31933E-03  7845   0.150E-01    0.111E-01
DAV:  34    -0.187683955693E+04   -0.24228E-03   -0.24229E-03  6840   0.151E-01    0.106E-01
DAV:  35    -0.187683974122E+04   -0.18428E-03   -0.18598E-03  6300   0.110E-01    0.108E-01
DAV:  36    -0.187683988318E+04   -0.14196E-03   -0.14239E-03  5895   0.112E-01    0.115E-01
DAV:  37    -0.187683998866E+04   -0.10548E-03   -0.10855E-03  5490   0.836E-02    0.102E-01
DAV:  38    -0.187684006490E+04   -0.76240E-04   -0.82738E-04  5085   0.850E-02    0.877E-02
DAV:  39    -0.187684012121E+04   -0.56311E-04   -0.62525E-04  4680   0.658E-02    0.818E-02
DAV:  40    -0.187684016162E+04   -0.40405E-04   -0.47261E-04  4230   0.678E-02    0.787E-02
DAV:  41    -0.187684018746E+04   -0.25840E-04   -0.36386E-04  4140   0.578E-02    0.690E-02
DAV:  42    -0.187684020199E+04   -0.14535E-04   -0.32438E-04  4455   0.641E-02    0.470E-02
DAV:  43    -0.187684022255E+04   -0.20553E-04   -0.21802E-04  3930   0.500E-02
   1 F= -.18768402E+04 E0= -.18768402E+04  d E =-.362947-147  mag=    -0.0000
```

```
 spin component 2
 k-point     2 :       0.0000    0.0000    0.0000
  band No.  band energies     occupation
    421       3.5885      1.00000
    422       3.6058      1.00000
    423       3.6392      1.00000
    424       3.6392      1.00000
    425       3.7815      1.00000
    426       3.9395      1.00000
    427       5.1920      0.00000
    428       5.6494      0.00000
    429       5.7266      0.00000
    430       5.9703      0.00000
    431       5.9703      0.00000
    432       6.0410      0.00000
 spin component 1
 k-point     2 :       0.0000    0.0000    0.0000
  band No.  band energies     occupation
    421       3.6003      1.00000
    422       3.6084      1.00000
    423       3.6268      1.00000
    424       3.6268      1.00000
    425       3.8027      1.00000
    426       3.8940      1.00000
    427       5.1621      0.00000
    428       5.5756      0.00000
    429       5.7496      0.00000
    430       5.9760      0.00000
    431       5.9760      0.00000
    432       6.0748      0.00000
```

In the supercell's zone the valence edge lies at Γ in spin 2, and the conduction edge at Γ in spin 1. The gap at rest is 5.1621 − 3.9395 = 1.2226 eV, the energy is −1876.8402 eV, and the root mean square force 0.037 eV/Å.

Vibrations mix levels that are closer than a phonon's energy, which here reaches 47 meV. So each edge is followed as the mean of a group of levels, cut off at the widest spacing that starts within 47 meV of the edge and ends beyond 35 meV. That is one level for the valence edge, at 3.9395 eV, and one level for the conduction edge, at 5.1621 eV. Their separation at rest is 1.2226 eV, and its change is taken as the gap's shift.

#### Main supercell at 0 K

Pattern 1, forward: 44 cycles, energy −1875.3259 eV, root mean square force 0.352 eV/Å.

```
 spin component 2
 k-point     2 :       0.0000    0.0000    0.0000
  band No.  band energies     occupation
    421       3.6063      1.00000
    422       3.6624      1.00000
    423       3.6795      1.00000
    424       3.7076      1.00000
    425       3.8490      1.00000
    426       3.9655      1.00000
    427       5.1414      0.00000
    428       5.6009      0.00000
    429       5.6714      0.00000
    430       5.8243      0.00000
    431       5.9650      0.00000
    432       6.0009      0.00000
 spin component 1
 k-point     2 :       0.0000    0.0000    0.0000
  band No.  band energies     occupation
    421       3.6042      1.00000
    422       3.6588      1.00000
    423       3.6691      1.00000
    424       3.7003      1.00000
    425       3.8555      1.00000
    426       3.9339      1.00000
    427       5.1128      0.00000
    428       5.5395      0.00000
    429       5.6806      0.00000
    430       5.8286      0.00000
    431       5.9670      0.00000
    432       6.0148      0.00000
```

Pattern 1, reversed: 57 cycles, energy −1875.2311 eV, root mean square force 0.390 eV/Å.

```
 spin component 2
 k-point     2 :       0.0000    0.0000    0.0000
  band No.  band energies     occupation
    421       3.5952      1.00000
    422       3.6499      1.00000
    423       3.6864      1.00000
    424       3.7252      1.00000
    425       3.7698      1.00000
    426       3.9984      1.00000
    427       5.2078      0.00000
    428       5.6201      0.00000
    429       5.7271      0.00000
    430       5.9393      0.00000
    431       6.0063      0.00000
    432       6.0964      0.00000
 spin component 1
 k-point     2 :       0.0000    0.0000    0.0000
  band No.  band energies     occupation
    421       3.6003      1.00000
    422       3.6457      1.00000
    423       3.6914      1.00000
    424       3.7284      1.00000
    425       3.7858      1.00000
    426       3.9615      1.00000
    427       5.1785      0.00000
    428       5.5614      0.00000
    429       5.7469      0.00000
    430       5.9425      0.00000
    431       6.0351      0.00000
    432       6.1094      0.00000
```

Pattern 2, forward: 46 cycles, energy −1875.2886 eV, root mean square force 0.361 eV/Å.

```
 spin component 2
 k-point     2 :       0.0000    0.0000    0.0000
  band No.  band energies     occupation
    421       3.6163      1.00000
    422       3.6404      1.00000
    423       3.7022      1.00000
    424       3.7228      1.00000
    425       3.8192      1.00000
    426       3.9680      1.00000
    427       5.1644      0.00000
    428       5.6107      0.00000
    429       5.7240      0.00000
    430       5.9105      0.00000
    431       5.9565      0.00000
    432       6.0273      0.00000
 spin component 1
 k-point     2 :       0.0000    0.0000    0.0000
  band No.  band energies     occupation
    421       3.6057      1.00000
    422       3.6350      1.00000
    423       3.6950      1.00000
    424       3.7048      1.00000
    425       3.8390      1.00000
    426       3.9238      1.00000
    427       5.1336      0.00000
    428       5.5450      0.00000
    429       5.7336      0.00000
    430       5.9149      0.00000
    431       5.9566      0.00000
    432       6.0482      0.00000
```

Pattern 2, reversed: 47 cycles, energy −1875.2752 eV, root mean square force 0.363 eV/Å.

```
 spin component 2
 k-point     2 :       0.0000    0.0000    0.0000
  band No.  band energies     occupation
    421       3.6092      1.00000
    422       3.6401      1.00000
    423       3.6688      1.00000
    424       3.7041      1.00000
    425       3.7958      1.00000
    426       3.9693      1.00000
    427       5.1884      0.00000
    428       5.6062      0.00000
    429       5.7214      0.00000
    430       5.9149      0.00000
    431       5.9561      0.00000
    432       6.0358      0.00000
 spin component 1
 k-point     2 :       0.0000    0.0000    0.0000
  band No.  band energies     occupation
    421       3.6214      1.00000
    422       3.6435      1.00000
    423       3.6679      1.00000
    424       3.6926      1.00000
    425       3.8144      1.00000
    426       3.9283      1.00000
    427       5.1614      0.00000
    428       5.5504      0.00000
    429       5.7409      0.00000
    430       5.9197      0.00000
    431       5.9669      0.00000
    432       6.0679      0.00000
```

Pattern 3, forward: 48 cycles, energy −1875.3403 eV, root mean square force 0.353 eV/Å.

```
 spin component 2
 k-point     2 :       0.0000    0.0000    0.0000
  band No.  band energies     occupation
    421       3.6039      1.00000
    422       3.6182      1.00000
    423       3.6878      1.00000
    424       3.7655      1.00000
    425       3.7886      1.00000
    426       3.9691      1.00000
    427       5.1256      0.00000
    428       5.5781      0.00000
    429       5.7028      0.00000
    430       5.8674      0.00000
    431       5.9622      0.00000
    432       6.0418      0.00000
 spin component 1
 k-point     2 :       0.0000    0.0000    0.0000
  band No.  band energies     occupation
    421       3.5969      1.00000
    422       3.6091      1.00000
    423       3.6851      1.00000
    424       3.7572      1.00000
    425       3.8077      1.00000
    426       3.9247      1.00000
    427       5.0997      0.00000
    428       5.5236      0.00000
    429       5.7193      0.00000
    430       5.8647      0.00000
    431       5.9741      0.00000
    432       6.0545      0.00000
```

Pattern 3, reversed: 47 cycles, energy −1875.2968 eV, root mean square force 0.371 eV/Å.

```
 spin component 2
 k-point     2 :       0.0000    0.0000    0.0000
  band No.  band energies     occupation
    421       3.6231      1.00000
    422       3.6407      1.00000
    423       3.6785      1.00000
    424       3.6941      1.00000
    425       3.8154      1.00000
    426       3.9581      1.00000
    427       5.2034      0.00000
    428       5.5901      0.00000
    429       5.6860      0.00000
    430       5.8626      0.00000
    431       5.9829      0.00000
    432       6.0155      0.00000
 spin component 1
 k-point     2 :       0.0000    0.0000    0.0000
  band No.  band energies     occupation
    421       3.6252      1.00000
    422       3.6410      1.00000
    423       3.6727      1.00000
    424       3.6968      1.00000
    425       3.8358      1.00000
    426       3.9167      1.00000
    427       5.1736      0.00000
    428       5.5304      0.00000
    429       5.6772      0.00000
    430       5.8827      0.00000
    431       6.0052      0.00000
    432       6.0250      0.00000
```

| Pattern | Separation, forward (eV) | Reversed (eV) | Their mean (eV) | Less that at rest (meV) | Valence edge's shift (meV) | Conduction edge's shift (meV) |
| --- | --- | --- | --- | --- | --- | --- |
| 1 | 1.1473 | 1.1801 | 1.1637 | −58.9 | +42.5 | −16.4 |
| 2 | 1.1656 | 1.1921 | 1.1789 | −43.7 | +29.2 | −14.6 |
| 3 | 1.1306 | 1.2155 | 1.1731 | −49.5 | +24.1 | −25.4 |

The mean shift of the gap is −50.7 meV, with a standard error of 4.4 meV over the 3 patterns.

#### Main supercell at 300 K

Pattern 1, forward: 47 cycles, energy −1872.3362 eV, root mean square force 0.530 eV/Å.

```
 spin component 2
 k-point     2 :       0.0000    0.0000    0.0000
  band No.  band energies     occupation
    421       3.7101      1.00000
    422       3.7274      1.00000
    423       3.7607      1.00000
    424       3.8000      1.00000
    425       3.9256      1.00000
    426       4.0204      1.00000
    427       5.0816      0.00000
    428       5.5112      0.00000
    429       5.5768      0.00000
    430       5.7022      0.00000
    431       5.8537      0.00000
    432       5.9352      0.00000
 spin component 1
 k-point     2 :       0.0000    0.0000    0.0000
  band No.  band energies     occupation
    421       3.7041      1.00000
    422       3.7284      1.00000
    423       3.7574      1.00000
    424       3.7973      1.00000
    425       3.9172      1.00000
    426       4.0095      1.00000
    427       5.0549      0.00000
    428       5.4631      0.00000
    429       5.5805      0.00000
    430       5.7047      0.00000
    431       5.8484      0.00000
    432       5.9343      0.00000
```

Pattern 1, reversed: 49 cycles, energy −1872.0856 eV, root mean square force 0.599 eV/Å.

```
 spin component 2
 k-point     2 :       0.0000    0.0000    0.0000
  band No.  band energies     occupation
    421       3.6808      1.00000
    422       3.7692      1.00000
    423       3.7912      1.00000
    424       3.8355      1.00000
    425       3.8466      1.00000
    426       4.0941      1.00000
    427       5.1869      0.00000
    428       5.5467      0.00000
    429       5.7202      0.00000
    430       5.8788      0.00000
    431       5.9584      0.00000
    432       6.0500      0.00000
 spin component 1
 k-point     2 :       0.0000    0.0000    0.0000
  band No.  band energies     occupation
    421       3.6885      1.00000
    422       3.7766      1.00000
    423       3.7888      1.00000
    424       3.8441      1.00000
    425       3.8542      1.00000
    426       4.0684      1.00000
    427       5.1589      0.00000
    428       5.5045      0.00000
    429       5.7317      0.00000
    430       5.8867      0.00000
    431       5.9885      0.00000
    432       6.0936      0.00000
```

Pattern 2, forward: 48 cycles, energy −1872.4430 eV, root mean square force 0.546 eV/Å.

```
 spin component 2
 k-point     2 :       0.0000    0.0000    0.0000
  band No.  band energies     occupation
    421       3.6516      1.00000
    422       3.7228      1.00000
    423       3.7667      1.00000
    424       3.8251      1.00000
    425       3.8853      1.00000
    426       4.0437      1.00000
    427       5.1154      0.00000
    428       5.5405      0.00000
    429       5.6893      0.00000
    430       5.8359      0.00000
    431       5.9082      0.00000
    432       5.9928      0.00000
 spin component 1
 k-point     2 :       0.0000    0.0000    0.0000
  band No.  band energies     occupation
    421       3.6498      1.00000
    422       3.7093      1.00000
    423       3.7417      1.00000
    424       3.8295      1.00000
    425       3.8932      1.00000
    426       4.0140      1.00000
    427       5.0865      0.00000
    428       5.4861      0.00000
    429       5.6923      0.00000
    430       5.8278      0.00000
    431       5.9015      0.00000
    432       6.0021      0.00000
```

Pattern 2, reversed: 47 cycles, energy −1872.1980 eV, root mean square force 0.559 eV/Å.

```
 spin component 2
 k-point     2 :       0.0000    0.0000    0.0000
  band No.  band energies     occupation
    421       3.6632      1.00000
    422       3.7104      1.00000
    423       3.7182      1.00000
    424       3.7606      1.00000
    425       3.9226      1.00000
    426       4.0053      1.00000
    427       5.1423      0.00000
    428       5.5133      0.00000
    429       5.7069      0.00000
    430       5.8216      0.00000
    431       5.8930      0.00000
    432       5.9873      0.00000
 spin component 1
 k-point     2 :       0.0000    0.0000    0.0000
  band No.  band energies     occupation
    421       3.6651      1.00000
    422       3.7004      1.00000
    423       3.7221      1.00000
    424       3.7674      1.00000
    425       3.9130      1.00000
    426       3.9873      1.00000
    427       5.1188      0.00000
    428       5.4832      0.00000
    429       5.7164      0.00000
    430       5.8236      0.00000
    431       5.9122      0.00000
    432       6.0119      0.00000
```

Pattern 3, forward: 47 cycles, energy −1872.3485 eV, root mean square force 0.547 eV/Å.

```
 spin component 2
 k-point     2 :       0.0000    0.0000    0.0000
  band No.  band energies     occupation
    421       3.6744      1.00000
    422       3.7358      1.00000
    423       3.7575      1.00000
    424       3.8345      1.00000
    425       3.8560      1.00000
    426       3.9968      1.00000
    427       5.0760      0.00000
    428       5.5191      0.00000
    429       5.6487      0.00000
    430       5.7909      0.00000
    431       5.8839      0.00000
    432       5.9686      0.00000
 spin component 1
 k-point     2 :       0.0000    0.0000    0.0000
  band No.  band energies     occupation
    421       3.6643      1.00000
    422       3.7268      1.00000
    423       3.7503      1.00000
    424       3.8364      1.00000
    425       3.8634      1.00000
    426       3.9573      1.00000
    427       5.0551      0.00000
    428       5.4752      0.00000
    429       5.6603      0.00000
    430       5.7866      0.00000
    431       5.8859      0.00000
    432       5.9810      0.00000
```

Pattern 3, reversed: 46 cycles, energy −1872.4859 eV, root mean square force 0.548 eV/Å.

```
 spin component 2
 k-point     2 :       0.0000    0.0000    0.0000
  band No.  band energies     occupation
    421       3.6863      1.00000
    422       3.7189      1.00000
    423       3.7307      1.00000
    424       3.7988      1.00000
    425       3.8928      1.00000
    426       4.0551      1.00000
    427       5.1760      0.00000
    428       5.4986      0.00000
    429       5.6123      0.00000
    430       5.8044      0.00000
    431       5.8893      0.00000
    432       5.9463      0.00000
 spin component 1
 k-point     2 :       0.0000    0.0000    0.0000
  band No.  band energies     occupation
    421       3.6924      1.00000
    422       3.7148      1.00000
    423       3.7336      1.00000
    424       3.8066      1.00000
    425       3.8926      1.00000
    426       4.0329      1.00000
    427       5.1493      0.00000
    428       5.4532      0.00000
    429       5.5853      0.00000
    430       5.8185      0.00000
    431       5.9052      0.00000
    432       5.9754      0.00000
```

| Pattern | Separation, forward (eV) | Reversed (eV) | Their mean (eV) | Less that at rest (meV) | Valence edge's shift (meV) | Conduction edge's shift (meV) |
| --- | --- | --- | --- | --- | --- | --- |
| 1 | 1.0345 | 1.0648 | 1.0496 | −173.0 | +117.8 | −55.2 |
| 2 | 1.0428 | 1.1135 | 1.0781 | −144.4 | +85.0 | −59.4 |
| 3 | 1.0583 | 1.0942 | 1.0763 | −146.3 | +86.5 | −59.9 |

The mean shift of the gap is −154.6 meV, with a standard error of 9.2 meV over the 3 patterns.

#### Main supercell at 600 K

Pattern 1, forward: 45 cycles, energy −1867.9689 eV, root mean square force 0.758 eV/Å.

```
 spin component 2
 k-point     2 :       0.0000    0.0000    0.0000
  band No.  band energies     occupation
    421       3.7706      1.00000
    422       3.8112      1.00000
    423       3.8654      1.00000
    424       3.9360      1.00000
    425       4.0145      1.00000
    426       4.0844      1.00000
    427       5.0083      0.00000
    428       5.3884      0.00000
    429       5.4482      0.00000
    430       5.5697      0.00000
    431       5.7453      0.00000
    432       5.8153      0.00000
 spin component 1
 k-point     2 :       0.0000    0.0000    0.0000
  band No.  band energies     occupation
    421       3.7579      1.00000
    422       3.8185      1.00000
    423       3.8596      1.00000
    424       3.9351      1.00000
    425       4.0062      1.00000
    426       4.0869      1.00000
    427       4.9841      0.00000
    428       5.3565      0.00000
    429       5.4517      0.00000
    430       5.5722      0.00000
    431       5.7352      0.00000
    432       5.8010      0.00000
```

Pattern 1, reversed: 46 cycles, energy −1867.3441 eV, root mean square force 0.876 eV/Å.

```
 spin component 2
 k-point     2 :       0.0000    0.0000    0.0000
  band No.  band energies     occupation
    421       3.8085      1.00000
    422       3.8800      1.00000
    423       3.9057      1.00000
    424       3.9701      1.00000
    425       4.0996      1.00000
    426       4.2881      1.00000
    427       5.1661      0.00000
    428       5.4696      0.00000
    429       5.6931      0.00000
    430       5.7950      0.00000
    431       5.8981      0.00000
    432       5.9352      0.00000
 spin component 1
 k-point     2 :       0.0000    0.0000    0.0000
  band No.  band energies     occupation
    421       3.8160      1.00000
    422       3.8772      1.00000
    423       3.9256      1.00000
    424       3.9768      1.00000
    425       4.0919      1.00000
    426       4.2786      1.00000
    427       5.1404      0.00000
    428       5.4382      0.00000
    429       5.7005      0.00000
    430       5.8108      0.00000
    431       5.9223      0.00000
    432       5.9846      0.00000
```

Pattern 2, forward: 46 cycles, energy −1868.1902 eV, root mean square force 0.799 eV/Å.

```
 spin component 2
 k-point     2 :       0.0000    0.0000    0.0000
  band No.  band energies     occupation
    421       3.7293      1.00000
    422       3.8212      1.00000
    423       3.8798      1.00000
    424       3.9605      1.00000
    425       3.9783      1.00000
    426       4.1538      1.00000
    427       5.0622      0.00000
    428       5.4284      0.00000
    429       5.6243      0.00000
    430       5.7639      0.00000
    431       5.8513      0.00000
    432       5.9366      0.00000
 spin component 1
 k-point     2 :       0.0000    0.0000    0.0000
  band No.  band energies     occupation
    421       3.7199      1.00000
    422       3.7949      1.00000
    423       3.8705      1.00000
    424       3.9535      1.00000
    425       3.9869      1.00000
    426       4.1379      1.00000
    427       5.0355      0.00000
    428       5.3872      0.00000
    429       5.6189      0.00000
    430       5.7469      0.00000
    431       5.8382      0.00000
    432       5.9349      0.00000
```

Pattern 2, reversed: 47 cycles, energy −1867.6246 eV, root mean square force 0.837 eV/Å.

```
 spin component 2
 k-point     2 :       0.0000    0.0000    0.0000
  band No.  band energies     occupation
    421       3.7452      1.00000
    422       3.7786      1.00000
    423       3.8154      1.00000
    424       3.8743      1.00000
    425       3.9962      1.00000
    426       4.1935      1.00000
    427       5.0785      0.00000
    428       5.4293      0.00000
    429       5.6560      0.00000
    430       5.7308      0.00000
    431       5.8174      0.00000
    432       5.9224      0.00000
 spin component 1
 k-point     2 :       0.0000    0.0000    0.0000
  band No.  band energies     occupation
    421       3.7541      1.00000
    422       3.7662      1.00000
    423       3.8228      1.00000
    424       3.8776      1.00000
    425       3.9714      1.00000
    426       4.1953      1.00000
    427       5.0594      0.00000
    428       5.4174      0.00000
    429       5.6557      0.00000
    430       5.7361      0.00000
    431       5.8444      0.00000
    432       5.9390      0.00000
```

Pattern 3, forward: 46 cycles, energy −1867.6580 eV, root mean square force 0.840 eV/Å.

```
 spin component 2
 k-point     2 :       0.0000    0.0000    0.0000
  band No.  band energies     occupation
    421       3.7845      1.00000
    422       3.8248      1.00000
    423       3.9089      1.00000
    424       3.9608      1.00000
    425       3.9810      1.00000
    426       4.0733      1.00000
    427       5.0097      0.00000
    428       5.4278      0.00000
    429       5.5639      0.00000
    430       5.6776      0.00000
    431       5.7847      0.00000
    432       5.8840      0.00000
 spin component 1
 k-point     2 :       0.0000    0.0000    0.0000
  band No.  band energies     occupation
    421       3.7602      1.00000
    422       3.8199      1.00000
    423       3.9071      1.00000
    424       3.9521      1.00000
    425       3.9860      1.00000
    426       4.0434      1.00000
    427       4.9942      0.00000
    428       5.3969      0.00000
    429       5.5704      0.00000
    430       5.6739      0.00000
    431       5.7770      0.00000
    432       5.8880      0.00000
```

Pattern 3, reversed: 46 cycles, energy −1868.2275 eV, root mean square force 0.793 eV/Å.

```
 spin component 2
 k-point     2 :       0.0000    0.0000    0.0000
  band No.  band energies     occupation
    421       3.7355      1.00000
    422       3.8088      1.00000
    423       3.8674      1.00000
    424       3.9352      1.00000
    425       3.9843      1.00000
    426       4.2217      1.00000
    427       5.1192      0.00000
    428       5.3639      0.00000
    429       5.5255      0.00000
    430       5.7350      0.00000
    431       5.7649      0.00000
    432       5.8477      0.00000
 spin component 1
 k-point     2 :       0.0000    0.0000    0.0000
  band No.  band energies     occupation
    421       3.7433      1.00000
    422       3.8088      1.00000
    423       3.8744      1.00000
    424       3.9394      1.00000
    425       3.9778      1.00000
    426       4.2129      1.00000
    427       5.0956      0.00000
    428       5.3362      0.00000
    429       5.4876      0.00000
    430       5.7212      0.00000
    431       5.7723      0.00000
    432       5.9207      0.00000
```

| Pattern | Separation, forward (eV) | Reversed (eV) | Their mean (eV) | Less that at rest (meV) | Valence edge's shift (meV) | Conduction edge's shift (meV) |
| --- | --- | --- | --- | --- | --- | --- |
| 1 | 0.8997 | 0.8523 | 0.8760 | −346.6 | +246.7 | −99.8 |
| 2 | 0.8817 | 0.8659 | 0.8738 | −348.8 | +234.2 | −114.7 |
| 3 | 0.9209 | 0.8739 | 0.8974 | −325.2 | +208.0 | −117.2 |

The mean shift of the gap is −340.2 meV, with a standard error of 7.5 meV over the 3 patterns.

### The small supercell, of 28 atoms

At rest its 284 electrons fill 142 and 142 bands in the two spins. VASP's settings, its cycles and its levels round the gap were:

```
ENCUT = 500
EDIFF = 8.4e-06
NBANDS = 180
ISMEAR = 0
SIGMA = 0.02
ISPIN = 2
NUPDOWN = 0
LDAU = True
LDAUL = -1 -1 3 -1
LDAUU = 0.0 0.0 4.9 0.0
METAGGA = R2SCAN
LUSE_VDW = True
BPARAM = 11.95
CPARAM = 0.0093
ISYM = -1
```

```
       N       E                     dE             d eps       ncg     rms          rms(c)
DAV:   1     0.423502874523E+04    0.42350E+04   -0.10359E+05  2576   0.645E+03
DAV:   2     0.134797128220E+04   -0.28871E+04   -0.25192E+04  2220   0.172E+03
DAV:   3    -0.546265444473E+02   -0.14026E+04   -0.12991E+04  2664   0.600E+02
DAV:   4    -0.544536100240E+03   -0.48991E+03   -0.46437E+03  2820   0.396E+02
DAV:   5    -0.638524963067E+03   -0.93989E+02   -0.92261E+02  2768   0.241E+02
DAV:   6    -0.664407584264E+03   -0.25883E+02   -0.25613E+02  2880   0.125E+02    0.473E+02
DAV:   7    -0.619544869964E+03    0.44863E+02   -0.10005E+02  2504   0.132E+02    0.170E+02
DAV:   8    -0.625659376513E+03   -0.61145E+01   -0.33842E+01  2880   0.430E+01    0.141E+02
DAV:   9    -0.625842984945E+03   -0.18361E+00   -0.16451E+01  2880   0.348E+01    0.966E+01
DAV:  10    -0.627162861162E+03   -0.13199E+01   -0.56284E+00  2880   0.189E+01    0.618E+01
DAV:  11    -0.627556758071E+03   -0.39390E+00   -0.20344E+00  2880   0.111E+01    0.494E+01
DAV:  12    -0.627505808742E+03    0.50949E-01   -0.10865E+00  2880   0.844E+00    0.237E+01
DAV:  13    -0.627521868332E+03   -0.16060E-01   -0.48362E-01  2880   0.478E+00    0.429E+00
DAV:  14    -0.627539027553E+03   -0.17159E-01   -0.26259E-01  2880   0.328E+00    0.378E+00
DAV:  15    -0.627551239876E+03   -0.12212E-01   -0.14465E-01  2880   0.245E+00    0.264E+00
DAV:  16    -0.627559434885E+03   -0.81950E-02   -0.10112E-01  2856   0.214E+00    0.403E-01
DAV:  17    -0.627565681755E+03   -0.62469E-02   -0.66303E-02  2880   0.164E+00    0.146E+00
DAV:  18    -0.627570166769E+03   -0.44850E-02   -0.46259E-02  2880   0.141E+00    0.113E+00
DAV:  19    -0.627573497416E+03   -0.33306E-02   -0.33686E-02  2880   0.108E+00    0.622E-01
DAV:  20    -0.627575991828E+03   -0.24944E-02   -0.25135E-02  2880   0.103E+00    0.416E-01
DAV:  21    -0.627577838480E+03   -0.18467E-02   -0.18482E-02  2880   0.826E-01    0.202E-01
DAV:  22    -0.627579191811E+03   -0.13533E-02   -0.13540E-02  2880   0.759E-01    0.115E-01
DAV:  23    -0.627580180792E+03   -0.98898E-03   -0.99380E-03  2880   0.598E-01    0.976E-02
DAV:  24    -0.627580917819E+03   -0.73703E-03   -0.74142E-03  2880   0.563E-01    0.114E-01
DAV:  25    -0.627581455982E+03   -0.53816E-03   -0.54784E-03  2880   0.437E-01    0.101E-01
DAV:  26    -0.627581858119E+03   -0.40214E-03   -0.40560E-03  2880   0.421E-01    0.588E-02
DAV:  27    -0.627582153353E+03   -0.29523E-03   -0.29645E-03  2880   0.317E-01    0.485E-02
DAV:  28    -0.627582374822E+03   -0.22147E-03   -0.22245E-03  2832   0.301E-01    0.456E-02
DAV:  29    -0.627582540183E+03   -0.16536E-03   -0.16598E-03  2808   0.234E-01    0.463E-02
DAV:  30    -0.627582665236E+03   -0.12505E-03   -0.12474E-03  2736   0.224E-01    0.482E-02
DAV:  31    -0.627582758343E+03   -0.93107E-04   -0.94116E-04  2736   0.171E-01    0.523E-02
DAV:  32    -0.627582827642E+03   -0.69299E-04   -0.70101E-04  2424   0.169E-01    0.544E-02
DAV:  33    -0.627582878921E+03   -0.51279E-04   -0.51960E-04  2184   0.124E-01    0.569E-02
DAV:  34    -0.627582917092E+03   -0.38171E-04   -0.39162E-04  2016   0.121E-01    0.583E-02
DAV:  35    -0.627582945901E+03   -0.28809E-04   -0.29629E-04  1920   0.916E-02    0.604E-02
DAV:  36    -0.627582966924E+03   -0.21023E-04   -0.21948E-04  1848   0.916E-02    0.604E-02
DAV:  37    -0.627582982580E+03   -0.15656E-04   -0.16506E-04  1656   0.685E-02    0.609E-02
DAV:  38    -0.627582993566E+03   -0.10986E-04   -0.11686E-04  1392   0.703E-02    0.622E-02
DAV:  39    -0.627583001909E+03   -0.83434E-05   -0.89192E-05  1344   0.515E-02    0.628E-02
DAV:  40    -0.627583008239E+03   -0.63299E-05   -0.69107E-05  1272   0.558E-02
   1 F= -.62758301E+03 E0= -.62758301E+03  d E =-.864747E-32  mag=     0.0000
```

```
 spin component 2
 k-point     2 :       0.0000    0.0000    0.0000
  band No.  band energies     occupation
    137       3.5146      1.00000
    138       3.5183      1.00000
    139       3.5852      1.00000
    140       3.5949      1.00000
    141       3.7625      1.00000
    142       3.9532      0.00000
    143       5.1599      0.00000
    144       5.6266      0.00000
    145       5.7119      0.00000
    146       6.0157      0.00000
    147       6.2335      0.00000
    148       6.5854      0.00000
 spin component 1
 k-point     2 :       0.0000    0.0000    0.0000
  band No.  band energies     occupation
    137       3.5123      1.00000
    138       3.5187      1.00000
    139       3.5887      1.00000
    140       3.6054      1.00000
    141       3.7847      1.00000
    142       3.9067      0.06875
    143       5.1309      0.00000
    144       5.5544      0.00000
    145       5.7306      0.00000
    146       6.0436      0.00000
    147       6.3271      0.00000
    148       6.5639      0.00000
```

In the supercell's zone the valence edge lies at Γ in spin 2, and the conduction edge at Γ in spin 1. The gap at rest is 5.1309 − 3.9532 = 1.1777 eV, the energy is −627.5830 eV, and the root mean square force 0.080 eV/Å.

Vibrations mix levels that are closer than a phonon's energy, which here reaches 47 meV. So each edge is followed as the mean of a group of levels, cut off at the widest spacing that starts within 47 meV of the edge and ends beyond 35 meV. That is one level for the valence edge, at 3.9532 eV, and one level for the conduction edge, at 5.1309 eV. Their separation at rest is 1.1777 eV, and its change is taken as the gap's shift.

#### Small supercell at 300 K

Pattern 1, forward: 40 cycles, energy −626.0322 eV, root mean square force 0.557 eV/Å.

```
 spin component 2
 k-point     2 :       0.0000    0.0000    0.0000
  band No.  band energies     occupation
    137       3.5273      1.00000
    138       3.5683      1.00000
    139       3.6844      1.00000
    140       3.7501      1.00000
    141       3.8758      1.00000
    142       4.1929      1.00000
    143       5.0618      0.00000
    144       5.6587      0.00000
    145       5.6919      0.00000
    146       6.0975      0.00000
    147       6.3397      0.00000
    148       6.4786      0.00000
 spin component 1
 k-point     2 :       0.0000    0.0000    0.0000
  band No.  band energies     occupation
    137       3.5572      1.00000
    138       3.5797      1.00000
    139       3.6986      1.00000
    140       3.7556      1.00000
    141       3.8818      1.00000
    142       4.1502      1.00000
    143       5.0379      0.00000
    144       5.5988      0.00000
    145       5.7012      0.00000
    146       6.1496      0.00000
    147       6.4290      0.00000
    148       6.5384      0.00000
```

Pattern 1, reversed: 38 cycles, energy −626.1247 eV, root mean square force 0.539 eV/Å.

```
 spin component 2
 k-point     2 :       0.0000    0.0000    0.0000
  band No.  band energies     occupation
    137       3.6317      1.00000
    138       3.6784      1.00000
    139       3.7438      1.00000
    140       3.9311      1.00000
    141       3.9625      1.00000
    142       4.0160      1.00000
    143       5.1555      0.00000
    144       5.4846      0.00000
    145       5.7104      0.00000
    146       5.8633      0.00000
    147       6.0427      0.00000
    148       6.5062      0.00000
 spin component 1
 k-point     2 :       0.0000    0.0000    0.0000
  band No.  band energies     occupation
    137       3.6339      1.00000
    138       3.6810      1.00000
    139       3.7386      1.00000
    140       3.9256      1.00000
    141       3.9480      1.00000
    142       4.0294      1.00000
    143       5.1249      0.00000
    144       5.4353      0.00000
    145       5.7398      0.00000
    146       5.8969      0.00000
    147       6.1052      0.00000
    148       6.5037      0.00000
```

Pattern 2, forward: 40 cycles, energy −626.0654 eV, root mean square force 0.533 eV/Å.

```
 spin component 2
 k-point     2 :       0.0000    0.0000    0.0000
  band No.  band energies     occupation
    137       3.4951      1.00000
    138       3.5225      1.00000
    139       3.5885      1.00000
    140       3.6559      1.00000
    141       3.8729      1.00000
    142       4.0253      1.00000
    143       5.2655      0.00000
    144       5.6161      0.00000
    145       5.7470      0.00000
    146       5.9906      0.00000
    147       6.2180      0.00000
    148       6.5494      0.00000
 spin component 1
 k-point     2 :       0.0000    0.0000    0.0000
  band No.  band energies     occupation
    137       3.5130      1.00000
    138       3.5304      1.00000
    139       3.5855      1.00000
    140       3.6544      1.00000
    141       3.8899      1.00000
    142       3.9975      1.00000
    143       5.2402      0.00000
    144       5.5361      0.00000
    145       5.7611      0.00000
    146       6.0018      0.00000
    147       6.2854      0.00000
    148       6.5501      0.00000
```

Pattern 2, reversed: 40 cycles, energy −626.1313 eV, root mean square force 0.588 eV/Å.

```
 spin component 2
 k-point     2 :       0.0000    0.0000    0.0000
  band No.  band energies     occupation
    137       3.5458      1.00000
    138       3.5757      1.00000
    139       3.6844      1.00000
    140       3.7111      1.00000
    141       3.8442      1.00000
    142       4.0154      0.00000
    143       5.0501      0.00000
    144       5.5675      0.00000
    145       5.6651      0.00000
    146       6.0958      0.00000
    147       6.1751      0.00000
    148       6.6232      0.00000
 spin component 1
 k-point     2 :       0.0000    0.0000    0.0000
  band No.  band energies     occupation
    137       3.5528      1.00000
    138       3.5814      1.00000
    139       3.6924      1.00000
    140       3.7202      1.00000
    141       3.8623      0.99999
    142       3.9792      0.00003
    143       5.0210      0.00000
    144       5.5270      0.00000
    145       5.7018      0.00000
    146       6.1267      0.00000
    147       6.2374      0.00000
    148       6.6568      0.00000
```

| Pattern | Separation, forward (eV) | Reversed (eV) | Their mean (eV) | Less that at rest (meV) | Valence edge's shift (meV) | Conduction edge's shift (meV) |
| --- | --- | --- | --- | --- | --- | --- |
| 1 | 0.8450 | 1.1089 | 0.9769 | −200.7 | +151.3 | −49.5 |
| 2 | 1.2149 | 1.0056 | 1.1103 | −67.4 | +67.1 | −0.3 |

The mean shift of the gap is −134.1 meV, with a standard error of 66.7 meV over the 2 patterns.

### Wider groups of levels

Displacements also make the edge's levels repel those a little further out. That narrows the gap in the real crystal too, but a supercell holds only a few of those levels, and one that happens to lie close can push far too hard. In a flat band the outermost level is also just that of the site which the displacements favour most. The mean of a wider group, cut off at the widest spacing between 0.15 and 0.35 eV from the edge, has none of these effects among its own levels, real or not, though it keeps those with deeper ones, and may take in other bands that move differently. Its difference from the edge's own shift is counted as an error. In the main supercell the wide groups have 1 and 1 of the valence and conduction levels, whose means lie 1.2226 eV apart at rest. In the small supercell the wide groups have 1 and 1 of the valence and conduction levels, whose means lie 1.1777 eV apart at rest.

| Supercell | T (K) | Pattern | Separation, forward (eV) | Reversed (eV) | Their mean less that at rest (meV) |
| --- | --- | --- | --- | --- | --- |
| Main | 0 | 1 | 1.1473 | 1.1801 | −58.9 |
| Main | 0 | 2 | 1.1656 | 1.1921 | −43.7 |
| Main | 0 | 3 | 1.1306 | 1.2155 | −49.5 |
| Main | 300 | 1 | 1.0345 | 1.0648 | −173.0 |
| Main | 300 | 2 | 1.0428 | 1.1135 | −144.4 |
| Main | 300 | 3 | 1.0583 | 1.0942 | −146.3 |
| Main | 600 | 1 | 0.8997 | 0.8523 | −346.6 |
| Main | 600 | 2 | 0.8817 | 0.8659 | −348.8 |
| Main | 600 | 3 | 0.9209 | 0.8739 | −325.2 |
| Small | 300 | 1 | 0.8450 | 1.1089 | −200.7 |
| Small | 300 | 2 | 1.2149 | 1.0056 | −67.4 |

### The amplitudes against DFT's forces

The displaced supercells also test the amplitudes. DFT's forces F do the work W = −F·u against the displacements u, which for harmonic motion is twice the energy E above rest. So 2E − W/2 is the quadratic part of DFT's energy, which should equal the potential's harmonic energy, and W/2 − E is the quartic part.

| T (K) | Pattern | Potential's harmonic energy (eV) | E, mean of the pair (eV) | W, mean of the pair (eV) | Quadratic part (eV) | Quartic part (eV) |
| --- | --- | --- | --- | --- | --- | --- |
| 0 | 1 | 1.239 | 1.562 | 3.136 | 1.556 | 0.006 |
| 0 | 2 | 1.239 | 1.558 | 3.137 | 1.548 | 0.010 |
| 0 | 3 | 1.239 | 1.522 | 3.058 | 1.514 | 0.007 |
| 300 | 1 | 3.428 | 4.629 | 9.568 | 4.475 | 0.154 |
| 300 | 2 | 3.428 | 4.520 | 9.329 | 4.375 | 0.145 |
| 300 | 3 | 3.428 | 4.423 | 9.262 | 4.215 | 0.208 |
| 600 | 1 | 6.544 | 9.184 | 19.612 | 8.561 | 0.622 |
| 600 | 2 | 6.544 | 8.933 | 19.020 | 8.356 | 0.577 |
| 600 | 3 | 6.544 | 8.897 | 19.617 | 7.986 | 0.911 |

The mean work over twice the potential's mean harmonic energy is r = 1.255 at 0 K, r = 1.369 at 300 K and r = 1.484 at 600 K. A ratio above 1, from either part, means that DFT's own amplitudes would be smaller. Their squares, and with them the shift, go as 1/√r at 0 K and nearer to 1/r when warm.

### Along molecular dynamics at 300 K

Harmonic displacements can strain bonds that real motion would keep, both because they run in straight lines and because the potential's modes are laid on DFT's positions, which aren't quite its own. As a check, the main supercell was also run by classical Langevin dynamics in PET-MAD at the static lattice, in steps of 3 fs. Every atom was given a mass of 30 u, which leaves classical averages over positions unchanged. This has the potential's full anharmonicity, and no zero-point motion. The shifts are measured from the potential's own structure at rest, which cancels part of its error in the structure. In DFT that structure lies +1.088 eV from the one used above, with a root mean square force of 0.297 eV/Å, and its levels were:

```
 spin component 2
 k-point     2 :       0.0000    0.0000    0.0000
  band No.  band energies     occupation
    421       3.6569      1.00000
    422       3.6672      1.00000
    423       3.6672      1.00000
    424       3.6700      1.00000
    425       3.8813      1.00000
    426       3.9619      1.00000
    427       5.1764      0.00000
    428       5.5355      0.00000
    429       5.6816      0.00000
    430       5.9354      0.00000
    431       5.9554      0.00000
    432       5.9554      0.00000
 spin component 1
 k-point     2 :       0.0000    0.0000    0.0000
  band No.  band energies     occupation
    421       3.6549      1.00000
    422       3.6658      1.00000
    423       3.6658      1.00000
    424       3.6706      1.00000
    425       3.9059      1.00000
    426       3.9178      1.00000
    427       5.1368      0.00000
    428       5.4265      0.00000
    429       5.6779      0.00000
    430       5.9549      0.00000
    431       5.9549      0.00000
    432       6.0139      0.00000
```

Its gap is 1.1749 eV, −47.7 meV from that of DFT's structure. As above, the valence edge is the mean of 1 and the conduction edge of 1 of its levels, and their separation is 5.1368 − 3.9619 = 1.1749 eV.

Snapshot 1, at 3 ps:

```
 spin component 2
 k-point     2 :       0.0000    0.0000    0.0000
  band No.  band energies     occupation
    421       3.7911      1.00000
    422       3.8039      1.00000
    423       3.8102      1.00000
    424       3.8767      1.00000
    425       3.9359      1.00000
    426       4.0176      1.00000
    427       5.2376      0.00000
    428       5.5063      0.00000
    429       5.7191      0.00000
    430       5.8058      0.00000
    431       5.8581      0.00000
    432       5.9656      0.00000
 spin component 1
 k-point     2 :       0.0000    0.0000    0.0000
  band No.  band energies     occupation
    421       3.7843      1.00000
    422       3.8106      1.00000
    423       3.8142      1.00000
    424       3.8732      1.00000
    425       3.9394      1.00000
    426       3.9964      1.00000
    427       5.2071      0.00000
    428       5.4213      0.00000
    429       5.7117      0.00000
    430       5.7914      0.00000
    431       5.9726      0.00000
    432       6.0055      0.00000
```

Snapshot 2, at 4.2 ps:

```
 spin component 2
 k-point     2 :       0.0000    0.0000    0.0000
  band No.  band energies     occupation
    421       3.7170      1.00000
    422       3.7618      1.00000
    423       3.8033      1.00000
    424       3.8799      1.00000
    425       3.9077      1.00000
    426       4.1081      1.00000
    427       5.2093      0.00000
    428       5.4501      0.00000
    429       5.7571      0.00000
    430       5.8546      0.00000
    431       5.8882      0.00000
    432       5.9092      0.00000
 spin component 1
 k-point     2 :       0.0000    0.0000    0.0000
  band No.  band energies     occupation
    421       3.7170      1.00000
    422       3.7606      1.00000
    423       3.8040      1.00000
    424       3.8671      1.00000
    425       3.9142      1.00000
    426       4.1086      1.00000
    427       5.1696      0.00000
    428       5.3536      0.00000
    429       5.7416      0.00000
    430       5.8744      0.00000
    431       5.8976      0.00000
    432       5.9359      0.00000
```

Snapshot 3, at 5.4 ps:

```
 spin component 2
 k-point     2 :       0.0000    0.0000    0.0000
  band No.  band energies     occupation
    421       3.7105      1.00000
    422       3.7529      1.00000
    423       3.8355      1.00000
    424       3.8894      1.00000
    425       3.9517      1.00000
    426       4.1077      1.00000
    427       5.1256      0.00000
    428       5.5079      0.00000
    429       5.6055      0.00000
    430       5.7793      0.00000
    431       5.9018      0.00000
    432       5.9473      0.00000
 spin component 1
 k-point     2 :       0.0000    0.0000    0.0000
  band No.  band energies     occupation
    421       3.7009      1.00000
    422       3.7544      1.00000
    423       3.8223      1.00000
    424       3.8894      1.00000
    425       3.9564      1.00000
    426       4.0870      1.00000
    427       5.0856      0.00000
    428       5.3872      0.00000
    429       5.5913      0.00000
    430       5.7768      0.00000
    431       5.8923      0.00000
    432       5.9497      0.00000
```

Snapshot 4, at 6.6 ps:

```
 spin component 2
 k-point     2 :       0.0000    0.0000    0.0000
  band No.  band energies     occupation
    421       3.7051      1.00000
    422       3.7443      1.00000
    423       3.7963      1.00000
    424       3.8662      1.00000
    425       3.9412      1.00000
    426       4.0373      1.00000
    427       5.1715      0.00000
    428       5.4918      0.00000
    429       5.6273      0.00000
    430       5.8515      0.00000
    431       5.9041      0.00000
    432       5.9066      0.00000
 spin component 1
 k-point     2 :       0.0000    0.0000    0.0000
  band No.  band energies     occupation
    421       3.7049      1.00000
    422       3.7461      1.00000
    423       3.8043      1.00000
    424       3.8742      1.00000
    425       3.9384      1.00000
    426       4.0245      1.00000
    427       5.1339      0.00000
    428       5.3830      0.00000
    429       5.6332      0.00000
    430       5.8423      0.00000
    431       5.9005      0.00000
    432       5.9347      0.00000
```

Snapshot 5, at 7.8 ps:

```
 spin component 2
 k-point     2 :       0.0000    0.0000    0.0000
  band No.  band energies     occupation
    421       3.7378      1.00000
    422       3.8915      1.00000
    423       3.9393      1.00000
    424       3.9795      1.00000
    425       4.0222      1.00000
    426       4.2068      1.00000
    427       5.1369      0.00000
    428       5.4381      0.00000
    429       5.6384      0.00000
    430       5.7647      0.00000
    431       5.8301      0.00000
    432       5.8853      0.00000
 spin component 1
 k-point     2 :       0.0000    0.0000    0.0000
  band No.  band energies     occupation
    421       3.7426      1.00000
    422       3.8999      1.00000
    423       3.9489      1.00000
    424       3.9800      1.00000
    425       4.0023      1.00000
    426       4.1909      1.00000
    427       5.1033      0.00000
    428       5.3631      0.00000
    429       5.5940      0.00000
    430       5.7912      0.00000
    431       5.8500      0.00000
    432       5.9100      0.00000
```

Snapshot 6, at 9 ps:

```
 spin component 2
 k-point     2 :       0.0000    0.0000    0.0000
  band No.  band energies     occupation
    421       3.7140      1.00000
    422       3.7879      1.00000
    423       3.8480      1.00000
    424       3.8994      1.00000
    425       3.9455      1.00000
    426       4.0000      1.00000
    427       5.1610      0.00000
    428       5.4329      0.00000
    429       5.7005      0.00000
    430       5.8092      0.00000
    431       5.8851      0.00000
    432       5.9410      0.00000
 spin component 1
 k-point     2 :       0.0000    0.0000    0.0000
  band No.  band energies     occupation
    421       3.7085      1.00000
    422       3.7863      1.00000
    423       3.8525      1.00000
    424       3.8962      1.00000
    425       3.9442      1.00000
    426       3.9945      1.00000
    427       5.1191      0.00000
    428       5.3616      0.00000
    429       5.6722      0.00000
    430       5.8263      0.00000
    431       5.9296      0.00000
    432       5.9927      0.00000
```

Snapshot 7, at 10.2 ps:

```
 spin component 2
 k-point     2 :       0.0000    0.0000    0.0000
  band No.  band energies     occupation
    421       3.6817      1.00000
    422       3.8079      1.00000
    423       3.8369      1.00000
    424       3.9302      1.00000
    425       4.0123      1.00000
    426       4.0890      1.00000
    427       5.1730      0.00000
    428       5.5288      0.00000
    429       5.6787      0.00000
    430       5.8696      0.00000
    431       5.9235      0.00000
    432       5.9803      0.00000
 spin component 1
 k-point     2 :       0.0000    0.0000    0.0000
  band No.  band energies     occupation
    421       3.6857      1.00000
    422       3.8066      1.00000
    423       3.8348      1.00000
    424       3.9443      1.00000
    425       4.0056      1.00000
    426       4.0536      1.00000
    427       5.1460      0.00000
    428       5.4518      0.00000
    429       5.6629      0.00000
    430       5.9042      0.00000
    431       5.9685      0.00000
    432       5.9758      0.00000
```

Snapshot 8, at 11.4 ps:

```
 spin component 2
 k-point     2 :       0.0000    0.0000    0.0000
  band No.  band energies     occupation
    421       3.8229      1.00000
    422       3.8448      1.00000
    423       3.8485      1.00000
    424       3.9122      1.00000
    425       4.0100      1.00000
    426       4.0478      1.00000
    427       5.1382      0.00000
    428       5.4333      0.00000
    429       5.7449      0.00000
    430       5.7855      0.00000
    431       5.8908      0.00000
    432       5.9928      0.00000
 spin component 1
 k-point     2 :       0.0000    0.0000    0.0000
  band No.  band energies     occupation
    421       3.8182      1.00000
    422       3.8488      1.00000
    423       3.8503      1.00000
    424       3.9178      1.00000
    425       4.0133      1.00000
    426       4.0290      1.00000
    427       5.1202      0.00000
    428       5.3424      0.00000
    429       5.7569      0.00000
    430       5.7915      0.00000
    431       5.9119      0.00000
    432       5.9803      0.00000
```

| Snapshot | Potential's energy above rest (eV) | DFT's (eV) | Valence edge (eV) | Conduction edge (eV) | Shift of their separation (meV) | The same by the wide groups (meV) |
| --- | --- | --- | --- | --- | --- | --- |
| 1 | 3.557 | 4.162 | 4.0176 | 5.2071 | +14.6 | +14.6 |
| 2 | 3.277 | 3.847 | 4.1081 | 5.1696 | −113.4 | −113.4 |
| 3 | 2.998 | 3.764 | 4.1077 | 5.0856 | −197.0 | −197.0 |
| 4 | 3.321 | 3.915 | 4.0373 | 5.1339 | −78.3 | −78.3 |
| 5 | 3.274 | 4.560 | 4.2068 | 5.1033 | −278.4 | −278.4 |
| 6 | 3.433 | 4.077 | 4.0000 | 5.1191 | −55.8 | −55.8 |
| 7 | 3.494 | 4.412 | 4.0890 | 5.1460 | −117.9 | −117.9 |
| 8 | 3.926 | 5.084 | 4.0478 | 5.1202 | −102.5 | −102.5 |

The mean shift is −116.1 meV, with a standard error of 31.4 meV over the 8 snapshots. The wide groups, of 1 and 1 levels, give −116.1 meV, and that difference, the standard error and the difference between the two gaps at rest make an error bar of 57.1 meV in quadrature. DFT's mean energy above rest is 1.24 times the potential's. In the snapshots the root mean square displacements along one axis are 14.3 pm for S, 10.9 pm for Sn, 8.9 pm for Gd and 18.7 pm for Tl, and the farthest that any atom lies from its site is 1.23 Å.

### Polar waves longer than the supercell

A periodic supercell holds no wave longer than itself, and so misses the long-range field of those longitudinal optical phonons, which binds a free electron and a free hole. That part is added by Fröhlich's model, to lowest order, over a sphere of wave vectors with the volume of the supercell's zone. Its radius is q = (6π²/2037)^(1/3) = 0.3075 Å⁻¹. A phonon of energy ħω and strength s moves an edge of mass m into the gap by s (e²k/π) [(n + 1) arctan(q/k) + (n/2) ln|(q − k)/(q + k)|], where k = √(2mω/ħ), n is its Bose occupation and e² = 14.400 eV Å. The second term, for absorption, works against the first, so this part need not grow on warming. Its singularity at q = k is rounded off over a tenth of k.

The phonons and strengths are the poles of the inverse of the direction-averaged permittivity, from this structure's Born charges, modes at Γ and electronic permittivity, ε∞ = 7.055. Those three are taken from the calculation of the permittivity and Born charges, by perturbation theory and finite displacements. The strengths add up to 0.0869, which is 1/ε∞ less the inverse of the static permittivity. The bands' curvatures are second differences of VASP's r²SCAN levels in the relaxed structure, at each edge and 0.05 Å⁻¹ to either side of it:

| Inverse mass (1/mₑ) | Along x | Along y | Along z |
| --- | --- | --- | --- |
| Holes | −0.304 | 1.701 | 0.766 |
| Electrons | 4.567 | 0.567 | 2.341 |

The masses are the inverses of these, and are capped at 50 electron masses. An inverse mass under 0.1 means that the level moves by under 1 meV over that step, or the wrong way, so it shows little more than that the band is flat there. The formula is averaged over 400 directions d, along each of which the inverse mass is the sum of d²/m over x, y and z. Those masses are from a run without a U that started from parallel spins, and the permittivity has its own calculation's spin order and U, so they need not be of the supercell's electronic state.

| Phonon (meV) | Strength s | Hole at 0 K (meV) | Electron at 0 K (meV) | Hole at 300 K (meV) | Electron at 300 K (meV) | Hole at 600 K (meV) | Electron at 600 K (meV) |
| --- | --- | --- | --- | --- | --- | --- | --- |
| 2.02 | 0.0008 | 0.2 | 0.1 | 2.0 | 1.1 | 3.9 | 2.2 |
| 3.47 | 0.0009 | 0.2 | 0.1 | 1.6 | 1.0 | 3.1 | 1.9 |
| 4.29 | 0.0004 | 0.1 | 0.1 | 0.7 | 0.4 | 1.3 | 0.8 |
| 5.05 | 0.0001 | 0.0 | 0.0 | 0.2 | 0.1 | 0.3 | 0.2 |
| 5.47 | 0.0001 | 0.0 | 0.0 | 0.2 | 0.1 | 0.4 | 0.2 |
| 6.73 | 0.0043 | 1.5 | 0.8 | 5.5 | 3.5 | 10.1 | 6.5 |
| 7.38 | 0.0019 | 0.7 | 0.4 | 2.3 | 1.5 | 4.2 | 2.7 |
| 7.93 | 0.0004 | 0.1 | 0.1 | 0.4 | 0.3 | 0.8 | 0.5 |
| 8.58 | 0.0005 | 0.2 | 0.1 | 0.5 | 0.3 | 1.0 | 0.6 |
| 9.10 | 0.0001 | 0.1 | 0.0 | 0.2 | 0.1 | 0.3 | 0.2 |
| 9.58 | 0.0002 | 0.1 | 0.0 | 0.2 | 0.1 | 0.3 | 0.2 |
| 9.64 | 0.0008 | 0.3 | 0.2 | 0.9 | 0.6 | 1.5 | 1.0 |
| 10.81 | 0.0011 | 0.4 | 0.3 | 1.1 | 0.7 | 1.9 | 1.3 |
| 11.44 | 0.0007 | 0.3 | 0.2 | 0.6 | 0.4 | 1.1 | 0.8 |
| 12.33 | 0.0029 | 1.3 | 0.8 | 2.8 | 1.9 | 4.7 | 3.3 |
| 13.93 | 0.0027 | 1.3 | 0.7 | 2.5 | 1.7 | 4.1 | 2.9 |
| 14.70 | 0.0003 | 0.2 | 0.1 | 0.3 | 0.2 | 0.5 | 0.3 |
| 14.84 | 0.0011 | 0.5 | 0.3 | 1.0 | 0.6 | 1.5 | 1.1 |
| 15.20 | 0.0006 | 0.3 | 0.2 | 0.5 | 0.3 | 0.8 | 0.6 |
| 16.50 | 0.0004 | 0.2 | 0.1 | 0.4 | 0.3 | 0.6 | 0.4 |
| 17.81 | 0.0003 | 0.1 | 0.1 | 0.2 | 0.1 | 0.3 | 0.2 |
| 18.09 | 0.0008 | 0.4 | 0.2 | 0.6 | 0.4 | 1.0 | 0.7 |
| 18.88 | 0.0019 | 1.0 | 0.6 | 1.6 | 1.1 | 2.5 | 1.8 |
| 20.88 | 0.0017 | 0.9 | 0.6 | 1.4 | 1.0 | 2.1 | 1.6 |
| 21.99 | 0.0003 | 0.2 | 0.1 | 0.3 | 0.2 | 0.4 | 0.3 |
| 25.12 | 0.0007 | 0.4 | 0.2 | 0.6 | 0.4 | 0.8 | 0.6 |
| 26.28 | 0.0002 | 0.1 | 0.1 | 0.1 | 0.1 | 0.2 | 0.1 |
| 26.58 | 0.0006 | 0.3 | 0.2 | 0.4 | 0.3 | 0.6 | 0.5 |
| 28.04 | 0.0042 | 2.6 | 1.6 | 3.3 | 2.2 | 4.5 | 3.4 |
| 28.51 | 0.0006 | 0.4 | 0.2 | 0.5 | 0.3 | 0.7 | 0.5 |
| 29.35 | 0.0010 | 0.6 | 0.4 | 0.8 | 0.5 | 1.1 | 0.8 |
| 30.94 | 0.0032 | 2.0 | 1.2 | 2.5 | 1.7 | 3.3 | 2.5 |
| 31.71 | 0.0023 | 1.5 | 0.9 | 1.8 | 1.2 | 2.4 | 1.8 |
| 32.67 | 0.0018 | 1.2 | 0.7 | 1.4 | 1.0 | 1.9 | 1.4 |
| 33.13 | 0.0024 | 1.5 | 1.0 | 1.8 | 1.3 | 2.4 | 1.8 |
| 33.91 | 0.0056 | 3.6 | 2.2 | 4.3 | 2.9 | 5.6 | 4.3 |
| 34.93 | 0.0022 | 1.5 | 0.9 | 1.7 | 1.2 | 2.2 | 1.7 |
| 36.31 | 0.0002 | 0.1 | 0.1 | 0.1 | 0.1 | 0.2 | 0.1 |
| 37.14 | 0.0033 | 2.2 | 1.4 | 2.5 | 1.7 | 3.2 | 2.4 |
| 38.43 | 0.0084 | 5.7 | 3.6 | 6.5 | 4.4 | 8.2 | 6.2 |
| 39.48 | 0.0015 | 1.0 | 0.6 | 1.1 | 0.8 | 1.4 | 1.1 |
| 39.54 | 0.0001 | 0.1 | 0.1 | 0.1 | 0.1 | 0.1 | 0.1 |
| 40.45 | 0.0085 | 5.8 | 3.7 | 6.6 | 4.5 | 8.1 | 6.2 |
| 40.61 | 0.0024 | 1.6 | 1.0 | 1.8 | 1.2 | 2.3 | 1.7 |
| 40.93 | 0.0003 | 0.2 | 0.1 | 0.2 | 0.2 | 0.3 | 0.2 |
| 42.04 | 0.0049 | 3.4 | 2.2 | 3.8 | 2.6 | 4.7 | 3.5 |
| 44.27 | 0.0006 | 0.4 | 0.2 | 0.4 | 0.3 | 0.5 | 0.4 |
| 45.45 | 0.0034 | 2.4 | 1.5 | 2.6 | 1.8 | 3.1 | 2.4 |
| 46.75 | 0.0032 | 2.3 | 1.5 | 2.5 | 1.7 | 2.9 | 2.2 |
| 46.84 | 0.0002 | 0.1 | 0.1 | 0.1 | 0.1 | 0.2 | 0.1 |
| Sum | 0.0869 | 51.6 | 31.8 | 75.6 | 50.4 | 109.5 | 78.4 |

Both edges move into the gap, so its shift is minus their sum. A band isn't parabolic over the whole sphere, so the sum is repeated with every mass halved and doubled, and the larger change is its error bar.

| T (K) | Shift of the gap (meV) | With the masses halved | Doubled | Error bar |
| --- | --- | --- | --- | --- |
| 0 | −83.4 | −63.6 | −106.8 | 23.4 |
| 300 | −126.0 | −98.7 | −154.5 | 28.5 |
| 600 | −187.9 | −150.8 | −221.4 | 37.0 |

Fröhlich's coupling constant, the sum of s e²k/2ħω averaged over directions, is 2.90 for holes and 1.48 for electrons with these masses. The carriers' calculation uses its own bands' thermally averaged masses and one effective phonon, so its constants differ.

### Thermal expansion

The supercells keep the static lattice. In the calculation of compression and biaxial strain, VASP's relaxations under pressure changed this polymorph's gap by dE/d ln V = −0.23 eV. The calculation of thermal expansion and heat capacity works to first order in the phonons' Grüneisen tensors, in the structure search's learned potential, which isn't PET-MAD. It gave the volume's expansion coefficient, in 10⁻⁶/K, as 24.8 at 100 K, 32.5 at 200 K, 34.9 at 300 K, 35.8 at 400 K and 36.5 at 600 K. That is joined by straight lines from zero at 0 K and integrated. This leaves out the expansion by zero-point motion, and takes the cell to swell in the shape in which it shrinks under pressure.

| T (K) | ΔV/V | Shift of the gap (meV) |
| --- | --- | --- |
| 300 | 0.00747 | −0.23 eV × 0.00747 = −1.7 |
| 600 | 0.01824 | −0.23 eV × 0.01824 = −4.2 |

### Error bars and the sum

The sampling error is the standard error over the patterns. The error from the choice of levels is the difference from the wide groups' mean shifts, of −50.7 meV at 0 K, −154.6 meV at 300 K and −340.2 meV at 600 K. The error from the size is the difference between the two supercells' wide groups at 300 K, |−154.6 − (−134.1)| = 20.5 meV, or that difference's standard error of 67.3 meV if it is more. It includes the smaller supercell's sampling noise and its coarser sum over the electrons' wave vectors, and tests no direction in which the two are equally long. At another temperature it is multiplied by the ratio of the wide groups' shifts, capped at 2. The error from the amplitudes is the shift times |1/√r − 1| at 0 K, and times |1/r − 1| above.

| T (K) | Sampling (meV) | Choice of levels (meV) | Supercell's size, by the wider groups (meV) | Amplitudes (meV) | In quadrature (meV) | DFT's restoring work over the harmonic one |
| --- | --- | --- | --- | --- | --- | --- |
| 0 | 4.4 | 0.0 | 22.1 | 5.4 | 23.2 | 1.25 |
| 300 | 9.2 | 0.0 | 67.3 | 41.7 | 79.7 | 1.37 |
| 600 | 7.5 | 0.0 | 134.6 | 110.9 | 174.5 | 1.48 |

The parts add up as follows, and their bars in quadrature.

| T (K) | In the supercell (meV) | By longer polar waves (meV) | By expansion (meV) | In all (meV) |
| --- | --- | --- | --- | --- |
| 0 | −51 ± 23 | −83 ± 23 | 0 | −134 ± 33 |
| 300 | −155 ± 80 | −126 ± 29 | −2 | −283 ± 85 |
| 600 | −340 ± 175 | −188 ± 37 | −4 | −532 ± 178 |
| 300, by classical dynamics | −116 ± 57 | −126 ± 29 | −2 | −244 ± 64 |

Between 300 and 600 K the slope is (−532 − (−283))/300 = −0.830 meV/K. The patterns' own slopes in the supercell are −0.579, −0.681 and −0.596 meV/K, with a standard error of 0.032. The errors from the levels, the size and the amplitudes change between those temperatures by 0.000, 0.224 and 0.231 meV/K, and all four in quadrature give ±0.323 meV/K.

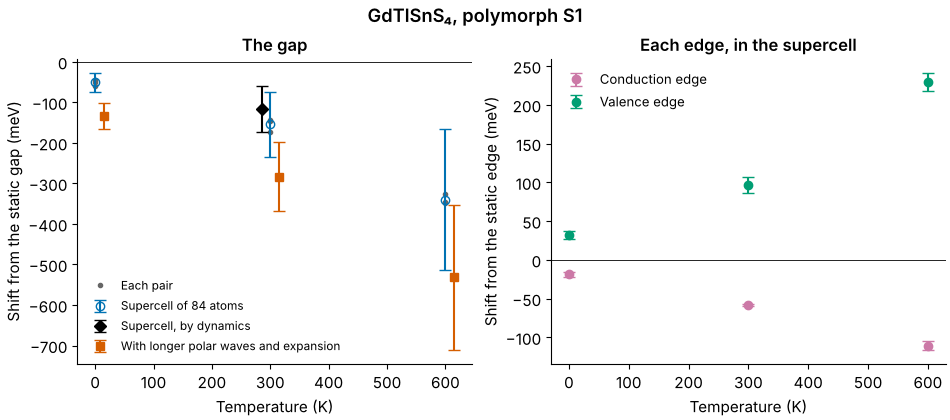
The gap's shift from its value with the atoms at rest, with its error bars (left), and each edge's shift in the main supercell, with its standard error (right). Points of one temperature are set a little apart. The diamond is measured from the potential's own structure at rest.

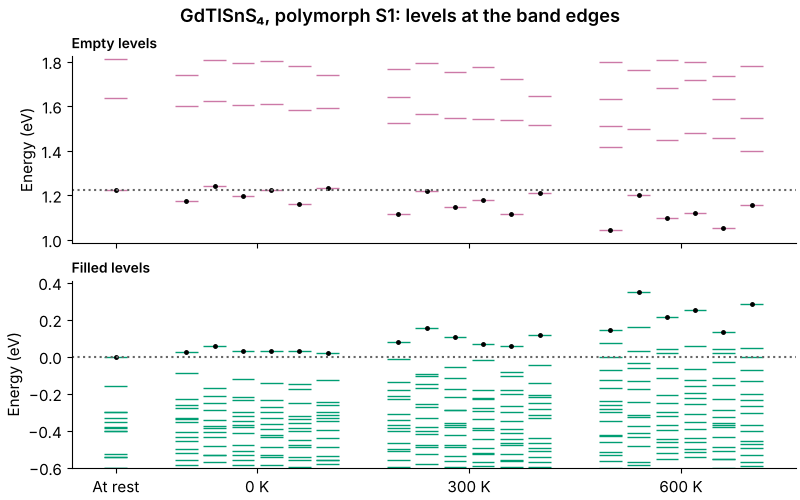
The levels at each band edge's wave vector in the main supercell, at rest and in each displaced arrangement that is used, measured from the highest filled level at rest. Black dots are the means that stand for the edges, and the dotted lines are those at rest.

### Limits

No bar covers the functional's error in the coupling, or the error of the expansion's part. Self-trapping, spin disorder and spin–orbit coupling are left out. Each edge is followed at one wave vector and in one spin, and another may pass it.

The phonons are those of the potential's own structure, whose atoms lie up to 0.17 Å from DFT's.

At 0, 300 and 600 K DFT's restoring work is over 1.25 times the harmonic one. The amplitudes' error is then one-sided, towards a smaller shift.

The row by dynamics has 8 snapshots of the potential's anharmonic motion, in which DFT's energy above rest is 1.24 times the potential's and atoms lie up to 1.23 Å from their sites. It is measured from the potential's own structure, whose gap is 1.175 eV and on which DFT's root mean square force is 0.30 eV/Å, so its edges need not be the same states. Its bar covers that gap's difference from DFT's structure's, sampling and the choice of levels. It lacks the supercell's zero-point motion, so it can't be set against the row at 0 K.

The longer polar waves' part is for a free electron and a free hole, and would be smaller for a bound pair. Its bar is from halving and doubling the masses. They come from a run without a U that started from parallel spins, so this state's own may lie outside that range.

The expansion by zero-point motion is left out.

Of the two rows at 300 K the harmonic one is the main result, as it has the zero-point motion, and the one by dynamics is a check on it.

### Wall time and hardware

Phonons by finite displacements in PET-MAD, supercells of 84 and 28 atoms: 108 s of wall time on 16 virtual x86-64 CPUs (AMD EPYC), loading included
Molecular dynamics in PET-MAD, 84 atoms, 3800 steps: 749 s of wall time on 16 virtual x86-64 CPUs (AMD EPYC), loading included

## Molecular dynamics of GdTlSnS4, polymorph S1

Classical molecular dynamics in a learned interatomic potential, by velocity Verlet with stochastic rescaling of the velocities and of the cell, which sample the constant-temperature, constant-pressure ensemble. It asks whether the structure survives heat, where it melts, and how its atoms move. The nuclei are classical, which overstates the heat capacity and the expansion of light or stiffly bound atoms near room temperature, and understates their motion. The potential has no explicit electrons or spins. The runs last tens of picoseconds in small boxes, so surviving them shows that nothing happens quickly, and says nothing of slow decomposition.

### The box

Relaxed again in the learned potential, the cell has 28 atoms, with a = 3.781, b = 11.137 and c = 15.843 Å, α = 90.0°, β = 90.0° and γ = 90.0°. Its volume is 23.824 Å³ per atom, 1.8% less than in r²SCAN+rVV10. This is the smallest cell with its shortest edges, and all directions below refer to it.

| Atom | Element | x | y | z |
| --- | --- | --- | --- | --- |
| 1 | S | 0.5000 | 0.1041 | 0.8179 |
| 2 | S | 0.0000 | 0.8099 | 0.3625 |
| 3 | S | 0.5000 | 0.6152 | 0.7165 |
| 4 | S | 0.5000 | 0.6041 | 0.1821 |
| 5 | S | 0.5000 | 0.3865 | 0.8479 |
| 6 | S | 0.5000 | 0.1946 | 0.0471 |
| 7 | S | 0.5000 | 0.1152 | 0.2835 |
| 8 | S | 0.0000 | 0.8191 | 0.7922 |
| 9 | S | 0.0000 | 0.9621 | 0.9836 |
| 10 | S | 0.0000 | 0.4621 | 0.0164 |
| 11 | S | 0.5000 | 0.0485 | 0.5058 |
| 12 | S | 0.0000 | 0.3191 | 0.2078 |
| 13 | S | 0.5000 | 0.5485 | 0.4942 |
| 14 | S | 0.5000 | 0.6946 | 0.9529 |
| 15 | S | 0.0000 | 0.3099 | 0.6375 |
| 16 | S | 0.5000 | 0.8865 | 0.1521 |
| 17 | Sn | 0.5000 | 0.4467 | 0.6253 |
| 18 | Sn | 0.5000 | 0.9019 | 0.8824 |
| 19 | Sn | 0.5000 | 0.9467 | 0.3747 |
| 20 | Sn | 0.5000 | 0.4019 | 0.1176 |
| 21 | Gd | 0.0000 | 0.5693 | 0.8494 |
| 22 | Gd | 0.0000 | 0.0693 | 0.1506 |
| 23 | Gd | 0.0000 | 0.7289 | 0.0849 |
| 24 | Gd | 0.0000 | 0.2289 | 0.9151 |
| 25 | Tl | 0.0000 | 0.5283 | 0.3317 |
| 26 | Tl | 0.0000 | 0.0283 | 0.6683 |
| 27 | Tl | 0.0000 | 0.7351 | 0.5641 |
| 28 | Tl | 0.0000 | 0.2351 | 0.4359 |

It was repeated 4×2×1 times, which gives 224 atoms and a box 15.1 Å wide at its narrowest. The time step was 3 fs, set by the lightest atom.

### Heating until it flows

Three independent runs began at 100 K and were heated at 20 K/ps at zero pressure, with the cell free to change size and shape. The first run's table has every element. Each row is a mean over 2 ps. An element's order is the projection of its 20 strongest Bragg amplitudes on those of the crystal at rest, Re Σ F(hkl) F₀(hkl)* / Σ |F₀(hkl)|². Vibration lowers it gently, and melting takes it to 0. Its move is the mean squared shift, in Å², of its atoms' mean positions since two rows before. The order counts as lost from where its mean over the atoms stays under 0.25, which sliding layers or turning groups can bring about too. The box flows from where every element's move stays over 1.5 Å².

| T (K) | Enthalpy (meV/atom) | V (Å³/atom) | S order | Sn order | Gd order | Tl order | Mean order | S move | Sn move | Gd move | Tl move |
| --- | --- | --- | --- | --- | --- | --- | --- | --- | --- | --- | --- |
| 120 | 0.0 | 23.967 | 0.99 | 0.99 | 1.00 | 0.97 | 0.99 | 0.00 | 0.00 | 0.00 | 0.00 |
| 160 | 10.6 | 23.949 | 0.99 | 0.99 | 0.99 | 0.96 | 0.98 | 0.00 | 0.00 | 0.00 | 0.00 |
| 199 | 21.2 | 24.108 | 0.98 | 0.99 | 0.99 | 0.95 | 0.98 | 0.00 | 0.00 | 0.00 | 0.00 |
| 239 | 32.3 | 24.032 | 0.98 | 0.99 | 0.99 | 0.94 | 0.98 | 0.00 | 0.00 | 0.00 | 0.01 |
| 279 | 43.1 | 23.934 | 0.98 | 0.99 | 0.99 | 0.94 | 0.97 | 0.00 | 0.00 | 0.00 | 0.01 |
| 319 | 50.3 | 24.079 | 0.98 | 0.98 | 0.99 | 0.94 | 0.97 | 0.00 | 0.00 | 0.00 | 0.01 |
| 358 | 62.3 | 24.146 | 0.96 | 0.98 | 0.98 | 0.92 | 0.96 | 0.00 | 0.00 | 0.00 | 0.01 |
| 398 | 70.9 | 24.169 | 0.97 | 0.98 | 0.98 | 0.90 | 0.96 | 0.00 | 0.00 | 0.00 | 0.01 |
| 438 | 86.8 | 24.263 | 0.97 | 0.97 | 0.98 | 0.88 | 0.96 | 0.01 | 0.01 | 0.00 | 0.01 |
| 478 | 97.7 | 24.262 | 0.95 | 0.97 | 0.97 | 0.87 | 0.95 | 0.01 | 0.01 | 0.00 | 0.04 |
| 518 | 107.3 | 24.219 | 0.96 | 0.97 | 0.97 | 0.88 | 0.95 | 0.00 | 0.00 | 0.00 | 0.01 |
| 557 | 120.6 | 24.209 | 0.95 | 0.97 | 0.98 | 0.87 | 0.94 | 0.02 | 0.02 | 0.00 | 0.07 |
| 597 | 136.7 | 24.427 | 0.94 | 0.96 | 0.97 | 0.86 | 0.94 | 0.02 | 0.02 | 0.00 | 0.06 |
| 637 | 140.1 | 24.377 | 0.94 | 0.96 | 0.96 | 0.86 | 0.94 | 0.00 | 0.00 | 0.00 | 0.02 |
| 677 | 148.2 | 24.507 | 0.94 | 0.96 | 0.97 | 0.86 | 0.93 | 0.01 | 0.01 | 0.00 | 0.04 |
| 716 | 156.8 | 24.529 | 0.94 | 0.96 | 0.96 | 0.83 | 0.93 | 0.01 | 0.01 | 0.00 | 0.05 |
| 756 | 168.5 | 24.466 | 0.94 | 0.96 | 0.96 | 0.85 | 0.93 | 0.01 | 0.01 | 0.00 | 0.03 |
| 796 | 180.1 | 24.527 | 0.93 | 0.96 | 0.96 | 0.83 | 0.93 | 0.01 | 0.01 | 0.00 | 0.03 |
| 836 | 192.6 | 24.702 | 0.92 | 0.95 | 0.96 | 0.80 | 0.92 | 0.01 | 0.01 | 0.00 | 0.03 |
| 876 | 214.3 | 24.735 | 0.91 | 0.94 | 0.95 | 0.80 | 0.91 | 0.01 | 0.01 | 0.00 | 0.04 |
| 915 | 220.8 | 24.793 | 0.91 | 0.93 | 0.95 | 0.74 | 0.89 | 0.01 | 0.01 | 0.00 | 0.05 |
| 955 | 216.0 | 24.855 | 0.92 | 0.94 | 0.96 | 0.76 | 0.91 | 0.02 | 0.01 | 0.00 | 0.06 |
| 995 | 230.5 | 24.657 | 0.91 | 0.94 | 0.95 | 0.75 | 0.90 | 0.02 | 0.01 | 0.00 | 0.08 |
| 1035 | 247.6 | 24.806 | 0.90 | 0.94 | 0.95 | 0.74 | 0.89 | 0.01 | 0.00 | 0.00 | 0.07 |
| 1074 | 263.9 | 24.935 | 0.89 | 0.93 | 0.94 | 0.73 | 0.88 | 0.03 | 0.02 | 0.00 | 0.11 |
| 1114 | 270.6 | 25.085 | 0.89 | 0.93 | 0.95 | 0.71 | 0.88 | 0.01 | 0.01 | 0.00 | 0.07 |
| 1154 | 290.0 | 24.963 | 0.88 | 0.92 | 0.94 | 0.70 | 0.87 | 0.03 | 0.02 | 0.00 | 0.22 |
| 1194 | 302.1 | 25.012 | 0.88 | 0.92 | 0.93 | 0.75 | 0.87 | 0.03 | 0.02 | 0.01 | 0.10 |
| 1234 | 322.8 | 25.235 | 0.86 | 0.91 | 0.93 | 0.73 | 0.86 | 0.02 | 0.02 | 0.01 | 0.20 |
| 1273 | 317.2 | 25.078 | 0.88 | 0.92 | 0.93 | 0.74 | 0.87 | 0.02 | 0.02 | 0.01 | 0.08 |
| 1313 | 324.5 | 25.217 | 0.86 | 0.91 | 0.92 | 0.69 | 0.85 | 0.02 | 0.01 | 0.01 | 0.14 |
| 1353 | 358.6 | 25.426 | 0.83 | 0.89 | 0.92 | 0.64 | 0.82 | 0.03 | 0.03 | 0.01 | 0.08 |
| 1393 | 361.9 | 25.388 | 0.83 | 0.90 | 0.91 | 0.69 | 0.83 | 0.03 | 0.02 | 0.01 | 0.12 |
| 1433 | 370.0 | 25.419 | 0.83 | 0.90 | 0.92 | 0.63 | 0.83 | 0.05 | 0.05 | 0.02 | 0.35 |
| 1472 | 395.1 | 25.490 | 0.83 | 0.88 | 0.90 | 0.60 | 0.81 | 0.05 | 0.04 | 0.02 | 1.59 |
| 1512 | 399.2 | 25.669 | 0.82 | 0.87 | 0.90 | 0.53 | 0.80 | 0.09 | 0.09 | 0.02 | 2.85 |
| 1552 | 409.6 | 25.795 | 0.81 | 0.87 | 0.91 | 0.49 | 0.79 | 0.08 | 0.06 | 0.02 | 4.16 |
| 1592 | 436.3 | 25.831 | 0.78 | 0.85 | 0.88 | 0.41 | 0.75 | 0.13 | 0.08 | 0.02 | 4.65 |
| 1631 | 475.0 | 26.172 | 0.72 | 0.76 | 0.86 | 0.39 | 0.70 | 0.32 | 0.30 | 0.08 | 3.65 |
| 1671 | 453.9 | 27.094 | 0.69 | 0.76 | 0.88 | 0.31 | 0.67 | 0.70 | 0.17 | 0.03 | 6.47 |
| 1711 | 520.1 | 27.317 | 0.63 | 0.69 | 0.84 | 0.24 | 0.61 | 0.85 | 0.53 | 0.08 | 6.13 |
| 1751 | 540.6 | 27.299 | 0.62 | 0.64 | 0.82 | 0.23 | 0.59 | 0.94 | 1.03 | 0.03 | 8.44 |
| 1791 | 550.9 | 27.186 | 0.55 | 0.50 | 0.82 | 0.13 | 0.52 | 1.64 | 1.13 | 0.11 | 13.43 |
| 1830 | 606.8 | 27.645 | 0.48 | 0.46 | 0.74 | 0.17 | 0.47 | 2.76 | 1.62 | 0.41 | 17.86 |
| 1870 | 684.4 | 28.569 | 0.37 | 0.38 | 0.66 | 0.10 | 0.37 | 5.04 | 3.07 | 0.28 | 20.18 |
| 1910 | 731.5 | 28.747 | 0.20 | 0.28 | 0.45 | 0.06 | 0.23 | 6.69 | 6.23 | 0.88 | 21.41 |
| 1950 | 747.3 | 30.440 | 0.01 | 0.12 | 0.15 | 0.04 | 0.05 | 9.73 | 10.77 | 4.19 | 22.66 |
| 1989 | 793.6 | 31.134 | 0.00 | 0.00 | 0.01 | 0.07 | 0.01 | 13.77 | 11.37 | 6.17 | 34.52 |
| 2029 | 812.6 | 31.379 | 0.00 | 0.00 | 0.01 | 0.07 | 0.01 | 13.32 | 13.14 | 5.16 | 28.88 |
| 2069 | 826.4 | 31.357 | -0.01 | -0.01 | 0.06 | 0.04 | 0.01 | 15.58 | 15.08 | 6.32 | 23.56 |
| 2109 | 834.9 | 31.043 | 0.00 | 0.00 | 0.05 | 0.06 | 0.02 | 19.08 | 21.48 | 11.41 | 29.08 |

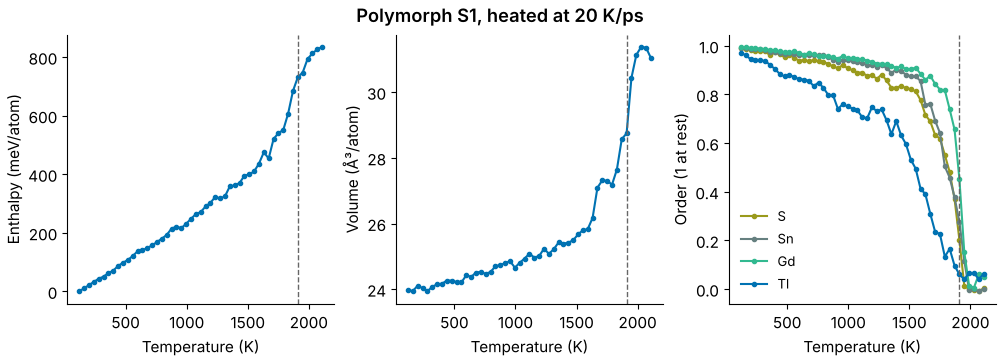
The enthalpy (from the first point), volume and each element's order as polymorph S1 is heated at 20 K/ps in the learned potential. The dashed line, at 1910 K, is where the order's mean over the atoms falls under 0.25 for good.

Heated at 20 K/ps, the crystal lost its order at about 1910 K, and all its atoms flowed from about 1950 K. A perfect crystal with no surface superheats at this rate, so it would melt below where it flowed.

Another run, with the order's mean over the atoms, and the least move among the elements:

| T (K) | Enthalpy (meV/atom) | V (Å³/atom) | Mean order | Move |
| --- | --- | --- | --- | --- |
| 120 | 0.0 | 23.972 | 0.99 | 0.00 |
| 160 | 11.4 | 23.996 | 0.99 | 0.00 |
| 199 | 20.2 | 23.974 | 0.98 | 0.00 |
| 239 | 29.1 | 24.003 | 0.98 | 0.00 |
| 279 | 40.3 | 24.019 | 0.97 | 0.00 |
| 319 | 52.6 | 24.127 | 0.97 | 0.00 |
| 358 | 63.6 | 24.120 | 0.97 | 0.00 |
| 398 | 74.7 | 24.256 | 0.96 | 0.00 |
| 438 | 86.8 | 24.274 | 0.96 | 0.00 |
| 478 | 97.6 | 24.327 | 0.95 | 0.00 |
| 518 | 106.6 | 24.213 | 0.95 | 0.00 |
| 557 | 113.8 | 24.208 | 0.95 | 0.00 |
| 597 | 131.1 | 24.441 | 0.94 | 0.00 |
| 637 | 143.4 | 24.620 | 0.94 | 0.00 |
| 677 | 148.4 | 24.273 | 0.94 | 0.00 |
| 716 | 164.0 | 24.450 | 0.93 | 0.00 |
| 756 | 172.9 | 24.411 | 0.92 | 0.00 |
| 796 | 177.6 | 24.560 | 0.92 | 0.00 |
| 836 | 194.2 | 24.534 | 0.92 | 0.00 |
| 876 | 209.3 | 24.820 | 0.91 | 0.01 |
| 915 | 219.4 | 24.892 | 0.91 | 0.00 |
| 955 | 229.7 | 24.771 | 0.89 | 0.00 |
| 995 | 232.7 | 24.542 | 0.90 | 0.01 |
| 1035 | 256.3 | 24.825 | 0.88 | 0.01 |
| 1074 | 259.7 | 25.030 | 0.88 | 0.01 |
| 1114 | 278.7 | 24.983 | 0.86 | 0.01 |
| 1154 | 278.0 | 24.900 | 0.88 | 0.00 |
| 1194 | 285.9 | 25.152 | 0.88 | 0.01 |
| 1234 | 289.4 | 25.143 | 0.86 | 0.01 |
| 1273 | 312.7 | 25.279 | 0.85 | 0.01 |
| 1313 | 337.6 | 25.241 | 0.83 | 0.01 |
| 1353 | 330.3 | 25.119 | 0.85 | 0.01 |
| 1393 | 352.7 | 25.386 | 0.85 | 0.01 |
| 1433 | 353.6 | 25.199 | 0.84 | 0.01 |
| 1472 | 381.4 | 25.429 | 0.80 | 0.01 |
| 1512 | 432.0 | 25.829 | 0.73 | 0.02 |
| 1552 | 431.5 | 25.792 | 0.72 | 0.04 |
| 1592 | 458.0 | 25.746 | 0.68 | 0.03 |
| 1631 | 480.0 | 26.801 | 0.68 | 0.02 |
| 1671 | 484.0 | 26.584 | 0.68 | 0.04 |
| 1711 | 507.1 | 26.550 | 0.67 | 0.04 |
| 1751 | 546.2 | 27.303 | 0.58 | 0.05 |
| 1791 | 561.6 | 27.651 | 0.50 | 0.08 |
| 1830 | 620.1 | 28.553 | 0.42 | 0.14 |
| 1870 | 695.6 | 29.211 | 0.27 | 0.83 |
| 1910 | 734.3 | 30.445 | 0.09 | 2.75 |
| 1950 | 774.4 | 31.676 | 0.03 | 3.98 |
| 1989 | 804.5 | 32.344 | 0.00 | 6.72 |
| 2029 | 814.1 | 32.634 | 0.00 | 10.39 |
| 2069 | 817.1 | 32.199 | 0.03 | 10.03 |

Another run, with the order's mean over the atoms, and the least move among the elements:

| T (K) | Enthalpy (meV/atom) | V (Å³/atom) | Mean order | Move |
| --- | --- | --- | --- | --- |
| 120 | 0.0 | 23.892 | 0.99 | 0.00 |
| 160 | 8.8 | 23.951 | 0.99 | 0.00 |
| 199 | 21.1 | 24.070 | 0.98 | 0.00 |
| 239 | 31.7 | 24.027 | 0.98 | 0.00 |
| 279 | 40.4 | 24.156 | 0.97 | 0.00 |
| 319 | 50.9 | 24.184 | 0.97 | 0.00 |
| 358 | 61.0 | 24.242 | 0.97 | 0.00 |
| 398 | 73.1 | 24.256 | 0.96 | 0.00 |
| 438 | 81.8 | 24.289 | 0.97 | 0.00 |
| 478 | 93.7 | 24.179 | 0.96 | 0.00 |
| 518 | 103.5 | 24.285 | 0.96 | 0.00 |
| 557 | 112.1 | 24.326 | 0.95 | 0.00 |
| 597 | 127.0 | 24.329 | 0.94 | 0.00 |
| 637 | 133.7 | 24.295 | 0.94 | 0.00 |
| 677 | 148.4 | 24.580 | 0.93 | 0.00 |
| 716 | 164.7 | 24.619 | 0.92 | 0.00 |
| 756 | 168.3 | 24.498 | 0.93 | 0.00 |
| 796 | 168.8 | 24.481 | 0.93 | 0.00 |
| 836 | 183.3 | 24.643 | 0.91 | 0.00 |
| 876 | 201.4 | 24.612 | 0.92 | 0.00 |
| 915 | 212.8 | 24.636 | 0.91 | 0.00 |
| 955 | 227.7 | 24.804 | 0.90 | 0.00 |
| 995 | 237.6 | 24.832 | 0.91 | 0.00 |
| 1035 | 254.0 | 24.726 | 0.90 | 0.00 |
| 1074 | 259.4 | 24.915 | 0.90 | 0.00 |
| 1114 | 278.2 | 25.106 | 0.87 | 0.01 |
| 1154 | 279.8 | 24.797 | 0.87 | 0.00 |
| 1194 | 307.0 | 25.294 | 0.87 | 0.00 |
| 1234 | 317.7 | 25.371 | 0.85 | 0.01 |
| 1273 | 340.3 | 25.452 | 0.85 | 0.01 |
| 1313 | 364.3 | 25.426 | 0.83 | 0.01 |
| 1353 | 348.3 | 25.295 | 0.81 | 0.03 |
| 1393 | 364.9 | 24.946 | 0.80 | 0.02 |
| 1433 | 364.0 | 25.345 | 0.81 | 0.01 |
| 1472 | 404.1 | 25.581 | 0.81 | 0.02 |
| 1512 | 398.7 | 25.334 | 0.81 | 0.01 |
| 1552 | 406.2 | 25.542 | 0.81 | 0.02 |
| 1592 | 430.4 | 25.563 | 0.79 | 0.02 |
| 1631 | 441.5 | 25.853 | 0.76 | 0.02 |
| 1671 | 478.6 | 26.054 | 0.70 | 0.05 |
| 1711 | 479.4 | 26.482 | 0.66 | 0.05 |
| 1751 | 534.2 | 27.264 | 0.55 | 0.09 |
| 1791 | 578.2 | 27.682 | 0.49 | 0.20 |
| 1830 | 614.5 | 27.688 | 0.44 | 0.33 |
| 1870 | 646.9 | 27.881 | 0.29 | 0.96 |
| 1910 | 724.4 | 28.725 | 0.18 | 1.82 |
| 1950 | 730.9 | 30.394 | 0.04 | 5.37 |
| 1989 | 787.0 | 31.342 | 0.02 | 8.95 |
| 2029 | 797.7 | 30.913 | 0.02 | 8.29 |
| 2069 | 817.2 | 31.718 | 0.01 | 8.53 |
| 2109 | 854.1 | 32.503 | 0.01 | 13.47 |

Read in the same way, the runs give:

| Run | Order lost (K) | Flows (K) |
| --- | --- | --- |
| 1 | 1910 | 1950 |
| 2 | 1910 | 1910 |
| 3 | 1910 | 1910 |

Over 3 independent heating runs the order was lost at 1910 ± 20 K. That error is the runs' scatter, and leaves out the potential's own. It is the standard error of the mean, or half the step between rows if that is larger.

### The crystal beside its own melt

A second copy of the box was melted, and cooled to 1350 K. That melt and the crystal were each followed there for 8 ps at zero pressure. The enthalpy is from the crystal at rest. Errors are from five blocks, and are doubled, since blocks so short are correlated.

|  | Enthalpy (meV/atom) | V (Å³/atom) |
| --- | --- | --- |
| Crystal | 372.1 ± 13.4 | 25.314 ± 0.229 |
| Melt | 591.6 ± 2.8 | 29.253 ± 0.175 |

So the heat of melting at that temperature is 591.6 − 372.1 = 219 ± 14 meV per atom, and the volume changes by 29.253/25.314 − 1 = 16%. A melt that is thick at that temperature may not have had time to settle, which those errors leave out.

A surface takes away the barrier to melting, so such a melt was stacked on a slab of the crystal 32.2 Å thick, cut across the c axis where that leaves the least dipole. That gave 672 atoms, 51.6 Å long, with two interfaces of 354 Å². Copies settled for 4 ps at each temperature and then ran for 40 ps at zero pressure. Melting takes up heat and freezing gives it out, so the enthalpy shows which side grows. The table has it in meV per atom, from the mean of each run's first three values.

| Time (ps) | 1090 K | 1230 K | 1360 K | 1500 K | 1640 K | 1770 K |
| --- | --- | --- | --- | --- | --- | --- |
| 1 | 3.3 | -1.6 | -3.9 | -5.5 | -9.4 | -20.5 |
| 3 | -1.7 | 9.3 | 1.7 | 2.0 | -4.1 | 2.3 |
| 5 | -1.6 | -7.7 | 2.2 | 3.5 | 13.5 | 18.2 |
| 7 | -4.2 | -11.6 | -4.1 | 4.2 | 5.2 | 29.6 |
| 9 | -7.7 | -10.8 | -8.5 | -2.4 | 2.7 | 36.2 |
| 11 | -3.5 | -15.0 | -8.5 | -2.3 | 14.7 | 70.0 |
| 13 | -2.5 | -19.8 | -12.5 | -6.0 | 26.7 | 64.5 |
| 15 | -8.2 | -13.9 | -13.9 | -2.4 | 48.7 | 62.3 |
| 17 | -7.3 | -20.6 | -16.1 | 1.1 | 41.7 | 66.9 |
| 19 | -6.2 | -12.8 | -3.6 | 10.9 | 54.5 | 66.7 |
| 21 | -7.8 | -18.7 | 7.7 | 8.5 | 52.9 | 61.8 |
| 23 | -11.4 | -14.9 | -3.4 | 23.0 | 63.6 | 77.0 |
| 25 | -6.3 | -22.4 | -13.0 | 16.9 | 74.9 | 86.4 |
| 27 | -6.9 | -21.8 | -11.8 | 19.7 | 90.4 | 86.3 |
| 29 | -4.4 | -18.6 | -3.9 | 11.9 | 80.6 | 86.2 |
| 31 | -3.7 | -22.3 | -12.7 | 10.3 | 98.3 | 77.7 |
| 33 | -4.9 | -22.5 | -10.7 | 21.7 | 103.2 | 78.7 |
| 35 | -9.5 | -22.4 | -9.4 | 16.2 | 89.7 | 74.5 |
| 37 | -6.9 | -26.1 | -7.6 | 10.8 | 82.4 | 79.0 |
| 39 | -8.1 | -15.2 | -22.4 | 23.3 | 101.1 | 61.8 |

The mean of the last three values, over the heat of melting of 219 meV per atom, is the run's rise, which is about the share of the box that melted between those times. It misses what melted sooner, so it can be small in a hot run whose slab has gone. Its error is from the scatter between successive values, taken 1.6 times since they are correlated. The table also gives the share of each element's atoms in the slab that ended within 1.5 Å of where they began, and the share of the melt's atoms within 0.7 Å of the crystal's lattice, carried on beyond its faces, at the start and at the end. A run melts if its rise is over 6% and over twice its error. If instead no element kept 30% of its places, its slab counts as gone, by melting while it settled, provided that a colder run melted. Otherwise it has only left its places, as sliding would do too. It grows if half the melt ends on the lattice, or if the enthalpy fell by 6% and the share on the lattice rose by 10 points, since a cold melt also gives out heat by relaxing.

| T (K) | Rise (%) | S kept (%) | Sn kept (%) | Gd kept (%) | Tl kept (%) | Melt on the lattice (%) | Verdict |
| --- | --- | --- | --- | --- | --- | --- | --- |
| 1090 | -4 ± 1 | 91 | 91 | 100 | 58 | 6 to 6 | steady |
| 1230 | -10 ± 3 | 89 | 89 | 100 | 47 | 3 to 5 | steady |
| 1360 | -6 ± 3 | 86 | 84 | 100 | 22 | 4 to 6 | steady |
| 1500 | 8 ± 3 | 4 | 8 | 0 | 3 | 6 to 3 | melts |
| 1640 | 41 ± 5 | 3 | 3 | 3 | 0 | 2 to 3 | melts |
| 1770 | 33 ± 5 | 0 | 2 | 2 | 0 | 3 to 2 | melts |

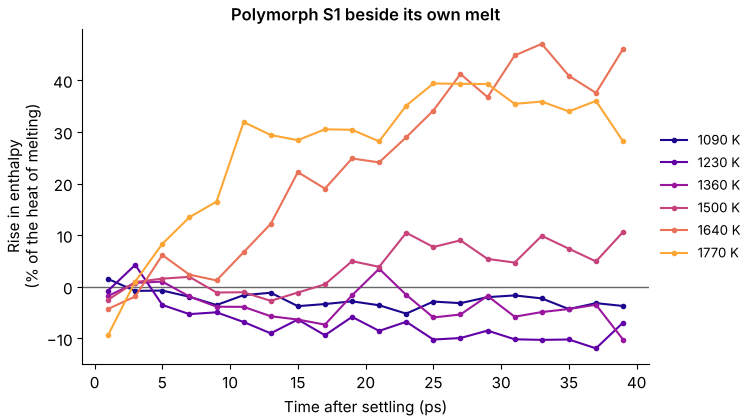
The enthalpy of a box of polymorph S1 and its melt against time, at 6 temperatures, from each run's start and as a share of the heat of melting. A rising line is melting, and a falling one is growth or a relaxing melt. A level line is a slab that neither melts nor grows, or one that has already gone.

Beside its own melt it melted from 1500 K, and at 1360 K did not clearly melt in 40 ps. It was never seen to grow, so the melting point may be well below 1500 K, and below runs in which the slab stood. A complex crystal grows far more slowly than it melts, and a slab this thin can melt a little below the bulk. This is melting to a liquid of the same composition, and a real sample may first split into other compounds, which takes longer than any of these runs.

### Runs at fixed temperatures

Independent runs began from the crystal at rest. Each settled for 10 ps and was measured for 20 ps at zero pressure, and then ran for 20 ps in its mean cell with a weak thermostat, so that the vibrations are undisturbed. The temperatures were chosen from the runs above. The enthalpy is measured from the crystal at rest, and errors are from five blocks.

| T set (K) | T found (K) | Enthalpy (meV/atom) | V (Å³/atom) | a (Å) | b (Å) | c (Å) | α (°) | β (°) | γ (°) |
| --- | --- | --- | --- | --- | --- | --- | --- | --- | --- |
| 300 | 300 | 78.6 ± 0.6 | 24.088 ± 0.007 | 3.793 ± 0.002 | 11.178 ± 0.010 | 15.909 ± 0.008 | 89.59 ± 0.18 | 89.90 ± 0.09 | 89.96 ± 0.04 |
| 575 | 583 | 155.5 ± 1.2 | 24.386 ± 0.023 | 3.805 ± 0.003 | 11.241 ± 0.015 | 15.967 ± 0.016 | 90.36 ± 0.07 | 89.89 ± 0.13 | 89.87 ± 0.21 |
| 850 | 858 | 231.6 ± 4.9 | 24.718 ± 0.031 | 3.821 ± 0.006 | 11.301 ± 0.011 | 16.031 ± 0.027 | 90.39 ± 0.20 | 89.90 ± 0.26 | 89.87 ± 0.10 |
| 1100 | 1104 | 305.6 ± 3.8 | 25.156 ± 0.061 | 3.842 ± 0.003 | 11.391 ± 0.036 | 16.101 ± 0.053 | 90.46 ± 0.28 | 90.42 ± 0.11 | 89.96 ± 0.15 |
| 1375 | 1368 | 384.2 ± 1.4 | 25.419 ± 0.096 | 3.863 ± 0.007 | 11.418 ± 0.039 | 16.143 ± 0.081 | 90.07 ± 0.33 | 89.80 ± 0.14 | 90.38 ± 0.21 |

A run that is still changing shows a drift. These are successive tenths of each measured stretch, as the enthalpy in meV per atom and V in Å³ per atom.

| Tenth | 300 K | 575 K | 850 K | 1100 K | 1375 K |
| --- | --- | --- | --- | --- | --- |
| 1 | 80.0, 24.057 | 147.3, 24.219 | 230.7, 24.652 | 306.9, 25.246 | 387.1, 25.561 |
| 2 | 77.6, 24.126 | 157.3, 24.464 | 227.0, 24.825 | 315.6, 25.322 | 379.3, 25.878 |
| 3 | 75.0, 24.080 | 153.4, 24.363 | 218.5, 24.654 | 322.6, 25.374 | 377.0, 25.435 |
| 4 | 80.7, 24.110 | 159.6, 24.350 | 222.1, 24.696 | 307.7, 25.187 | 392.6, 25.274 |
| 5 | 80.5, 24.070 | 153.0, 24.255 | 225.5, 24.682 | 305.7, 25.006 | 389.6, 25.022 |
| 6 | 81.3, 24.087 | 153.6, 24.500 | 222.2, 24.670 | 295.8, 25.208 | 370.2, 25.240 |
| 7 | 77.1, 24.046 | 158.8, 24.418 | 231.8, 24.645 | 301.5, 25.234 | 382.7, 25.384 |
| 8 | 79.7, 24.170 | 153.7, 24.341 | 243.2, 24.690 | 312.5, 25.073 | 386.1, 25.419 |
| 9 | 76.1, 24.021 | 158.7, 24.465 | 249.0, 24.787 | 294.7, 25.079 | 388.8, 25.563 |
| 10 | 78.3, 24.114 | 159.5, 24.486 | 245.6, 24.876 | 293.5, 24.830 | 388.8, 25.414 |

Straight lines were put through the runs at 300, 575, 850 and 1100 K. They take the two coldest runs, and further ones for as long as the framework stands, no element diffuses and the relaxed frame stays within 3 meV per atom of the coldest's (below). A line's slope is Σ (T − T̄) y / Σ (T − T̄)², where T is the temperature found and Σ (T − T̄)² = 361363 K². With y = ln V, the volume's expansion is 19.246/361363 = 53 ± 4 × 10⁻⁶/K. The same for a, b and c gives 16 ± 2, 23 ± 4 and 15 ± 4 × 10⁻⁶/K. With y the enthalpy in meV, the heat capacity is 101744/361363 = 0.2816 meV/K per atom, or 3.27 ± 0.05 k. The errors are from the blocks' errors, or from the points' scatter about the line where that is larger. These are means over that range with classical nuclei, and a classical harmonic crystal has exactly 3 k.

### Whether it survives

The last frame of each run was relaxed at 0 K, cell and all. A crystal that only vibrated returns to its starting energy, one that gathered defects ends above it, and an end below it is a lower structure or distortion that this box can hold. The framework counts as standing if the order's mean over the atoms is over 0.2 and some element's is over 0.3.

| T (K) | S order | Sn order | Gd order | Tl order | Mean order | Relaxed energy (meV/atom) | Relaxed V (Å³/atom) | Atoms off their sites |
| --- | --- | --- | --- | --- | --- | --- | --- | --- |
| 300 | 0.98 | 0.99 | 0.99 | 0.94 | 0.97 | 0.0 | 23.821 | 0 |
| 575 | 0.95 | 0.97 | 0.97 | 0.86 | 0.94 | 0.0 | 23.823 | 0 |
| 850 | 0.92 | 0.95 | 0.96 | 0.80 | 0.91 | 0.0 | 23.824 | 0 |
| 1100 | 0.87 | 0.91 | 0.93 | 0.67 | 0.86 | 0.0 | 23.822 | 0 |
| 1375 | 0.82 | 0.88 | 0.91 | 0.61 | 0.81 | 13.1 | 23.902 | 4 S, 2 Sn, 2 Tl |

The framework stood for 50 ps at 300, 575, 850, 1100 and 1375 K. Relaxed at 0 K, the last frame from 300, 575, 850 and 1100 K returned to the starting structure. That from 1375 K ended 13.1 meV per atom above the starting structure, with 8 atoms more than 0.7 Å from any starting site of their element. Tl changed place at 1375 K without travelling far, whether by hops, by groups that turn or by a part that slid.

### Thermal motion

The atoms' paths were followed over the last 40 ps of each run.

The mean squared displacement of S, in Å²:

| Time (ps) | 300 K | 575 K | 850 K | 1100 K | 1375 K |
| --- | --- | --- | --- | --- | --- |
| 0.05 | 0.039 | 0.073 | 0.113 | 0.150 | 0.186 |
| 0.10 | 0.055 | 0.108 | 0.172 | 0.239 | 0.302 |
| 0.15 | 0.064 | 0.126 | 0.199 | 0.277 | 0.349 |
| 0.26 | 0.068 | 0.141 | 0.229 | 0.328 | 0.416 |
| 0.46 | 0.071 | 0.151 | 0.242 | 0.344 | 0.458 |
| 0.77 | 0.071 | 0.160 | 0.251 | 0.346 | 0.481 |
| 1.33 | 0.064 | 0.139 | 0.226 | 0.325 | 0.452 |
| 2.29 | 0.065 | 0.149 | 0.235 | 0.333 | 0.465 |
| 3.98 | 0.069 | 0.148 | 0.234 | 0.331 | 0.469 |
| 6.02 | 0.066 | 0.136 | 0.226 | 0.333 | 0.476 |
| 8.01 | 0.064 | 0.136 | 0.238 | 0.331 | 0.469 |
| 10.00 | 0.064 | 0.145 | 0.232 | 0.334 | 0.476 |
| 11.98 | 0.066 | 0.143 | 0.238 | 0.330 | 0.478 |
| 13.97 | 0.068 | 0.139 | 0.234 | 0.332 | 0.467 |
| 16.01 | 0.067 | 0.140 | 0.233 | 0.330 | 0.490 |

The mean squared displacement of Sn, in Å²:

| Time (ps) | 300 K | 575 K | 850 K | 1100 K | 1375 K |
| --- | --- | --- | --- | --- | --- |
| 0.05 | 0.014 | 0.026 | 0.040 | 0.053 | 0.064 |
| 0.10 | 0.039 | 0.073 | 0.113 | 0.151 | 0.184 |
| 0.15 | 0.061 | 0.116 | 0.180 | 0.246 | 0.303 |
| 0.26 | 0.072 | 0.139 | 0.222 | 0.315 | 0.404 |
| 0.46 | 0.063 | 0.129 | 0.209 | 0.294 | 0.402 |
| 0.77 | 0.061 | 0.139 | 0.218 | 0.299 | 0.422 |
| 1.33 | 0.057 | 0.120 | 0.191 | 0.276 | 0.388 |
| 2.29 | 0.058 | 0.129 | 0.200 | 0.287 | 0.394 |
| 3.98 | 0.062 | 0.127 | 0.199 | 0.281 | 0.394 |
| 6.02 | 0.063 | 0.113 | 0.196 | 0.282 | 0.393 |
| 8.01 | 0.057 | 0.118 | 0.208 | 0.288 | 0.385 |
| 10.00 | 0.058 | 0.124 | 0.198 | 0.276 | 0.399 |
| 11.98 | 0.062 | 0.123 | 0.200 | 0.267 | 0.418 |
| 13.97 | 0.062 | 0.124 | 0.197 | 0.300 | 0.397 |
| 16.01 | 0.059 | 0.124 | 0.207 | 0.274 | 0.407 |

The mean squared displacement of Gd, in Å²:

| Time (ps) | 300 K | 575 K | 850 K | 1100 K | 1375 K |
| --- | --- | --- | --- | --- | --- |
| 0.05 | 0.012 | 0.022 | 0.032 | 0.042 | 0.052 |
| 0.10 | 0.035 | 0.064 | 0.096 | 0.130 | 0.161 |
| 0.15 | 0.051 | 0.097 | 0.147 | 0.203 | 0.256 |
| 0.26 | 0.049 | 0.097 | 0.154 | 0.229 | 0.302 |
| 0.46 | 0.035 | 0.069 | 0.107 | 0.164 | 0.229 |
| 0.77 | 0.036 | 0.075 | 0.123 | 0.186 | 0.261 |
| 1.33 | 0.041 | 0.081 | 0.122 | 0.171 | 0.240 |
| 2.29 | 0.037 | 0.077 | 0.122 | 0.182 | 0.246 |
| 3.98 | 0.041 | 0.075 | 0.119 | 0.182 | 0.245 |
| 6.02 | 0.037 | 0.072 | 0.117 | 0.182 | 0.242 |
| 8.01 | 0.038 | 0.073 | 0.124 | 0.168 | 0.232 |
| 10.00 | 0.036 | 0.073 | 0.121 | 0.179 | 0.241 |
| 11.98 | 0.036 | 0.078 | 0.122 | 0.165 | 0.247 |
| 13.97 | 0.040 | 0.075 | 0.123 | 0.173 | 0.251 |
| 16.01 | 0.037 | 0.066 | 0.116 | 0.175 | 0.242 |

The mean squared displacement of Tl, in Å²:

| Time (ps) | 300 K | 575 K | 850 K | 1100 K | 1375 K |
| --- | --- | --- | --- | --- | --- |
| 0.05 | 0.010 | 0.019 | 0.027 | 0.036 | 0.043 |
| 0.10 | 0.037 | 0.071 | 0.101 | 0.135 | 0.162 |
| 0.15 | 0.076 | 0.148 | 0.210 | 0.282 | 0.337 |
| 0.26 | 0.168 | 0.333 | 0.477 | 0.644 | 0.771 |
| 0.46 | 0.279 | 0.600 | 0.877 | 1.234 | 1.509 |
| 0.77 | 0.192 | 0.534 | 0.815 | 1.274 | 1.697 |
| 1.33 | 0.158 | 0.391 | 0.636 | 1.032 | 1.501 |
| 2.29 | 0.164 | 0.480 | 0.694 | 1.158 | 1.613 |
| 3.98 | 0.190 | 0.426 | 0.670 | 1.251 | 1.846 |
| 6.02 | 0.189 | 0.403 | 0.661 | 1.447 | 2.146 |
| 8.01 | 0.176 | 0.402 | 0.688 | 1.588 | 2.399 |
| 10.00 | 0.171 | 0.418 | 0.671 | 1.781 | 2.580 |
| 11.98 | 0.176 | 0.414 | 0.653 | 1.923 | 2.801 |
| 13.97 | 0.195 | 0.403 | 0.649 | 1.999 | 3.147 |
| 16.01 | 0.170 | 0.397 | 0.691 | 1.875 | 3.286 |

U is the variance of an atom's position along one direction, for the atoms that kept to one site, with their mean position over each picosecond within 1 Å of it, and B = 8π²U is the thermal factor that diffraction would measure. Their errors are from the scatter among copies of one site, and from how far the run was off its temperature, and are doubled, since the copies don't move independently. The counts and the furthest move compare an atom's mean position in the last picosecond with that in the first, so they leave out vibration and fast turning. D is a sixth of the slope of the mean squared displacement, between a tenth and four tenths of the run. It is resolved if it's over three times its error, from resampling the atoms, and ten atoms went beyond 2 Å, or if it's over twice its error and five went beyond 6 Å. The element then diffuses if two went beyond 6 Å, and otherwise D is an upper limit. Short of that, it changes place if any atom went beyond 2 Å, and strays if over a quarter of its atoms didn't keep to one site. Otherwise it vibrates, off its site if half its atoms ended over 0.5 Å from any.

| T (K) | Element | Atoms | Kept one site | Median from a site (Å) | U (Å²) | B (Å²) | Over 2 Å | Over 6 Å | Furthest (Å) | D (cm²/s) | Verdict |
| --- | --- | --- | --- | --- | --- | --- | --- | --- | --- | --- | --- |
| 300 | S | 128 | 128 | 0.03 | 0.0110 ± 0.0002 | 0.87 ± 0.01 | 0 | 0 | 0.2 | not resolved | vibrates |
| 300 | Sn | 32 | 32 | 0.03 | 0.0099 ± 0.0003 | 0.78 ± 0.03 | 0 | 0 | 0.1 | not resolved | vibrates |
| 300 | Gd | 32 | 32 | 0.02 | 0.0063 ± 0.0001 | 0.49 ± 0.01 | 0 | 0 | 0.1 | not resolved | vibrates |
| 300 | Tl | 32 | 32 | 0.08 | 0.0299 ± 0.0010 | 2.36 ± 0.08 | 0 | 0 | 0.3 | not resolved | vibrates |
| 575 | S | 128 | 128 | 0.04 | 0.0238 ± 0.0007 | 1.88 ± 0.06 | 0 | 0 | 0.3 | not resolved | vibrates |
| 575 | Sn | 32 | 32 | 0.04 | 0.0207 ± 0.0008 | 1.63 ± 0.06 | 0 | 0 | 0.2 | not resolved | vibrates |
| 575 | Gd | 32 | 32 | 0.03 | 0.0124 ± 0.0004 | 0.98 ± 0.03 | 0 | 0 | 0.1 | not resolved | vibrates |
| 575 | Tl | 32 | 32 | 0.14 | 0.0706 ± 0.0029 | 5.57 ± 0.23 | 0 | 0 | 0.4 | not resolved | vibrates |
| 850 | S | 128 | 126 | 0.06 | 0.0372 ± 0.0010 | 2.94 ± 0.08 | 0 | 0 | 0.4 | not resolved | vibrates |
| 850 | Sn | 32 | 32 | 0.07 | 0.0328 ± 0.0010 | 2.59 ± 0.08 | 0 | 0 | 0.3 | not resolved | vibrates |
| 850 | Gd | 32 | 32 | 0.04 | 0.0198 ± 0.0005 | 1.56 ± 0.04 | 0 | 0 | 0.1 | not resolved | vibrates |
| 850 | Tl | 32 | 31 | 0.23 | 0.1071 ± 0.0036 | 8.46 ± 0.28 | 0 | 0 | 0.6 | not resolved | vibrates |
| 1100 | S | 128 | 118 | 0.10 | 0.0472 ± 0.0008 | 3.73 ± 0.07 | 0 | 0 | 0.8 | not resolved | vibrates |
| 1100 | Sn | 32 | 32 | 0.10 | 0.0462 ± 0.0014 | 3.65 ± 0.11 | 0 | 0 | 0.5 | not resolved | vibrates |
| 1100 | Gd | 32 | 32 | 0.06 | 0.0293 ± 0.0007 | 2.31 ± 0.06 | 0 | 0 | 0.2 | not resolved | vibrates |
| 1100 | Tl | 32 | 24 | 0.25 | 0.1473 ± 0.0072 | 11.63 ± 0.57 | 5 | 0 | 5.6 | not resolved | changes place |
| 1375 | S | 128 | 111 | 0.11 | 0.0565 ± 0.0011 | 4.46 ± 0.09 | 2 | 0 | 5.2 | not resolved | changes place |
| 1375 | Sn | 32 | 31 | 0.14 | 0.0645 ± 0.0036 | 5.09 ± 0.28 | 0 | 0 | 1.4 | not resolved | vibrates |
| 1375 | Gd | 32 | 32 | 0.08 | 0.0405 ± 0.0010 | 3.19 ± 0.08 | 0 | 0 | 0.4 | not resolved | vibrates |
| 1375 | Tl | 32 | 6 | 0.41 | 0.1956 ± 0.0194 | 15.44 ± 1.53 | 13 | 0 | 4.2 | at most 2.00e-6 ± 6.66e-7 | changes place |

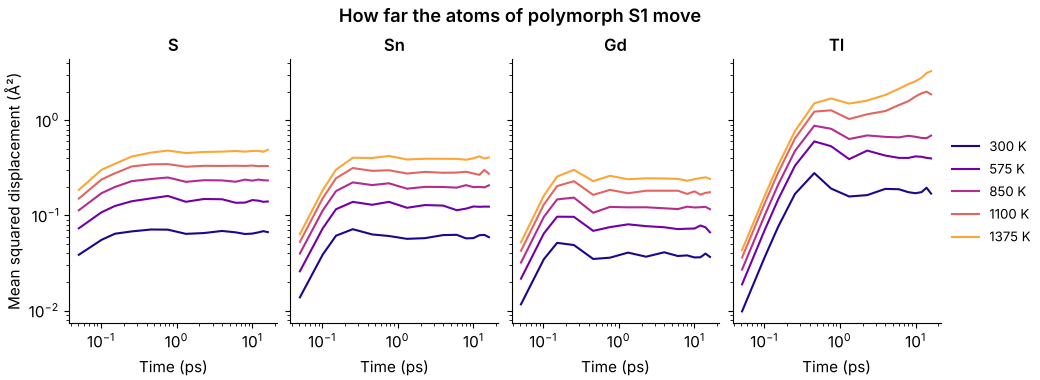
Each element's mean squared displacement against time in polymorph S1, with no defects put in. A level line is bounded motion, such as vibration or a group's turning, and one that keeps rising is hopping, diffusion or the sliding of layers or chains.

### Radial distributions

g(r) is the density of one element's atoms at a distance r from another's, over their mean density. It was gathered in the mean cell in steps of 0.05 Å, and is printed in steps of 0.1 Å from the first that isn't empty.

At 300 K:

| r (Å) | S–S | S–Sn | S–Gd | S–Tl | Sn–Sn | Sn–Gd | Sn–Tl | Gd–Gd | Gd–Tl | Tl–Tl |
| --- | --- | --- | --- | --- | --- | --- | --- | --- | --- | --- |
| 2.25 | 0 | 0.34 | 0 | 0 | 0 | 0 | 0 | 0 | 0 | 0 |
| 2.35 | 0 | 5.58 | 0 | 0 | 0 | 0 | 0 | 0 | 0 | 0 |
| 2.45 | 0 | 8.62 | 0 | 0 | 0 | 0 | 0 | 0 | 0 | 0 |
| 2.55 | 0 | 8.55 | 0.03 | 0 | 0 | 0 | 0 | 0 | 0 | 0 |
| 2.65 | 0 | 3.45 | 1.53 | 0.01 | 0 | 0 | 0 | 0 | 0 | 0 |
| 2.75 | 0 | 0.46 | 8.02 | 0.16 | 0 | 0 | 0 | 0 | 0 | 0 |
| 2.85 | 0 | 0.01 | 11.75 | 0.74 | 0 | 0 | 0 | 0 | 0 | 0 |
| 2.95 | 0.05 | 0 | 6.65 | 2.07 | 0 | 0 | 0 | 0 | 0 | 0 |
| 3.05 | 0.35 | 0 | 2.51 | 3.21 | 0 | 0 | 0 | 0 | 0 | 0 |
| 3.15 | 1.04 | 0.03 | 1.02 | 3.76 | 0 | 0 | 0 | 0 | 0 | 0.05 |
| 3.25 | 1.74 | 0.04 | 0.54 | 3.20 | 0 | 0 | 0 | 0 | 0 | 0.16 |
| 3.35 | 2.20 | 0.10 | 0.28 | 2.37 | 0 | 0 | 0.01 | 0 | 0 | 0.88 |
| 3.45 | 2.46 | 0.23 | 0.07 | 1.50 | 0 | 0 | 0 | 0 | 0 | 2.30 |
| 3.55 | 2.38 | 0.29 | 0.02 | 0.95 | 0.31 | 0 | 0.14 | 0.03 | 0 | 3.57 |
| 3.65 | 2.71 | 0.30 | 0 | 0.73 | 2.34 | 0 | 0.81 | 1.71 | 0 | 5.08 |
| 3.75 | 3.43 | 0.19 | 0 | 0.56 | 7.03 | 0 | 1.63 | 8.94 | 0 | 5.34 |
| 3.85 | 3.15 | 0.12 | 0 | 0.49 | 6.89 | 0.05 | 2.80 | 9.45 | 0 | 4.85 |
| 3.95 | 2.09 | 0.15 | 0.02 | 0.43 | 1.93 | 0.91 | 3.32 | 5.35 | 0 | 3.61 |
| 4.05 | 1.42 | 0.43 | 0.03 | 0.34 | 0.14 | 4.22 | 3.81 | 4.16 | 0.02 | 2.29 |
| 4.15 | 0.95 | 0.94 | 0.10 | 0.27 | 0.01 | 9.85 | 3.65 | 3.21 | 0.07 | 1.84 |
| 4.25 | 0.49 | 1.11 | 0.25 | 0.24 | 0 | 9.80 | 3.24 | 1.78 | 0.18 | 1.75 |
| 4.35 | 0.22 | 1.32 | 0.35 | 0.16 | 0 | 4.35 | 2.17 | 0.42 | 0.56 | 1.23 |
| 4.45 | 0.09 | 1.87 | 0.38 | 0.14 | 0 | 1.00 | 1.39 | 0.03 | 0.68 | 1.18 |
| 4.55 | 0.03 | 2.04 | 0.44 | 0.18 | 0 | 0.18 | 0.65 | 0.02 | 0.87 | 0.86 |
| 4.65 | 0.02 | 1.38 | 0.90 | 0.35 | 0 | 0.01 | 0.40 | 0 | 0.80 | 0.54 |
| 4.75 | 0.08 | 0.61 | 1.97 | 0.75 | 0 | 0.07 | 0.46 | 0 | 0.75 | 0.31 |
| 4.85 | 0.32 | 0.34 | 2.33 | 1.10 | 0 | 0.55 | 1.08 | 0 | 0.71 | 0.44 |
| 4.95 | 0.69 | 0.35 | 1.73 | 1.46 | 0 | 1.50 | 1.78 | 0 | 0.54 | 0.63 |
| 5.05 | 0.94 | 0.42 | 0.80 | 1.48 | 0 | 1.87 | 2.10 | 0 | 0.43 | 1.08 |
| 5.15 | 0.99 | 0.60 | 0.21 | 1.27 | 0 | 1.16 | 2.02 | 0.01 | 0.28 | 1.59 |
| 5.25 | 1.26 | 0.78 | 0.04 | 1.08 | 0 | 0.50 | 1.58 | 0.28 | 0.12 | 1.74 |
| 5.35 | 1.72 | 0.80 | 0.20 | 0.80 | 0 | 0.70 | 1.01 | 1.82 | 0.04 | 1.82 |
| 5.45 | 1.59 | 0.75 | 0.99 | 0.56 | 0 | 0.93 | 0.73 | 4.37 | 0.04 | 1.86 |
| 5.55 | 1.00 | 1.11 | 2.00 | 0.36 | 0 | 1.13 | 0.74 | 5.40 | 0.12 | 1.92 |
| 5.65 | 0.67 | 1.64 | 2.13 | 0.21 | 0 | 0.81 | 0.74 | 3.77 | 0.46 | 2.05 |
| 5.75 | 0.60 | 1.85 | 1.55 | 0.19 | 0 | 0.38 | 0.79 | 1.50 | 1.02 | 2.19 |
| 5.85 | 0.64 | 1.80 | 1.28 | 0.32 | 0 | 0.09 | 0.60 | 0.29 | 1.51 | 1.88 |
| 5.95 | 0.77 | 1.73 | 2.13 | 0.69 | 0 | 0.03 | 0.41 | 0.16 | 1.62 | 1.38 |

At 575 K:

| r (Å) | S–S | S–Sn | S–Gd | S–Tl | Sn–Sn | Sn–Gd | Sn–Tl | Gd–Gd | Gd–Tl | Tl–Tl |
| --- | --- | --- | --- | --- | --- | --- | --- | --- | --- | --- |
| 2.15 | 0 | 0.02 | 0 | 0 | 0 | 0 | 0 | 0 | 0 | 0 |
| 2.25 | 0 | 0.81 | 0 | 0 | 0 | 0 | 0 | 0 | 0 | 0 |
| 2.35 | 0 | 5.34 | 0 | 0 | 0 | 0 | 0 | 0 | 0 | 0 |
| 2.45 | 0 | 8.56 | 0.02 | 0 | 0 | 0 | 0 | 0 | 0 | 0 |
| 2.55 | 0 | 7.45 | 0.29 | 0.01 | 0 | 0 | 0 | 0 | 0 | 0 |
| 2.65 | 0 | 3.61 | 2.71 | 0.10 | 0 | 0 | 0 | 0 | 0 | 0 |
| 2.75 | 0 | 1.13 | 7.27 | 0.44 | 0 | 0 | 0 | 0 | 0 | 0 |
| 2.85 | 0.02 | 0.25 | 9.23 | 1.13 | 0 | 0 | 0 | 0 | 0 | 0 |
| 2.95 | 0.11 | 0.06 | 6.97 | 2.11 | 0 | 0 | 0 | 0 | 0 | 0.02 |
| 3.05 | 0.40 | 0.04 | 3.22 | 2.75 | 0 | 0 | 0 | 0 | 0 | 0.19 |
| 3.15 | 0.96 | 0.04 | 1.51 | 2.87 | 0 | 0 | 0 | 0 | 0 | 0.21 |
| 3.25 | 1.62 | 0.09 | 0.72 | 2.72 | 0 | 0 | 0 | 0 | 0 | 0.92 |
| 3.35 | 2.13 | 0.15 | 0.31 | 2.18 | 0 | 0 | 0.05 | 0 | 0 | 1.56 |
| 3.45 | 2.52 | 0.20 | 0.20 | 1.70 | 0.09 | 0 | 0.18 | 0.01 | 0 | 2.54 |
| 3.55 | 2.56 | 0.22 | 0.07 | 1.28 | 0.71 | 0.01 | 0.38 | 0.35 | 0 | 3.39 |
| 3.65 | 2.89 | 0.22 | 0.04 | 0.99 | 2.75 | 0.02 | 0.98 | 2.53 | 0 | 4.22 |
| 3.75 | 3.15 | 0.18 | 0.02 | 0.73 | 5.52 | 0.03 | 1.67 | 7.15 | 0 | 3.92 |
| 3.85 | 2.78 | 0.20 | 0.04 | 0.56 | 5.55 | 0.37 | 2.25 | 8.00 | 0.01 | 3.94 |
| 3.95 | 2.23 | 0.29 | 0.08 | 0.40 | 3.19 | 1.75 | 2.83 | 6.36 | 0.02 | 3.18 |
| 4.05 | 1.43 | 0.47 | 0.11 | 0.37 | 0.76 | 4.48 | 3.13 | 4.55 | 0.08 | 2.91 |
| 4.15 | 0.86 | 0.87 | 0.18 | 0.29 | 0.12 | 7.42 | 3.06 | 2.95 | 0.24 | 2.35 |
| 4.25 | 0.53 | 1.13 | 0.23 | 0.25 | 0.04 | 8.06 | 2.74 | 2.01 | 0.30 | 1.50 |
| 4.35 | 0.32 | 1.32 | 0.30 | 0.24 | 0 | 5.01 | 2.40 | 0.98 | 0.42 | 1.65 |
| 4.45 | 0.17 | 1.63 | 0.33 | 0.26 | 0 | 2.36 | 1.81 | 0.22 | 0.65 | 1.13 |
| 4.55 | 0.12 | 1.63 | 0.52 | 0.33 | 0 | 0.82 | 1.20 | 0.09 | 0.71 | 1.01 |
| 4.65 | 0.11 | 1.37 | 0.99 | 0.50 | 0 | 0.26 | 1.14 | 0.01 | 0.70 | 0.85 |
| 4.75 | 0.15 | 0.93 | 1.58 | 0.71 | 0 | 0.30 | 1.15 | 0 | 0.66 | 1.04 |
| 4.85 | 0.35 | 0.52 | 1.86 | 0.96 | 0 | 0.69 | 1.23 | 0 | 0.61 | 0.91 |
| 4.95 | 0.61 | 0.37 | 1.65 | 1.12 | 0 | 1.19 | 1.48 | 0 | 0.47 | 0.76 |
| 5.05 | 0.90 | 0.44 | 1.04 | 1.19 | 0 | 1.37 | 1.70 | 0.01 | 0.49 | 1.13 |
| 5.15 | 1.07 | 0.52 | 0.51 | 1.12 | 0 | 1.32 | 1.51 | 0.10 | 0.33 | 1.25 |
| 5.25 | 1.26 | 0.68 | 0.26 | 0.99 | 0 | 0.98 | 1.44 | 0.48 | 0.21 | 1.50 |
| 5.35 | 1.50 | 0.74 | 0.40 | 0.83 | 0 | 0.83 | 1.20 | 2.00 | 0.19 | 1.44 |
| 5.45 | 1.41 | 0.95 | 1.02 | 0.67 | 0 | 0.76 | 0.97 | 3.60 | 0.20 | 1.77 |
| 5.55 | 1.10 | 1.13 | 1.61 | 0.51 | 0 | 0.77 | 0.81 | 4.25 | 0.36 | 1.86 |
| 5.65 | 0.83 | 1.51 | 1.93 | 0.43 | 0 | 0.64 | 0.74 | 3.73 | 0.58 | 1.85 |
| 5.75 | 0.66 | 1.72 | 1.72 | 0.49 | 0 | 0.44 | 0.60 | 2.22 | 0.88 | 1.74 |
| 5.85 | 0.67 | 1.86 | 1.61 | 0.60 | 0.01 | 0.28 | 0.56 | 0.92 | 1.18 | 1.50 |
| 5.95 | 0.77 | 1.70 | 2.03 | 0.83 | 0 | 0.12 | 0.41 | 0.48 | 1.21 | 1.48 |

At 850 K:

| r (Å) | S–S | S–Sn | S–Gd | S–Tl | Sn–Sn | Sn–Gd | Sn–Tl | Gd–Gd | Gd–Tl | Tl–Tl |
| --- | --- | --- | --- | --- | --- | --- | --- | --- | --- | --- |
| 2.15 | 0 | 0.06 | 0 | 0 | 0 | 0 | 0 | 0 | 0 | 0 |
| 2.25 | 0 | 1.29 | 0 | 0 | 0 | 0 | 0 | 0 | 0 | 0 |
| 2.35 | 0 | 5.27 | 0 | 0 | 0 | 0 | 0 | 0 | 0 | 0 |
| 2.45 | 0 | 7.74 | 0.09 | 0 | 0 | 0 | 0 | 0 | 0 | 0 |
| 2.55 | 0 | 6.72 | 0.73 | 0.05 | 0 | 0 | 0 | 0 | 0 | 0 |
| 2.65 | 0 | 3.85 | 3.22 | 0.24 | 0 | 0 | 0 | 0 | 0 | 0 |
| 2.75 | 0.01 | 1.63 | 6.77 | 0.66 | 0 | 0 | 0 | 0 | 0 | 0 |
| 2.85 | 0.05 | 0.60 | 7.99 | 1.23 | 0 | 0 | 0 | 0 | 0 | 0 |
| 2.95 | 0.18 | 0.21 | 6.24 | 2.02 | 0 | 0 | 0 | 0 | 0 | 0.08 |
| 3.05 | 0.46 | 0.08 | 3.58 | 2.52 | 0 | 0 | 0 | 0 | 0 | 0.36 |
| 3.15 | 0.97 | 0.10 | 2.06 | 2.47 | 0 | 0 | 0 | 0 | 0 | 0.55 |
| 3.25 | 1.54 | 0.10 | 0.97 | 2.39 | 0 | 0 | 0.01 | 0 | 0 | 1.13 |
| 3.35 | 2.10 | 0.13 | 0.54 | 1.99 | 0.08 | 0 | 0.11 | 0 | 0 | 1.91 |
| 3.45 | 2.41 | 0.17 | 0.30 | 1.73 | 0.38 | 0 | 0.24 | 0.09 | 0 | 2.81 |
| 3.55 | 2.68 | 0.17 | 0.16 | 1.35 | 1.03 | 0.01 | 0.53 | 0.79 | 0 | 2.65 |
| 3.65 | 2.85 | 0.19 | 0.11 | 1.04 | 2.74 | 0.02 | 0.93 | 2.95 | 0.01 | 3.59 |
| 3.75 | 2.96 | 0.21 | 0.10 | 0.80 | 4.15 | 0.20 | 1.51 | 5.00 | 0 | 3.65 |
| 3.85 | 2.58 | 0.27 | 0.12 | 0.68 | 4.31 | 0.80 | 2.32 | 7.94 | 0.02 | 3.25 |
| 3.95 | 2.16 | 0.38 | 0.12 | 0.53 | 3.44 | 2.09 | 2.57 | 6.41 | 0.07 | 3.02 |
| 4.05 | 1.52 | 0.58 | 0.12 | 0.42 | 1.81 | 4.06 | 2.79 | 4.55 | 0.13 | 2.73 |
| 4.15 | 0.99 | 0.77 | 0.21 | 0.34 | 0.66 | 6.33 | 2.71 | 3.54 | 0.23 | 2.64 |
| 4.25 | 0.60 | 1.01 | 0.21 | 0.33 | 0.18 | 6.62 | 2.65 | 2.06 | 0.37 | 2.01 |
| 4.35 | 0.36 | 1.24 | 0.27 | 0.30 | 0.01 | 5.32 | 2.25 | 1.24 | 0.41 | 1.79 |
| 4.45 | 0.24 | 1.41 | 0.38 | 0.32 | 0 | 3.05 | 1.82 | 0.47 | 0.58 | 1.49 |
| 4.55 | 0.17 | 1.50 | 0.54 | 0.40 | 0 | 1.49 | 1.67 | 0.24 | 0.63 | 1.15 |
| 4.65 | 0.17 | 1.33 | 0.92 | 0.52 | 0 | 0.62 | 1.38 | 0.06 | 0.53 | 1.03 |
| 4.75 | 0.23 | 0.98 | 1.31 | 0.71 | 0 | 0.49 | 1.30 | 0.02 | 0.63 | 0.99 |
| 4.85 | 0.39 | 0.74 | 1.64 | 0.83 | 0 | 0.79 | 1.54 | 0.01 | 0.56 | 0.90 |
| 4.95 | 0.60 | 0.49 | 1.42 | 0.98 | 0 | 1.01 | 1.43 | 0.01 | 0.51 | 1.07 |
| 5.05 | 0.85 | 0.45 | 1.17 | 0.99 | 0 | 1.26 | 1.59 | 0.03 | 0.39 | 1.09 |
| 5.15 | 1.07 | 0.48 | 0.77 | 0.99 | 0 | 1.39 | 1.35 | 0.24 | 0.37 | 1.22 |
| 5.25 | 1.24 | 0.64 | 0.56 | 0.92 | 0 | 0.92 | 1.27 | 0.64 | 0.25 | 1.51 |
| 5.35 | 1.36 | 0.78 | 0.65 | 0.86 | 0 | 1.00 | 1.15 | 1.81 | 0.26 | 1.40 |
| 5.45 | 1.26 | 0.98 | 1.01 | 0.74 | 0 | 0.86 | 1.11 | 3.00 | 0.33 | 1.60 |
| 5.55 | 1.11 | 1.18 | 1.45 | 0.63 | 0 | 0.69 | 0.86 | 3.56 | 0.41 | 1.62 |
| 5.65 | 0.92 | 1.43 | 1.65 | 0.61 | 0 | 0.57 | 0.79 | 3.63 | 0.67 | 1.52 |
| 5.75 | 0.79 | 1.61 | 1.68 | 0.62 | 0 | 0.37 | 0.64 | 2.45 | 0.82 | 1.44 |
| 5.85 | 0.73 | 1.70 | 1.74 | 0.73 | 0 | 0.31 | 0.54 | 1.45 | 1.10 | 1.58 |
| 5.95 | 0.78 | 1.67 | 2.01 | 1.02 | 0 | 0.17 | 0.46 | 1.01 | 1.10 | 1.43 |

At 1100 K:

| r (Å) | S–S | S–Sn | S–Gd | S–Tl | Sn–Sn | Sn–Gd | Sn–Tl | Gd–Gd | Gd–Tl | Tl–Tl |
| --- | --- | --- | --- | --- | --- | --- | --- | --- | --- | --- |
| 2.05 | 0 | 0.01 | 0 | 0 | 0 | 0 | 0 | 0 | 0 | 0 |
| 2.15 | 0 | 0.10 | 0 | 0 | 0 | 0 | 0 | 0 | 0 | 0 |
| 2.25 | 0 | 1.46 | 0 | 0 | 0 | 0 | 0 | 0 | 0 | 0 |
| 2.35 | 0 | 5.12 | 0.01 | 0 | 0 | 0 | 0 | 0 | 0 | 0 |
| 2.45 | 0 | 7.47 | 0.16 | 0.03 | 0 | 0 | 0 | 0 | 0 | 0 |
| 2.55 | 0 | 6.19 | 1.15 | 0.14 | 0 | 0 | 0 | 0 | 0 | 0 |
| 2.65 | 0 | 3.84 | 3.87 | 0.40 | 0 | 0 | 0 | 0 | 0 | 0.03 |
| 2.75 | 0.03 | 1.87 | 5.98 | 0.86 | 0 | 0 | 0 | 0 | 0 | 0.02 |
| 2.85 | 0.09 | 0.95 | 6.70 | 1.48 | 0 | 0 | 0 | 0 | 0 | 0.04 |
| 2.95 | 0.24 | 0.43 | 5.74 | 1.96 | 0 | 0 | 0 | 0 | 0 | 0.18 |
| 3.05 | 0.52 | 0.21 | 3.84 | 2.13 | 0 | 0 | 0 | 0 | 0 | 0.57 |
| 3.15 | 0.88 | 0.13 | 2.42 | 2.06 | 0 | 0 | 0.01 | 0 | 0 | 1.15 |
| 3.25 | 1.50 | 0.13 | 1.38 | 2.10 | 0.03 | 0 | 0.03 | 0 | 0 | 1.37 |
| 3.35 | 1.96 | 0.14 | 0.78 | 1.80 | 0.05 | 0 | 0.17 | 0.05 | 0 | 2.13 |
| 3.45 | 2.41 | 0.16 | 0.45 | 1.53 | 0.43 | 0.01 | 0.40 | 0.25 | 0 | 2.46 |
| 3.55 | 2.77 | 0.17 | 0.31 | 1.40 | 1.40 | 0.04 | 0.66 | 1.12 | 0 | 3.02 |
| 3.65 | 2.72 | 0.20 | 0.20 | 1.13 | 2.44 | 0.13 | 1.06 | 2.42 | 0 | 3.03 |
| 3.75 | 2.77 | 0.23 | 0.15 | 0.94 | 3.43 | 0.44 | 1.43 | 5.40 | 0.01 | 2.95 |
| 3.85 | 2.56 | 0.33 | 0.11 | 0.75 | 3.75 | 1.04 | 1.84 | 6.25 | 0.05 | 3.00 |
| 3.95 | 2.07 | 0.38 | 0.14 | 0.56 | 3.36 | 2.46 | 2.32 | 6.17 | 0.11 | 2.65 |
| 4.05 | 1.59 | 0.57 | 0.20 | 0.53 | 2.22 | 3.49 | 2.45 | 5.07 | 0.20 | 2.69 |
| 4.15 | 1.12 | 0.75 | 0.17 | 0.45 | 1.13 | 4.97 | 2.48 | 3.60 | 0.22 | 2.03 |
| 4.25 | 0.72 | 0.94 | 0.21 | 0.41 | 0.44 | 5.51 | 2.38 | 2.29 | 0.34 | 2.11 |
| 4.35 | 0.46 | 1.13 | 0.26 | 0.42 | 0.13 | 4.98 | 1.96 | 1.49 | 0.41 | 2.05 |
| 4.45 | 0.30 | 1.28 | 0.39 | 0.46 | 0.06 | 3.66 | 2.17 | 0.79 | 0.46 | 1.70 |
| 4.55 | 0.23 | 1.28 | 0.57 | 0.52 | 0.01 | 2.08 | 1.81 | 0.38 | 0.56 | 1.30 |
| 4.65 | 0.23 | 1.25 | 0.85 | 0.51 | 0 | 1.48 | 1.65 | 0.20 | 0.58 | 1.29 |
| 4.75 | 0.28 | 1.10 | 1.19 | 0.64 | 0.01 | 1.13 | 1.56 | 0.08 | 0.56 | 1.33 |
| 4.85 | 0.41 | 0.81 | 1.30 | 0.75 | 0 | 0.86 | 1.47 | 0.05 | 0.44 | 1.17 |
| 4.95 | 0.59 | 0.64 | 1.33 | 0.80 | 0 | 1.01 | 1.62 | 0.01 | 0.49 | 1.14 |
| 5.05 | 0.82 | 0.52 | 1.19 | 0.85 | 0 | 1.11 | 1.44 | 0.10 | 0.41 | 1.18 |
| 5.15 | 1.00 | 0.53 | 0.94 | 0.88 | 0 | 1.23 | 1.50 | 0.26 | 0.35 | 1.27 |
| 5.25 | 1.16 | 0.61 | 0.83 | 0.85 | 0 | 1.14 | 1.37 | 0.88 | 0.31 | 1.40 |
| 5.35 | 1.23 | 0.73 | 0.86 | 0.86 | 0 | 0.91 | 1.12 | 1.77 | 0.40 | 1.38 |
| 5.45 | 1.25 | 0.88 | 1.06 | 0.79 | 0 | 0.86 | 1.00 | 2.57 | 0.52 | 1.28 |
| 5.55 | 1.10 | 1.12 | 1.25 | 0.76 | 0 | 0.69 | 0.82 | 3.20 | 0.51 | 1.58 |
| 5.65 | 0.99 | 1.37 | 1.53 | 0.77 | 0 | 0.56 | 0.76 | 2.93 | 0.64 | 1.48 |
| 5.75 | 0.87 | 1.58 | 1.65 | 0.79 | 0.01 | 0.43 | 0.66 | 2.57 | 0.79 | 1.39 |
| 5.85 | 0.76 | 1.68 | 1.73 | 0.91 | 0.01 | 0.30 | 0.67 | 1.88 | 0.86 | 1.29 |
| 5.95 | 0.83 | 1.61 | 2.00 | 0.97 | 0.03 | 0.22 | 0.58 | 1.26 | 0.97 | 1.33 |

At 1375 K:

| r (Å) | S–S | S–Sn | S–Gd | S–Tl | Sn–Sn | Sn–Gd | Sn–Tl | Gd–Gd | Gd–Tl | Tl–Tl |
| --- | --- | --- | --- | --- | --- | --- | --- | --- | --- | --- |
| 2.05 | 0.01 | 0.01 | 0 | 0 | 0 | 0 | 0 | 0 | 0 | 0 |
| 2.15 | 0.01 | 0.12 | 0 | 0 | 0 | 0 | 0 | 0 | 0 | 0 |
| 2.25 | 0 | 1.69 | 0 | 0 | 0 | 0 | 0 | 0 | 0 | 0 |
| 2.35 | 0 | 4.82 | 0.01 | 0 | 0 | 0 | 0 | 0 | 0 | 0 |
| 2.45 | 0 | 7.05 | 0.25 | 0.07 | 0 | 0 | 0 | 0 | 0 | 0 |
| 2.55 | 0.01 | 5.87 | 1.56 | 0.23 | 0 | 0 | 0 | 0 | 0 | 0 |
| 2.65 | 0.01 | 3.79 | 3.67 | 0.56 | 0 | 0 | 0 | 0 | 0 | 0.03 |
| 2.75 | 0.05 | 2.26 | 5.78 | 1.04 | 0 | 0 | 0.01 | 0 | 0 | 0.07 |
| 2.85 | 0.12 | 1.07 | 6.33 | 1.49 | 0 | 0 | 0 | 0 | 0 | 0.22 |
| 2.95 | 0.30 | 0.63 | 5.42 | 1.86 | 0.02 | 0 | 0.01 | 0 | 0 | 0.50 |
| 3.05 | 0.55 | 0.36 | 3.90 | 1.96 | 0 | 0.01 | 0.02 | 0 | 0 | 0.99 |
| 3.15 | 1.01 | 0.19 | 2.45 | 1.92 | 0.05 | 0 | 0.05 | 0 | 0 | 1.80 |
| 3.25 | 1.49 | 0.16 | 1.56 | 1.76 | 0.14 | 0 | 0.10 | 0.02 | 0 | 1.73 |
| 3.35 | 1.96 | 0.16 | 0.98 | 1.61 | 0.26 | 0.02 | 0.14 | 0.06 | 0.02 | 2.35 |
| 3.45 | 2.42 | 0.16 | 0.58 | 1.54 | 0.47 | 0.04 | 0.48 | 0.45 | 0.01 | 2.46 |
| 3.55 | 2.56 | 0.19 | 0.38 | 1.33 | 1.17 | 0.08 | 0.64 | 0.99 | 0.03 | 2.49 |
| 3.65 | 2.68 | 0.25 | 0.32 | 1.08 | 2.12 | 0.26 | 1.00 | 2.45 | 0.01 | 2.65 |
| 3.75 | 2.63 | 0.23 | 0.21 | 0.93 | 2.94 | 0.65 | 1.55 | 4.61 | 0.01 | 2.40 |
| 3.85 | 2.42 | 0.34 | 0.19 | 0.76 | 3.46 | 1.34 | 1.75 | 6.17 | 0.09 | 2.69 |
| 3.95 | 2.06 | 0.45 | 0.20 | 0.65 | 3.27 | 2.65 | 2.07 | 5.70 | 0.17 | 2.78 |
| 4.05 | 1.58 | 0.59 | 0.15 | 0.62 | 2.25 | 3.46 | 2.23 | 5.06 | 0.22 | 2.28 |
| 4.15 | 1.15 | 0.74 | 0.19 | 0.56 | 1.38 | 4.50 | 2.11 | 3.50 | 0.21 | 2.05 |
| 4.25 | 0.77 | 0.91 | 0.22 | 0.50 | 0.67 | 4.88 | 2.17 | 2.70 | 0.40 | 2.07 |
| 4.35 | 0.52 | 1.06 | 0.24 | 0.52 | 0.37 | 4.39 | 2.24 | 1.58 | 0.40 | 2.05 |
| 4.45 | 0.36 | 1.11 | 0.35 | 0.47 | 0.11 | 3.51 | 1.95 | 1.10 | 0.49 | 1.69 |
| 4.55 | 0.27 | 1.18 | 0.53 | 0.53 | 0.06 | 2.78 | 1.86 | 0.52 | 0.52 | 1.70 |
| 4.65 | 0.30 | 1.18 | 0.83 | 0.56 | 0.05 | 1.82 | 1.74 | 0.38 | 0.47 | 1.19 |
| 4.75 | 0.30 | 1.00 | 1.05 | 0.61 | 0.02 | 1.19 | 1.75 | 0.15 | 0.44 | 1.32 |
| 4.85 | 0.44 | 0.92 | 1.19 | 0.69 | 0 | 1.03 | 1.61 | 0.08 | 0.50 | 1.26 |
| 4.95 | 0.59 | 0.73 | 1.25 | 0.76 | 0.01 | 1.19 | 1.55 | 0.07 | 0.49 | 1.22 |
| 5.05 | 0.78 | 0.59 | 1.22 | 0.82 | 0 | 1.18 | 1.46 | 0.14 | 0.36 | 1.27 |
| 5.15 | 0.99 | 0.64 | 1.06 | 0.87 | 0.01 | 1.18 | 1.37 | 0.33 | 0.42 | 1.26 |
| 5.25 | 1.13 | 0.67 | 0.99 | 0.84 | 0.01 | 0.94 | 1.21 | 0.86 | 0.40 | 1.28 |
| 5.35 | 1.17 | 0.76 | 1.03 | 0.84 | 0.01 | 0.81 | 1.11 | 1.51 | 0.49 | 1.34 |
| 5.45 | 1.21 | 0.94 | 1.09 | 0.80 | 0 | 0.86 | 1.03 | 2.37 | 0.57 | 1.31 |
| 5.55 | 1.15 | 1.16 | 1.30 | 0.80 | 0.01 | 0.63 | 1.02 | 2.89 | 0.57 | 1.31 |
| 5.65 | 1.01 | 1.35 | 1.39 | 0.86 | 0.01 | 0.50 | 0.78 | 2.89 | 0.70 | 1.22 |
| 5.75 | 0.94 | 1.45 | 1.58 | 0.92 | 0.01 | 0.46 | 0.69 | 2.44 | 0.68 | 1.28 |
| 5.85 | 0.86 | 1.55 | 1.68 | 0.95 | 0.02 | 0.36 | 0.68 | 1.89 | 0.82 | 1.24 |
| 5.95 | 0.86 | 1.54 | 1.83 | 1.00 | 0.04 | 0.25 | 0.66 | 1.48 | 0.91 | 1.22 |

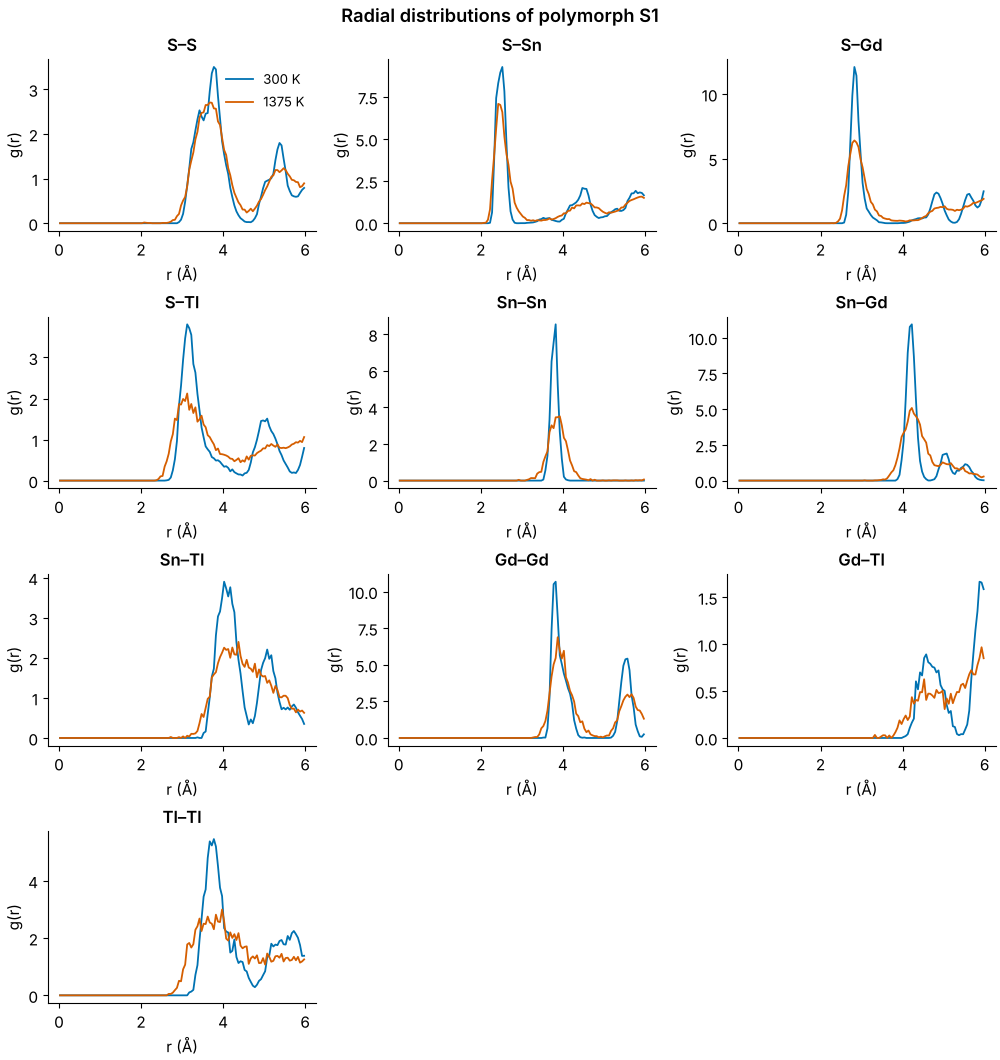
The radial distribution of each pair of elements in polymorph S1, at 300 and 1375 K.

The number of neighbours is the integral of 4πr²ρ g(r) out to the minimum after the first peak, on the finer steps. A peak under 0.8 doesn't count, and a pair is left out unless g(r), smoothed, then falls to under 1 and under 0.6 of the peak within the range gathered.

| T (K) | Pair | Peak (Å) | Height | Minimum (Å) | Of the second round the first | Of the first round the second |
| --- | --- | --- | --- | --- | --- | --- |
| 300 | S–S | 3.78 | 3.5 | 4.65 | 9.99 | 9.99 |
| 575 | S–S | 3.73 | 3.2 | 4.65 | 9.94 | 9.94 |
| 850 | S–S | 3.73 | 3.0 | 4.65 | 9.86 | 9.86 |
| 1100 | S–S | 3.58 | 2.9 | 4.65 | 9.80 | 9.80 |
| 1375 | S–S | 3.68 | 2.7 | 4.60 | 9.63 | 9.63 |
| 300 | S–Sn | 2.53 | 9.3 | 3.00 | 1.25 | 5.00 |
| 575 | S–Sn | 2.48 | 8.8 | 3.10 | 1.25 | 5.01 |
| 850 | S–Sn | 2.48 | 8.0 | 3.15 | 1.26 | 5.03 |
| 1100 | S–Sn | 2.48 | 8.0 | 3.25 | 1.27 | 5.08 |
| 1375 | S–Sn | 2.43 | 7.1 | 3.35 | 1.28 | 5.13 |
| 300 | S–Gd | 2.83 | 12.1 | 3.75 | 2.00 | 8.00 |
| 575 | S–Gd | 2.83 | 9.5 | 3.80 | 2.00 | 8.01 |
| 850 | S–Gd | 2.83 | 8.0 | 3.75 | 2.00 | 8.02 |
| 1100 | S–Gd | 2.83 | 6.8 | 3.90 | 2.03 | 8.11 |
| 1375 | S–Gd | 2.83 | 6.4 | 4.10 | 2.08 | 8.34 |
| 300 | S–Tl | 3.12 | 3.8 | 4.45 | 1.74 | 6.95 |
| 575 | S–Tl | 3.12 | 2.9 | 4.35 | 1.70 | 6.80 |
| 850 | S–Tl | 3.08 | 2.7 | 4.40 | 1.71 | 6.85 |
| 1100 | S–Tl | 3.23 | 2.2 | 4.30 | 1.64 | 6.56 |
| 1375 | S–Tl | 3.12 | 2.1 | 4.45 | 1.72 | 6.87 |
| 300 | Sn–Sn | 3.83 | 8.5 | 4.30 | 2.00 | 2.00 |
| 575 | Sn–Sn | 3.78 | 6.3 | 4.45 | 2.00 | 2.00 |
| 850 | Sn–Sn | 3.78 | 4.7 | 4.50 | 2.00 | 2.00 |
| 1100 | Sn–Sn | 3.93 | 3.8 | 4.95 | 2.00 | 2.00 |
| 1375 | Sn–Sn | 3.93 | 3.5 | 5.50 | 2.00 | 2.00 |
| 300 | Sn–Gd | 4.23 | 10.9 | 4.70 | 4.00 | 4.00 |
| 575 | Sn–Gd | 4.23 | 8.4 | 4.70 | 4.01 | 4.01 |
| 850 | Sn–Gd | 4.28 | 6.9 | 4.75 | 4.02 | 4.02 |
| 300 | Sn–Tl | 4.03 | 3.9 | 4.70 | 3.01 | 3.01 |
| 300 | Gd–Gd | 3.83 | 10.7 | 4.70 | 4.00 | 4.00 |
| 575 | Gd–Gd | 3.78 | 8.5 | 4.85 | 4.00 | 4.00 |
| 850 | Gd–Gd | 3.83 | 8.2 | 4.90 | 4.00 | 4.00 |
| 1100 | Gd–Gd | 3.88 | 6.7 | 4.95 | 4.00 | 4.00 |
| 1375 | Gd–Gd | 3.88 | 6.9 | 4.95 | 3.99 | 3.99 |
| 300 | Gd–Tl | 4.58 | 0.9 | 5.45 | 1.00 | 1.00 |
| 300 | Tl–Tl | 3.78 | 5.5 | 4.80 | 4.02 | 4.02 |
| 575 | Tl–Tl | 3.68 | 4.6 | 4.95 | 4.32 | 4.32 |
| 850 | Tl–Tl | 3.73 | 3.8 | 4.85 | 4.16 | 4.16 |

### Vibrational spectra

Each element's spectrum is the power of the Fourier transform of its velocities, in overlapping windows of 4 ps, with the frequencies corrected for the time step. For comparison the 672 harmonic modes of the same box were found at 0 K by finite displacements, up to 11.7 THz, and none is imaginary beyond 0.3i THz. The difference between the two is from expansion and anharmonic motion.

The spectrum of S in 1/THz, smoothed by a Gaussian of σ = 0.15 THz, up to 13.4 THz and without the empty rows:

| THz | Harmonic | 300 K | 575 K | 850 K | 1100 K | 1375 K |
| --- | --- | --- | --- | --- | --- | --- |
| 0.12 | 0.003 | 0.000 | 0.001 | 0.001 | 0.001 | 0.002 |
| 0.38 | 0.002 | 0.002 | 0.005 | 0.005 | 0.005 | 0.007 |
| 0.62 | 0.008 | 0.007 | 0.012 | 0.011 | 0.013 | 0.015 |
| 0.88 | 0.013 | 0.013 | 0.016 | 0.017 | 0.021 | 0.021 |
| 1.12 | 0.016 | 0.017 | 0.020 | 0.022 | 0.028 | 0.027 |
| 1.38 | 0.018 | 0.019 | 0.023 | 0.025 | 0.033 | 0.032 |
| 1.62 | 0.014 | 0.023 | 0.029 | 0.032 | 0.040 | 0.040 |
| 1.88 | 0.020 | 0.034 | 0.042 | 0.043 | 0.048 | 0.048 |
| 2.12 | 0.039 | 0.045 | 0.052 | 0.050 | 0.054 | 0.055 |
| 2.38 | 0.046 | 0.051 | 0.058 | 0.056 | 0.057 | 0.060 |
| 2.62 | 0.056 | 0.057 | 0.063 | 0.063 | 0.062 | 0.065 |
| 2.88 | 0.046 | 0.067 | 0.071 | 0.069 | 0.068 | 0.068 |
| 3.12 | 0.063 | 0.079 | 0.078 | 0.072 | 0.071 | 0.072 |
| 3.38 | 0.101 | 0.079 | 0.074 | 0.068 | 0.072 | 0.076 |
| 3.62 | 0.088 | 0.073 | 0.069 | 0.068 | 0.075 | 0.082 |
| 3.88 | 0.066 | 0.076 | 0.074 | 0.075 | 0.084 | 0.086 |
| 4.12 | 0.088 | 0.083 | 0.084 | 0.080 | 0.090 | 0.089 |
| 4.38 | 0.105 | 0.086 | 0.092 | 0.083 | 0.095 | 0.095 |
| 4.62 | 0.103 | 0.085 | 0.091 | 0.088 | 0.101 | 0.106 |
| 4.88 | 0.083 | 0.082 | 0.092 | 0.097 | 0.108 | 0.115 |
| 5.12 | 0.097 | 0.081 | 0.097 | 0.104 | 0.117 | 0.122 |
| 5.38 | 0.064 | 0.085 | 0.098 | 0.113 | 0.124 | 0.126 |
| 5.62 | 0.087 | 0.091 | 0.101 | 0.124 | 0.128 | 0.128 |
| 5.88 | 0.054 | 0.112 | 0.112 | 0.130 | 0.132 | 0.131 |
| 6.12 | 0.130 | 0.139 | 0.127 | 0.130 | 0.130 | 0.136 |
| 6.38 | 0.149 | 0.143 | 0.136 | 0.129 | 0.126 | 0.137 |
| 6.62 | 0.154 | 0.136 | 0.134 | 0.130 | 0.128 | 0.135 |
| 6.88 | 0.108 | 0.134 | 0.136 | 0.133 | 0.131 | 0.135 |
| 7.12 | 0.141 | 0.138 | 0.142 | 0.137 | 0.133 | 0.135 |
| 7.38 | 0.164 | 0.132 | 0.143 | 0.142 | 0.137 | 0.136 |
| 7.62 | 0.132 | 0.125 | 0.133 | 0.142 | 0.137 | 0.134 |
| 7.88 | 0.135 | 0.135 | 0.126 | 0.138 | 0.133 | 0.135 |
| 8.12 | 0.151 | 0.136 | 0.131 | 0.136 | 0.137 | 0.139 |
| 8.38 | 0.129 | 0.137 | 0.134 | 0.139 | 0.144 | 0.139 |
| 8.62 | 0.135 | 0.144 | 0.135 | 0.143 | 0.146 | 0.133 |
| 8.88 | 0.152 | 0.144 | 0.144 | 0.143 | 0.141 | 0.129 |
| 9.12 | 0.124 | 0.152 | 0.147 | 0.140 | 0.130 | 0.120 |
| 9.38 | 0.152 | 0.145 | 0.136 | 0.135 | 0.110 | 0.103 |
| 9.62 | 0.121 | 0.146 | 0.131 | 0.118 | 0.091 | 0.084 |
| 9.88 | 0.166 | 0.154 | 0.113 | 0.092 | 0.078 | 0.071 |
| 10.12 | 0.157 | 0.105 | 0.080 | 0.078 | 0.071 | 0.062 |
| 10.38 | 0.052 | 0.059 | 0.068 | 0.071 | 0.061 | 0.053 |
| 10.62 | 0.057 | 0.058 | 0.068 | 0.060 | 0.046 | 0.042 |
| 10.88 | 0.056 | 0.063 | 0.058 | 0.044 | 0.032 | 0.030 |
| 11.12 | 0.062 | 0.051 | 0.038 | 0.028 | 0.023 | 0.022 |
| 11.38 | 0.058 | 0.029 | 0.021 | 0.017 | 0.016 | 0.017 |
| 11.62 | 0.026 | 0.013 | 0.012 | 0.012 | 0.012 | 0.013 |
| 11.88 | 0.006 | 0.006 | 0.007 | 0.009 | 0.009 | 0.010 |
| 12.12 | 0.000 | 0.003 | 0.005 | 0.007 | 0.007 | 0.009 |
| 12.38 | 0.000 | 0.003 | 0.004 | 0.005 | 0.006 | 0.007 |
| 12.62 | 0.000 | 0.002 | 0.003 | 0.004 | 0.005 | 0.006 |
| 12.88 | 0.000 | 0.002 | 0.003 | 0.004 | 0.004 | 0.005 |
| 13.12 | 0.000 | 0.001 | 0.002 | 0.003 | 0.004 | 0.004 |
| 13.38 | 0.000 | 0.001 | 0.002 | 0.003 | 0.003 | 0.004 |

The spectrum of Sn in 1/THz, smoothed by a Gaussian of σ = 0.15 THz, up to 13.4 THz and without the empty rows:

| THz | Harmonic | 300 K | 575 K | 850 K | 1100 K | 1375 K |
| --- | --- | --- | --- | --- | --- | --- |
| 0.12 | 0.012 | 0.001 | 0.004 | 0.003 | 0.004 | 0.007 |
| 0.38 | 0.007 | 0.008 | 0.020 | 0.016 | 0.019 | 0.026 |
| 0.62 | 0.031 | 0.030 | 0.044 | 0.042 | 0.048 | 0.058 |
| 0.88 | 0.052 | 0.059 | 0.066 | 0.074 | 0.089 | 0.093 |
| 1.12 | 0.076 | 0.090 | 0.092 | 0.102 | 0.125 | 0.123 |
| 1.38 | 0.115 | 0.117 | 0.113 | 0.118 | 0.154 | 0.153 |
| 1.62 | 0.100 | 0.143 | 0.153 | 0.155 | 0.200 | 0.202 |
| 1.88 | 0.139 | 0.208 | 0.236 | 0.226 | 0.272 | 0.258 |
| 2.12 | 0.278 | 0.282 | 0.316 | 0.287 | 0.310 | 0.288 |
| 2.38 | 0.375 | 0.306 | 0.334 | 0.308 | 0.283 | 0.285 |
| 2.62 | 0.376 | 0.303 | 0.299 | 0.297 | 0.265 | 0.269 |
| 2.88 | 0.266 | 0.290 | 0.260 | 0.284 | 0.259 | 0.249 |
| 3.12 | 0.274 | 0.243 | 0.231 | 0.254 | 0.223 | 0.221 |
| 3.38 | 0.173 | 0.178 | 0.191 | 0.196 | 0.189 | 0.192 |
| 3.62 | 0.135 | 0.164 | 0.174 | 0.169 | 0.169 | 0.167 |
| 3.88 | 0.170 | 0.195 | 0.172 | 0.151 | 0.138 | 0.133 |
| 4.12 | 0.170 | 0.160 | 0.134 | 0.108 | 0.105 | 0.102 |
| 4.38 | 0.084 | 0.087 | 0.089 | 0.080 | 0.087 | 0.088 |
| 4.62 | 0.070 | 0.067 | 0.075 | 0.078 | 0.072 | 0.075 |
| 4.88 | 0.087 | 0.073 | 0.069 | 0.073 | 0.056 | 0.057 |
| 5.12 | 0.082 | 0.056 | 0.050 | 0.052 | 0.044 | 0.045 |
| 5.38 | 0.023 | 0.031 | 0.031 | 0.035 | 0.035 | 0.039 |
| 5.62 | 0.020 | 0.021 | 0.023 | 0.030 | 0.031 | 0.034 |
| 5.88 | 0.009 | 0.020 | 0.021 | 0.030 | 0.029 | 0.032 |
| 6.12 | 0.019 | 0.023 | 0.023 | 0.027 | 0.028 | 0.030 |
| 6.38 | 0.024 | 0.025 | 0.024 | 0.023 | 0.025 | 0.028 |
| 6.62 | 0.025 | 0.024 | 0.021 | 0.022 | 0.022 | 0.027 |
| 6.88 | 0.018 | 0.022 | 0.019 | 0.021 | 0.022 | 0.027 |
| 7.12 | 0.020 | 0.020 | 0.020 | 0.023 | 0.024 | 0.029 |
| 7.38 | 0.020 | 0.018 | 0.022 | 0.026 | 0.026 | 0.030 |
| 7.62 | 0.016 | 0.021 | 0.025 | 0.029 | 0.028 | 0.031 |
| 7.88 | 0.023 | 0.029 | 0.027 | 0.031 | 0.031 | 0.035 |
| 8.12 | 0.037 | 0.031 | 0.028 | 0.034 | 0.038 | 0.041 |
| 8.38 | 0.029 | 0.031 | 0.030 | 0.040 | 0.045 | 0.045 |
| 8.62 | 0.028 | 0.038 | 0.038 | 0.050 | 0.050 | 0.048 |
| 8.88 | 0.041 | 0.051 | 0.052 | 0.054 | 0.051 | 0.049 |
| 9.12 | 0.055 | 0.065 | 0.058 | 0.052 | 0.049 | 0.048 |
| 9.38 | 0.076 | 0.061 | 0.051 | 0.050 | 0.046 | 0.043 |
| 9.62 | 0.056 | 0.055 | 0.048 | 0.046 | 0.043 | 0.039 |
| 9.88 | 0.054 | 0.064 | 0.046 | 0.044 | 0.043 | 0.038 |
| 10.12 | 0.061 | 0.051 | 0.040 | 0.047 | 0.044 | 0.038 |
| 10.38 | 0.028 | 0.038 | 0.044 | 0.049 | 0.041 | 0.036 |
| 10.62 | 0.047 | 0.045 | 0.050 | 0.045 | 0.032 | 0.029 |
| 10.88 | 0.049 | 0.051 | 0.045 | 0.034 | 0.022 | 0.020 |
| 11.12 | 0.054 | 0.042 | 0.030 | 0.021 | 0.015 | 0.014 |
| 11.38 | 0.050 | 0.025 | 0.017 | 0.012 | 0.010 | 0.010 |
| 11.62 | 0.028 | 0.011 | 0.008 | 0.008 | 0.007 | 0.007 |
| 11.88 | 0.007 | 0.004 | 0.005 | 0.006 | 0.006 | 0.006 |
| 12.12 | 0.000 | 0.002 | 0.003 | 0.004 | 0.004 | 0.005 |
| 12.38 | 0.000 | 0.002 | 0.003 | 0.003 | 0.003 | 0.004 |
| 12.62 | 0.000 | 0.001 | 0.002 | 0.003 | 0.003 | 0.003 |
| 12.88 | 0.000 | 0.001 | 0.002 | 0.002 | 0.002 | 0.003 |
| 13.12 | 0.000 | 0.001 | 0.001 | 0.002 | 0.002 | 0.002 |
| 13.38 | 0.000 | 0.001 | 0.001 | 0.002 | 0.002 | 0.002 |

The spectrum of Gd in 1/THz, smoothed by a Gaussian of σ = 0.15 THz, up to 13.4 THz and without the empty rows:

| THz | Harmonic | 300 K | 575 K | 850 K | 1100 K | 1375 K |
| --- | --- | --- | --- | --- | --- | --- |
| 0.12 | 0.016 | 0.000 | 0.001 | 0.001 | 0.002 | 0.004 |
| 0.38 | 0.003 | 0.003 | 0.007 | 0.007 | 0.010 | 0.014 |
| 0.62 | 0.011 | 0.013 | 0.018 | 0.020 | 0.026 | 0.031 |
| 0.88 | 0.022 | 0.026 | 0.030 | 0.036 | 0.046 | 0.053 |
| 1.12 | 0.036 | 0.035 | 0.043 | 0.052 | 0.076 | 0.087 |
| 1.38 | 0.045 | 0.053 | 0.071 | 0.085 | 0.129 | 0.142 |
| 1.62 | 0.067 | 0.118 | 0.141 | 0.161 | 0.214 | 0.221 |
| 1.88 | 0.173 | 0.218 | 0.241 | 0.258 | 0.299 | 0.308 |
| 2.12 | 0.286 | 0.292 | 0.326 | 0.351 | 0.382 | 0.381 |
| 2.38 | 0.326 | 0.392 | 0.405 | 0.436 | 0.438 | 0.399 |
| 2.62 | 0.466 | 0.498 | 0.446 | 0.438 | 0.392 | 0.344 |
| 2.88 | 0.486 | 0.456 | 0.371 | 0.336 | 0.304 | 0.295 |
| 3.12 | 0.310 | 0.314 | 0.290 | 0.267 | 0.270 | 0.295 |
| 3.38 | 0.221 | 0.255 | 0.280 | 0.266 | 0.257 | 0.285 |
| 3.62 | 0.277 | 0.266 | 0.267 | 0.262 | 0.231 | 0.244 |
| 3.88 | 0.290 | 0.235 | 0.230 | 0.226 | 0.187 | 0.183 |
| 4.12 | 0.222 | 0.160 | 0.162 | 0.151 | 0.130 | 0.120 |
| 4.38 | 0.112 | 0.098 | 0.099 | 0.088 | 0.092 | 0.088 |
| 4.62 | 0.098 | 0.067 | 0.071 | 0.069 | 0.071 | 0.071 |
| 4.88 | 0.050 | 0.058 | 0.074 | 0.068 | 0.060 | 0.056 |
| 5.12 | 0.069 | 0.060 | 0.076 | 0.061 | 0.051 | 0.045 |
| 5.38 | 0.066 | 0.054 | 0.051 | 0.044 | 0.039 | 0.037 |
| 5.62 | 0.042 | 0.037 | 0.030 | 0.033 | 0.032 | 0.031 |
| 5.88 | 0.016 | 0.028 | 0.025 | 0.030 | 0.029 | 0.028 |
| 6.12 | 0.024 | 0.030 | 0.028 | 0.029 | 0.026 | 0.026 |
| 6.38 | 0.034 | 0.033 | 0.029 | 0.026 | 0.022 | 0.024 |
| 6.62 | 0.045 | 0.031 | 0.025 | 0.023 | 0.020 | 0.021 |
| 6.88 | 0.027 | 0.025 | 0.022 | 0.021 | 0.018 | 0.018 |
| 7.12 | 0.021 | 0.023 | 0.020 | 0.019 | 0.017 | 0.017 |
| 7.38 | 0.026 | 0.019 | 0.017 | 0.017 | 0.015 | 0.015 |
| 7.62 | 0.018 | 0.015 | 0.014 | 0.015 | 0.014 | 0.014 |
| 7.88 | 0.016 | 0.014 | 0.012 | 0.013 | 0.012 | 0.013 |
| 8.12 | 0.016 | 0.012 | 0.011 | 0.012 | 0.011 | 0.011 |
| 8.38 | 0.010 | 0.010 | 0.010 | 0.011 | 0.010 | 0.010 |
| 8.62 | 0.009 | 0.010 | 0.009 | 0.009 | 0.009 | 0.008 |
| 8.88 | 0.010 | 0.009 | 0.007 | 0.008 | 0.007 | 0.007 |
| 9.12 | 0.006 | 0.006 | 0.005 | 0.006 | 0.006 | 0.006 |
| 9.38 | 0.004 | 0.004 | 0.004 | 0.005 | 0.005 | 0.005 |
| 9.62 | 0.002 | 0.003 | 0.004 | 0.005 | 0.004 | 0.005 |
| 9.88 | 0.003 | 0.003 | 0.003 | 0.004 | 0.004 | 0.004 |
| 10.12 | 0.003 | 0.002 | 0.003 | 0.003 | 0.003 | 0.004 |
| 10.38 | 0.001 | 0.001 | 0.002 | 0.002 | 0.003 | 0.003 |
| 10.62 | 0.000 | 0.001 | 0.002 | 0.002 | 0.002 | 0.002 |
| 10.88 | 0.000 | 0.001 | 0.001 | 0.002 | 0.002 | 0.002 |
| 11.12 | 0.000 | 0.001 | 0.001 | 0.001 | 0.002 | 0.002 |
| 11.38 | 0.000 | 0.001 | 0.001 | 0.001 | 0.002 | 0.002 |
| 11.62 | 0.000 | 0.000 | 0.001 | 0.001 | 0.001 | 0.001 |
| 11.88 | 0.000 | 0.000 | 0.001 | 0.001 | 0.001 | 0.001 |
| 12.12 | 0.000 | 0.000 | 0.001 | 0.001 | 0.001 | 0.001 |
| 12.38 | 0.000 | 0.000 | 0.000 | 0.001 | 0.001 | 0.001 |
| 12.62 | 0.000 | 0.000 | 0.000 | 0.001 | 0.001 | 0.001 |
| 12.88 | 0.000 | 0.000 | 0.000 | 0.001 | 0.001 | 0.001 |
| 13.12 | 0.000 | 0.000 | 0.000 | 0.001 | 0.001 | 0.001 |
| 13.38 | 0.000 | 0.000 | 0.000 | 0.000 | 0.001 | 0.001 |

The spectrum of Tl in 1/THz, smoothed by a Gaussian of σ = 0.15 THz, up to 13.4 THz and without the empty rows:

| THz | Harmonic | 300 K | 575 K | 850 K | 1100 K | 1375 K |
| --- | --- | --- | --- | --- | --- | --- |
| 0.12 | 0.022 | 0.012 | 0.032 | 0.041 | 0.058 | 0.097 |
| 0.38 | 0.045 | 0.097 | 0.200 | 0.221 | 0.276 | 0.303 |
| 0.62 | 0.304 | 0.376 | 0.502 | 0.547 | 0.629 | 0.617 |
| 0.88 | 0.731 | 0.734 | 0.775 | 0.837 | 0.873 | 0.813 |
| 1.12 | 0.993 | 0.964 | 0.903 | 0.877 | 0.794 | 0.735 |
| 1.38 | 0.982 | 0.825 | 0.680 | 0.583 | 0.484 | 0.480 |
| 1.62 | 0.408 | 0.397 | 0.316 | 0.277 | 0.250 | 0.269 |
| 1.88 | 0.086 | 0.148 | 0.159 | 0.163 | 0.162 | 0.167 |
| 2.12 | 0.080 | 0.112 | 0.115 | 0.117 | 0.121 | 0.118 |
| 2.38 | 0.100 | 0.101 | 0.091 | 0.086 | 0.087 | 0.087 |
| 2.62 | 0.097 | 0.074 | 0.065 | 0.062 | 0.059 | 0.063 |
| 2.88 | 0.036 | 0.042 | 0.040 | 0.042 | 0.041 | 0.046 |
| 3.12 | 0.015 | 0.023 | 0.025 | 0.029 | 0.030 | 0.033 |
| 3.38 | 0.014 | 0.015 | 0.017 | 0.020 | 0.022 | 0.025 |
| 3.62 | 0.011 | 0.012 | 0.013 | 0.014 | 0.018 | 0.020 |
| 3.88 | 0.007 | 0.011 | 0.011 | 0.012 | 0.014 | 0.016 |
| 4.12 | 0.011 | 0.010 | 0.008 | 0.010 | 0.011 | 0.012 |
| 4.38 | 0.009 | 0.007 | 0.007 | 0.007 | 0.008 | 0.009 |
| 4.62 | 0.006 | 0.006 | 0.005 | 0.006 | 0.007 | 0.008 |
| 4.88 | 0.005 | 0.005 | 0.004 | 0.005 | 0.006 | 0.006 |
| 5.12 | 0.004 | 0.004 | 0.004 | 0.004 | 0.005 | 0.005 |
| 5.38 | 0.002 | 0.003 | 0.003 | 0.004 | 0.004 | 0.005 |
| 5.62 | 0.002 | 0.003 | 0.003 | 0.003 | 0.003 | 0.004 |
| 5.88 | 0.001 | 0.002 | 0.002 | 0.003 | 0.003 | 0.004 |
| 6.12 | 0.002 | 0.002 | 0.002 | 0.002 | 0.003 | 0.003 |
| 6.38 | 0.001 | 0.002 | 0.002 | 0.002 | 0.002 | 0.003 |
| 6.62 | 0.001 | 0.001 | 0.001 | 0.002 | 0.002 | 0.003 |
| 6.88 | 0.000 | 0.001 | 0.001 | 0.001 | 0.002 | 0.002 |
| 7.12 | 0.000 | 0.001 | 0.001 | 0.001 | 0.002 | 0.002 |
| 7.38 | 0.000 | 0.001 | 0.001 | 0.001 | 0.001 | 0.002 |
| 7.62 | 0.000 | 0.001 | 0.001 | 0.001 | 0.001 | 0.001 |
| 7.88 | 0.000 | 0.001 | 0.001 | 0.001 | 0.001 | 0.001 |
| 8.12 | 0.000 | 0.000 | 0.001 | 0.001 | 0.001 | 0.001 |
| 8.38 | 0.000 | 0.000 | 0.000 | 0.001 | 0.001 | 0.001 |
| 8.62 | 0.000 | 0.000 | 0.000 | 0.001 | 0.001 | 0.001 |
| 8.88 | 0.000 | 0.000 | 0.000 | 0.001 | 0.001 | 0.001 |
| 9.12 | 0.000 | 0.000 | 0.000 | 0.001 | 0.001 | 0.001 |
| 9.38 | 0.000 | 0.000 | 0.000 | 0.001 | 0.001 | 0.001 |
| 9.62 | 0.000 | 0.000 | 0.000 | 0.000 | 0.001 | 0.001 |

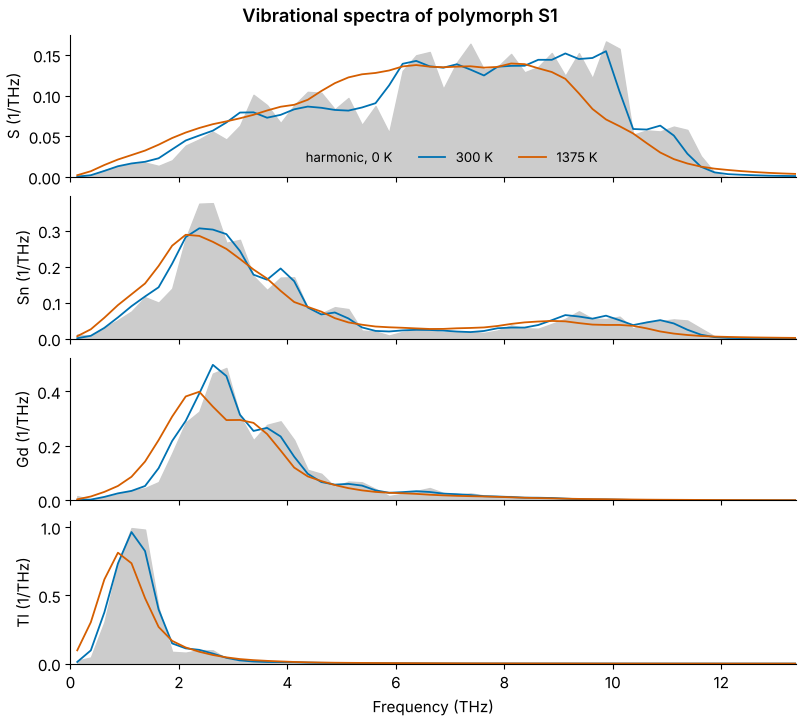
Each element's vibrational spectrum in polymorph S1, from its velocities at 300 and 1375 K, over the harmonic spectrum of the same box at 0 K (grey). Each curve has an area of 1.

Each element's mean frequency is the first moment of its spectrum before smoothing, from 0.2 THz to a quarter above the highest harmonic mode. Broad tails count in it, so it can rise while the peaks fall. The table has it in THz, with the error from the scatter between parts of the run, and its change from the harmonic one.

| Element | Harmonic | 300 K | 575 K | 850 K | 1100 K | 1375 K |
| --- | --- | --- | --- | --- | --- | --- |
| S | 7.02 | 6.93 ± 0.04 (−1.3%) | 6.77 ± 0.02 (−3.6%) | 6.73 ± 0.03 (−4.2%) | 6.54 ± 0.02 (−6.9%) | 6.46 ± 0.02 (−8.0%) |
| Sn | 4.29 | 4.24 ± 0.08 (−1.2%) | 4.07 ± 0.05 (−5.1%) | 4.10 ± 0.06 (−4.6%) | 3.93 ± 0.02 (−8.4%) | 3.92 ± 0.02 (−8.7%) |
| Gd | 3.39 | 3.31 ± 0.03 (−2.6%) | 3.26 ± 0.01 (−3.8%) | 3.22 ± 0.03 (−5.0%) | 3.10 ± 0.03 (−8.6%) | 3.09 ± 0.01 (−8.9%) |
| Tl | 1.33 | 1.34 ± 0.01 (+0.6%) | 1.27 ± 0.01 (−4.2%) | 1.26 ± 0.01 (−4.8%) | 1.24 ± 0.01 (−6.4%) | 1.26 ± 0.02 (−4.8%) |

In the heating the potential warned, for 25% of the configurations, that its answers are less reliable.

In the runs beside the melt the potential warned, for 95% of the configurations, that its answers are less reliable.

## The melt of GdTlSnS4

Classical molecular dynamics of the melt in a learned interatomic potential, with diffusion from mean squared displacements and viscosity from the Green–Kubo relation. A melt has no memory of a polymorph, so this holds for the composition. The box holds 224 atoms for 82 ps, so the melt cannot part into two liquids or lose a gas as a real one might, and diffusion in so small a box is somewhat too slow. The nuclei are classical, and the potential has no explicit electrons.

A box of 224 atoms was melted at 2150 K and drawn out into a cube. Copies were run at 1.05, 1.2 and 1.35 times 1500 K, from which a slab of polymorph S1 showed signs of melting beside its melt in the runs on the crystal. The melting point may lie well below that. Each settled for 12 ps and was measured for 20 ps at zero pressure, and then ran for 50 ps at its mean volume with a weak thermostat. The time step was 3 fs.

A run is left out if it swelled to over 2.5 times the volume of the crystal at rest, as when something boils off, or if its volume drifted steadily by over 6% from the first three tenths of the measured stretch to the last three. So is any run hotter than one that swelled.

| T (K) | Volume over the crystal's | Drift (%) | Kept |
| --- | --- | --- | --- |
| 1580 | 1.27 ± 0.01 | -0.5 | yes |
| 1800 | 1.32 ± 0.01 | -2.0 | yes |
| 2030 | 1.36 ± 0.03 | 1.9 | yes |

### Density and heat capacity

The enthalpy is measured from the crystal at rest, whose volume is 23.82 Å³ per atom. Errors are from five blocks, and are doubled, since a melt's blocks are correlated. The density is 1.66054 × 86.940/V, where 86.940 is the mean atomic mass.

| T set (K) | T found (K) | Enthalpy (meV/atom) | V (Å³/atom) | Density (g/cm³) |
| --- | --- | --- | --- | --- |
| 1580 | 1570 | 677.0 ± 10.2 | 30.19 ± 0.24 | 4.782 ± 0.038 |
| 1800 | 1772 | 754.7 ± 20.7 | 31.35 ± 0.34 | 4.605 ± 0.050 |
| 2030 | 2047 | 865.5 ± 15.5 | 32.40 ± 0.70 | 4.455 ± 0.096 |

A melt that is still settling, or boiling, shows a drift. These are successive tenths of each measured stretch, as the enthalpy and V.

| Tenth | 1580 K | 1800 K | 2030 K |
| --- | --- | --- | --- |
| 1 | 670.9, 29.93 | 792.1, 31.20 | 869.6, 33.06 |
| 2 | 697.7, 30.06 | 791.1, 32.30 | 854.3, 32.19 |
| 3 | 688.5, 30.72 | 765.9, 32.12 | 864.2, 31.59 |
| 4 | 684.8, 30.46 | 751.0, 31.36 | 858.7, 30.72 |
| 5 | 683.6, 29.76 | 754.9, 31.16 | 841.1, 31.01 |
| 6 | 681.2, 30.12 | 744.4, 30.62 | 839.9, 33.36 |
| 7 | 674.0, 30.55 | 741.1, 30.98 | 876.7, 33.44 |
| 8 | 644.1, 29.66 | 746.5, 31.30 | 893.1, 32.77 |
| 9 | 667.2, 29.93 | 724.4, 31.52 | 891.6, 33.01 |
| 10 | 677.5, 30.70 | 735.4, 30.90 | 866.0, 32.90 |

A straight line's slope is Σ (T − T̄) y / Σ (T − T̄)², with the temperatures found, and its error is from the points' errors or their scatter, whichever is larger. With y = ln V the expansion is 16.84/114653 = 147 ± 50 × 10⁻⁶/K, and with y the enthalpy the heat capacity is 45373/114653 = 0.3957 meV/K per atom, or 4.59 ± 0.46 k.

### Structure

g(r) is the density of one element's atoms at a distance r from another's, over their mean density. It was gathered in steps of 0.05 Å, and is printed in steps of 0.1 Å from the first that isn't empty.

At 1580 K:

| r (Å) | S–S | S–Sn | S–Gd | S–Tl | Sn–Sn | Sn–Gd | Sn–Tl | Gd–Gd | Gd–Tl | Tl–Tl |
| --- | --- | --- | --- | --- | --- | --- | --- | --- | --- | --- |
| 1.85 | 0.05 | 0 | 0 | 0 | 0 | 0 | 0 | 0 | 0 | 0 |
| 1.95 | 0.42 | 0 | 0 | 0 | 0 | 0 | 0 | 0 | 0 | 0 |
| 2.05 | 0.90 | 0 | 0 | 0 | 0 | 0 | 0 | 0 | 0 | 0 |
| 2.15 | 0.93 | 0.23 | 0 | 0 | 0 | 0 | 0 | 0 | 0 | 0 |
| 2.25 | 0.48 | 1.46 | 0.02 | 0.01 | 0 | 0 | 0 | 0 | 0 | 0 |
| 2.35 | 0.19 | 3.23 | 0.22 | 0.05 | 0 | 0 | 0 | 0 | 0 | 0 |
| 2.45 | 0.06 | 4.33 | 1.26 | 0.25 | 0 | 0 | 0 | 0 | 0 | 0 |
| 2.55 | 0.04 | 3.75 | 3.43 | 0.55 | 0 | 0 | 0.01 | 0 | 0 | 0.01 |
| 2.65 | 0.07 | 2.82 | 5.41 | 1.04 | 0.04 | 0 | 0 | 0 | 0 | 0.02 |
| 2.75 | 0.11 | 2.03 | 6.02 | 1.40 | 0.05 | 0 | 0.07 | 0 | 0 | 0.07 |
| 2.85 | 0.16 | 1.48 | 5.17 | 1.66 | 0.13 | 0.01 | 0.17 | 0 | 0 | 0.28 |
| 2.95 | 0.29 | 1.20 | 3.83 | 1.79 | 0.25 | 0.01 | 0.33 | 0 | 0.01 | 0.50 |
| 3.05 | 0.49 | 0.99 | 2.74 | 1.81 | 0.35 | 0.07 | 0.52 | 0 | 0.03 | 0.76 |
| 3.15 | 0.74 | 0.81 | 1.84 | 1.68 | 0.47 | 0.23 | 0.59 | 0.01 | 0.11 | 1.06 |
| 3.25 | 1.01 | 0.70 | 1.25 | 1.51 | 0.64 | 0.33 | 0.80 | 0.04 | 0.17 | 1.35 |
| 3.35 | 1.27 | 0.70 | 0.85 | 1.45 | 0.95 | 0.63 | 1.02 | 0.23 | 0.25 | 1.43 |
| 3.45 | 1.54 | 0.70 | 0.66 | 1.25 | 1.18 | 0.81 | 1.19 | 0.43 | 0.30 | 1.44 |
| 3.55 | 1.71 | 0.66 | 0.55 | 1.16 | 1.24 | 1.17 | 1.28 | 0.85 | 0.37 | 1.60 |
| 3.65 | 1.78 | 0.66 | 0.47 | 1.13 | 1.41 | 1.36 | 1.57 | 1.67 | 0.47 | 1.62 |
| 3.75 | 1.86 | 0.71 | 0.45 | 1.04 | 1.57 | 1.53 | 1.41 | 2.05 | 0.58 | 1.45 |
| 3.85 | 1.79 | 0.67 | 0.42 | 0.94 | 1.55 | 1.68 | 1.55 | 2.69 | 0.62 | 1.62 |
| 3.95 | 1.63 | 0.65 | 0.45 | 0.86 | 1.52 | 1.78 | 1.59 | 2.94 | 0.74 | 1.30 |
| 4.05 | 1.50 | 0.64 | 0.44 | 0.90 | 1.38 | 1.82 | 1.60 | 3.36 | 0.79 | 1.59 |
| 4.15 | 1.41 | 0.67 | 0.42 | 0.81 | 1.32 | 1.56 | 1.50 | 3.03 | 0.81 | 1.61 |
| 4.25 | 1.21 | 0.66 | 0.49 | 0.80 | 1.46 | 1.53 | 1.47 | 3.13 | 0.96 | 1.30 |
| 4.35 | 1.08 | 0.66 | 0.51 | 0.76 | 1.36 | 1.47 | 1.42 | 2.83 | 0.98 | 1.40 |
| 4.45 | 1.01 | 0.70 | 0.55 | 0.78 | 1.25 | 1.47 | 1.57 | 2.71 | 0.97 | 1.24 |
| 4.55 | 0.95 | 0.69 | 0.55 | 0.73 | 1.18 | 1.26 | 1.46 | 2.46 | 0.98 | 1.33 |
| 4.65 | 0.91 | 0.76 | 0.60 | 0.74 | 1.16 | 1.24 | 1.32 | 2.32 | 1.00 | 1.30 |
| 4.75 | 0.87 | 0.77 | 0.68 | 0.77 | 1.11 | 1.19 | 1.29 | 1.99 | 0.89 | 1.21 |
| 4.85 | 0.86 | 0.82 | 0.72 | 0.74 | 1.02 | 1.07 | 1.27 | 1.70 | 0.99 | 1.21 |
| 4.95 | 0.85 | 0.82 | 0.78 | 0.77 | 0.89 | 1.04 | 1.23 | 1.61 | 0.91 | 1.21 |
| 5.05 | 0.91 | 0.88 | 0.86 | 0.80 | 0.92 | 0.96 | 1.20 | 1.56 | 0.91 | 1.27 |
| 5.15 | 0.95 | 0.96 | 0.90 | 0.81 | 0.87 | 0.90 | 1.20 | 1.64 | 0.93 | 1.24 |
| 5.25 | 0.96 | 1.03 | 0.99 | 0.82 | 0.91 | 0.80 | 1.13 | 1.47 | 0.91 | 1.13 |
| 5.35 | 0.98 | 1.04 | 1.06 | 0.86 | 0.92 | 0.82 | 1.14 | 1.42 | 0.95 | 1.19 |
| 5.45 | 0.97 | 1.13 | 1.17 | 0.93 | 0.79 | 0.71 | 1.06 | 1.34 | 0.98 | 1.10 |
| 5.55 | 0.97 | 1.15 | 1.24 | 0.97 | 0.80 | 0.70 | 1.12 | 1.20 | 0.85 | 1.06 |
| 5.65 | 0.94 | 1.16 | 1.30 | 0.94 | 0.74 | 0.64 | 0.95 | 1.05 | 0.92 | 1.12 |
| 5.75 | 0.91 | 1.17 | 1.34 | 1.01 | 0.79 | 0.64 | 0.97 | 0.84 | 0.87 | 1.01 |
| 5.85 | 0.90 | 1.22 | 1.39 | 1.05 | 0.79 | 0.62 | 0.98 | 0.86 | 0.82 | 1.05 |
| 5.95 | 0.88 | 1.20 | 1.39 | 1.06 | 0.87 | 0.66 | 0.87 | 0.76 | 0.85 | 1.04 |

At 1800 K:

| r (Å) | S–S | S–Sn | S–Gd | S–Tl | Sn–Sn | Sn–Gd | Sn–Tl | Gd–Gd | Gd–Tl | Tl–Tl |
| --- | --- | --- | --- | --- | --- | --- | --- | --- | --- | --- |
| 1.85 | 0.05 | 0 | 0 | 0 | 0 | 0 | 0 | 0 | 0 | 0 |
| 1.95 | 0.45 | 0 | 0 | 0 | 0 | 0 | 0 | 0 | 0 | 0 |
| 2.05 | 1.07 | 0.01 | 0 | 0 | 0 | 0 | 0 | 0 | 0 | 0 |
| 2.15 | 1.07 | 0.20 | 0 | 0 | 0 | 0 | 0 | 0 | 0 | 0 |
| 2.25 | 0.57 | 1.17 | 0.03 | 0.02 | 0 | 0 | 0 | 0 | 0 | 0 |
| 2.35 | 0.24 | 2.88 | 0.36 | 0.07 | 0 | 0 | 0 | 0 | 0 | 0 |
| 2.45 | 0.10 | 3.71 | 1.55 | 0.30 | 0 | 0 | 0 | 0 | 0 | 0 |
| 2.55 | 0.07 | 3.63 | 3.73 | 0.64 | 0.01 | 0 | 0.01 | 0 | 0 | 0 |
| 2.65 | 0.09 | 2.90 | 5.50 | 1.09 | 0.01 | 0 | 0.04 | 0 | 0.01 | 0.05 |
| 2.75 | 0.12 | 2.28 | 5.78 | 1.39 | 0.07 | 0.01 | 0.07 | 0 | 0 | 0.10 |
| 2.85 | 0.22 | 1.67 | 4.82 | 1.65 | 0.20 | 0.01 | 0.20 | 0 | 0.01 | 0.31 |
| 2.95 | 0.36 | 1.29 | 3.69 | 1.76 | 0.27 | 0.09 | 0.36 | 0 | 0.02 | 0.58 |
| 3.05 | 0.51 | 1.04 | 2.55 | 1.71 | 0.43 | 0.15 | 0.54 | 0.01 | 0.08 | 0.95 |
| 3.15 | 0.71 | 0.90 | 1.81 | 1.69 | 0.62 | 0.22 | 0.74 | 0.03 | 0.11 | 0.95 |
| 3.25 | 0.96 | 0.80 | 1.24 | 1.52 | 0.72 | 0.36 | 0.86 | 0.10 | 0.23 | 1.26 |
| 3.35 | 1.17 | 0.73 | 0.84 | 1.42 | 0.83 | 0.62 | 1.01 | 0.21 | 0.26 | 1.22 |
| 3.45 | 1.46 | 0.74 | 0.76 | 1.29 | 0.94 | 0.89 | 1.26 | 0.52 | 0.41 | 1.13 |
| 3.55 | 1.57 | 0.74 | 0.61 | 1.18 | 1.15 | 1.13 | 1.31 | 0.83 | 0.54 | 1.44 |
| 3.65 | 1.62 | 0.69 | 0.56 | 1.12 | 1.28 | 1.36 | 1.37 | 1.38 | 0.51 | 1.41 |
| 3.75 | 1.64 | 0.65 | 0.53 | 1.04 | 1.37 | 1.44 | 1.42 | 1.91 | 0.69 | 1.27 |
| 3.85 | 1.62 | 0.65 | 0.48 | 1.00 | 1.46 | 1.58 | 1.45 | 2.52 | 0.85 | 1.40 |
| 3.95 | 1.59 | 0.68 | 0.48 | 0.96 | 1.35 | 1.61 | 1.51 | 2.86 | 0.85 | 1.36 |
| 4.05 | 1.46 | 0.66 | 0.46 | 0.82 | 1.55 | 1.62 | 1.61 | 2.85 | 0.98 | 1.34 |
| 4.15 | 1.35 | 0.69 | 0.50 | 0.87 | 1.30 | 1.52 | 1.52 | 2.82 | 1.09 | 1.27 |
| 4.25 | 1.24 | 0.69 | 0.50 | 0.82 | 1.19 | 1.39 | 1.46 | 2.55 | 1.08 | 1.33 |
| 4.35 | 1.13 | 0.66 | 0.53 | 0.78 | 1.18 | 1.51 | 1.38 | 2.59 | 1.10 | 1.34 |
| 4.45 | 1.05 | 0.68 | 0.54 | 0.80 | 1.20 | 1.36 | 1.33 | 2.24 | 1.06 | 1.27 |
| 4.55 | 1.01 | 0.71 | 0.59 | 0.76 | 1.14 | 1.23 | 1.32 | 2.16 | 1.19 | 1.12 |
| 4.65 | 0.97 | 0.76 | 0.62 | 0.79 | 1.11 | 1.25 | 1.40 | 2.03 | 1.15 | 1.16 |
| 4.75 | 0.97 | 0.77 | 0.64 | 0.78 | 1.08 | 1.15 | 1.32 | 1.84 | 1.12 | 1.18 |
| 4.85 | 0.96 | 0.82 | 0.74 | 0.81 | 1.01 | 1.15 | 1.31 | 1.64 | 1.11 | 1.08 |
| 4.95 | 0.93 | 0.84 | 0.75 | 0.84 | 0.94 | 1.00 | 1.30 | 1.60 | 1.10 | 0.99 |
| 5.05 | 0.96 | 0.89 | 0.83 | 0.84 | 1.03 | 0.96 | 1.28 | 1.42 | 1.02 | 1.06 |
| 5.15 | 0.97 | 0.92 | 0.87 | 0.83 | 0.98 | 0.91 | 1.23 | 1.52 | 1.07 | 0.96 |
| 5.25 | 0.97 | 0.93 | 0.91 | 0.84 | 0.91 | 0.88 | 1.20 | 1.30 | 0.98 | 0.95 |
| 5.35 | 1.00 | 1.01 | 1.02 | 0.93 | 0.95 | 0.80 | 1.14 | 1.33 | 1.05 | 0.92 |
| 5.45 | 0.99 | 1.05 | 1.07 | 0.94 | 0.87 | 0.85 | 1.12 | 1.16 | 1.08 | 0.99 |
| 5.55 | 0.96 | 1.12 | 1.15 | 0.97 | 0.88 | 0.72 | 1.10 | 1.04 | 1.02 | 0.94 |
| 5.65 | 0.93 | 1.14 | 1.24 | 0.99 | 0.88 | 0.68 | 1.18 | 0.89 | 0.97 | 0.89 |
| 5.75 | 0.92 | 1.14 | 1.31 | 1.07 | 0.79 | 0.70 | 1.12 | 0.89 | 1.00 | 0.99 |
| 5.85 | 0.92 | 1.17 | 1.31 | 1.07 | 0.82 | 0.68 | 0.99 | 0.85 | 0.94 | 0.89 |
| 5.95 | 0.88 | 1.15 | 1.35 | 1.09 | 0.81 | 0.64 | 1.01 | 0.76 | 0.89 | 0.87 |

At 2030 K:

| r (Å) | S–S | S–Sn | S–Gd | S–Tl | Sn–Sn | Sn–Gd | Sn–Tl | Gd–Gd | Gd–Tl | Tl–Tl |
| --- | --- | --- | --- | --- | --- | --- | --- | --- | --- | --- |
| 1.75 | 0.01 | 0 | 0 | 0 | 0 | 0 | 0 | 0 | 0 | 0 |
| 1.85 | 0.14 | 0 | 0 | 0 | 0 | 0 | 0 | 0 | 0 | 0 |
| 1.95 | 0.62 | 0 | 0 | 0 | 0 | 0 | 0 | 0 | 0 | 0 |
| 2.05 | 1.08 | 0.01 | 0 | 0 | 0 | 0 | 0 | 0 | 0 | 0 |
| 2.15 | 1.03 | 0.24 | 0 | 0 | 0 | 0 | 0 | 0 | 0 | 0 |
| 2.25 | 0.61 | 1.10 | 0.07 | 0.02 | 0 | 0 | 0 | 0 | 0 | 0 |
| 2.35 | 0.31 | 2.49 | 0.55 | 0.14 | 0 | 0 | 0 | 0 | 0 | 0 |
| 2.45 | 0.15 | 3.31 | 1.95 | 0.38 | 0 | 0 | 0 | 0 | 0 | 0 |
| 2.55 | 0.11 | 3.34 | 3.97 | 0.78 | 0.01 | 0 | 0.01 | 0 | 0 | 0.01 |
| 2.65 | 0.12 | 2.90 | 5.25 | 1.16 | 0.13 | 0 | 0.06 | 0 | 0 | 0.05 |
| 2.75 | 0.16 | 2.32 | 5.44 | 1.52 | 0.16 | 0.01 | 0.13 | 0 | 0.02 | 0.14 |
| 2.85 | 0.23 | 1.71 | 4.49 | 1.73 | 0.36 | 0.02 | 0.27 | 0 | 0.03 | 0.37 |
| 2.95 | 0.35 | 1.42 | 3.46 | 1.63 | 0.57 | 0.09 | 0.43 | 0 | 0.04 | 0.64 |
| 3.05 | 0.53 | 1.15 | 2.63 | 1.62 | 0.50 | 0.19 | 0.60 | 0 | 0.09 | 0.98 |
| 3.15 | 0.72 | 0.99 | 1.76 | 1.55 | 0.70 | 0.38 | 0.68 | 0.04 | 0.16 | 0.98 |
| 3.25 | 0.97 | 0.91 | 1.31 | 1.48 | 0.93 | 0.48 | 0.95 | 0.12 | 0.27 | 1.32 |
| 3.35 | 1.19 | 0.86 | 1.00 | 1.28 | 0.88 | 0.73 | 1.02 | 0.32 | 0.28 | 1.34 |
| 3.45 | 1.34 | 0.84 | 0.82 | 1.22 | 0.96 | 1.00 | 1.14 | 0.58 | 0.50 | 1.53 |
| 3.55 | 1.45 | 0.77 | 0.65 | 1.17 | 1.12 | 1.19 | 1.21 | 0.75 | 0.55 | 1.41 |
| 3.65 | 1.57 | 0.77 | 0.57 | 1.05 | 1.20 | 1.43 | 1.25 | 1.38 | 0.66 | 1.45 |
| 3.75 | 1.56 | 0.75 | 0.55 | 1.06 | 1.14 | 1.45 | 1.22 | 1.79 | 0.79 | 1.35 |
| 3.85 | 1.58 | 0.73 | 0.48 | 0.93 | 1.22 | 1.60 | 1.29 | 2.26 | 0.86 | 1.43 |
| 3.95 | 1.53 | 0.73 | 0.51 | 0.90 | 1.29 | 1.57 | 1.29 | 2.68 | 0.99 | 1.29 |
| 4.05 | 1.43 | 0.73 | 0.49 | 0.89 | 1.37 | 1.55 | 1.38 | 2.88 | 1.00 | 1.39 |
| 4.15 | 1.34 | 0.73 | 0.50 | 0.85 | 1.19 | 1.51 | 1.33 | 2.55 | 1.02 | 1.38 |
| 4.25 | 1.22 | 0.74 | 0.53 | 0.82 | 1.46 | 1.57 | 1.29 | 2.42 | 1.12 | 1.28 |
| 4.35 | 1.19 | 0.73 | 0.54 | 0.79 | 1.16 | 1.37 | 1.31 | 2.38 | 1.11 | 1.28 |
| 4.45 | 1.05 | 0.75 | 0.62 | 0.81 | 1.21 | 1.43 | 1.23 | 2.27 | 1.13 | 1.23 |
| 4.55 | 1.04 | 0.76 | 0.59 | 0.80 | 1.21 | 1.27 | 1.19 | 1.96 | 1.13 | 1.36 |
| 4.65 | 1.01 | 0.76 | 0.63 | 0.79 | 0.94 | 1.27 | 1.18 | 1.99 | 1.13 | 1.10 |
| 4.75 | 0.98 | 0.80 | 0.68 | 0.80 | 1.11 | 1.23 | 1.18 | 1.78 | 1.03 | 1.19 |
| 4.85 | 0.97 | 0.81 | 0.73 | 0.83 | 1.06 | 1.19 | 1.17 | 1.67 | 1.08 | 1.15 |
| 4.95 | 0.97 | 0.85 | 0.76 | 0.84 | 1.01 | 1.14 | 1.17 | 1.67 | 1.04 | 1.16 |
| 5.05 | 0.98 | 0.92 | 0.80 | 0.82 | 1.09 | 1.08 | 1.18 | 1.48 | 1.10 | 1.13 |
| 5.15 | 1.00 | 0.93 | 0.84 | 0.85 | 0.98 | 1.08 | 1.05 | 1.45 | 0.98 | 1.16 |
| 5.25 | 0.97 | 0.97 | 0.92 | 0.86 | 0.86 | 0.94 | 1.15 | 1.37 | 0.99 | 1.20 |
| 5.35 | 0.98 | 1.01 | 0.98 | 0.90 | 0.92 | 0.95 | 1.03 | 1.24 | 0.98 | 1.05 |
| 5.45 | 0.98 | 1.02 | 1.03 | 0.91 | 0.82 | 0.93 | 1.04 | 1.22 | 1.02 | 1.10 |
| 5.55 | 0.99 | 1.07 | 1.13 | 0.99 | 0.93 | 0.79 | 0.99 | 1.02 | 0.96 | 0.94 |
| 5.65 | 0.95 | 1.14 | 1.16 | 0.97 | 0.95 | 0.83 | 1.06 | 0.95 | 0.93 | 0.98 |
| 5.75 | 0.93 | 1.14 | 1.22 | 1.01 | 0.88 | 0.74 | 1.06 | 0.83 | 0.93 | 0.99 |
| 5.85 | 0.94 | 1.12 | 1.22 | 1.05 | 0.86 | 0.74 | 0.98 | 0.80 | 0.96 | 0.94 |
| 5.95 | 0.90 | 1.15 | 1.33 | 1.06 | 0.76 | 0.73 | 0.96 | 0.67 | 0.87 | 1.05 |

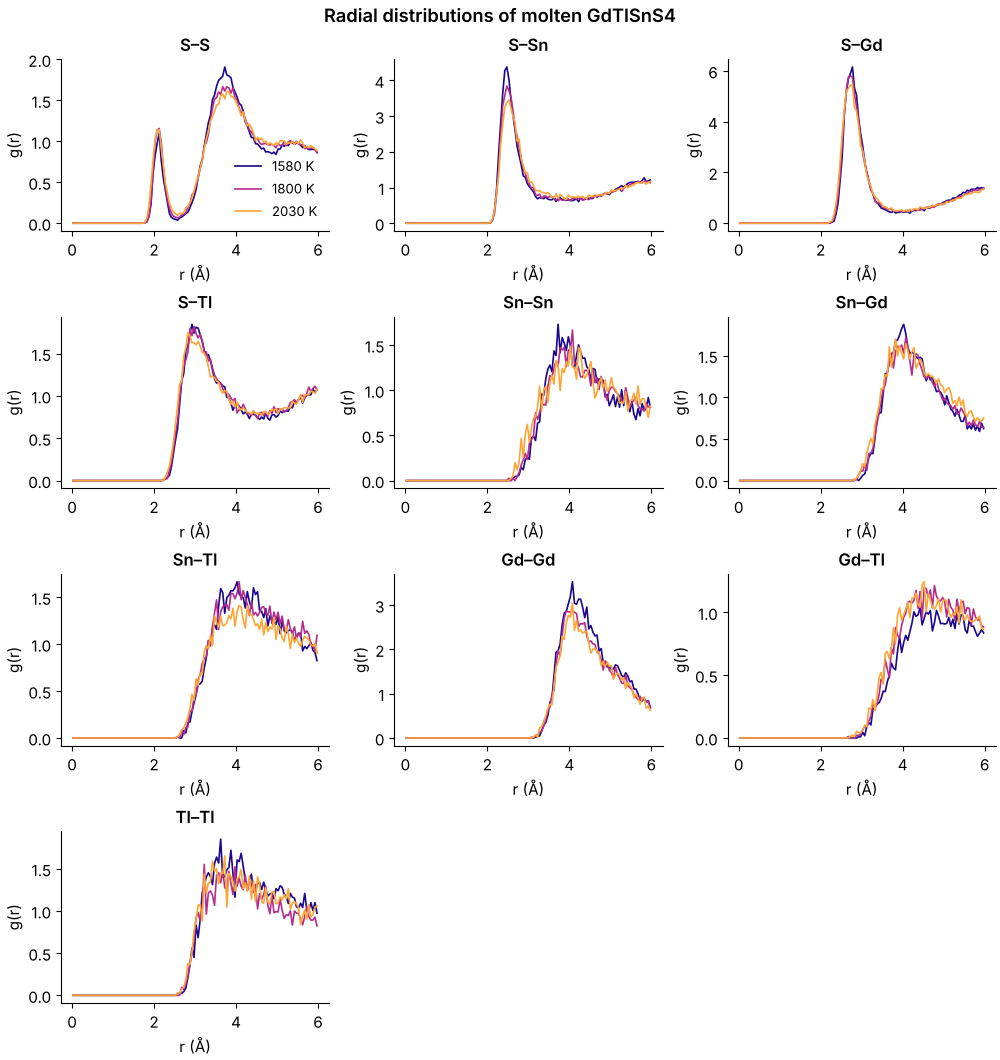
The radial distribution of each pair of elements in molten GdTlSnS4, at 1580, 1800 and 2030 K.

The number of neighbours is the integral of 4πr²ρ g(r) out to the minimum after the first peak, on the finer steps. A peak under 0.8 doesn't count, and a pair is left out unless g(r), smoothed, then falls to under 1 and under 0.6 of the peak within the range gathered.

| T (K) | Pair | Peak (Å) | Height | Minimum (Å) | Of the second round the first | Of the first round the second |
| --- | --- | --- | --- | --- | --- | --- |
| 1580 | S–S | 2.12 | 1.1 | 2.55 | 0.33 | 0.33 |
| 1800 | S–S | 2.12 | 1.2 | 2.60 | 0.38 | 0.38 |
| 2030 | S–S | 2.12 | 1.1 | 2.60 | 0.41 | 0.41 |
| 1580 | S–Sn | 2.48 | 4.4 | 4.05 | 1.35 | 5.41 |
| 1800 | S–Sn | 2.48 | 3.8 | 3.80 | 1.16 | 4.64 |
| 2030 | S–Sn | 2.53 | 3.5 | 3.95 | 1.23 | 4.93 |
| 1580 | S–Gd | 2.78 | 6.2 | 3.85 | 1.71 | 6.83 |
| 1800 | S–Gd | 2.73 | 5.8 | 3.95 | 1.69 | 6.77 |
| 2030 | S–Gd | 2.78 | 5.5 | 4.05 | 1.69 | 6.76 |
| 1580 | S–Tl | 2.93 | 1.8 | 4.60 | 1.74 | 6.97 |
| 1800 | S–Tl | 2.98 | 1.8 | 4.55 | 1.65 | 6.61 |
| 2030 | S–Tl | 2.83 | 1.7 | 4.60 | 1.63 | 6.52 |
| 1580 | Sn–Sn | 3.73 | 1.7 | 5.65 | 3.25 | 3.25 |
| 1800 | Sn–Sn | 4.08 | 1.7 | 5.80 | 3.34 | 3.34 |

The same integral, out to about a covalent bond's length, shows bonds between elements that were given negative nominal charges, which those charges don't allow for. The crystal's are counted for as many atoms. All runs began from one melt, so any beyond the crystal's may have formed while that was made.

| T (K) | Pair | Within (Å) | Bonds in the box |
| --- | --- | --- | --- |
| crystal at rest | S–S | 2.40 | 0.0 |
| 1580 | S–S | 2.40 | 20.3 |
| 1800 | S–S | 2.40 | 22.9 |
| 2030 | S–S | 2.40 | 24.1 |

### Diffusion

The mean squared displacement of S, in Å²:

| Time (ps) | 1580 K | 1800 K | 2030 K |
| --- | --- | --- | --- |
| 0.1 | 0.49 | 0.59 | 0.72 |
| 0.2 | 0.88 | 1.14 | 1.43 |
| 0.3 | 1.21 | 1.61 | 2.09 |
| 0.4 | 1.50 | 2.05 | 2.72 |
| 0.7 | 2.28 | 3.27 | 4.51 |
| 1.2 | 3.41 | 5.13 | 7.32 |
| 1.9 | 4.81 | 7.57 | 11.10 |
| 3.1 | 7.04 | 11.60 | 17.45 |
| 5.0 | 10.59 | 18.05 | 27.30 |
| 7.5 | 15.52 | 27.16 | 40.53 |
| 10.0 | 20.16 | 36.25 | 53.53 |
| 12.5 | 24.80 | 45.05 | 66.92 |
| 15.0 | 29.72 | 55.65 | 80.12 |
| 17.5 | 34.64 | 64.76 | 93.59 |
| 20.0 | 39.52 | 73.18 | 106.02 |

The mean squared displacement of Sn, in Å²:

| Time (ps) | 1580 K | 1800 K | 2030 K |
| --- | --- | --- | --- |
| 0.1 | 0.24 | 0.29 | 0.33 |
| 0.2 | 0.66 | 0.81 | 0.97 |
| 0.3 | 1.03 | 1.31 | 1.62 |
| 0.4 | 1.33 | 1.78 | 2.25 |
| 0.7 | 2.10 | 3.05 | 4.06 |
| 1.2 | 3.23 | 5.03 | 6.85 |
| 1.9 | 4.68 | 7.73 | 10.63 |
| 3.1 | 6.87 | 12.51 | 16.78 |
| 5.0 | 10.26 | 20.01 | 25.40 |
| 7.5 | 15.00 | 29.91 | 37.54 |
| 10.0 | 20.14 | 38.76 | 49.69 |
| 12.5 | 24.83 | 46.50 | 62.90 |
| 15.0 | 29.40 | 57.13 | 73.96 |
| 17.5 | 34.63 | 67.26 | 86.37 |
| 20.0 | 39.48 | 76.30 | 95.01 |

The mean squared displacement of Gd, in Å²:

| Time (ps) | 1580 K | 1800 K | 2030 K |
| --- | --- | --- | --- |
| 0.1 | 0.18 | 0.21 | 0.24 |
| 0.2 | 0.46 | 0.56 | 0.64 |
| 0.3 | 0.66 | 0.84 | 0.99 |
| 0.4 | 0.80 | 1.07 | 1.30 |
| 0.7 | 1.17 | 1.67 | 2.16 |
| 1.2 | 1.69 | 2.59 | 3.55 |
| 1.9 | 2.30 | 3.76 | 5.49 |
| 3.1 | 3.26 | 5.67 | 8.75 |
| 5.0 | 4.56 | 8.72 | 13.88 |
| 7.5 | 6.30 | 12.80 | 20.65 |
| 10.0 | 8.00 | 17.45 | 27.02 |
| 12.5 | 10.09 | 22.14 | 32.93 |
| 15.0 | 11.78 | 27.37 | 39.20 |
| 17.5 | 13.59 | 31.69 | 45.58 |
| 20.0 | 15.31 | 36.79 | 50.74 |

The mean squared displacement of Tl, in Å²:

| Time (ps) | 1580 K | 1800 K | 2030 K |
| --- | --- | --- | --- |
| 0.1 | 0.18 | 0.20 | 0.23 |
| 0.2 | 0.63 | 0.70 | 0.80 |
| 0.3 | 1.21 | 1.36 | 1.58 |
| 0.4 | 1.83 | 2.07 | 2.43 |
| 0.7 | 3.54 | 4.17 | 5.07 |
| 1.2 | 5.81 | 7.24 | 9.32 |
| 1.9 | 8.53 | 11.29 | 15.03 |
| 3.1 | 12.85 | 18.03 | 24.46 |
| 5.0 | 19.12 | 28.45 | 38.09 |
| 7.5 | 27.61 | 41.68 | 54.41 |
| 10.0 | 35.22 | 54.24 | 69.98 |
| 12.5 | 42.85 | 66.87 | 84.67 |
| 15.0 | 50.49 | 81.57 | 101.90 |
| 17.5 | 58.81 | 94.53 | 116.65 |
| 20.0 | 66.31 | 108.21 | 132.51 |

D is a sixth of the slope between a tenth and four tenths of the run, with an error from resampling the atoms. The table has it in 10⁻⁵ cm²/s, which is a tenth of an Å²/ps.

| Element | 1580 K | 1800 K | 2030 K |
| --- | --- | --- | --- |
| S | 3.20 ± 0.23 | 6.17 ± 0.31 | 8.76 ± 0.46 |
| Sn | 3.23 ± 0.41 | 6.22 ± 0.66 | 7.85 ± 0.69 |
| Gd | 1.20 ± 0.14 | 3.13 ± 0.39 | 4.10 ± 0.42 |
| Tl | 5.21 ± 0.54 | 8.84 ± 0.91 | 10.44 ± 1.51 |

### Viscosity

The viscosity is V/kT times the integral of a shear stress's correlation with itself. Five independent shear stresses were followed, each in two halves of the run, and the error is the standard error of those ten. The table has the integral in mPa s against its upper limit.

| Limit (ps) | 1580 K | 1800 K | 2030 K |
| --- | --- | --- | --- |
| 0.2 | 1.43 ± 0.09 | 1.21 ± 0.07 | 0.93 ± 0.04 |
| 0.4 | 1.69 ± 0.14 | 1.47 ± 0.11 | 0.95 ± 0.07 |
| 0.6 | 1.75 ± 0.18 | 1.63 ± 0.15 | 0.94 ± 0.09 |
| 0.8 | 1.80 ± 0.20 | 1.73 ± 0.19 | 0.99 ± 0.09 |
| 1.0 | 1.83 ± 0.23 | 1.79 ± 0.22 | 1.01 ± 0.10 |
| 1.2 | 1.80 ± 0.24 | 1.74 ± 0.22 | 1.06 ± 0.10 |
| 1.4 | 1.77 ± 0.26 | 1.68 ± 0.22 | 1.06 ± 0.11 |
| 1.6 | 1.78 ± 0.28 | 1.65 ± 0.21 | 1.07 ± 0.12 |
| 1.8 | 1.86 ± 0.27 | 1.59 ± 0.21 | 1.05 ± 0.11 |
| 2.0 | 1.87 ± 0.22 | 1.49 ± 0.22 | 1.01 ± 0.13 |
| 2.2 | 1.80 ± 0.18 | 1.42 ± 0.23 | 0.98 ± 0.15 |
| 2.4 | 1.76 ± 0.19 | 1.41 ± 0.26 | 0.93 ± 0.15 |
| 2.6 | 1.71 ± 0.23 | 1.32 ± 0.29 | 0.82 ± 0.15 |
| 2.8 | 1.65 ± 0.24 | 1.23 ± 0.31 | 0.79 ± 0.17 |
| 3.0 | 1.59 ± 0.27 | 1.14 ± 0.35 | 0.80 ± 0.16 |
| 3.2 | 1.63 ± 0.29 | 1.10 ± 0.36 | 0.82 ± 0.16 |
| 3.4 | 1.69 ± 0.32 | 1.16 ± 0.34 | 0.80 ± 0.15 |
| 3.6 | 1.68 ± 0.32 | 1.25 ± 0.33 | 0.75 ± 0.18 |
| 3.8 | 1.59 ± 0.34 | 1.42 ± 0.31 | 0.72 ± 0.19 |
| 4.0 | 1.56 ± 0.37 | 1.49 ± 0.31 | 0.74 ± 0.20 |

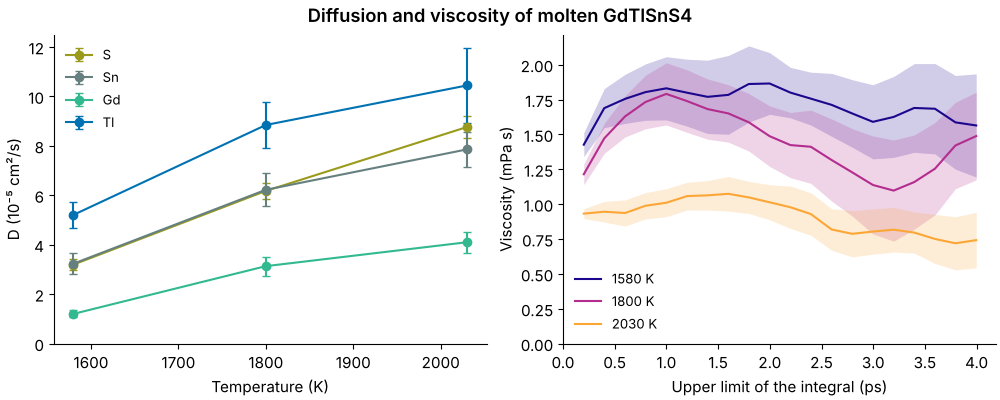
Each element's diffusion coefficient in molten GdTlSnS4 against temperature (left), and the Green–Kubo integral of its shear stress with its standard error (right). Its noise grows with the limit, so a viscosity is read from the first stretch that rises by under 15%, if there is one, and leaves out any later drift.

Noise grows with the limit, so the value taken is the mean over the first stretch, from 0.6, 1, 1.4 or 2 ps to twice that, in which the integral rises by under 15%. Half that stretch's change is added to its error in quadrature. Failing such a stretch the last is used, and gives only a lower limit if the rise is larger than the error. At 1580 K it is 1.80 ± 0.21 mPa s, from 0.6 to 1.2 ps. At 1800 K it is 1.72 ± 0.20 mPa s, from 0.6 to 1.2 ps. At 2030 K it is 1.00 ± 0.11 mPa s, from 0.6 to 1.2 ps.

In the runs of the melt the potential warned, for 93% of the configurations, that its answers are less reliable.

## Ion migration in GdTlSnS4, polymorph S1

Barriers to a vacancy's hops by the climbing-image nudged elastic band, in a learned interatomic potential that is given the cell's charge. It asks whether any ion moves easily enough to conduct. Only single vacancies are followed. Interstitials, the cost of making a vacancy, its trapping by dopants, grain boundaries and electronic conduction are left out, and the nuclei are classical. No run with vacancies was made. No barrier was checked in DFT.

### The cell

The hops below are between the numbered atoms of the cell as the potential relaxed it.

Relaxed again in the learned potential, the cell has 28 atoms, with a = 3.781, b = 11.137 and c = 15.843 Å, α = 90.0°, β = 90.0° and γ = 90.0°. Its volume is 23.824 Å³ per atom, 1.8% less than in r²SCAN+rVV10. This is the smallest cell with its shortest edges, and all directions below refer to it.

(This table is printed above, under “Molecular dynamics of GdTlSnS4, polymorph S1”.)

### Hops of a Gd vacancy

Taking out one Gd ion leaves a cell of charge -3, by the nominal charges, and that was given to the potential. The box was 3×2×1 cells, with 168 sites and a width of 11.3 Å. All energies are differences at one charge. In Pmc2_1 the cell's 4 Gd sites are of 2 kinds, with 7 distinct hops of up to 6.5 Å. All were calculated. A longer hop, or a way through another element's sites, can be easier, so the barriers below are upper bounds in that respect.

For each hop both ends were relaxed, and a band of seven images between them was relaxed with its highest image climbing to the saddle, until no nudged force was over 0.03 eV/Å. Each band follows, with the moving ion's fractional coordinates. Energies are measured from the lowest point of all the bands, which is the vacancy's lowest form and can lie between two sites. A band can settle on a ridge or fail to converge, so those that failed, and those within 0.25 eV of the highest crossing, were tried twice more from other starts. The lowest is kept.

Hop 1 takes the ion from the site of atom 21 in cell [−1 0 0] to that of atom 21. At the highest image its neighbours are S at 2.59, S at 2.66, S at 2.76, S at 2.79, S at 2.84, Sn at 3.44 Å. The tries that converged had saddles at 1.561, 1.556 and 1.562 eV.

| Path (Å) | x | y | z | Energy (eV) |
| --- | --- | --- | --- | --- |
| 0.00 | -0.975 | 0.570 | 0.849 | 0.000 |
| 1.16 | -0.972 | 0.569 | 0.848 | 0.042 |
| 2.31 | -0.958 | 0.572 | 0.847 | 0.084 |
| 3.45 | -0.778 | 0.597 | 0.817 | 1.103 |
| 4.59 | -0.524 | 0.625 | 0.806 | 1.556 |
| 5.78 | -0.256 | 0.600 | 0.814 | 1.230 |
| 6.95 | -0.057 | 0.574 | 0.844 | 0.122 |
| 8.12 | -0.031 | 0.569 | 0.848 | 0.042 |
| 9.29 | -0.024 | 0.569 | 0.850 | 0.004 |

Hop 2 takes the ion from the site of atom 23 in cell [−1 0 0] to that of atom 23. At the highest image its neighbours are S at 2.53, S at 2.56, S at 2.68, S at 2.84, S at 2.84, Sn at 3.37 Å. The tries that converged had saddles at 2.503, 2.391 and 2.391 eV.

| Path (Å) | x | y | z | Energy (eV) |
| --- | --- | --- | --- | --- |
| 0.00 | -0.973 | 0.733 | 0.086 | 0.019 |
| 0.69 | -0.968 | 0.737 | 0.085 | 0.024 |
| 1.38 | -0.921 | 0.748 | 0.084 | 0.255 |
| 2.04 | -0.798 | 0.765 | 0.080 | 1.209 |
| 2.69 | -0.655 | 0.780 | 0.074 | 2.167 |
| 3.34 | -0.502 | 0.791 | 0.069 | 2.391 |
| 4.41 | -0.253 | 0.768 | 0.078 | 1.574 |
| 5.48 | -0.060 | 0.743 | 0.085 | 0.110 |
| 6.53 | -0.028 | 0.733 | 0.087 | 0.019 |

Hop 3 takes the ion from the site of atom 24 in cell [0 0 0] to that of atom 21. At the highest image its neighbours are S at 2.54, S at 2.54, S at 2.61, S at 3.84, S at 3.95, S at 3.95 Å. The tries that converged had saddles at 2.189, 2.191 and 2.190 eV.

| Path (Å) | x | y | z | Energy (eV) |
| --- | --- | --- | --- | --- |
| 0.00 | 0.001 | 0.251 | 0.910 | 0.005 |
| 0.64 | 0.000 | 0.265 | 0.906 | 0.056 |
| 1.27 | 0.000 | 0.303 | 0.895 | 0.532 |
| 1.90 | 0.000 | 0.351 | 0.885 | 1.542 |
| 2.55 | 0.000 | 0.404 | 0.874 | 2.189 |
| 3.19 | 0.001 | 0.456 | 0.862 | 1.553 |
| 3.84 | 0.000 | 0.505 | 0.853 | 0.560 |
| 4.49 | 0.000 | 0.546 | 0.850 | 0.054 |
| 5.13 | 0.000 | 0.558 | 0.850 | 0.020 |

Hop 4 takes the ion from the site of atom 24 in cell [0 0 −1] to that of atom 22. At the highest image its neighbours are S at 2.53, S at 2.53, S at 2.56, S at 3.10, S at 3.69, S at 3.71 Å. The tries that converged had saddles at 3.417, 3.417 and 3.418 eV.

| Path (Å) | x | y | z | Energy (eV) |
| --- | --- | --- | --- | --- |
| 0.00 | -0.001 | 0.227 | -0.081 | 0.003 |
| 0.73 | -0.001 | 0.219 | -0.068 | 0.184 |
| 1.44 | -0.001 | 0.190 | -0.042 | 1.196 |
| 2.15 | -0.003 | 0.162 | -0.009 | 2.586 |
| 2.87 | -0.003 | 0.141 | 0.031 | 3.417 |
| 3.54 | -0.003 | 0.117 | 0.066 | 2.696 |
| 4.21 | -0.002 | 0.094 | 0.100 | 1.267 |
| 4.90 | -0.001 | 0.079 | 0.130 | 0.217 |
| 5.58 | 0.000 | 0.072 | 0.145 | 0.018 |

Hop 5 takes the ion from the site of atom 24 in cell [−1 0 0] to that of atom 21. At the highest image its neighbours are S at 2.52, S at 2.62, S at 2.67, S at 2.73, Gd at 3.28, S at 3.35 Å.

| Path (Å) | x | y | z | Energy (eV) |
| --- | --- | --- | --- | --- |
| 0.00 | -0.999 | 0.231 | 0.913 | 0.001 |
| 1.28 | -0.982 | 0.241 | 0.915 | 0.185 |
| 2.55 | -0.924 | 0.268 | 0.918 | 1.363 |
| 3.83 | -0.709 | 0.319 | 0.933 | 4.163 |
| 5.10 | -0.482 | 0.378 | 0.932 | 4.883 |
| 6.52 | -0.310 | 0.463 | 0.902 | 4.391 |
| 7.93 | -0.139 | 0.527 | 0.862 | 1.894 |
| 9.34 | -0.040 | 0.567 | 0.849 | 0.253 |
| 10.76 | 0.001 | 0.570 | 0.848 | 0.019 |

Hop 6 takes the ion from the site of atom 24 in cell [−1 0 −1] to that of atom 22. At the highest image its neighbours are S at 2.46, S at 2.48, S at 2.63, S at 2.65, S at 2.87, Sn at 3.09 Å.

| Path (Å) | x | y | z | Energy (eV) |
| --- | --- | --- | --- | --- |
| 0.00 | -0.998 | 0.231 | -0.084 | 0.001 |
| 1.12 | -0.981 | 0.222 | -0.079 | 0.143 |
| 2.22 | -0.908 | 0.172 | -0.063 | 1.699 |
| 3.30 | -0.778 | 0.114 | -0.039 | 4.439 |
| 4.38 | -0.616 | 0.056 | -0.015 | 5.507 |
| 5.93 | -0.495 | 0.010 | 0.006 | 5.201 |
| 7.48 | -0.363 | 0.029 | 0.050 | 5.168 |
| 9.02 | -0.130 | 0.061 | 0.112 | 1.783 |
| 10.55 | -0.002 | 0.073 | 0.149 | 0.019 |

A hop's forward barrier is its saddle less its start, and its backward one the saddle less its end. The last column is the furthest that any other atom ends from where it began, which is large when the hop rearranges its surroundings.

| Hop | Length (Å) | Start (eV) | Saddle (eV) | End (eV) | Forward (eV) | Back (eV) | Steps | Others move (Å) |
| --- | --- | --- | --- | --- | --- | --- | --- | --- |
| 1 | 3.78 | 0.000 | 1.556 | 0.004 | 1.556 | 1.552 | 153 | 0.26 |
| 2 | 3.78 | 0.019 | 2.391 | 0.019 | 2.371 | 2.371 | 92 | 0.21 |
| 3 | 3.93 | 0.005 | 2.189 | 0.020 | 2.184 | 2.169 | 61 | 0.19 |
| 4 | 4.13 | 0.003 | 3.417 | 0.018 | 3.414 | 3.399 | 72 | 0.27 |
| 5 | 5.45 | 0.001 | 4.883 | 0.019 | 4.882 | 4.864 | 147 | 0.25 |
| 6 | 5.60 | 0.001 | 5.507 | 0.019 | 5.507 | 5.489 | 108 | 0.25 |
| 7 | 6.18 | did not converge |  |  |  |  |  |  |

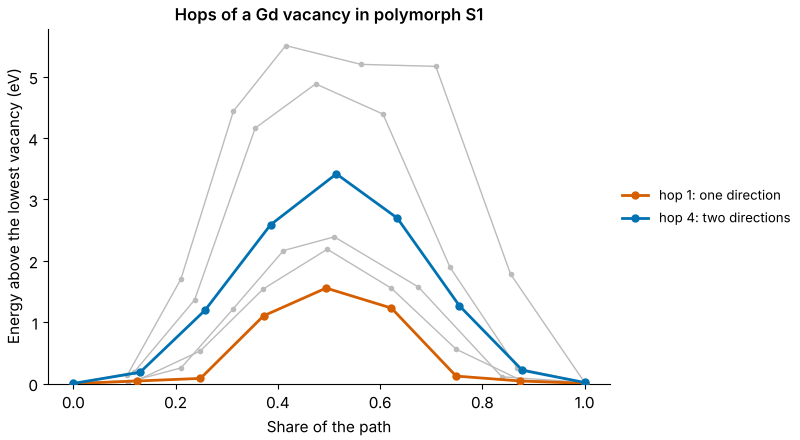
The energy along 6 hops of a Gd vacancy in polymorph S1, with a point for each image of the band. The coloured ones are those that first open a way across the crystal.

The ends also give a vacancy's energy on each kind of site. Where the lowest and highest differ, the vacancy can relax in more than one way.

| Atoms | Lowest end (eV) | Highest end (eV) |
| --- | --- | --- |
| 21 and 22 | 0.000 | 0.005 |
| 23 and 24 | 0.018 | 0.020 |

An easy hop may only rattle a vacancy between two sites. So the hops and their copies under the symmetry were added in order of their saddles, until they joined a site to its own image in another cell. That saddle, measured from the lowest vacancy, is the barrier to crossing the crystal.

| Crosses | Barrier (eV) | Set by hop |
| --- | --- | --- |
| along [1 0 0] | 1.556 | 1 |
| within the (0 0 1) planes | 3.417 | 4 |

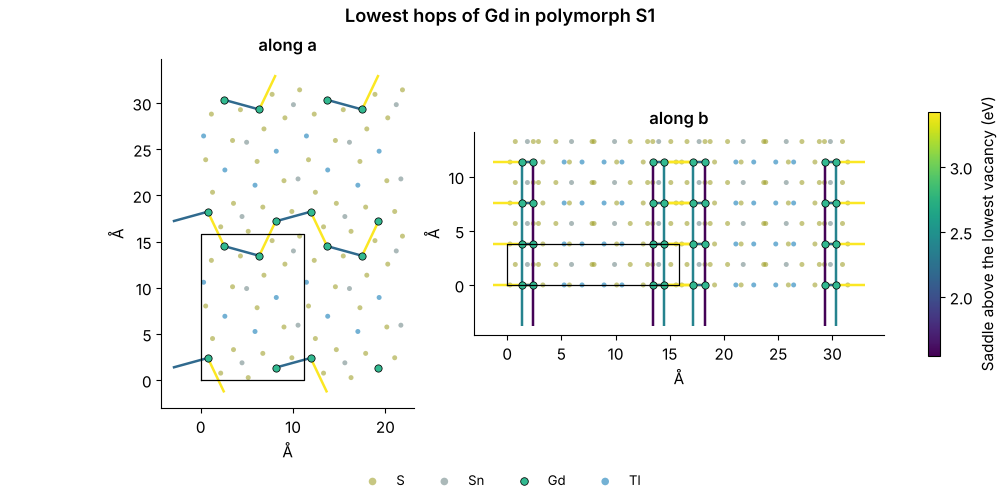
The Gd sites of polymorph S1 (outlined) and the hops between them whose saddles lie at most 3.42 eV above the lowest vacancy, drawn as straight lines and coloured by that height. They cross the crystal within the (0 0 1) planes. The black outline is the smallest cell (a, b, c = 3.78, 11.14, 15.84 Å; α, β, γ = 90°, 90°, 90°), whose axes needn't be the conventional cell's. Hops that overlap in projection may lie at different depths.

A vacancy's strain and charge reach its images, so the limiting hops were found again in 5×2×2 cells (560 sites, 18.9 Å wide). The largest of the changes in a hop's forward barrier, its backward barrier and its saddle's height above the band's lowest point is taken as the error, or 0.01 eV if it's less.

| Hop | The band's energies in the larger box (eV) | Forward and back there (eV) | In the first box (eV) |
| --- | --- | --- | --- |
| 1 | 0.000, 0.103, 0.307, 1.399, 1.702, 1.421, 0.318, 0.103, 0.006 | 1.702, 1.696 | 1.556, 1.552 |
| 4 | 0.000, 0.249, 1.349, 2.802, 3.414, 2.898, 1.509, 0.333, 0.032 | 3.414, 3.382 | 3.414, 3.399 |

A Gd vacancy crosses the crystal along [1 0 0] over 1.56 ± 0.15 eV and within the (0 0 1) planes over 3.42 ± 0.02 eV. The error is the change in the limiting hop's own barrier in a larger box,
  though a way in more directions may need an earlier row's hop too, and share its error. It leaves out any change in that hop's height above the lowest vacancy, and the potential's own error. No chain of the hops tried crosses it in the third direction. Of the 7 bands, 1 did not converge and is left out, so an easier way may exist.

With no vacancies put in, no diffusion of Gd through the framework was resolved in 40 ps at up to 1375 K.

### Hops of a Tl vacancy

Taking out one Tl ion leaves a cell of charge -1, by the nominal charges, and that was given to the potential. The box was 3×2×1 cells, with 168 sites and a width of 11.3 Å. All energies are differences at one charge. In Pmc2_1 the cell's 4 Tl sites are of 2 kinds, with 7 distinct hops of up to 6.5 Å. All were calculated. A longer hop, or a way through another element's sites, can be easier, so the barriers below are upper bounds in that respect.

For each hop both ends were relaxed, and a band of seven images between them was relaxed with its highest image climbing to the saddle, until no nudged force was over 0.03 eV/Å. Each band follows, with the moving ion's fractional coordinates. Energies are measured from the lowest point of all the bands, which is the vacancy's lowest form and can lie between two sites. A band can settle on a ridge or fail to converge, so those that failed, and those within 0.25 eV of the highest crossing, were tried twice more from other starts. The lowest is kept.

Hop 1 takes the ion from the site of atom 28 in cell [0 0 0] to that of atom 25. At the highest image its neighbours are S at 2.98, S at 2.99, S at 3.11, Tl at 3.94, Tl at 3.94, S at 3.95 Å. The tries that converged had saddles at 0.339, 0.340 and 0.339 eV.

| Path (Å) | x | y | z | Energy (eV) |
| --- | --- | --- | --- | --- |
| 0.00 | 0.000 | 0.261 | 0.421 | 0.000 |
| 0.45 | 0.000 | 0.294 | 0.411 | 0.023 |
| 0.90 | 0.002 | 0.326 | 0.409 | 0.073 |
| 1.33 | 0.002 | 0.355 | 0.406 | 0.129 |
| 1.75 | 0.002 | 0.385 | 0.401 | 0.202 |
| 2.16 | 0.002 | 0.416 | 0.392 | 0.290 |
| 2.56 | 0.002 | 0.447 | 0.379 | 0.339 |
| 3.16 | 0.002 | 0.490 | 0.357 | 0.255 |
| 3.76 | 0.000 | 0.521 | 0.336 | 0.187 |

Hop 2 takes the ion from the site of atom 25 in cell [−1 0 0] to that of atom 25. At the highest image its neighbours are S at 2.92, S at 2.96, S at 3.03, Tl at 3.49, S at 3.50, Sn at 3.59 Å. The tries that converged had saddles at 0.308, 0.305 and 0.304 eV.

| Path (Å) | x | y | z | Energy (eV) |
| --- | --- | --- | --- | --- |
| 0.00 | -0.969 | 0.529 | 0.330 | 0.000 |
| 0.57 | -0.887 | 0.521 | 0.334 | 0.048 |
| 1.15 | -0.764 | 0.501 | 0.336 | 0.206 |
| 1.73 | -0.636 | 0.475 | 0.335 | 0.304 |
| 2.34 | -0.516 | 0.458 | 0.333 | 0.282 |
| 2.95 | -0.409 | 0.470 | 0.333 | 0.300 |
| 3.57 | -0.272 | 0.497 | 0.335 | 0.247 |
| 4.19 | -0.135 | 0.519 | 0.334 | 0.066 |
| 4.81 | -0.029 | 0.530 | 0.331 | 0.001 |

Hop 3 takes the ion from the site of atom 27 in cell [−1 0 0] to that of atom 27. At the highest image its neighbours are S at 2.85, S at 2.95, S at 3.54, S at 3.55, Sn at 3.68, Sn at 3.73 Å. The tries that converged had saddles at 0.397, 0.397 and 0.398 eV.

| Path (Å) | x | y | z | Energy (eV) |
| --- | --- | --- | --- | --- |
| 0.00 | -0.953 | 0.728 | 0.561 | 0.185 |
| 0.51 | -0.869 | 0.724 | 0.558 | 0.211 |
| 1.03 | -0.747 | 0.732 | 0.558 | 0.311 |
| 1.54 | -0.624 | 0.741 | 0.558 | 0.383 |
| 2.05 | -0.500 | 0.744 | 0.558 | 0.397 |
| 2.57 | -0.374 | 0.740 | 0.558 | 0.382 |
| 3.10 | -0.249 | 0.731 | 0.557 | 0.307 |
| 3.62 | -0.123 | 0.723 | 0.558 | 0.207 |
| 4.15 | -0.046 | 0.729 | 0.561 | 0.188 |

Hop 4 takes the ion from the site of atom 27 in cell [0 0 0] to that of atom 25. At the highest image its neighbours are S at 2.79, S at 2.79, S at 3.12, Tl at 4.07, Tl at 4.21, Tl at 4.21 Å. The tries that converged had saddles at 0.937, 0.934 and 0.934 eV.

| Path (Å) | x | y | z | Energy (eV) |
| --- | --- | --- | --- | --- |
| 0.00 | 0.000 | 0.729 | 0.557 | 0.001 |
| 0.81 | -0.003 | 0.707 | 0.547 | 0.032 |
| 1.63 | -0.009 | 0.680 | 0.524 | 0.195 |
| 2.47 | -0.013 | 0.650 | 0.487 | 0.577 |
| 3.32 | -0.015 | 0.616 | 0.443 | 0.934 |
| 4.03 | -0.013 | 0.583 | 0.408 | 0.682 |
| 4.75 | -0.009 | 0.555 | 0.376 | 0.344 |
| 5.47 | -0.003 | 0.540 | 0.350 | 0.199 |
| 6.19 | 0.000 | 0.535 | 0.342 | 0.186 |

Hop 5 takes the ion from the site of atom 28 in cell [−1 0 0] to that of atom 25. At the highest image its neighbours are S at 2.95, S at 3.03, Tl at 3.14, S at 3.14, Tl at 3.21, S at 3.28 Å. The tries that converged had saddles at 0.719, 0.717 and 0.717 eV.

| Path (Å) | x | y | z | Energy (eV) |
| --- | --- | --- | --- | --- |
| 0.00 | -1.003 | 0.237 | 0.438 | 0.000 |
| 0.82 | -0.912 | 0.251 | 0.423 | 0.113 |
| 1.63 | -0.772 | 0.281 | 0.407 | 0.388 |
| 2.43 | -0.627 | 0.311 | 0.387 | 0.649 |
| 3.21 | -0.486 | 0.343 | 0.364 | 0.717 |
| 4.12 | -0.371 | 0.386 | 0.355 | 0.689 |
| 5.03 | -0.215 | 0.441 | 0.358 | 0.584 |
| 5.93 | -0.085 | 0.497 | 0.347 | 0.282 |
| 6.83 | 0.000 | 0.525 | 0.334 | 0.187 |

Hop 6 takes the ion from the site of atom 27 in cell [−1 0 0] to that of atom 25. At the highest image its neighbours are S at 2.74, S at 2.95, S at 3.03, Tl at 3.32, Tl at 3.47, S at 3.62 Å. The tries that converged had saddles at 1.178, 1.178 and 1.178 eV.

| Path (Å) | x | y | z | Energy (eV) |
| --- | --- | --- | --- | --- |
| 0.00 | -0.992 | 0.730 | 0.561 | 0.001 |
| 1.25 | -0.869 | 0.702 | 0.540 | 0.243 |
| 2.51 | -0.658 | 0.686 | 0.514 | 0.677 |
| 3.77 | -0.412 | 0.662 | 0.484 | 0.985 |
| 5.04 | -0.272 | 0.623 | 0.438 | 1.178 |
| 5.96 | -0.184 | 0.585 | 0.394 | 0.943 |
| 6.89 | -0.085 | 0.551 | 0.357 | 0.464 |
| 7.84 | -0.017 | 0.539 | 0.336 | 0.257 |
| 8.81 | 0.012 | 0.531 | 0.333 | 0.186 |

Hop 7 takes the ion from the site of atom 28 in cell [0 0 0] to that of atom 27. At the highest image its neighbours are S at 2.67, S at 2.67, Tl at 2.97, S at 3.38, S at 3.65, Sn at 3.71 Å.

| Path (Å) | x | y | z | Energy (eV) |
| --- | --- | --- | --- | --- |
| 0.00 | 0.000 | 0.239 | 0.437 | 0.189 |
| 1.05 | 0.000 | 0.303 | 0.443 | 0.377 |
| 2.11 | 0.001 | 0.365 | 0.453 | 0.868 |
| 3.18 | 0.001 | 0.436 | 0.465 | 1.717 |
| 4.26 | 0.001 | 0.523 | 0.480 | 2.244 |
| 5.29 | 0.001 | 0.597 | 0.499 | 1.735 |
| 6.33 | 0.001 | 0.658 | 0.530 | 0.892 |
| 7.37 | 0.000 | 0.705 | 0.552 | 0.324 |
| 8.41 | 0.000 | 0.741 | 0.566 | 0.188 |

A hop's forward barrier is its saddle less its start, and its backward one the saddle less its end. The last column is the furthest that any other atom ends from where it began, which is large when the hop rearranges its surroundings.

| Hop | Length (Å) | Start (eV) | Saddle (eV) | End (eV) | Forward (eV) | Back (eV) | Steps | Others move (Å) |
| --- | --- | --- | --- | --- | --- | --- | --- | --- |
| 1 | 3.66 | 0.000 | 0.339 | 0.187 | 0.339 | 0.151 | 48 | 0.30 |
| 2 | 3.78 | 0.000 | 0.304 | 0.001 | 0.304 | 0.303 | 56 | 0.39 |
| 3 | 3.78 | 0.185 | 0.397 | 0.188 | 0.212 | 0.209 | 47 | 0.35 |
| 4 | 4.34 | 0.001 | 0.934 | 0.186 | 0.933 | 0.748 | 80 | 0.33 |
| 5 | 5.26 | 0.000 | 0.717 | 0.187 | 0.717 | 0.530 | 54 | 0.51 |
| 6 | 5.76 | 0.001 | 1.178 | 0.186 | 1.177 | 0.992 | 112 | 0.37 |
| 7 | 5.93 | 0.189 | 2.244 | 0.188 | 2.055 | 2.056 | 71 | 0.35 |

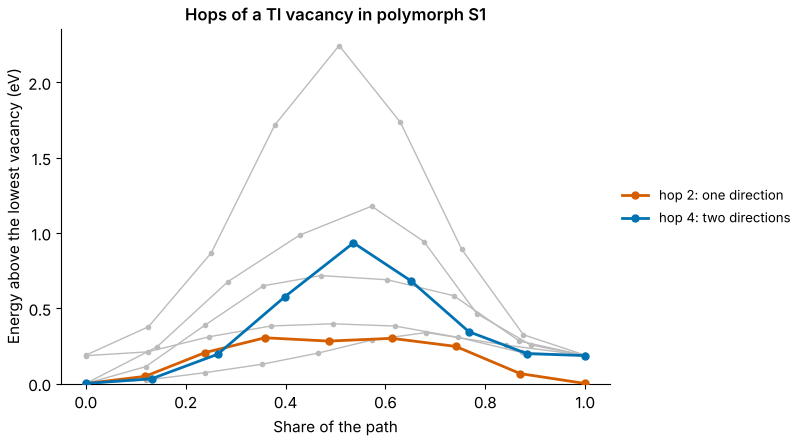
The energy along 7 hops of a Tl vacancy in polymorph S1, with a point for each image of the band. The coloured ones are those that first open a way across the crystal.

The ends also give a vacancy's energy on each kind of site. Where the lowest and highest differ, the vacancy can relax in more than one way.

| Atoms | Lowest end (eV) | Highest end (eV) |
| --- | --- | --- |
| 25 and 26 | 0.000 | 0.001 |
| 27 and 28 | 0.185 | 0.189 |

An easy hop may only rattle a vacancy between two sites. So the hops and their copies under the symmetry were added in order of their saddles, until they joined a site to its own image in another cell. That saddle, measured from the lowest vacancy, is the barrier to crossing the crystal.

| Crosses | Barrier (eV) | Set by hop |
| --- | --- | --- |
| along [1 0 0] | 0.304 | 2 |
| within the (0 0 1) planes | 0.934 | 4 |

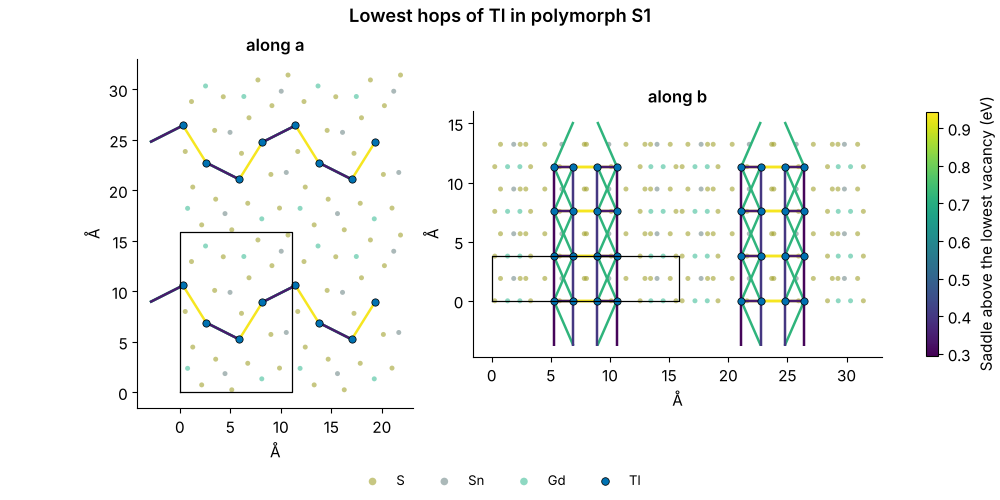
The Tl sites of polymorph S1 (outlined) and the hops between them whose saddles lie at most 0.93 eV above the lowest vacancy, drawn as straight lines and coloured by that height. They cross the crystal within the (0 0 1) planes. The black outline is the smallest cell (a, b, c = 3.78, 11.14, 15.84 Å; α, β, γ = 90°, 90°, 90°), whose axes needn't be the conventional cell's. Hops that overlap in projection may lie at different depths.

A vacancy's strain and charge reach its images, so the limiting hops were found again in 5×2×2 cells (560 sites, 18.9 Å wide). The largest of the changes in a hop's forward barrier, its backward barrier and its saddle's height above the band's lowest point is taken as the error, or 0.01 eV if it's less.

| Hop | The band's energies in the larger box (eV) | Forward and back there (eV) | In the first box (eV) |
| --- | --- | --- | --- |
| 2 | 0.000, 0.047, 0.195, 0.286, 0.265, 0.285, 0.221, 0.056, -0.004 | 0.286, 0.290 | 0.304, 0.303 |
| 4 | 0.000, 0.015, 0.182, 0.581, 0.911, 0.615, 0.273, 0.152, 0.162 | 0.911, 0.749 | 0.933, 0.748 |

A Tl vacancy crosses the crystal along [1 0 0] over 0.30 ± 0.02 eV and within the (0 0 1) planes over 0.93 ± 0.02 eV. The error is the change in the limiting hop's own barrier in a larger box,
  though a way in more directions may need an earlier row's hop too, and share its error. It leaves out any change in that hop's height above the lowest vacancy, and the potential's own error. No chain of the hops tried crosses it in the third direction.

With no vacancies put in, the molecular dynamics of the perfect crystal resolved a D for Tl at 1375 K (only as an upper limit at 1375 K). At 1375 K it was at most 2.0 × 10⁻⁶ cm²/s, with 13 of 32 atoms beyond 2 Å and 0 beyond 6 Å. Of the other atoms 1% went beyond 2 Å.

### Hops of an S vacancy

Taking out one S ion leaves a cell of charge +2, by the nominal charges, and that was given to the potential. The box was 3×2×1 cells, with 168 sites and a width of 11.3 Å. All energies are differences at one charge. In Pmc2_1 the cell's 16 S sites are of 8 kinds, with 68 distinct hops of up to 6.5 Å. The shortest, and any others needed to join the sites, were calculated, 32 in all. A longer hop, or a way through another element's sites, can be easier, so the barriers below are upper bounds in that respect.

For each hop both ends were relaxed, and a band of seven images between them was relaxed with its highest image climbing to the saddle, until no nudged force was over 0.03 eV/Å. Each band follows, with the moving ion's fractional coordinates. Energies are measured from the lowest point of all the bands, which is the vacancy's lowest form and can lie between two sites. A band can settle on a ridge or fail to converge, so those that failed, and those within 0.25 eV of the highest crossing, were tried twice more from other starts. The lowest is kept.

Hop 1 takes the ion from the site of atom 5 in cell [0 0 0] to that of atom 1. At the highest image its neighbours are Gd at 2.61, Gd at 2.61, S at 3.61, S at 3.61, Sn at 3.68, S at 3.78 Å. The tries that converged had saddles at 1.565, 1.565 and 1.565 eV.

| Path (Å) | x | y | z | Energy (eV) |
| --- | --- | --- | --- | --- |
| 0.00 | 0.500 | 0.362 | 0.844 | 1.090 |
| 0.82 | 0.501 | 0.317 | 0.829 | 1.332 |
| 1.63 | 0.501 | 0.253 | 0.814 | 1.565 |
| 2.66 | 0.501 | 0.168 | 0.814 | 1.340 |
| 3.71 | 0.501 | 0.127 | 0.818 | 1.085 |
| 4.76 | 0.501 | 0.121 | 0.817 | 0.856 |
| 5.83 | 0.501 | 0.114 | 0.815 | 0.720 |
| 6.92 | 0.501 | 0.111 | 0.815 | 0.467 |
| 8.01 | 0.500 | 0.107 | 0.814 | 0.004 |

Hop 2 takes the ion from the site of atom 8 in cell [0 0 0] to that of atom 3. At the highest image its neighbours are Gd at 2.69, Sn at 2.81, S at 3.02, Gd at 3.24, Sn at 3.26, S at 3.29 Å. The tries that converged had saddles at 1.933, 1.933 and 1.933 eV.

| Path (Å) | x | y | z | Energy (eV) |
| --- | --- | --- | --- | --- |
| 0.00 | 0.016 | 0.811 | 0.790 | 1.064 |
| 0.42 | 0.062 | 0.799 | 0.784 | 1.170 |
| 0.84 | 0.133 | 0.783 | 0.773 | 1.394 |
| 1.28 | 0.211 | 0.764 | 0.764 | 1.606 |
| 1.72 | 0.289 | 0.741 | 0.758 | 1.820 |
| 2.15 | 0.354 | 0.713 | 0.752 | 1.933 |
| 2.76 | 0.401 | 0.672 | 0.738 | 1.384 |
| 3.38 | 0.451 | 0.641 | 0.730 | 0.703 |
| 4.00 | 0.482 | 0.622 | 0.722 | 0.558 |

Hop 4 takes the ion from the site of atom 14 in cell [−1 0 −1] to that of atom 10. At the highest image its neighbours are Sn at 2.59, Gd at 2.69, Gd at 2.69, S at 3.20, S at 3.24, S at 3.28 Å. The tries that converged had saddles at 2.397, 2.398 and 2.402 eV.

| Path (Å) | x | y | z | Energy (eV) |
| --- | --- | --- | --- | --- |
| 0.00 | -0.486 | 0.690 | -0.047 | 0.764 |
| 0.54 | -0.476 | 0.683 | -0.042 | 0.805 |
| 1.08 | -0.441 | 0.653 | -0.032 | 1.156 |
| 1.62 | -0.388 | 0.619 | -0.020 | 1.722 |
| 2.15 | -0.318 | 0.587 | -0.008 | 2.228 |
| 2.68 | -0.226 | 0.557 | 0.002 | 2.397 |
| 3.17 | -0.139 | 0.532 | 0.010 | 2.303 |
| 3.66 | -0.060 | 0.507 | 0.017 | 2.119 |
| 4.15 | -0.019 | 0.485 | 0.017 | 2.047 |

Hop 5 takes the ion from the site of atom 10 in cell [0 0 1] to that of atom 5. At the highest image its neighbours are Sn at 2.62, Gd at 2.68, Gd at 2.68, S at 3.11, S at 3.19, S at 3.23 Å. The tries that converged had saddles at 1.620, 1.620 and 1.620 eV.

| Path (Å) | x | y | z | Energy (eV) |
| --- | --- | --- | --- | --- |
| 0.00 | 0.004 | 0.460 | 1.010 | 0.009 |
| 1.05 | 0.008 | 0.457 | 1.009 | 0.467 |
| 2.09 | 0.011 | 0.455 | 1.009 | 0.716 |
| 3.13 | 0.016 | 0.451 | 1.007 | 0.841 |
| 4.18 | 0.023 | 0.446 | 1.004 | 1.075 |
| 5.22 | 0.078 | 0.435 | 0.990 | 1.256 |
| 6.25 | 0.262 | 0.419 | 0.952 | 1.620 |
| 7.24 | 0.400 | 0.405 | 0.908 | 1.150 |
| 8.22 | 0.473 | 0.391 | 0.862 | 0.764 |

Hop 6 takes the ion from the site of atom 9 in cell [0 0 0] to that of atom 8. At the highest image its neighbours are Sn at 2.41, Sn at 2.41, S at 2.87, S at 2.87, Gd at 2.97, Gd at 3.48 Å. The tries that converged had saddles at 1.650, 1.648 and 1.650 eV.

| Path (Å) | x | y | z | Energy (eV) |
| --- | --- | --- | --- | --- |
| 0.00 | 0.000 | 0.956 | 0.976 | 0.559 |
| 0.61 | 0.000 | 0.938 | 0.964 | 0.694 |
| 1.21 | 0.000 | 0.901 | 0.944 | 1.305 |
| 1.80 | 0.000 | 0.862 | 0.922 | 1.648 |
| 2.32 | 0.000 | 0.834 | 0.899 | 1.592 |
| 2.84 | 0.000 | 0.829 | 0.869 | 1.617 |
| 3.36 | 0.000 | 0.828 | 0.838 | 1.257 |
| 3.88 | 0.000 | 0.825 | 0.812 | 0.834 |
| 4.42 | 0.000 | 0.822 | 0.800 | 0.763 |

Hop 7 takes the ion from the site of atom 12 in cell [0 0 0] to that of atom 6. At the highest image its neighbours are Sn at 2.37, Gd at 2.64, Sn at 2.96, S at 3.08, S at 3.09, S at 3.23 Å. The tries that converged had saddles at 2.690, 2.694 and 2.687 eV.

| Path (Å) | x | y | z | Energy (eV) |
| --- | --- | --- | --- | --- |
| 0.00 | 0.026 | 0.311 | 0.199 | 2.056 |
| 0.65 | 0.041 | 0.307 | 0.193 | 2.061 |
| 1.30 | 0.089 | 0.290 | 0.168 | 2.373 |
| 1.95 | 0.150 | 0.269 | 0.137 | 2.687 |
| 2.52 | 0.231 | 0.248 | 0.113 | 2.343 |
| 3.09 | 0.323 | 0.227 | 0.092 | 1.559 |
| 3.64 | 0.411 | 0.211 | 0.073 | 0.860 |
| 4.19 | 0.474 | 0.200 | 0.057 | 0.567 |
| 4.76 | 0.484 | 0.198 | 0.054 | 0.560 |

Hop 8 takes the ion from the site of atom 14 in cell [−1 0 0] to that of atom 9. At the highest image its neighbours are Sn at 2.35, Gd at 2.60, S at 3.22, S at 3.27, S at 3.30, Sn at 3.31 Å.

| Path (Å) | x | y | z | Energy (eV) |
| --- | --- | --- | --- | --- |
| 0.00 | -0.490 | 0.699 | 0.954 | 0.763 |
| 0.53 | -0.463 | 0.712 | 0.957 | 0.845 |
| 1.05 | -0.404 | 0.738 | 0.965 | 1.295 |
| 1.58 | -0.342 | 0.773 | 0.973 | 2.071 |
| 2.11 | -0.282 | 0.812 | 0.981 | 2.855 |
| 2.65 | -0.214 | 0.851 | 0.986 | 3.184 |
| 3.22 | -0.123 | 0.886 | 0.986 | 2.770 |
| 3.80 | -0.054 | 0.920 | 0.989 | 2.204 |
| 4.39 | -0.014 | 0.947 | 0.989 | 2.052 |

Hop 9 takes the ion from the site of atom 13 in cell [0 0 0] to that of atom 3. At the highest image its neighbours are Sn at 2.46, Tl at 2.91, Tl at 2.91, Tl at 3.36, Tl at 3.36, S at 3.82 Å. The tries that converged had saddles at 1.064, 1.064 and 1.063 eV.

| Path (Å) | x | y | z | Energy (eV) |
| --- | --- | --- | --- | --- |
| 0.00 | 0.499 | 0.569 | 0.519 | 1.063 |
| 1.08 | 0.500 | 0.577 | 0.562 | 0.777 |
| 2.16 | 0.500 | 0.601 | 0.622 | 0.631 |
| 3.22 | 0.500 | 0.607 | 0.682 | 0.154 |
| 4.27 | 0.502 | 0.605 | 0.701 | 0.000 |
| 5.29 | 0.509 | 0.612 | 0.693 | 0.307 |
| 6.33 | 0.508 | 0.605 | 0.695 | 0.759 |
| 7.39 | 0.503 | 0.600 | 0.700 | 0.364 |
| 8.48 | 0.499 | 0.612 | 0.703 | 0.752 |

Hop 10 takes the ion from the site of atom 9 in cell [0 −1 0] to that of atom 1. At the highest image its neighbours are Sn at 2.32, Gd at 2.59, S at 3.00, S at 3.23, S at 3.37, Sn at 3.38 Å. The tries that converged had saddles at 2.232, 2.231 and 2.230 eV.

| Path (Å) | x | y | z | Energy (eV) |
| --- | --- | --- | --- | --- |
| 0.00 | 0.019 | -0.019 | 0.975 | 1.091 |
| 0.48 | 0.040 | -0.011 | 0.965 | 1.145 |
| 0.96 | 0.091 | 0.004 | 0.948 | 1.456 |
| 1.45 | 0.166 | 0.022 | 0.933 | 1.987 |
| 1.92 | 0.247 | 0.041 | 0.919 | 2.230 |
| 2.48 | 0.325 | 0.062 | 0.895 | 1.938 |
| 3.04 | 0.388 | 0.079 | 0.867 | 1.347 |
| 3.59 | 0.443 | 0.093 | 0.842 | 0.876 |
| 4.16 | 0.478 | 0.100 | 0.827 | 0.763 |

Hop 11 takes the ion from the site of atom 12 in cell [0 0 0] to that of atom 4. At the highest image its neighbours are Sn at 2.34, Tl at 2.82, Tl at 3.12, Sn at 3.26, S at 3.32, S at 3.35 Å. The tries that converged had saddles at 2.004, 2.003 and 2.007 eV.

| Path (Å) | x | y | z | Energy (eV) |
| --- | --- | --- | --- | --- |
| 0.00 | 0.014 | 0.324 | 0.209 | 1.090 |
| 0.70 | 0.029 | 0.329 | 0.210 | 1.127 |
| 1.38 | 0.070 | 0.358 | 0.215 | 1.370 |
| 2.05 | 0.132 | 0.406 | 0.220 | 1.796 |
| 2.71 | 0.208 | 0.453 | 0.223 | 2.003 |
| 3.45 | 0.275 | 0.508 | 0.213 | 1.718 |
| 4.19 | 0.367 | 0.556 | 0.201 | 1.129 |
| 4.94 | 0.465 | 0.590 | 0.187 | 0.645 |
| 5.68 | 0.494 | 0.599 | 0.184 | 0.559 |

Hop 12 takes the ion from the site of atom 14 in cell [0 0 −1] to that of atom 4. At the highest image its neighbours are Sn at 2.59, Gd at 2.61, Gd at 2.61, S at 3.12, S at 3.12, S at 3.48 Å.

| Path (Å) | x | y | z | Energy (eV) |
| --- | --- | --- | --- | --- |
| 0.00 | 0.500 | 0.697 | -0.049 | 1.090 |
| 0.88 | 0.500 | 0.694 | -0.044 | 1.167 |
| 1.78 | 0.500 | 0.682 | -0.028 | 1.659 |
| 2.69 | 0.500 | 0.649 | 0.010 | 2.753 |
| 3.60 | 0.500 | 0.621 | 0.060 | 3.397 |
| 4.41 | 0.500 | 0.612 | 0.108 | 3.040 |
| 5.23 | 0.500 | 0.607 | 0.151 | 2.416 |
| 6.07 | 0.500 | 0.605 | 0.176 | 2.090 |
| 6.92 | 0.499 | 0.605 | 0.183 | 2.056 |

Hop 13 takes the ion from the site of atom 1 in cell [−1 0 0] to that of atom 1. At the highest image its neighbours are Gd at 2.62, Sn at 2.88, Sn at 2.89, Tl at 2.96, S at 3.15, S at 3.24 Å. The tries that converged had saddles at 2.857, 2.858 and 2.857 eV.

| Path (Å) | x | y | z | Energy (eV) |
| --- | --- | --- | --- | --- |
| 0.00 | -0.485 | 0.109 | 0.817 | 1.092 |
| 0.60 | -0.420 | 0.106 | 0.816 | 1.222 |
| 1.22 | -0.289 | 0.096 | 0.814 | 1.826 |
| 1.84 | -0.144 | 0.086 | 0.815 | 2.510 |
| 2.45 | 0.001 | 0.080 | 0.817 | 2.857 |
| 3.06 | 0.146 | 0.086 | 0.815 | 2.503 |
| 3.67 | 0.288 | 0.095 | 0.814 | 1.835 |
| 4.28 | 0.418 | 0.106 | 0.816 | 1.236 |
| 4.90 | 0.486 | 0.109 | 0.816 | 1.091 |

Hop 14 takes the ion from the site of atom 2 in cell [−1 0 0] to that of atom 2. At the highest image its neighbours are Sn at 2.28, Tl at 3.20, Tl at 3.20, Tl at 3.22, Tl at 3.23, S at 3.24 Å. The tries that converged had saddles at 2.908, 2.905 and 2.907 eV.

| Path (Å) | x | y | z | Energy (eV) |
| --- | --- | --- | --- | --- |
| 0.00 | -0.976 | 0.807 | 0.358 | 1.319 |
| 0.77 | -0.923 | 0.809 | 0.365 | 1.400 |
| 1.53 | -0.773 | 0.789 | 0.377 | 2.078 |
| 2.28 | -0.606 | 0.764 | 0.386 | 2.587 |
| 3.03 | -0.497 | 0.762 | 0.388 | 2.905 |
| 3.76 | -0.387 | 0.765 | 0.386 | 2.579 |
| 4.50 | -0.223 | 0.789 | 0.377 | 2.056 |
| 5.25 | -0.075 | 0.809 | 0.365 | 1.395 |
| 6.01 | -0.025 | 0.807 | 0.358 | 1.319 |

Hop 15 takes the ion from the site of atom 3 in cell [−1 0 0] to that of atom 3. At the highest image its neighbours are Sn at 2.50, Sn at 2.51, Gd at 2.77, Tl at 3.00, S at 3.16, S at 3.47 Å. The tries that converged had saddles at 1.960 and 1.959 eV.

| Path (Å) | x | y | z | Energy (eV) |
| --- | --- | --- | --- | --- |
| 0.00 | -0.480 | 0.611 | 0.716 | 1.064 |
| 0.61 | -0.389 | 0.607 | 0.712 | 1.184 |
| 1.23 | -0.251 | 0.597 | 0.703 | 1.502 |
| 1.87 | -0.114 | 0.581 | 0.696 | 1.810 |
| 2.52 | 0.003 | 0.572 | 0.692 | 1.959 |
| 3.12 | 0.110 | 0.582 | 0.696 | 1.810 |
| 3.75 | 0.244 | 0.597 | 0.702 | 1.516 |
| 4.38 | 0.383 | 0.606 | 0.711 | 1.191 |
| 5.02 | 0.479 | 0.611 | 0.716 | 1.064 |

Hop 16 takes the ion from the site of atom 5 in cell [−1 0 0] to that of atom 5. At the highest image its neighbours are Gd at 2.54, Gd at 2.54, S at 3.24, S at 3.43, S at 3.43, S at 3.43 Å. The tries that converged had saddles at 2.751, 2.749 and 2.746 eV.

| Path (Å) | x | y | z | Energy (eV) |
| --- | --- | --- | --- | --- |
| 0.00 | -0.492 | 0.389 | 0.844 | 0.007 |
| 1.74 | -0.495 | 0.388 | 0.846 | 0.672 |
| 3.48 | -0.488 | 0.386 | 0.846 | 0.935 |
| 5.23 | -0.409 | 0.379 | 0.836 | 1.363 |
| 7.00 | -0.001 | 0.363 | 0.805 | 2.746 |
| 8.74 | 0.403 | 0.378 | 0.836 | 1.393 |
| 10.50 | 0.487 | 0.385 | 0.846 | 0.942 |
| 12.26 | 0.495 | 0.388 | 0.846 | 0.674 |
| 14.03 | 0.492 | 0.389 | 0.844 | 0.004 |

Hop 17 takes the ion from the site of atom 6 in cell [−1 0 0] to that of atom 6. At the highest image its neighbours are Gd at 2.59, Gd at 2.67, S at 3.14, S at 3.20, S at 3.20, Sn at 3.32 Å.

| Path (Å) | x | y | z | Energy (eV) |
| --- | --- | --- | --- | --- |
| 0.00 | -0.496 | 0.192 | 0.045 | 2.049 |
| 0.68 | -0.439 | 0.198 | 0.039 | 2.266 |
| 1.36 | -0.328 | 0.208 | 0.029 | 2.902 |
| 2.06 | -0.171 | 0.214 | 0.024 | 3.846 |
| 2.76 | -0.001 | 0.212 | 0.020 | 4.410 |
| 3.46 | 0.168 | 0.214 | 0.024 | 3.855 |
| 4.15 | 0.325 | 0.208 | 0.029 | 2.912 |
| 4.84 | 0.437 | 0.198 | 0.039 | 2.271 |
| 5.51 | 0.495 | 0.192 | 0.045 | 2.047 |

Hop 18 takes the ion from the site of atom 8 in cell [−1 0 0] to that of atom 8. At the highest image its neighbours are Sn at 2.34, S at 2.74, Tl at 3.11, Tl at 3.13, S at 3.36, S at 3.45 Å. The tries that converged had saddles at 1.939, 1.936 and 1.939 eV.

| Path (Å) | x | y | z | Energy (eV) |
| --- | --- | --- | --- | --- |
| 0.00 | -0.996 | 0.819 | 0.792 | 0.558 |
| 0.69 | -0.943 | 0.819 | 0.788 | 0.677 |
| 1.36 | -0.806 | 0.816 | 0.776 | 1.358 |
| 2.03 | -0.651 | 0.819 | 0.764 | 1.809 |
| 2.68 | -0.494 | 0.825 | 0.757 | 1.936 |
| 3.34 | -0.335 | 0.818 | 0.765 | 1.782 |
| 4.00 | -0.183 | 0.817 | 0.776 | 1.311 |
| 4.65 | -0.052 | 0.819 | 0.788 | 0.661 |
| 5.31 | -0.004 | 0.819 | 0.791 | 0.559 |

Hop 19 takes the ion from the site of atom 9 in cell [−1 0 0] to that of atom 9. At the highest image its neighbours are Sn at 2.42, S at 2.73, Gd at 3.04, S at 3.05, Gd at 3.06, S at 3.10 Å. The tries that converged had saddles at 2.619, 2.619 and 2.620 eV.

| Path (Å) | x | y | z | Energy (eV) |
| --- | --- | --- | --- | --- |
| 0.00 | -1.004 | 0.959 | 0.982 | 0.763 |
| 0.72 | -0.947 | 0.949 | 0.991 | 1.065 |
| 1.44 | -0.817 | 0.941 | 1.006 | 2.022 |
| 2.16 | -0.657 | 0.932 | 1.021 | 2.575 |
| 2.87 | -0.494 | 0.925 | 1.029 | 2.619 |
| 3.57 | -0.333 | 0.932 | 1.020 | 2.563 |
| 4.27 | -0.177 | 0.942 | 1.006 | 1.990 |
| 4.97 | -0.052 | 0.949 | 0.991 | 1.058 |
| 5.67 | 0.003 | 0.959 | 0.982 | 0.763 |

Hop 20 takes the ion from the site of atom 11 in cell [−1 0 0] to that of atom 11. At the highest image its neighbours are Sn at 2.46, Sn at 2.66, Tl at 3.08, Tl at 3.31, Tl at 3.45, S at 3.49 Å.

| Path (Å) | x | y | z | Energy (eV) |
| --- | --- | --- | --- | --- |
| 0.00 | -0.448 | 0.049 | 0.505 | 0.752 |
| 0.90 | -0.330 | 0.030 | 0.499 | 0.833 |
| 1.80 | -0.171 | 0.008 | 0.483 | 0.916 |
| 2.70 | -0.052 | -0.008 | 0.469 | 0.757 |
| 3.59 | 0.033 | -0.022 | 0.458 | 0.666 |
| 4.52 | 0.102 | 0.000 | 0.476 | 1.019 |
| 5.36 | 0.236 | 0.018 | 0.489 | 0.911 |
| 6.20 | 0.372 | 0.037 | 0.500 | 0.482 |
| 7.07 | 0.459 | 0.047 | 0.506 | 0.369 |

Hop 21 takes the ion from the site of atom 16 in cell [0 0 1] to that of atom 14. At the highest image its neighbours are Gd at 2.63, Gd at 2.63, Sn at 2.68, S at 3.11, S at 3.11, S at 3.46 Å.

| Path (Å) | x | y | z | Energy (eV) |
| --- | --- | --- | --- | --- |
| 0.00 | 0.500 | 0.885 | 1.155 | 2.047 |
| 1.01 | 0.500 | 0.881 | 1.135 | 2.286 |
| 1.99 | 0.500 | 0.865 | 1.097 | 2.903 |
| 2.97 | 0.500 | 0.827 | 1.051 | 3.509 |
| 4.40 | 0.500 | 0.743 | 0.991 | 2.323 |
| 5.84 | 0.500 | 0.697 | 0.958 | 1.137 |
| 7.27 | 0.500 | 0.696 | 0.957 | 0.806 |
| 8.71 | 0.500 | 0.697 | 0.958 | 0.607 |
| 10.16 | 0.500 | 0.695 | 0.956 | 0.009 |

Hop 22 takes the ion from the site of atom 16 in cell [0 −1 0] to that of atom 6. At the highest image its neighbours are Gd at 2.55, Gd at 2.55, S at 2.82, S at 2.83, S at 3.42, Sn at 3.66 Å.

| Path (Å) | x | y | z | Energy (eV) |
| --- | --- | --- | --- | --- |
| 0.00 | 0.500 | -0.114 | 0.149 | 2.046 |
| 1.38 | 0.501 | -0.073 | 0.121 | 2.696 |
| 2.76 | 0.503 | 0.026 | 0.085 | 4.403 |
| 4.05 | 0.502 | 0.125 | 0.059 | 2.542 |
| 5.34 | 0.500 | 0.189 | 0.049 | 1.158 |
| 6.64 | 0.500 | 0.193 | 0.047 | 1.005 |
| 7.92 | 0.500 | 0.194 | 0.047 | 0.755 |
| 9.18 | 0.500 | 0.194 | 0.049 | 0.551 |
| 10.45 | 0.500 | 0.196 | 0.051 | 0.010 |

Hop 23 takes the ion from the site of atom 7 in cell [0 0 0] to that of atom 6. At the highest image its neighbours are Gd at 2.57, Gd at 2.57, Sn at 2.64, S at 2.92, S at 2.92, S at 3.24 Å.

| Path (Å) | x | y | z | Energy (eV) |
| --- | --- | --- | --- | --- |
| 0.00 | 0.500 | 0.110 | 0.283 | 2.048 |
| 0.75 | 0.501 | 0.116 | 0.275 | 2.133 |
| 1.49 | 0.502 | 0.126 | 0.258 | 2.603 |
| 2.24 | 0.502 | 0.145 | 0.229 | 3.919 |
| 2.99 | 0.503 | 0.171 | 0.191 | 4.901 |
| 3.84 | 0.503 | 0.183 | 0.142 | 4.124 |
| 4.70 | 0.502 | 0.188 | 0.093 | 2.230 |
| 5.56 | 0.501 | 0.191 | 0.057 | 1.032 |
| 6.43 | 0.501 | 0.193 | 0.045 | 1.064 |

Hop 24 takes the ion from the site of atom 16 in cell [−1 0 0] to that of atom 2. At the highest image its neighbours are Sn at 2.40, Gd at 2.82, Gd at 2.92, S at 3.02, S at 3.17, Sn at 3.28 Å. The tries that converged had saddles at 2.466 and 2.464 eV.

| Path (Å) | x | y | z | Energy (eV) |
| --- | --- | --- | --- | --- |
| 0.00 | -0.494 | 0.886 | 0.153 | 1.321 |
| 1.40 | -0.402 | 0.875 | 0.189 | 1.937 |
| 2.79 | -0.148 | 0.850 | 0.240 | 2.464 |
| 4.08 | -0.041 | 0.837 | 0.289 | 1.844 |
| 5.37 | -0.001 | 0.805 | 0.346 | 1.202 |
| 6.68 | 0.019 | 0.798 | 0.369 | 1.056 |
| 7.99 | 0.024 | 0.795 | 0.369 | 0.770 |
| 9.33 | 0.022 | 0.795 | 0.369 | 0.573 |
| 10.67 | 0.010 | 0.800 | 0.370 | 0.006 |

Hop 26 takes the ion from the site of atom 13 in cell [−1 0 0] to that of atom 2. At the highest image its neighbours are Sn at 2.65, Tl at 2.92, Tl at 3.03, Tl at 3.06, Sn at 3.07, Tl at 3.22 Å. The tries that converged had saddles at 2.721, 2.721 and 2.723 eV.

| Path (Å) | x | y | z | Energy (eV) |
| --- | --- | --- | --- | --- |
| 0.00 | -0.495 | 0.546 | 0.492 | 1.319 |
| 0.90 | -0.476 | 0.577 | 0.488 | 1.373 |
| 1.81 | -0.442 | 0.621 | 0.481 | 1.759 |
| 2.72 | -0.398 | 0.679 | 0.456 | 2.721 |
| 3.69 | -0.293 | 0.724 | 0.426 | 2.368 |
| 4.67 | -0.131 | 0.769 | 0.399 | 1.134 |
| 5.65 | -0.034 | 0.800 | 0.370 | 0.414 |
| 6.66 | -0.017 | 0.797 | 0.362 | 0.763 |
| 7.66 | -0.004 | 0.808 | 0.365 | 0.751 |

Hop 27 takes the ion from the site of atom 7 in cell [−1 1 0] to that of atom 2. At the highest image its neighbours are Sn at 2.53, Gd at 2.76, Tl at 2.88, Sn at 2.90, S at 3.23, S at 3.38 Å. The tries that converged had saddles at 2.414 and 2.414 eV.

| Path (Å) | x | y | z | Energy (eV) |
| --- | --- | --- | --- | --- |
| 0.00 | -0.498 | 1.113 | 0.284 | 1.317 |
| 1.56 | -0.457 | 1.094 | 0.292 | 1.769 |
| 3.12 | -0.235 | 1.034 | 0.311 | 2.414 |
| 5.45 | -0.084 | 0.891 | 0.310 | 1.720 |
| 7.80 | -0.040 | 0.825 | 0.342 | 0.997 |
| 10.17 | -0.001 | 0.815 | 0.367 | 0.442 |
| 12.54 | 0.006 | 0.816 | 0.374 | 0.131 |
| 14.89 | 0.020 | 0.796 | 0.368 | 0.468 |
| 17.24 | -0.007 | 0.809 | 0.367 | 1.064 |

Hop 28 takes the ion from the site of atom 15 in cell [0 0 0] to that of atom 1. At the highest image its neighbours are S at 2.13, Sn at 2.49, Gd at 3.27, Sn at 3.35, Tl at 3.37, S at 3.49 Å.

| Path (Å) | x | y | z | Energy (eV) |
| --- | --- | --- | --- | --- |
| 0.00 | -0.003 | 0.308 | 0.636 | 1.091 |
| 0.88 | 0.023 | 0.303 | 0.663 | 1.225 |
| 1.75 | 0.093 | 0.311 | 0.702 | 2.073 |
| 2.63 | 0.231 | 0.298 | 0.738 | 2.842 |
| 3.38 | 0.327 | 0.261 | 0.756 | 2.747 |
| 4.14 | 0.419 | 0.228 | 0.781 | 2.424 |
| 4.90 | 0.485 | 0.195 | 0.799 | 2.182 |
| 5.67 | 0.491 | 0.142 | 0.809 | 2.034 |
| 6.42 | 0.502 | 0.106 | 0.820 | 1.322 |

Hop 29 takes the ion from the site of atom 5 in cell [−1 0 0] to that of atom 1. At the highest image its neighbours are S at 2.06, Gd at 2.69, S at 2.93, Tl at 3.02, S at 3.53, Sn at 3.58 Å.

| Path (Å) | x | y | z | Energy (eV) |
| --- | --- | --- | --- | --- |
| 0.00 | -0.505 | 0.387 | 0.850 | 1.090 |
| 1.41 | -0.465 | 0.349 | 0.832 | 2.275 |
| 2.82 | -0.395 | 0.270 | 0.798 | 3.829 |
| 4.22 | -0.201 | 0.195 | 0.762 | 4.097 |
| 5.64 | -0.140 | 0.165 | 0.761 | 3.947 |
| 7.05 | 0.171 | 0.118 | 0.780 | 3.559 |
| 8.46 | 0.453 | 0.109 | 0.810 | 0.913 |
| 9.86 | 0.492 | 0.106 | 0.814 | 0.580 |
| 11.26 | 0.503 | 0.105 | 0.814 | 0.003 |

Hop 30 takes the ion from the site of atom 13 in cell [0 0 0] to that of atom 4. At the highest image its neighbours are Tl at 2.53, Tl at 2.53, S at 3.15, S at 3.15, Sn at 3.87, Sn at 3.96 Å.

| Path (Å) | x | y | z | Energy (eV) |
| --- | --- | --- | --- | --- |
| 0.00 | 0.500 | 0.551 | 0.498 | 1.090 |
| 0.76 | 0.500 | 0.551 | 0.478 | 1.241 |
| 1.52 | 0.500 | 0.550 | 0.448 | 1.900 |
| 2.30 | 0.500 | 0.570 | 0.404 | 3.223 |
| 3.07 | 0.500 | 0.585 | 0.359 | 3.320 |
| 4.08 | 0.508 | 0.586 | 0.298 | 3.148 |
| 5.08 | 0.501 | 0.584 | 0.241 | 1.810 |
| 6.08 | 0.500 | 0.603 | 0.193 | 0.481 |
| 7.06 | 0.501 | 0.604 | 0.178 | 0.750 |

Hop 31 takes the ion from the site of atom 5 in cell [−1 0 0] to that of atom 3. At the highest image its neighbours are S at 2.05, Gd at 2.76, Gd at 2.78, Sn at 2.98, S at 3.05, S at 3.07 Å.

| Path (Å) | x | y | z | Energy (eV) |
| --- | --- | --- | --- | --- |
| 0.00 | -0.501 | 0.386 | 0.850 | 1.064 |
| 1.89 | -0.278 | 0.360 | 0.816 | 2.726 |
| 3.78 | 0.125 | 0.354 | 0.790 | 2.930 |
| 5.68 | 0.184 | 0.352 | 0.783 | 3.208 |
| 7.48 | 0.203 | 0.350 | 0.774 | 2.685 |
| 9.26 | 0.221 | 0.353 | 0.763 | 2.278 |
| 11.04 | 0.439 | 0.459 | 0.757 | 2.283 |
| 12.84 | 0.476 | 0.593 | 0.725 | 0.501 |
| 14.64 | 0.501 | 0.618 | 0.714 | 0.009 |

A hop's forward barrier is its saddle less its start, and its backward one the saddle less its end. The last column is the furthest that any other atom ends from where it began, which is large when the hop rearranges its surroundings.

| Hop | Length (Å) | Start (eV) | Saddle (eV) | End (eV) | Forward (eV) | Back (eV) | Steps | Others move (Å) |
| --- | --- | --- | --- | --- | --- | --- | --- | --- |
| 1 | 3.18 | 1.090 | 1.565 | 0.004 | 0.475 | 1.561 | 71 | 3.39 |
| 2 | 3.19 | 1.064 | 1.933 | 0.558 | 0.869 | 1.375 | 65 | 0.38 |
| 3 | 3.29 | did not converge |  |  |  |  |  |  |
| 4 | 3.36 | 0.764 | 2.397 | 2.047 | 1.634 | 0.350 | 56 | 0.29 |
| 5 | 3.38 | 0.009 | 1.620 | 0.764 | 1.611 | 0.856 | 54 | 3.41 |
| 6 | 3.42 | 0.559 | 1.648 | 0.763 | 1.089 | 0.884 | 79 | 0.34 |
| 7 | 3.46 | 2.056 | 2.687 | 0.560 | 0.631 | 2.127 | 92 | 0.31 |
| 8 | 3.56 | 0.763 | 3.184 | 2.052 | 2.421 | 1.132 | 79 | 0.36 |
| 9 | 3.60 | 1.063 | 1.063 | 0.752 | 0.000 | 0.311 | 197 | 0.62 |
| 10 | 3.60 | 1.091 | 2.230 | 0.763 | 1.139 | 1.467 | 75 | 0.36 |
| 11 | 3.72 | 1.090 | 2.003 | 0.559 | 0.913 | 1.444 | 86 | 0.41 |
| 12 | 3.77 | 1.090 | 3.397 | 2.056 | 2.306 | 1.341 | 86 | 0.29 |
| 13 | 3.78 | 1.092 | 2.857 | 1.091 | 1.765 | 1.766 | 71 | 0.34 |
| 14 | 3.78 | 1.319 | 2.905 | 1.319 | 1.586 | 1.587 | 71 | 0.56 |
| 15 | 3.78 | 1.064 | 1.959 | 1.064 | 0.895 | 0.895 | 154 | 0.48 |
| 16 | 3.78 | 0.007 | 2.746 | 0.004 | 2.740 | 2.743 | 76 | 3.42 |
| 17 | 3.78 | 2.049 | 4.410 | 2.047 | 2.360 | 2.362 | 50 | 0.26 |
| 18 | 3.78 | 0.558 | 1.936 | 0.559 | 1.378 | 1.377 | 74 | 0.44 |
| 19 | 3.78 | 0.763 | 2.619 | 0.763 | 1.856 | 1.856 | 54 | 0.38 |
| 20 | 3.78 | 0.752 | 1.019 | 0.369 | 0.267 | 0.650 | 209 | 0.63 |
| 21 | 3.81 | 2.047 | 3.509 | 0.009 | 1.462 | 3.500 | 73 | 3.42 |
| 22 | 3.81 | 2.046 | 4.403 | 0.010 | 2.356 | 4.393 | 84 | 3.40 |
| 23 | 3.85 | 2.048 | 4.901 | 1.064 | 2.854 | 3.838 | 91 | 0.47 |
| 24 | 3.93 | 1.321 | 2.464 | 0.006 | 1.143 | 2.458 | 127 | 3.38 |
| 25 | 3.97 | did not converge |  |  |  |  |  |  |
| 26 | 4.05 | 1.319 | 2.721 | 0.751 | 1.402 | 1.970 | 112 | 0.51 |
| 27 | 4.09 | 1.317 | 2.414 | 1.064 | 1.097 | 1.351 | 349 | 0.57 |
| 28 | 4.12 | 1.091 | 2.842 | 1.322 | 1.751 | 1.520 | 97 | 0.43 |
| 29 | 4.94 | 1.090 | 4.097 | 0.003 | 3.007 | 4.095 | 139 | 3.40 |
| 30 | 4.98 | 1.090 | 3.320 | 0.750 | 2.229 | 2.569 | 90 | 0.41 |
| 31 | 5.01 | 1.064 | 3.208 | 0.009 | 2.144 | 3.199 | 231 | 3.42 |
| 32 | 5.04 | did not converge |  |  |  |  |  |  |

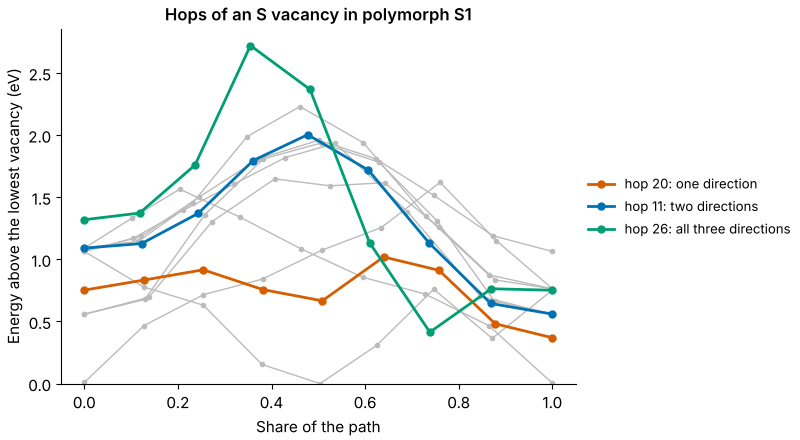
The energy along the ten lowest hops of an S vacancy in polymorph S1, and 1 more that opens a way across, with a point for each image of the band. The coloured ones are those that first open a way across the crystal.

The ends also give a vacancy's energy on each kind of site. Where the lowest and highest differ, the vacancy can relax in more than one way.

| Atoms | Lowest end (eV) | Highest end (eV) |
| --- | --- | --- |
| 5 and 16 | 0.003 | 0.010 |
| 11 and 13 | 0.369 | 0.752 |
| 8 and 12 | 0.558 | 0.560 |
| 9 and 10 | 0.763 | 0.764 |
| 3 and 7 | 1.063 | 1.064 |
| 1 and 4 | 1.090 | 1.092 |
| 2 and 15 | 1.317 | 1.322 |
| 6 and 14 | 2.046 | 2.056 |

An easy hop may only rattle a vacancy between two sites. So the hops and their copies under the symmetry were added in order of their saddles, until they joined a site to its own image in another cell. That saddle, measured from the lowest vacancy, is the barrier to crossing the crystal.

| Crosses | Barrier (eV) | Set by hop |
| --- | --- | --- |
| along [1 0 0] | 1.019 | 20 |
| within the (0 0 1) planes | 2.003 | 11 |
| in all three directions | 2.721 | 26 |

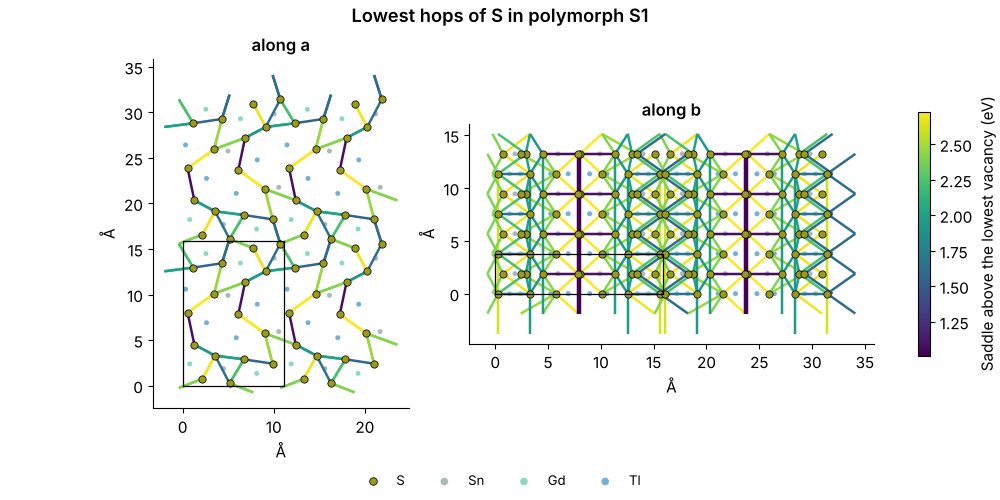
The S sites of polymorph S1 (outlined) and the hops between them whose saddles lie at most 2.72 eV above the lowest vacancy, drawn as straight lines and coloured by that height. They cross the crystal in all three directions. The black outline is the smallest cell (a, b, c = 3.78, 11.14, 15.84 Å; α, β, γ = 90°, 90°, 90°), whose axes needn't be the conventional cell's. Hops that overlap in projection may lie at different depths.

A vacancy's strain and charge reach its images, so the limiting hop was found again in 5×2×2 cells (560 sites, 18.9 Å wide). The largest of the changes in a hop's forward barrier, its backward barrier and its saddle's height above the band's lowest point is taken as the error, or 0.01 eV if it's less.

| Hop | The band's energies in the larger box (eV) | Forward and back there (eV) | In the first box (eV) |
| --- | --- | --- | --- |
| 11 | 0.000, -0.109, -0.017, 0.494, 0.821, 0.578, -0.037, -0.589, -0.693 | 0.821, 1.515 | 0.913, 1.444 |

In hop 11 the difference between the ends, or the band's dip below its start, changes by over 0.1 eV, so the vacancy relaxed differently in the larger box.

An S vacancy crosses the crystal along [1 0 0] over 1.02 eV, within the (0 0 1) planes over 2.00 ± 0.09 eV and in all three directions over 2.72 eV. The error is the change in the limiting hop's own barrier in a larger box,
  though a way in more directions may need an earlier row's hop too, and share its error. It leaves out any change in that hop's height above the lowest vacancy, and the potential's own error. Of the 32 bands, 3 did not converge and are left out, so an easier way may exist.

With no vacancies put in, no diffusion of S through the framework was resolved in 40 ps at up to 1375 K.

In the bands of Gd, Tl and S taken together the potential warned, for 16% of the configurations, that its answers are less reliable.

Further known sources of error: forms, sites, paths or phases that the search missed.

## Valence photoemission of GdTlSnS4, polymorph S1

An X-ray ejects a valence electron from close to a nucleus, where its orbital is much as in the free atom. So the spectrum is the density of filled states, with each element's s, p, d and f parts weighted by that atomic shell's cross-section: I(E) = Σ (σ/s) × D(E), with s the share that is explained below. The weights fall at different rates as the photons harden, so two photon energies tell the orbitals apart.

The states are from r²SCAN+U, at a cutoff of 500 eV, on the structure that r²SCAN+rVV10 relaxed, and are repeated in LAK, a meta-GGA of another design, for an error bar. Their energies are Kohn–Sham levels, which put localised bands at too small a binding energy. Spin–orbit splitting, satellites, lifetimes and the angle of emission are left out. Spectra are broadened to 0.6 eV at half height.

A cross-section is for a whole electron, while D(E) counts only the part of each state that lies inside the atoms' spheres. So each cross-section is divided by the share of the free atom's orbital that lies inside the same sphere. That is rough where the share is small, as for a cation's empty outer shells.

Nothing bound by more than 34 eV is shown.

Polymorph S1 has the space group Pmc21 and 28 atoms in its cell.

Spins in S1 are collinear and opposed, the lowest order found in this cell; in Gd2SnS5 are parallel (ferromagnetic), as relaxed, which need not be the lowest order. The atoms of S1 stay where they were relaxed with parallel spins, and ± leaves out relaxing them again. U − J is 4.9 eV on Gd (set by linear response), in r²SCAN and LAK alike. The orbitals' filling isn't controlled, so a shell that can be filled in several ways need not be in the lowest, or in the same one in every run.

For reference, Gd2SnS5 and Tl2SnS3 are relaxed in the same way and put through the same calculation. They made up the lowest mixture of competing phases at 0 K in the learned potential of the structure search. DFT may favour another mixture, so a sample that split could hold other phases, with other spectra.

The cross-sections are calculated for free atoms in their ground configurations, in the Hartree–Fock–Slater model, without relativity. For each electron of a shell l they are σ = (4π²αω/3)[l R(l − 1)² + (l + 1) R(l + 1)²]/(2l + 1), with R the radial dipole integral to the continuum. Each orbital is given the cross-section of the element's outermost shell of that kind. Where the filled s or p shell beneath is in the valence too, states within 6 eV of that deep band's peak are given the deep shell's cross-section instead. A d or f part with no such shell in the valence is mostly the neighbours' tails, and gets no weight.

| Shell | Level in the free atom (eV) | Barns per electron at 1.5 keV | Barns per electron at 6 keV | Radius set for the sphere (Å) | Share inside it |
| --- | --- | --- | --- | --- | --- |
| S 3s | -20.8 | 975 | 33.4 | 1.1 | 0.783 |
| S 3p | -10.3 | 255 | 2.46 | 1.1 | 0.62 |
| Sn 5s | -12.5 | 621 | 42.6 | 1.39 | 0.665 |
| Sn 5p | -6.0 | 393 | 17.3 | 1.39 | 0.398 |
| Sn 4d | -34.4 | 3640 | 48 | 1.39 | 0.995 |
| Gd 6s | -5.3 | 191 | 13.8 | 1.45 | 0.148 |
| Gd 6p | -3.0 | 86.9 | 4.97 | 1.45 | 0.0395 |
| Gd 5p | -30.9 | 1930 | 110 | 1.45 | 0.969 |
| Gd 5d | -6.0 | 891 | 20.2 | 1.45 | 0.706 |
| Gd 4f | -21.7 | 2970 | 13 | 1.45 | 0.998 |
| Tl 6s | -10.0 | 470 | 36.6 | 1.45 | 0.576 |
| Tl 6p | -4.6 | 237 | 17.1 | 1.45 | 0.273 |
| Tl 5d | -24.0 | 3410 | 132 | 1.45 | 0.985 |

### GdTlSnS4, polymorph S1

In r²SCAN+U, on a 7×3×2 mesh, the highest filled level is at 3.9552 eV. The settings and the last cycles are below, and then, as a sample of VASP's projections, those of the highest filled band of spin up at the first k-point. The atoms are 16 S, 4 Sn, 4 Gd, 4 Tl, in that order.

```
ENCUT = 500
ISMEAR = 0
SIGMA = 0.03
ISPIN = 2
LDAU = True
LDAUL = -1 -1 3 -1
LDAUU = 0.0 0.0 4.9 0.0
METAGGA = R2SCAN
LORBIT = 1
RWIGS = 1.1 1.39 1.45 1.45

       N       E                     dE             d eps       ncg     rms          rms(c)
DAV:  35    -0.634071313766E+03   -0.27492E-04   -0.30011E-04 10872   0.984E-02    0.560E-02
DAV:  36    -0.634071333781E+03   -0.20015E-04   -0.22286E-04 10224   0.989E-02
   1 F= -.63407133E+03 E0= -.63407133E+03  d E =-.187129E-21  mag=     0.0000

band   142 # energy    3.90959260 # occ.  1.00000000
ion      s     py     pz     px    dxy    dyz    dz2    dxz  x2-y2  fy3x2   fxyz   fyz2    fz3   fxz2   fzx2    fx3    tot
    1  0.001  0.048  0.000  0.000  0.000  0.000  0.000  0.000  0.000  0.000  0.000  0.000  0.000  0.000  0.000  0.000  0.049
    2  0.001  0.004  0.000  0.000  0.000  0.000  0.000  0.000  0.000  0.000  0.000  0.000  0.000  0.000  0.000  0.000  0.005
    3  0.000  0.000  0.025  0.000  0.000  0.000  0.000  0.000  0.000  0.000  0.000  0.000  0.000  0.000  0.000  0.000  0.025
    4  0.001  0.048  0.000  0.000  0.000  0.000  0.000  0.000  0.000  0.000  0.000  0.000  0.000  0.000  0.000  0.000  0.049
    5  0.000  0.074  0.000  0.000  0.000  0.000  0.000  0.000  0.000  0.000  0.000  0.000  0.000  0.000  0.000  0.000  0.075
    6  0.000  0.001  0.008  0.000  0.000  0.000  0.000  0.000  0.000  0.000  0.000  0.000  0.000  0.000  0.000  0.000  0.009
    7  0.000  0.000  0.025  0.000  0.000  0.000  0.000  0.000  0.000  0.000  0.000  0.000  0.000  0.000  0.000  0.000  0.025
    8  0.001  0.012  0.001  0.000  0.000  0.000  0.000  0.000  0.000  0.000  0.000  0.000  0.000  0.000  0.000  0.000  0.014
    9  0.000  0.028  0.025  0.000  0.000  0.000  0.000  0.000  0.000  0.000  0.000  0.000  0.000  0.000  0.000  0.000  0.054
   10  0.000  0.028  0.025  0.000  0.000  0.000  0.000  0.000  0.000  0.000  0.000  0.000  0.000  0.000  0.000  0.000  0.054
   11  0.001  0.008  0.008  0.000  0.000  0.000  0.000  0.000  0.000  0.000  0.000  0.000  0.000  0.000  0.000  0.000  0.017
   12  0.001  0.012  0.001  0.000  0.000  0.000  0.000  0.000  0.000  0.000  0.000  0.000  0.000  0.000  0.000  0.000  0.014
   13  0.001  0.008  0.008  0.000  0.000  0.000  0.000  0.000  0.000  0.000  0.000  0.000  0.000  0.000  0.000  0.000  0.017
   14  0.000  0.001  0.008  0.000  0.000  0.000  0.000  0.000  0.000  0.000  0.000  0.000  0.000  0.000  0.000  0.000  0.009
   15  0.001  0.004  0.000  0.000  0.000  0.000  0.000  0.000  0.000  0.000  0.000  0.000  0.000  0.000  0.000  0.000  0.005
   16  0.000  0.074  0.000  0.000  0.000  0.000  0.000  0.000  0.000  0.000  0.000  0.000  0.000  0.000  0.000  0.000  0.075
   17  0.000  0.003  0.000  0.000  0.000  0.001  0.000  0.000  0.000  0.000  0.000  0.000  0.000  0.000  0.000  0.000  0.005
   18  0.000  0.004  0.000  0.000  0.000  0.000  0.000  0.000  0.000  0.000  0.000  0.000  0.001  0.000  0.000  0.000  0.006
   19  0.000  0.003  0.000  0.000  0.000  0.001  0.000  0.000  0.000  0.000  0.000  0.000  0.000  0.000  0.000  0.000  0.005
   20  0.000  0.004  0.000  0.000  0.000  0.000  0.000  0.000  0.000  0.000  0.000  0.000  0.001  0.000  0.000  0.000  0.006
   21  0.000  0.000  0.000  0.000  0.000  0.001  0.002  0.000  0.002  0.000  0.000  0.000  0.000  0.000  0.000  0.000  0.004
   22  0.000  0.000  0.000  0.000  0.000  0.001  0.002  0.000  0.002  0.000  0.000  0.000  0.000  0.000  0.000  0.000  0.004
   23  0.000  0.000  0.000  0.000  0.000  0.002  0.000  0.000  0.001  0.000  0.000  0.000  0.001  0.000  0.004  0.000  0.009
   24  0.000  0.000  0.000  0.000  0.000  0.002  0.000  0.000  0.001  0.000  0.000  0.000  0.001  0.000  0.004  0.000  0.009
   25  0.023  0.001  0.000  0.000  0.000  0.000  0.000  0.000  0.000  0.000  0.000  0.000  0.000  0.000  0.000  0.000  0.024
   26  0.023  0.001  0.000  0.000  0.000  0.000  0.000  0.000  0.000  0.000  0.000  0.000  0.000  0.000  0.000  0.000  0.024
   27  0.005  0.000  0.002  0.000  0.000  0.000  0.000  0.000  0.000  0.000  0.000  0.000  0.000  0.000  0.000  0.000  0.007
   28  0.005  0.000  0.002  0.000  0.000  0.000  0.000  0.000  0.000  0.000  0.000  0.000  0.000  0.000  0.000  0.000  0.007
tot    0.067  0.367  0.141  0.000  0.000  0.009  0.005  0.000  0.006  0.001  0.000  0.001  0.004  0.000  0.008  0.000  0.609
```

In LAK+U, on a 7×3×2 mesh, the highest filled level is at 4.0412 eV. The settings and the last cycles are below, and then, as a sample of VASP's projections, those of the highest filled band of spin up at the first k-point. The atoms are 16 S, 4 Sn, 4 Gd, 4 Tl, in that order.

```
ENCUT = 500
ISMEAR = 0
SIGMA = 0.03
ISPIN = 2
LDAU = True
LDAUL = -1 -1 3 -1
LDAUU = 0.0 0.0 4.9 0.0
METAGGA = LAK
LORBIT = 1
RWIGS = 1.1 1.39 1.45 1.45

       N       E                     dE             d eps       ncg     rms          rms(c)
DAV:  40     0.418498867082E+03   -0.25208E-04   -0.29801E-04 10032   0.889E-02    0.177E-01
DAV:  41     0.418498845267E+03   -0.21814E-04   -0.24150E-04  9816   0.818E-02
   1 F= 0.41849885E+03 E0= 0.41849885E+03  d E =-.438925E-89  mag=     0.0000

band   142 # energy    4.00470101 # occ.  1.00000000
ion      s     py     pz     px    dxy    dyz    dz2    dxz  x2-y2  fy3x2   fxyz   fyz2    fz3   fxz2   fzx2    fx3    tot
    1  0.001  0.048  0.000  0.000  0.000  0.000  0.000  0.000  0.000  0.000  0.000  0.000  0.000  0.000  0.000  0.000  0.049
    2  0.001  0.004  0.000  0.000  0.000  0.000  0.000  0.000  0.000  0.000  0.000  0.000  0.000  0.000  0.000  0.000  0.005
    3  0.000  0.000  0.024  0.000  0.000  0.000  0.000  0.000  0.000  0.000  0.000  0.000  0.000  0.000  0.000  0.000  0.024
    4  0.001  0.048  0.000  0.000  0.000  0.000  0.000  0.000  0.000  0.000  0.000  0.000  0.000  0.000  0.000  0.000  0.049
    5  0.000  0.078  0.000  0.000  0.000  0.000  0.000  0.000  0.000  0.000  0.000  0.000  0.000  0.000  0.000  0.000  0.079
    6  0.000  0.001  0.007  0.000  0.000  0.000  0.000  0.000  0.000  0.000  0.000  0.000  0.000  0.000  0.000  0.000  0.008
    7  0.000  0.000  0.024  0.000  0.000  0.000  0.000  0.000  0.000  0.000  0.000  0.000  0.000  0.000  0.000  0.000  0.024
    8  0.001  0.013  0.000  0.000  0.000  0.000  0.000  0.000  0.000  0.000  0.000  0.000  0.000  0.000  0.000  0.000  0.014
    9  0.000  0.029  0.022  0.000  0.000  0.000  0.000  0.000  0.000  0.000  0.000  0.000  0.000  0.000  0.000  0.000  0.052
   10  0.000  0.029  0.022  0.000  0.000  0.000  0.000  0.000  0.000  0.000  0.000  0.000  0.000  0.000  0.000  0.000  0.052
   11  0.001  0.008  0.008  0.000  0.000  0.000  0.000  0.000  0.000  0.000  0.000  0.000  0.000  0.000  0.000  0.000  0.018
   12  0.001  0.013  0.000  0.000  0.000  0.000  0.000  0.000  0.000  0.000  0.000  0.000  0.000  0.000  0.000  0.000  0.014
   13  0.001  0.008  0.008  0.000  0.000  0.000  0.000  0.000  0.000  0.000  0.000  0.000  0.000  0.000  0.000  0.000  0.018
   14  0.000  0.001  0.007  0.000  0.000  0.000  0.000  0.000  0.000  0.000  0.000  0.000  0.000  0.000  0.000  0.000  0.008
   15  0.001  0.004  0.000  0.000  0.000  0.000  0.000  0.000  0.000  0.000  0.000  0.000  0.000  0.000  0.000  0.000  0.005
   16  0.000  0.078  0.000  0.000  0.000  0.000  0.000  0.000  0.000  0.000  0.000  0.000  0.000  0.000  0.000  0.000  0.079
   17  0.000  0.003  0.000  0.000  0.000  0.001  0.000  0.000  0.000  0.000  0.000  0.000  0.000  0.000  0.000  0.000  0.005
   18  0.000  0.004  0.000  0.000  0.000  0.000  0.000  0.000  0.000  0.000  0.000  0.000  0.001  0.000  0.000  0.000  0.005
   19  0.000  0.003  0.000  0.000  0.000  0.001  0.000  0.000  0.000  0.000  0.000  0.000  0.000  0.000  0.000  0.000  0.005
   20  0.000  0.004  0.000  0.000  0.000  0.000  0.000  0.000  0.000  0.000  0.000  0.000  0.001  0.000  0.000  0.000  0.005
   21  0.000  0.000  0.000  0.000  0.000  0.001  0.001  0.000  0.002  0.000  0.000  0.000  0.000  0.000  0.000  0.000  0.004
   22  0.000  0.000  0.000  0.000  0.000  0.001  0.001  0.000  0.002  0.000  0.000  0.000  0.000  0.000  0.000  0.000  0.004
   23  0.000  0.000  0.000  0.000  0.000  0.002  0.000  0.000  0.001  0.000  0.000  0.000  0.001  0.000  0.003  0.000  0.008
   24  0.000  0.000  0.000  0.000  0.000  0.002  0.000  0.000  0.001  0.000  0.000  0.000  0.001  0.000  0.003  0.000  0.008
   25  0.024  0.001  0.000  0.000  0.000  0.000  0.000  0.000  0.000  0.000  0.000  0.000  0.000  0.000  0.000  0.000  0.025
   26  0.024  0.001  0.000  0.000  0.000  0.000  0.000  0.000  0.000  0.000  0.000  0.000  0.000  0.000  0.000  0.000  0.025
   27  0.005  0.000  0.002  0.000  0.000  0.000  0.000  0.000  0.000  0.000  0.000  0.000  0.000  0.000  0.000  0.000  0.006
   28  0.005  0.000  0.002  0.000  0.000  0.000  0.000  0.000  0.000  0.000  0.000  0.000  0.000  0.000  0.000  0.000  0.006
tot    0.068  0.376  0.130  0.000  0.000  0.009  0.004  0.000  0.006  0.001  0.000  0.001  0.004  0.000  0.006  0.000  0.606
```

The filled states of r²SCAN+U, per eV and atom, summed from VASP's projections with a Gaussian of standard deviation 0.15 eV, and the two spectra in barns per eV and atom, are below. Rows with next to no filled states are left out.

| Binding energy (eV) | S s | S p | Sn s | Sn p | Sn d | Gd s | Gd p | Gd d | Gd f | Tl s | Tl p | Tl d | At 1.5 keV | At 6 keV |
| --- | --- | --- | --- | --- | --- | --- | --- | --- | --- | --- | --- | --- | --- | --- |
| -0.2 | 0.000 | 0.009 | 0.000 | 0.000 | 0.000 | 0.000 | 0.000 | 0.000 | 0.000 | 0.001 | 0.000 | 0.000 | 23.7 | 0.529 |
| 0.0 | 0.001 | 0.069 | 0.000 | 0.001 | 0.001 | 0.000 | 0.000 | 0.002 | 0.001 | 0.007 | 0.001 | 0.000 | 68.9 | 1.53 |
| 0.2 | 0.002 | 0.202 | 0.001 | 0.003 | 0.004 | 0.000 | 0.001 | 0.007 | 0.002 | 0.018 | 0.002 | 0.001 | 138 | 3.12 |
| 0.4 | 0.003 | 0.313 | 0.002 | 0.005 | 0.006 | 0.000 | 0.002 | 0.012 | 0.003 | 0.032 | 0.004 | 0.002 | 207 | 4.78 |
| 0.6 | 0.003 | 0.351 | 0.002 | 0.006 | 0.008 | 0.000 | 0.003 | 0.014 | 0.003 | 0.043 | 0.006 | 0.002 | 254 | 5.87 |
| 0.8 | 0.003 | 0.376 | 0.002 | 0.007 | 0.009 | 0.000 | 0.003 | 0.018 | 0.004 | 0.033 | 0.006 | 0.002 | 281 | 6.27 |
| 1.0 | 0.004 | 0.410 | 0.002 | 0.009 | 0.009 | 0.001 | 0.004 | 0.021 | 0.004 | 0.025 | 0.007 | 0.003 | 295 | 6.3 |
| 1.2 | 0.005 | 0.418 | 0.002 | 0.010 | 0.008 | 0.001 | 0.004 | 0.024 | 0.004 | 0.020 | 0.007 | 0.004 | 296 | 6.13 |
| 1.4 | 0.005 | 0.384 | 0.002 | 0.010 | 0.007 | 0.001 | 0.004 | 0.024 | 0.004 | 0.013 | 0.008 | 0.003 | 288 | 5.87 |
| 1.6 | 0.005 | 0.373 | 0.002 | 0.010 | 0.006 | 0.001 | 0.004 | 0.027 | 0.004 | 0.010 | 0.009 | 0.003 | 284 | 5.8 |
| 1.8 | 0.005 | 0.394 | 0.002 | 0.011 | 0.007 | 0.001 | 0.005 | 0.032 | 0.004 | 0.011 | 0.010 | 0.003 | 283 | 5.89 |
| 2.0 | 0.005 | 0.354 | 0.002 | 0.011 | 0.006 | 0.001 | 0.006 | 0.033 | 0.003 | 0.011 | 0.009 | 0.002 | 273 | 5.84 |
| 2.2 | 0.005 | 0.308 | 0.002 | 0.012 | 0.005 | 0.001 | 0.007 | 0.030 | 0.003 | 0.010 | 0.007 | 0.002 | 260 | 5.76 |
| 2.4 | 0.006 | 0.311 | 0.002 | 0.016 | 0.005 | 0.002 | 0.009 | 0.029 | 0.003 | 0.010 | 0.006 | 0.001 | 254 | 5.84 |
| 2.6 | 0.006 | 0.304 | 0.002 | 0.022 | 0.005 | 0.002 | 0.010 | 0.027 | 0.002 | 0.010 | 0.005 | 0.001 | 245 | 5.85 |
| 2.8 | 0.006 | 0.263 | 0.001 | 0.032 | 0.004 | 0.003 | 0.006 | 0.018 | 0.002 | 0.008 | 0.004 | 0.001 | 230 | 5.67 |
| 3.0 | 0.007 | 0.243 | 0.001 | 0.040 | 0.004 | 0.003 | 0.004 | 0.012 | 0.002 | 0.008 | 0.004 | 0.001 | 213 | 5.49 |
| 3.2 | 0.008 | 0.213 | 0.001 | 0.038 | 0.003 | 0.004 | 0.003 | 0.010 | 0.001 | 0.012 | 0.003 | 0.001 | 201 | 5.45 |
| 3.4 | 0.008 | 0.208 | 0.002 | 0.041 | 0.003 | 0.004 | 0.003 | 0.010 | 0.001 | 0.016 | 0.003 | 0.001 | 195 | 5.53 |
| 3.6 | 0.008 | 0.204 | 0.002 | 0.041 | 0.003 | 0.006 | 0.003 | 0.010 | 0.001 | 0.015 | 0.003 | 0.001 | 191 | 5.59 |
| 3.8 | 0.008 | 0.190 | 0.003 | 0.038 | 0.003 | 0.006 | 0.003 | 0.009 | 0.001 | 0.016 | 0.002 | 0.001 | 184 | 5.52 |
| 4.0 | 0.008 | 0.177 | 0.003 | 0.038 | 0.002 | 0.005 | 0.002 | 0.009 | 0.001 | 0.018 | 0.002 | 0.001 | 172 | 5.24 |
| 4.2 | 0.007 | 0.153 | 0.002 | 0.036 | 0.002 | 0.003 | 0.002 | 0.008 | 0.001 | 0.016 | 0.002 | 0.001 | 151 | 4.67 |
| 4.4 | 0.005 | 0.123 | 0.001 | 0.031 | 0.001 | 0.002 | 0.002 | 0.006 | 0.001 | 0.012 | 0.001 | 0.001 | 128 | 4.18 |
| 4.6 | 0.003 | 0.086 | 0.001 | 0.022 | 0.001 | 0.001 | 0.001 | 0.004 | 0.000 | 0.024 | 0.001 | 0.001 | 114 | 4.48 |
| 4.8 | 0.005 | 0.061 | 0.001 | 0.014 | 0.001 | 0.001 | 0.001 | 0.002 | 0.000 | 0.061 | 0.001 | 0.001 | 120 | 5.92 |
| 5.0 | 0.011 | 0.052 | 0.004 | 0.009 | 0.001 | 0.001 | 0.001 | 0.002 | 0.000 | 0.108 | 0.001 | 0.001 | 136 | 7.62 |
| 5.2 | 0.010 | 0.049 | 0.004 | 0.008 | 0.001 | 0.001 | 0.001 | 0.001 | 0.000 | 0.125 | 0.001 | 0.001 | 134 | 7.92 |
| 5.4 | 0.006 | 0.028 | 0.003 | 0.004 | 0.001 | 0.000 | 0.000 | 0.001 | 0.000 | 0.083 | 0.001 | 0.001 | 104 | 6.3 |
| 5.6 | 0.005 | 0.013 | 0.005 | 0.001 | 0.000 | 0.000 | 0.000 | 0.000 | 0.000 | 0.043 | 0.000 | 0.000 | 68 | 4.12 |
| 5.8 | 0.004 | 0.009 | 0.006 | 0.000 | 0.000 | 0.000 | 0.000 | 0.000 | 0.000 | 0.021 | 0.000 | 0.000 | 48.2 | 2.73 |
| 6.0 | 0.007 | 0.010 | 0.014 | 0.000 | 0.000 | 0.000 | 0.000 | 0.000 | 0.001 | 0.007 | 0.000 | 0.000 | 51.8 | 2.56 |
| 6.2 | 0.016 | 0.023 | 0.034 | 0.000 | 0.000 | 0.000 | 0.000 | 0.000 | 0.003 | 0.009 | 0.000 | 0.000 | 81.3 | 3.31 |
| 6.4 | 0.017 | 0.025 | 0.038 | 0.001 | 0.000 | 0.000 | 0.000 | 0.000 | 0.003 | 0.007 | 0.000 | 0.000 | 214 | 4.72 |
| 6.6 | 0.020 | 0.031 | 0.053 | 0.001 | 0.000 | 0.000 | 0.000 | 0.000 | 0.023 | 0.005 | 0.000 | 0.001 | 841 | 8.44 |
| 6.8 | 0.026 | 0.045 | 0.082 | 0.001 | 0.000 | 0.000 | 0.000 | 0.001 | 0.420 | 0.008 | 0.000 | 0.001 | 2500 | 16.4 |
| 7.0 | 0.021 | 0.038 | 0.067 | 0.001 | 0.000 | 0.000 | 0.000 | 0.000 | 2.133 | 0.005 | 0.000 | 0.001 | 4370 | 24.4 |
| 7.2 | 0.013 | 0.028 | 0.052 | 0.001 | 0.000 | 0.000 | 0.000 | 0.000 | 1.994 | 0.001 | 0.000 | 0.000 | 4250 | 23 |
| 7.4 | 0.013 | 0.029 | 0.058 | 0.002 | 0.000 | 0.000 | 0.000 | 0.000 | 0.340 | 0.000 | 0.000 | 0.001 | 2290 | 13.5 |
| 7.6 | 0.006 | 0.014 | 0.028 | 0.001 | 0.000 | 0.000 | 0.000 | 0.000 | 0.015 | 0.000 | 0.000 | 0.000 | 691 | 5.15 |
| 7.8 | 0.001 | 0.002 | 0.003 | 0.000 | 0.000 | 0.000 | 0.000 | 0.000 | 0.001 | 0.000 | 0.000 | 0.000 | 123 | 1.39 |
| 10.0 | 0.000 | 0.000 | 0.000 | 0.000 | 0.000 | 0.000 | 0.000 | 0.000 | 0.000 | 0.000 | 0.000 | 0.013 | 732 | 28.4 |
| 10.2 | 0.008 | 0.001 | 0.000 | 0.000 | 0.000 | 0.000 | 0.000 | 0.000 | 0.000 | 0.000 | 0.000 | 0.327 | 2640 | 102 |
| 10.4 | 0.029 | 0.002 | 0.001 | 0.001 | 0.000 | 0.000 | 0.000 | 0.000 | 0.000 | 0.000 | 0.000 | 1.860 | 5540 | 215 |
| 10.6 | 0.027 | 0.003 | 0.001 | 0.001 | 0.000 | 0.000 | 0.000 | 0.000 | 0.000 | 0.000 | 0.000 | 2.945 | 6770 | 262 |
| 10.8 | 0.008 | 0.001 | 0.000 | 0.000 | 0.000 | 0.000 | 0.000 | 0.000 | 0.000 | 0.000 | 0.000 | 1.372 | 4840 | 188 |
| 11.0 | 0.001 | 0.000 | 0.000 | 0.000 | 0.000 | 0.000 | 0.000 | 0.000 | 0.000 | 0.000 | 0.000 | 0.167 | 2040 | 78.8 |
| 11.2 | 0.020 | 0.000 | 0.000 | 0.000 | 0.000 | 0.000 | 0.001 | 0.000 | 0.000 | 0.000 | 0.000 | 0.005 | 579 | 22 |
| 11.4 | 0.164 | 0.000 | 0.000 | 0.001 | 0.001 | 0.000 | 0.004 | 0.003 | 0.001 | 0.000 | 0.000 | 0.003 | 298 | 10.6 |
| 11.6 | 0.282 | 0.001 | 0.000 | 0.001 | 0.002 | 0.001 | 0.007 | 0.004 | 0.001 | 0.000 | 0.000 | 0.007 | 393 | 13.6 |
| 11.8 | 0.333 | 0.001 | 0.001 | 0.004 | 0.006 | 0.001 | 0.005 | 0.002 | 0.001 | 0.000 | 0.000 | 0.016 | 530 | 18.3 |
| 12.0 | 0.456 | 0.002 | 0.003 | 0.010 | 0.008 | 0.001 | 0.006 | 0.002 | 0.001 | 0.001 | 0.001 | 0.028 | 629 | 21.8 |
| 12.2 | 0.442 | 0.002 | 0.004 | 0.012 | 0.005 | 0.001 | 0.006 | 0.002 | 0.001 | 0.001 | 0.001 | 0.022 | 632 | 22 |
| 12.4 | 0.370 | 0.002 | 0.004 | 0.011 | 0.003 | 0.001 | 0.005 | 0.002 | 0.001 | 0.001 | 0.000 | 0.009 | 561 | 19.6 |
| 12.6 | 0.343 | 0.002 | 0.008 | 0.012 | 0.004 | 0.001 | 0.004 | 0.001 | 0.000 | 0.001 | 0.000 | 0.006 | 472 | 16.6 |
| 12.8 | 0.268 | 0.002 | 0.009 | 0.010 | 0.003 | 0.001 | 0.003 | 0.001 | 0.000 | 0.001 | 0.000 | 0.004 | 364 | 12.8 |
| 13.0 | 0.140 | 0.002 | 0.009 | 0.005 | 0.002 | 0.000 | 0.001 | 0.000 | 0.000 | 0.000 | 0.000 | 0.002 | 249 | 8.88 |
| 13.2 | 0.091 | 0.002 | 0.011 | 0.002 | 0.001 | 0.000 | 0.001 | 0.000 | 0.000 | 0.000 | 0.000 | 0.001 | 179 | 6.57 |
| 13.4 | 0.110 | 0.002 | 0.018 | 0.002 | 0.001 | 0.000 | 0.001 | 0.000 | 0.000 | 0.000 | 0.000 | 0.001 | 166 | 6.26 |
| 13.6 | 0.117 | 0.002 | 0.022 | 0.001 | 0.001 | 0.000 | 0.001 | 0.000 | 0.000 | 0.000 | 0.000 | 0.001 | 169 | 6.5 |
| 13.8 | 0.120 | 0.002 | 0.025 | 0.001 | 0.001 | 0.000 | 0.001 | 0.000 | 0.000 | 0.000 | 0.000 | 0.000 | 153 | 5.94 |
| 14.0 | 0.076 | 0.001 | 0.017 | 0.000 | 0.000 | 0.000 | 0.000 | 0.000 | 0.000 | 0.000 | 0.000 | 0.000 | 106 | 4.13 |
| 14.2 | 0.017 | 0.000 | 0.004 | 0.000 | 0.000 | 0.000 | 0.000 | 0.000 | 0.000 | 0.000 | 0.000 | 0.000 | 49.6 | 1.94 |
| 14.4 | 0.001 | 0.000 | 0.000 | 0.000 | 0.000 | 0.000 | 0.000 | 0.000 | 0.000 | 0.000 | 0.000 | 0.000 | 14.5 | 0.565 |
| 19.8 | 0.000 | 0.000 | 0.000 | 0.000 | 0.000 | 0.000 | 0.019 | 0.000 | 0.000 | 0.000 | 0.000 | 0.000 | 232 | 13.2 |
| 20.0 | 0.001 | 0.000 | 0.000 | 0.000 | 0.000 | 0.000 | 0.239 | 0.000 | 0.000 | 0.000 | 0.000 | 0.000 | 663 | 37.8 |
| 20.2 | 0.003 | 0.001 | 0.000 | 0.000 | 0.000 | 0.000 | 0.798 | 0.000 | 0.000 | 0.000 | 0.000 | 0.000 | 1090 | 62.2 |
| 20.4 | 0.004 | 0.001 | 0.000 | 0.000 | 0.000 | 0.000 | 0.692 | 0.000 | 0.000 | 0.000 | 0.000 | 0.000 | 1030 | 59 |
| 20.6 | 0.001 | 0.000 | 0.000 | 0.000 | 0.000 | 0.000 | 0.169 | 0.000 | 0.000 | 0.000 | 0.000 | 0.000 | 569 | 32.4 |
| 20.8 | 0.000 | 0.000 | 0.000 | 0.000 | 0.000 | 0.000 | 0.012 | 0.000 | 0.000 | 0.000 | 0.000 | 0.000 | 184 | 10.4 |
| 21.2 | 0.000 | 0.000 | 0.000 | 0.000 | 0.001 | 0.000 | 0.000 | 0.000 | 0.000 | 0.000 | 0.000 | 0.000 | 233 | 3.23 |
| 21.4 | 0.000 | 0.000 | 0.000 | 0.000 | 0.052 | 0.000 | 0.000 | 0.000 | 0.000 | 0.000 | 0.000 | 0.000 | 1080 | 14.2 |
| 21.6 | 0.000 | 0.000 | 0.000 | 0.000 | 0.679 | 0.000 | 0.000 | 0.000 | 0.000 | 0.000 | 0.000 | 0.000 | 2840 | 37.4 |
| 21.8 | 0.002 | 0.001 | 0.000 | 0.000 | 1.743 | 0.000 | 0.000 | 0.000 | 0.000 | 0.000 | 0.000 | 0.000 | 4480 | 59 |
| 22.0 | 0.002 | 0.001 | 0.000 | 0.000 | 1.187 | 0.000 | 0.000 | 0.000 | 0.000 | 0.000 | 0.000 | 0.000 | 4990 | 65.9 |
| 22.2 | 0.002 | 0.001 | 0.000 | 0.000 | 1.448 | 0.000 | 0.000 | 0.000 | 0.000 | 0.000 | 0.000 | 0.000 | 4930 | 66.6 |
| 22.4 | 0.004 | 0.002 | 0.000 | 0.000 | 1.496 | 0.000 | 0.010 | 0.000 | 0.000 | 0.000 | 0.000 | 0.000 | 4220 | 64.5 |
| 22.6 | 0.001 | 0.001 | 0.000 | 0.000 | 0.358 | 0.000 | 0.188 | 0.000 | 0.000 | 0.000 | 0.000 | 0.000 | 2820 | 65.2 |
| 22.8 | 0.002 | 0.001 | 0.000 | 0.000 | 0.017 | 0.000 | 0.817 | 0.000 | 0.000 | 0.000 | 0.000 | 0.000 | 1810 | 73 |
| 23.0 | 0.002 | 0.001 | 0.000 | 0.000 | 0.000 | 0.000 | 0.779 | 0.000 | 0.000 | 0.000 | 0.000 | 0.000 | 1220 | 64.4 |
| 23.2 | 0.001 | 0.000 | 0.000 | 0.000 | 0.000 | 0.000 | 0.165 | 0.000 | 0.000 | 0.000 | 0.000 | 0.000 | 618 | 34.7 |
| 23.4 | 0.000 | 0.000 | 0.000 | 0.000 | 0.000 | 0.000 | 0.008 | 0.000 | 0.000 | 0.000 | 0.000 | 0.000 | 187 | 10.6 |

The peaks at 1.5 keV are below. A peak's place in LAK is the energy that has the same share of the electrons above it.

| Phase | Binding energy (eV) | In LAK (eV) | Height (b/eV per atom) | Made of |
| --- | --- | --- | --- | --- |
| S1 | 1.1 ± <0.1 | 1.1 | 297 | S p 56%, Sn d 10% |
| S1 | 5.1 ± 0.1 | 5.0 | 139 | Tl s 60%, S p 15% |
| S1 | 7.1 ± 0.2 | 7.3 | 4640 | Gd f 98% |
| S1 | 10.6 ± <0.1 | 10.6 | 6770 | Tl d 100% |
| S1 | 12.1 ± 0.1 | 12.2 | 644 | S s 81%, Tl d 11% |
| S1 | 20.3 ± 0.2 | 20.1 | 1140 | Gd p 100% |
| S1 | 22.1 ± 0.1 | 22.2 | 5000 | Sn d 100% |

### Gd2SnS5, a competing phase

In r²SCAN+U, on a 7×4×3 mesh, the highest filled level is at 6.1813 eV. The settings and the last cycles are below, and then, as a sample of VASP's projections, those of the highest filled band of spin up at the first k-point. The atoms are 10 S, 2 Sn, 4 Gd, in that order.

```
ENCUT = 500
ISMEAR = 0
SIGMA = 0.03
ISPIN = 2
LDAU = True
LDAUL = -1 -1 3
LDAUU = 0.0 0.0 4.9
METAGGA = R2SCAN
LORBIT = 1
RWIGS = 1.1 1.39 1.45

       N       E                     dE             d eps       ncg     rms          rms(c)
DAV:  20    -0.317979320082E+03    0.50276E-05   -0.21410E-04 18448   0.965E-02    0.380E-01
DAV:  21    -0.317979332152E+03   -0.12070E-04   -0.10596E-04 15470   0.623E-02
   1 F= -.31797933E+03 E0= -.31797933E+03  d E =-.150418E-12  mag=    28.0000

band    94 # energy    6.12378553 # occ.  1.00000000
ion      s     py     pz     px    dxy    dyz    dz2    dxz  x2-y2  fy3x2   fxyz   fyz2    fz3   fxz2   fzx2    fx3    tot
    1  0.000  0.001  0.000  0.032  0.000  0.000  0.000  0.000  0.000  0.000  0.000  0.000  0.000  0.000  0.000  0.000  0.033
    2  0.000  0.001  0.000  0.116  0.000  0.000  0.000  0.000  0.000  0.000  0.000  0.000  0.000  0.000  0.000  0.000  0.117
    3  0.000  0.001  0.000  0.032  0.000  0.000  0.000  0.000  0.000  0.000  0.000  0.000  0.000  0.000  0.000  0.000  0.033
    4  0.000  0.001  0.000  0.032  0.000  0.000  0.000  0.000  0.000  0.000  0.000  0.000  0.000  0.000  0.000  0.000  0.033
    5  0.004  0.003  0.000  0.039  0.000  0.000  0.000  0.000  0.000  0.000  0.000  0.000  0.000  0.000  0.000  0.000  0.046
    6  0.004  0.003  0.000  0.039  0.000  0.000  0.000  0.000  0.000  0.000  0.000  0.000  0.000  0.000  0.000  0.000  0.046
    7  0.000  0.001  0.000  0.032  0.000  0.000  0.000  0.000  0.000  0.000  0.000  0.000  0.000  0.000  0.000  0.000  0.033
    8  0.004  0.003  0.000  0.039  0.000  0.000  0.000  0.000  0.000  0.000  0.000  0.000  0.000  0.000  0.000  0.000  0.046
    9  0.000  0.001  0.000  0.116  0.000  0.000  0.000  0.000  0.000  0.000  0.000  0.000  0.000  0.000  0.000  0.000  0.117
   10  0.004  0.003  0.000  0.039  0.000  0.000  0.000  0.000  0.000  0.000  0.000  0.000  0.000  0.000  0.000  0.000  0.046
   11  0.000  0.003  0.000  0.003  0.000  0.000  0.000  0.000  0.000  0.000  0.000  0.001  0.000  0.000  0.000  0.000  0.006
   12  0.000  0.003  0.000  0.003  0.000  0.000  0.000  0.000  0.000  0.000  0.000  0.001  0.000  0.000  0.000  0.000  0.006
   13  0.000  0.000  0.000  0.001  0.008  0.000  0.000  0.000  0.000  0.000  0.000  0.000  0.000  0.000  0.000  0.000  0.010
   14  0.000  0.000  0.000  0.001  0.008  0.000  0.000  0.000  0.000  0.000  0.000  0.000  0.000  0.000  0.000  0.000  0.010
   15  0.000  0.000  0.000  0.001  0.008  0.000  0.000  0.000  0.000  0.000  0.000  0.000  0.000  0.000  0.000  0.000  0.010
   16  0.000  0.000  0.000  0.001  0.008  0.000  0.000  0.000  0.000  0.000  0.000  0.000  0.000  0.000  0.000  0.000  0.010
tot    0.015  0.021  0.000  0.528  0.033  0.000  0.001  0.000  0.002  0.000  0.000  0.002  0.000  0.000  0.000  0.001  0.604
```

In LAK+U, on a 7×4×3 mesh, the highest filled level is at 6.2741 eV. The settings and the last cycles are below, and then, as a sample of VASP's projections, those of the highest filled band of spin up at the first k-point. The atoms are 10 S, 2 Sn, 4 Gd, in that order.

```
ENCUT = 500
ISMEAR = 0
SIGMA = 0.03
ISPIN = 2
LDAU = True
LDAUL = -1 -1 3
LDAUU = 0.0 0.0 4.9
METAGGA = LAK
LORBIT = 1
RWIGS = 1.1 1.39 1.45

       N       E                     dE             d eps       ncg     rms          rms(c)
DAV:  30     0.159002360045E+03   -0.11186E-04   -0.28981E-04 19776   0.108E-01    0.103E+00
DAV:  31     0.159002357173E+03   -0.28725E-05   -0.19148E-05 11472   0.398E-02
   1 F= 0.15900236E+03 E0= 0.15900236E+03  d E =-.142049E-26  mag=    28.0000

band    94 # energy    6.22166256 # occ.  1.00000000
ion      s     py     pz     px    dxy    dyz    dz2    dxz  x2-y2  fy3x2   fxyz   fyz2    fz3   fxz2   fzx2    fx3    tot
    1  0.000  0.001  0.000  0.029  0.000  0.000  0.000  0.000  0.000  0.000  0.000  0.000  0.000  0.000  0.000  0.000  0.030
    2  0.000  0.001  0.000  0.124  0.000  0.000  0.000  0.000  0.000  0.000  0.000  0.000  0.000  0.000  0.000  0.000  0.125
    3  0.000  0.001  0.000  0.029  0.000  0.000  0.000  0.000  0.000  0.000  0.000  0.000  0.000  0.000  0.000  0.000  0.030
    4  0.000  0.001  0.000  0.029  0.000  0.000  0.000  0.000  0.000  0.000  0.000  0.000  0.000  0.000  0.000  0.000  0.030
    5  0.003  0.003  0.000  0.039  0.000  0.000  0.000  0.000  0.000  0.000  0.000  0.000  0.000  0.000  0.000  0.000  0.045
    6  0.003  0.003  0.000  0.039  0.000  0.000  0.000  0.000  0.000  0.000  0.000  0.000  0.000  0.000  0.000  0.000  0.045
    7  0.000  0.001  0.000  0.029  0.000  0.000  0.000  0.000  0.000  0.000  0.000  0.000  0.000  0.000  0.000  0.000  0.030
    8  0.003  0.003  0.000  0.039  0.000  0.000  0.000  0.000  0.000  0.000  0.000  0.000  0.000  0.000  0.000  0.000  0.045
    9  0.000  0.001  0.000  0.124  0.000  0.000  0.000  0.000  0.000  0.000  0.000  0.000  0.000  0.000  0.000  0.000  0.125
   10  0.003  0.003  0.000  0.039  0.000  0.000  0.000  0.000  0.000  0.000  0.000  0.000  0.000  0.000  0.000  0.000  0.045
   11  0.000  0.002  0.000  0.002  0.000  0.000  0.000  0.000  0.000  0.000  0.000  0.001  0.000  0.000  0.000  0.000  0.006
   12  0.000  0.002  0.000  0.002  0.000  0.000  0.000  0.000  0.000  0.000  0.000  0.001  0.000  0.000  0.000  0.000  0.006
   13  0.000  0.000  0.000  0.001  0.007  0.000  0.000  0.000  0.000  0.000  0.000  0.000  0.000  0.000  0.000  0.000  0.009
   14  0.000  0.000  0.000  0.001  0.007  0.000  0.000  0.000  0.000  0.000  0.000  0.000  0.000  0.000  0.000  0.000  0.009
   15  0.000  0.000  0.000  0.001  0.007  0.000  0.000  0.000  0.000  0.000  0.000  0.000  0.000  0.000  0.000  0.000  0.009
   16  0.000  0.000  0.000  0.001  0.007  0.000  0.000  0.000  0.000  0.000  0.000  0.000  0.000  0.000  0.000  0.000  0.009
tot    0.014  0.021  0.000  0.528  0.030  0.000  0.001  0.000  0.002  0.000  0.000  0.002  0.000  0.000  0.000  0.001  0.600
```

The filled states of r²SCAN+U, per eV and atom, summed from VASP's projections with a Gaussian of standard deviation 0.15 eV, and the two spectra in barns per eV and atom, are below. Rows with next to no filled states are left out.

| Binding energy (eV) | S s | S p | Sn s | Sn p | Sn d | Gd s | Gd p | Gd d | Gd f | At 1.5 keV | At 6 keV |
| --- | --- | --- | --- | --- | --- | --- | --- | --- | --- | --- | --- |
| -0.2 | 0.000 | 0.006 | 0.000 | 0.000 | 0.000 | 0.000 | 0.000 | 0.000 | 0.000 | 16.1 | 0.226 |
| 0.0 | 0.001 | 0.058 | 0.000 | 0.000 | 0.001 | 0.000 | 0.000 | 0.003 | 0.001 | 44 | 0.619 |
| 0.2 | 0.003 | 0.161 | 0.001 | 0.001 | 0.001 | 0.001 | 0.001 | 0.008 | 0.002 | 76.6 | 1.07 |
| 0.4 | 0.002 | 0.166 | 0.001 | 0.002 | 0.002 | 0.000 | 0.001 | 0.007 | 0.003 | 97.6 | 1.37 |
| 0.6 | 0.001 | 0.158 | 0.002 | 0.002 | 0.002 | 0.000 | 0.001 | 0.005 | 0.003 | 119 | 1.7 |
| 0.8 | 0.001 | 0.234 | 0.002 | 0.004 | 0.006 | 0.000 | 0.003 | 0.009 | 0.004 | 160 | 2.35 |
| 1.0 | 0.002 | 0.328 | 0.002 | 0.006 | 0.009 | 0.001 | 0.005 | 0.016 | 0.005 | 211 | 3.18 |
| 1.2 | 0.003 | 0.369 | 0.002 | 0.008 | 0.008 | 0.001 | 0.006 | 0.024 | 0.006 | 251 | 3.9 |
| 1.4 | 0.004 | 0.388 | 0.002 | 0.009 | 0.008 | 0.001 | 0.006 | 0.031 | 0.007 | 278 | 4.42 |
| 1.6 | 0.004 | 0.406 | 0.002 | 0.010 | 0.009 | 0.001 | 0.006 | 0.038 | 0.007 | 296 | 4.8 |
| 1.8 | 0.005 | 0.419 | 0.002 | 0.013 | 0.008 | 0.001 | 0.006 | 0.046 | 0.007 | 299 | 4.97 |
| 2.0 | 0.004 | 0.361 | 0.002 | 0.012 | 0.006 | 0.001 | 0.006 | 0.044 | 0.006 | 293 | 5 |
| 2.2 | 0.005 | 0.372 | 0.002 | 0.012 | 0.005 | 0.001 | 0.007 | 0.047 | 0.005 | 297 | 5.23 |
| 2.4 | 0.006 | 0.423 | 0.003 | 0.013 | 0.005 | 0.002 | 0.008 | 0.058 | 0.006 | 312 | 5.66 |
| 2.6 | 0.006 | 0.406 | 0.002 | 0.012 | 0.005 | 0.003 | 0.010 | 0.058 | 0.006 | 316 | 5.98 |
| 2.8 | 0.006 | 0.377 | 0.002 | 0.011 | 0.004 | 0.003 | 0.013 | 0.052 | 0.005 | 311 | 6.2 |
| 3.0 | 0.007 | 0.387 | 0.002 | 0.013 | 0.004 | 0.004 | 0.016 | 0.050 | 0.004 | 303 | 6.39 |
| 3.2 | 0.007 | 0.356 | 0.002 | 0.018 | 0.004 | 0.005 | 0.016 | 0.042 | 0.003 | 289 | 6.37 |
| 3.4 | 0.007 | 0.332 | 0.001 | 0.029 | 0.003 | 0.006 | 0.013 | 0.033 | 0.003 | 263 | 6.02 |
| 3.6 | 0.007 | 0.276 | 0.002 | 0.029 | 0.003 | 0.007 | 0.010 | 0.023 | 0.002 | 229 | 5.39 |
| 3.8 | 0.007 | 0.220 | 0.002 | 0.027 | 0.002 | 0.007 | 0.006 | 0.016 | 0.002 | 195 | 4.68 |
| 4.0 | 0.007 | 0.194 | 0.002 | 0.024 | 0.002 | 0.008 | 0.004 | 0.014 | 0.002 | 172 | 4.18 |
| 4.2 | 0.007 | 0.187 | 0.002 | 0.019 | 0.002 | 0.010 | 0.004 | 0.015 | 0.002 | 158 | 3.89 |
| 4.4 | 0.006 | 0.167 | 0.001 | 0.017 | 0.002 | 0.010 | 0.003 | 0.013 | 0.002 | 151 | 3.77 |
| 4.6 | 0.007 | 0.162 | 0.002 | 0.026 | 0.002 | 0.007 | 0.003 | 0.011 | 0.001 | 152 | 3.87 |
| 4.8 | 0.008 | 0.192 | 0.002 | 0.040 | 0.002 | 0.006 | 0.003 | 0.012 | 0.001 | 157 | 4.02 |
| 5.0 | 0.008 | 0.191 | 0.002 | 0.045 | 0.001 | 0.004 | 0.003 | 0.011 | 0.001 | 139 | 3.59 |
| 5.2 | 0.004 | 0.101 | 0.001 | 0.025 | 0.001 | 0.002 | 0.002 | 0.006 | 0.001 | 92.9 | 2.38 |
| 5.4 | 0.001 | 0.028 | 0.000 | 0.008 | 0.000 | 0.000 | 0.000 | 0.002 | 0.000 | 43.3 | 1.11 |
| 5.6 | 0.000 | 0.004 | 0.000 | 0.001 | 0.000 | 0.000 | 0.000 | 0.000 | 0.000 | 14.5 | 0.383 |
| 5.8 | 0.000 | 0.001 | 0.001 | 0.000 | 0.000 | 0.000 | 0.000 | 0.000 | 0.000 | 6.29 | 0.218 |
| 6.0 | 0.001 | 0.002 | 0.003 | 0.000 | 0.000 | 0.000 | 0.000 | 0.000 | 0.000 | 10.8 | 0.457 |
| 6.2 | 0.004 | 0.006 | 0.008 | 0.000 | 0.000 | 0.000 | 0.000 | 0.000 | 0.001 | 26 | 1.12 |
| 6.4 | 0.011 | 0.016 | 0.023 | 0.000 | 0.000 | 0.000 | 0.000 | 0.001 | 0.002 | 50 | 2.11 |
| 6.6 | 0.017 | 0.026 | 0.038 | 0.000 | 0.000 | 0.000 | 0.001 | 0.001 | 0.003 | 81.3 | 3.03 |
| 6.8 | 0.016 | 0.026 | 0.037 | 0.000 | 0.000 | 0.001 | 0.001 | 0.001 | 0.005 | 209 | 3.99 |
| 7.0 | 0.013 | 0.024 | 0.038 | 0.000 | 0.000 | 0.001 | 0.000 | 0.001 | 0.019 | 957 | 7.62 |
| 7.2 | 0.017 | 0.032 | 0.061 | 0.001 | 0.000 | 0.001 | 0.001 | 0.001 | 0.383 | 3380 | 18.6 |
| 7.4 | 0.014 | 0.029 | 0.052 | 0.001 | 0.000 | 0.000 | 0.000 | 0.001 | 2.921 | 6920 | 34.1 |
| 7.6 | 0.010 | 0.024 | 0.041 | 0.000 | 0.000 | 0.000 | 0.000 | 0.000 | 4.170 | 7820 | 37.7 |
| 7.8 | 0.009 | 0.025 | 0.051 | 0.000 | 0.000 | 0.000 | 0.000 | 0.000 | 1.070 | 4850 | 24.2 |
| 8.0 | 0.006 | 0.017 | 0.036 | 0.000 | 0.000 | 0.000 | 0.000 | 0.000 | 0.057 | 1660 | 9.42 |
| 8.2 | 0.001 | 0.004 | 0.008 | 0.000 | 0.000 | 0.000 | 0.000 | 0.000 | 0.002 | 323 | 2.46 |
| 8.4 | 0.000 | 0.000 | 0.000 | 0.000 | 0.000 | 0.000 | 0.000 | 0.000 | 0.000 | 38.3 | 0.482 |
| 11.4 | 0.002 | 0.000 | 0.000 | 0.000 | 0.000 | 0.000 | 0.000 | 0.000 | 0.000 | 43.2 | 1.51 |
| 11.6 | 0.046 | 0.000 | 0.000 | 0.000 | 0.000 | 0.000 | 0.002 | 0.001 | 0.000 | 161 | 5.61 |
| 11.8 | 0.287 | 0.000 | 0.000 | 0.001 | 0.001 | 0.001 | 0.010 | 0.005 | 0.002 | 360 | 12.5 |
| 12.0 | 0.445 | 0.001 | 0.001 | 0.001 | 0.003 | 0.002 | 0.013 | 0.008 | 0.003 | 540 | 18.6 |
| 12.2 | 0.467 | 0.001 | 0.001 | 0.003 | 0.008 | 0.001 | 0.008 | 0.005 | 0.002 | 642 | 21.9 |
| 12.4 | 0.512 | 0.002 | 0.002 | 0.006 | 0.008 | 0.001 | 0.008 | 0.004 | 0.001 | 693 | 23.7 |
| 12.6 | 0.573 | 0.002 | 0.005 | 0.011 | 0.005 | 0.001 | 0.011 | 0.005 | 0.001 | 678 | 23.4 |
| 12.8 | 0.432 | 0.002 | 0.004 | 0.009 | 0.002 | 0.001 | 0.009 | 0.003 | 0.001 | 561 | 19.6 |
| 13.0 | 0.243 | 0.001 | 0.003 | 0.007 | 0.001 | 0.002 | 0.005 | 0.001 | 0.000 | 405 | 14.3 |
| 13.2 | 0.223 | 0.002 | 0.005 | 0.008 | 0.000 | 0.002 | 0.004 | 0.001 | 0.000 | 285 | 10.2 |
| 13.4 | 0.119 | 0.001 | 0.005 | 0.004 | 0.000 | 0.001 | 0.002 | 0.000 | 0.000 | 199 | 7.22 |
| 13.6 | 0.084 | 0.001 | 0.010 | 0.002 | 0.000 | 0.000 | 0.002 | 0.000 | 0.000 | 152 | 5.68 |
| 13.8 | 0.100 | 0.002 | 0.015 | 0.002 | 0.000 | 0.001 | 0.002 | 0.000 | 0.000 | 146 | 5.56 |
| 14.0 | 0.108 | 0.002 | 0.019 | 0.001 | 0.000 | 0.001 | 0.003 | 0.000 | 0.000 | 145 | 5.59 |
| 14.2 | 0.094 | 0.002 | 0.018 | 0.000 | 0.000 | 0.001 | 0.002 | 0.000 | 0.000 | 121 | 4.68 |
| 14.4 | 0.047 | 0.001 | 0.008 | 0.000 | 0.000 | 0.001 | 0.001 | 0.000 | 0.000 | 75 | 2.92 |
| 14.6 | 0.011 | 0.000 | 0.002 | 0.000 | 0.000 | 0.000 | 0.000 | 0.000 | 0.000 | 32.4 | 1.26 |
| 14.8 | 0.001 | 0.000 | 0.000 | 0.000 | 0.000 | 0.000 | 0.000 | 0.000 | 0.000 | 9.21 | 0.357 |
| 20.2 | 0.000 | 0.000 | 0.000 | 0.000 | 0.000 | 0.000 | 0.015 | 0.000 | 0.000 | 298 | 17 |
| 20.4 | 0.000 | 0.000 | 0.000 | 0.000 | 0.000 | 0.000 | 0.279 | 0.000 | 0.000 | 949 | 54.1 |
| 20.6 | 0.003 | 0.002 | 0.000 | 0.000 | 0.000 | 0.000 | 1.162 | 0.000 | 0.000 | 1750 | 99.8 |
| 20.8 | 0.008 | 0.003 | 0.000 | 0.000 | 0.000 | 0.000 | 1.353 | 0.000 | 0.000 | 1900 | 108 |
| 21.0 | 0.005 | 0.001 | 0.000 | 0.000 | 0.000 | 0.000 | 0.509 | 0.000 | 0.000 | 1220 | 69.4 |
| 21.2 | 0.001 | 0.000 | 0.000 | 0.000 | 0.000 | 0.000 | 0.059 | 0.000 | 0.000 | 466 | 26.5 |
| 21.4 | 0.000 | 0.000 | 0.000 | 0.000 | 0.000 | 0.000 | 0.002 | 0.000 | 0.000 | 122 | 6.23 |
| 21.8 | 0.000 | 0.000 | 0.000 | 0.000 | 0.020 | 0.000 | 0.000 | 0.000 | 0.000 | 1080 | 14.3 |
| 22.0 | 0.000 | 0.000 | 0.000 | 0.000 | 0.514 | 0.000 | 0.000 | 0.000 | 0.000 | 3540 | 46.6 |
| 22.2 | 0.002 | 0.001 | 0.000 | 0.000 | 2.537 | 0.000 | 0.000 | 0.000 | 0.000 | 6390 | 84.2 |
| 22.4 | 0.004 | 0.002 | 0.000 | 0.000 | 2.505 | 0.000 | 0.001 | 0.000 | 0.000 | 6380 | 84.2 |
| 22.6 | 0.001 | 0.001 | 0.000 | 0.000 | 0.515 | 0.000 | 0.000 | 0.000 | 0.000 | 3560 | 48.9 |
| 22.8 | 0.000 | 0.000 | 0.000 | 0.000 | 0.022 | 0.000 | 0.008 | 0.000 | 0.000 | 1350 | 29.6 |
| 23.0 | 0.000 | 0.000 | 0.000 | 0.000 | 0.000 | 0.000 | 0.215 | 0.000 | 0.000 | 1120 | 55.8 |
| 23.2 | 0.002 | 0.001 | 0.000 | 0.000 | 0.000 | 0.000 | 1.208 | 0.000 | 0.000 | 1850 | 105 |
| 23.4 | 0.004 | 0.002 | 0.000 | 0.000 | 0.000 | 0.000 | 1.526 | 0.000 | 0.000 | 2010 | 115 |
| 23.6 | 0.002 | 0.000 | 0.000 | 0.000 | 0.000 | 0.000 | 0.456 | 0.000 | 0.000 | 1250 | 71.2 |
| 23.8 | 0.000 | 0.000 | 0.000 | 0.000 | 0.000 | 0.000 | 0.032 | 0.000 | 0.000 | 438 | 25 |

The peaks at 1.5 keV are below. A peak's place in LAK is the energy that has the same share of the electrons above it.

| Phase | Binding energy (eV) | In LAK (eV) | Height (b/eV per atom) | Made of |
| --- | --- | --- | --- | --- |
| Gd2SnS5 | 2.6 ± <0.1 | 2.6 | 316 | S p 52%, Gd d 22% |
| Gd2SnS5 | 7.5 ± 0.2 | 7.7 | 7930 | Gd f 99% |
| Gd2SnS5 | 12.5 ± 0.2 | 12.7 | 697 | S s 91% |
| Gd2SnS5 | 20.7 ± 0.2 | 20.5 | 1950 | Gd p 100% |
| Gd2SnS5 | 22.3 ± 0.1 | 22.4 | 6870 | Sn d 100% |
| Gd2SnS5 | 23.3 ± <0.1 | 23.3 | 2060 | Gd p 100% |

### Tl2SnS3, a competing phase

In r²SCAN, on a 7×3×2 mesh, the highest filled level is at 2.8492 eV. The settings and the last cycles are below, and then, as a sample of VASP's projections, those of the highest filled band at the first k-point. The atoms are 12 S, 4 Sn, 8 Tl, in that order.

```
ENCUT = 500
ISMEAR = 0
SIGMA = 0.03
METAGGA = R2SCAN
LORBIT = 1
RWIGS = 1.1 1.39 1.45

       N       E                     dE             d eps       ncg     rms          rms(c)
DAV:   8    -0.631966606321E+03    0.47688E-04   -0.14185E-04  4632   0.109E-01    0.101E-02
DAV:   9    -0.631966611978E+03   -0.56568E-05   -0.27762E-05  3584   0.115E-01
   1 F= -.63196661E+03 E0= -.63196661E+03  d E =-.829237E-12

band   124 # energy    2.78274708 # occ.  2.00000000
ion      s     py     pz     px    dxy    dyz    dz2    dxz  x2-y2  fy3x2   fxyz   fyz2    fz3   fxz2   fzx2    fx3    tot
    1  0.001  0.000  0.004  0.023  0.000  0.000  0.000  0.000  0.000  0.000  0.000  0.000  0.000  0.000  0.000  0.000  0.028
    2  0.001  0.000  0.004  0.023  0.000  0.000  0.000  0.000  0.000  0.000  0.000  0.000  0.000  0.000  0.000  0.000  0.028
    3  0.001  0.000  0.004  0.023  0.000  0.000  0.000  0.000  0.000  0.000  0.000  0.000  0.000  0.000  0.000  0.000  0.028
    4  0.001  0.000  0.004  0.023  0.000  0.000  0.000  0.000  0.000  0.000  0.000  0.000  0.000  0.000  0.000  0.000  0.028
    5  0.000  0.000  0.012  0.002  0.000  0.000  0.000  0.000  0.000  0.000  0.000  0.000  0.000  0.000  0.000  0.000  0.014
    6  0.000  0.000  0.012  0.002  0.000  0.000  0.000  0.000  0.000  0.000  0.000  0.000  0.000  0.000  0.000  0.000  0.014
    7  0.000  0.000  0.012  0.002  0.000  0.000  0.000  0.000  0.000  0.000  0.000  0.000  0.000  0.000  0.000  0.000  0.014
    8  0.000  0.000  0.012  0.002  0.000  0.000  0.000  0.000  0.000  0.000  0.000  0.000  0.000  0.000  0.000  0.000  0.014
    9  0.000  0.000  0.050  0.010  0.000  0.000  0.000  0.000  0.000  0.000  0.000  0.000  0.000  0.000  0.000  0.000  0.061
   10  0.000  0.000  0.050  0.010  0.000  0.000  0.000  0.000  0.000  0.000  0.000  0.000  0.000  0.000  0.000  0.000  0.061
   11  0.000  0.000  0.050  0.010  0.000  0.000  0.000  0.000  0.000  0.000  0.000  0.000  0.000  0.000  0.000  0.000  0.061
   12  0.000  0.000  0.050  0.010  0.000  0.000  0.000  0.000  0.000  0.000  0.000  0.000  0.000  0.000  0.000  0.000  0.061
   13  0.000  0.000  0.000  0.000  0.000  0.000  0.001  0.001  0.000  0.000  0.000  0.000  0.000  0.000  0.000  0.001  0.003
   14  0.000  0.000  0.000  0.000  0.000  0.000  0.001  0.001  0.000  0.000  0.000  0.000  0.000  0.000  0.000  0.001  0.003
   15  0.000  0.000  0.000  0.000  0.000  0.000  0.001  0.001  0.000  0.000  0.000  0.000  0.000  0.000  0.000  0.001  0.003
   16  0.000  0.000  0.000  0.000  0.000  0.000  0.001  0.001  0.000  0.000  0.000  0.000  0.000  0.000  0.000  0.001  0.003
   17  0.014  0.000  0.001  0.002  0.000  0.000  0.000  0.000  0.000  0.000  0.000  0.000  0.000  0.000  0.000  0.000  0.019
   18  0.014  0.000  0.001  0.002  0.000  0.000  0.000  0.000  0.000  0.000  0.000  0.000  0.000  0.000  0.000  0.000  0.019
   19  0.014  0.000  0.001  0.002  0.000  0.000  0.000  0.000  0.000  0.000  0.000  0.000  0.000  0.000  0.000  0.000  0.019
   20  0.014  0.000  0.001  0.002  0.000  0.000  0.000  0.000  0.000  0.000  0.000  0.000  0.000  0.000  0.000  0.000  0.019
   21  0.021  0.000  0.005  0.000  0.000  0.000  0.000  0.000  0.000  0.000  0.000  0.000  0.000  0.000  0.000  0.000  0.028
   22  0.021  0.000  0.005  0.000  0.000  0.000  0.000  0.000  0.000  0.000  0.000  0.000  0.000  0.000  0.000  0.000  0.028
   23  0.021  0.000  0.005  0.000  0.000  0.000  0.000  0.000  0.000  0.000  0.000  0.000  0.000  0.000  0.000  0.000  0.028
   24  0.021  0.000  0.005  0.000  0.000  0.000  0.000  0.000  0.000  0.000  0.000  0.000  0.000  0.000  0.000  0.000  0.028
tot    0.147  0.000  0.293  0.150  0.000  0.000  0.004  0.005  0.003  0.000  0.000  0.000  0.001  0.000  0.001  0.003  0.609
```

In LAK, on a 7×3×2 mesh, the highest filled level is at 2.9708 eV. The settings and the last cycles are below, and then, as a sample of VASP's projections, those of the highest filled band at the first k-point. The atoms are 12 S, 4 Sn, 8 Tl, in that order.

```
ENCUT = 500
ISMEAR = 0
SIGMA = 0.03
METAGGA = LAK
LORBIT = 1
RWIGS = 1.1 1.39 1.45

       N       E                     dE             d eps       ncg     rms          rms(c)
DAV:   8     0.520175531228E+03   -0.89064E-04   -0.15833E-04  5112   0.123E-01    0.107E-02
DAV:   9     0.520175516700E+03   -0.14528E-04   -0.20855E-05  3584   0.879E-02
   1 F= 0.52017552E+03 E0= 0.52017552E+03  d E =-.269557E-37

band   124 # energy    2.89775649 # occ.  2.00000000
ion      s     py     pz     px    dxy    dyz    dz2    dxz  x2-y2  fy3x2   fxyz   fyz2    fz3   fxz2   fzx2    fx3    tot
    1  0.001  0.000  0.004  0.020  0.000  0.000  0.000  0.000  0.000  0.000  0.000  0.000  0.000  0.000  0.000  0.000  0.024
    2  0.001  0.000  0.004  0.020  0.000  0.000  0.000  0.000  0.000  0.000  0.000  0.000  0.000  0.000  0.000  0.000  0.024
    3  0.001  0.000  0.004  0.020  0.000  0.000  0.000  0.000  0.000  0.000  0.000  0.000  0.000  0.000  0.000  0.000  0.024
    4  0.001  0.000  0.004  0.020  0.000  0.000  0.000  0.000  0.000  0.000  0.000  0.000  0.000  0.000  0.000  0.000  0.024
    5  0.000  0.000  0.013  0.001  0.000  0.000  0.000  0.000  0.000  0.000  0.000  0.000  0.000  0.000  0.000  0.000  0.014
    6  0.000  0.000  0.013  0.001  0.000  0.000  0.000  0.000  0.000  0.000  0.000  0.000  0.000  0.000  0.000  0.000  0.014
    7  0.000  0.000  0.013  0.001  0.000  0.000  0.000  0.000  0.000  0.000  0.000  0.000  0.000  0.000  0.000  0.000  0.014
    8  0.000  0.000  0.013  0.001  0.000  0.000  0.000  0.000  0.000  0.000  0.000  0.000  0.000  0.000  0.000  0.000  0.014
    9  0.000  0.000  0.051  0.012  0.000  0.000  0.000  0.000  0.000  0.000  0.000  0.000  0.000  0.000  0.000  0.000  0.063
   10  0.000  0.000  0.051  0.012  0.000  0.000  0.000  0.000  0.000  0.000  0.000  0.000  0.000  0.000  0.000  0.000  0.063
   11  0.000  0.000  0.051  0.012  0.000  0.000  0.000  0.000  0.000  0.000  0.000  0.000  0.000  0.000  0.000  0.000  0.063
   12  0.000  0.000  0.051  0.012  0.000  0.000  0.000  0.000  0.000  0.000  0.000  0.000  0.000  0.000  0.000  0.000  0.063
   13  0.000  0.000  0.000  0.000  0.000  0.000  0.001  0.001  0.000  0.000  0.000  0.000  0.000  0.000  0.000  0.001  0.003
   14  0.000  0.000  0.000  0.000  0.000  0.000  0.001  0.001  0.000  0.000  0.000  0.000  0.000  0.000  0.000  0.001  0.003
   15  0.000  0.000  0.000  0.000  0.000  0.000  0.001  0.001  0.000  0.000  0.000  0.000  0.000  0.000  0.000  0.001  0.003
   16  0.000  0.000  0.000  0.000  0.000  0.000  0.001  0.001  0.000  0.000  0.000  0.000  0.000  0.000  0.000  0.001  0.003
   17  0.016  0.000  0.001  0.002  0.000  0.000  0.000  0.000  0.000  0.000  0.000  0.000  0.000  0.000  0.000  0.000  0.020
   18  0.016  0.000  0.001  0.002  0.000  0.000  0.000  0.000  0.000  0.000  0.000  0.000  0.000  0.000  0.000  0.000  0.020
   19  0.016  0.000  0.001  0.002  0.000  0.000  0.000  0.000  0.000  0.000  0.000  0.000  0.000  0.000  0.000  0.000  0.020
   20  0.016  0.000  0.001  0.002  0.000  0.000  0.000  0.000  0.000  0.000  0.000  0.000  0.000  0.000  0.000  0.000  0.020
   21  0.021  0.000  0.005  0.000  0.000  0.000  0.000  0.000  0.000  0.000  0.000  0.000  0.000  0.000  0.000  0.000  0.027
   22  0.021  0.000  0.005  0.000  0.000  0.000  0.000  0.000  0.000  0.000  0.000  0.000  0.000  0.000  0.000  0.000  0.027
   23  0.021  0.000  0.005  0.000  0.000  0.000  0.000  0.000  0.000  0.000  0.000  0.000  0.000  0.000  0.000  0.000  0.027
   24  0.021  0.000  0.005  0.000  0.000  0.000  0.000  0.000  0.000  0.000  0.000  0.000  0.000  0.000  0.000  0.000  0.027
tot    0.151  0.000  0.297  0.141  0.000  0.000  0.004  0.005  0.003  0.000  0.000  0.000  0.001  0.000  0.001  0.003  0.606
```

The filled states of r²SCAN, per eV and atom, summed from VASP's projections with a Gaussian of standard deviation 0.15 eV, and the two spectra in barns per eV and atom, are below. Rows with next to no filled states are left out.

| Binding energy (eV) | S s | S p | Sn s | Sn p | Sn d | Tl s | Tl p | Tl d | At 1.5 keV | At 6 keV |
| --- | --- | --- | --- | --- | --- | --- | --- | --- | --- | --- |
| -0.2 | 0.000 | 0.009 | 0.000 | 0.000 | 0.000 | 0.003 | 0.001 | 0.000 | 21.7 | 0.891 |
| 0.0 | 0.000 | 0.054 | 0.000 | 0.000 | 0.001 | 0.022 | 0.006 | 0.001 | 56.1 | 2.17 |
| 0.2 | 0.001 | 0.104 | 0.000 | 0.001 | 0.001 | 0.035 | 0.010 | 0.002 | 115 | 3.98 |
| 0.4 | 0.001 | 0.227 | 0.001 | 0.002 | 0.004 | 0.045 | 0.014 | 0.005 | 208 | 6.54 |
| 0.6 | 0.002 | 0.479 | 0.001 | 0.005 | 0.010 | 0.081 | 0.025 | 0.010 | 314 | 9.33 |
| 0.8 | 0.002 | 0.529 | 0.001 | 0.007 | 0.015 | 0.089 | 0.028 | 0.011 | 371 | 10.6 |
| 1.0 | 0.002 | 0.464 | 0.002 | 0.007 | 0.017 | 0.060 | 0.025 | 0.009 | 367 | 10 |
| 1.2 | 0.003 | 0.435 | 0.002 | 0.008 | 0.016 | 0.042 | 0.029 | 0.009 | 338 | 8.97 |
| 1.4 | 0.003 | 0.387 | 0.002 | 0.010 | 0.013 | 0.036 | 0.032 | 0.008 | 301 | 8.01 |
| 1.6 | 0.003 | 0.321 | 0.002 | 0.011 | 0.011 | 0.030 | 0.029 | 0.006 | 259 | 6.99 |
| 1.8 | 0.003 | 0.255 | 0.001 | 0.011 | 0.008 | 0.019 | 0.025 | 0.005 | 223 | 6.08 |
| 2.0 | 0.003 | 0.250 | 0.001 | 0.018 | 0.007 | 0.017 | 0.026 | 0.005 | 197 | 5.43 |
| 2.2 | 0.003 | 0.207 | 0.001 | 0.024 | 0.005 | 0.013 | 0.019 | 0.004 | 168 | 4.72 |
| 2.4 | 0.003 | 0.128 | 0.001 | 0.023 | 0.003 | 0.010 | 0.008 | 0.002 | 143 | 4.17 |
| 2.6 | 0.006 | 0.140 | 0.001 | 0.031 | 0.002 | 0.015 | 0.007 | 0.003 | 145 | 4.47 |
| 2.8 | 0.009 | 0.185 | 0.001 | 0.044 | 0.002 | 0.025 | 0.009 | 0.004 | 166 | 5.27 |
| 3.0 | 0.009 | 0.191 | 0.001 | 0.051 | 0.003 | 0.025 | 0.007 | 0.003 | 175 | 5.6 |
| 3.2 | 0.007 | 0.176 | 0.001 | 0.051 | 0.003 | 0.023 | 0.005 | 0.003 | 159 | 5.16 |
| 3.4 | 0.004 | 0.104 | 0.001 | 0.032 | 0.002 | 0.018 | 0.003 | 0.002 | 136 | 4.63 |
| 3.6 | 0.005 | 0.106 | 0.001 | 0.032 | 0.002 | 0.028 | 0.003 | 0.002 | 133 | 4.96 |
| 3.8 | 0.009 | 0.114 | 0.003 | 0.035 | 0.002 | 0.048 | 0.004 | 0.003 | 150 | 6.14 |
| 4.0 | 0.013 | 0.108 | 0.006 | 0.032 | 0.002 | 0.065 | 0.004 | 0.003 | 172 | 7.54 |
| 4.2 | 0.020 | 0.116 | 0.010 | 0.033 | 0.002 | 0.080 | 0.004 | 0.004 | 188 | 8.59 |
| 4.4 | 0.018 | 0.110 | 0.009 | 0.032 | 0.001 | 0.078 | 0.004 | 0.004 | 192 | 9.2 |
| 4.6 | 0.016 | 0.086 | 0.007 | 0.024 | 0.001 | 0.093 | 0.003 | 0.003 | 198 | 10.1 |
| 4.8 | 0.019 | 0.096 | 0.007 | 0.024 | 0.002 | 0.146 | 0.003 | 0.003 | 207 | 11.2 |
| 5.0 | 0.014 | 0.079 | 0.004 | 0.016 | 0.001 | 0.147 | 0.003 | 0.003 | 202 | 11.5 |
| 5.2 | 0.008 | 0.059 | 0.003 | 0.008 | 0.001 | 0.131 | 0.003 | 0.003 | 192 | 11.4 |
| 5.4 | 0.009 | 0.068 | 0.007 | 0.007 | 0.001 | 0.169 | 0.004 | 0.004 | 187 | 11.5 |
| 5.6 | 0.009 | 0.054 | 0.009 | 0.004 | 0.001 | 0.154 | 0.003 | 0.003 | 163 | 10.1 |
| 5.8 | 0.006 | 0.025 | 0.008 | 0.001 | 0.000 | 0.081 | 0.001 | 0.001 | 116 | 7.26 |
| 6.0 | 0.005 | 0.014 | 0.008 | 0.001 | 0.000 | 0.045 | 0.001 | 0.001 | 78.2 | 4.81 |
| 6.2 | 0.008 | 0.014 | 0.016 | 0.000 | 0.000 | 0.021 | 0.000 | 0.001 | 69.7 | 4.03 |
| 6.4 | 0.014 | 0.025 | 0.035 | 0.001 | 0.000 | 0.026 | 0.001 | 0.001 | 84.5 | 4.66 |
| 6.6 | 0.018 | 0.032 | 0.052 | 0.001 | 0.000 | 0.024 | 0.001 | 0.001 | 104 | 5.67 |
| 6.8 | 0.018 | 0.033 | 0.058 | 0.001 | 0.000 | 0.019 | 0.001 | 0.002 | 124 | 6.68 |
| 7.0 | 0.020 | 0.043 | 0.084 | 0.001 | 0.001 | 0.017 | 0.001 | 0.003 | 145 | 7.83 |
| 7.2 | 0.024 | 0.055 | 0.119 | 0.001 | 0.001 | 0.011 | 0.001 | 0.004 | 151 | 8.11 |
| 7.4 | 0.016 | 0.037 | 0.087 | 0.001 | 0.000 | 0.003 | 0.000 | 0.003 | 117 | 6.27 |
| 7.6 | 0.005 | 0.012 | 0.028 | 0.000 | 0.000 | 0.001 | 0.000 | 0.001 | 61.1 | 3.28 |
| 7.8 | 0.000 | 0.001 | 0.002 | 0.000 | 0.000 | 0.000 | 0.000 | 0.000 | 20.4 | 1.09 |
| 9.8 | 0.000 | 0.000 | 0.000 | 0.000 | 0.000 | 0.000 | 0.000 | 0.004 | 450 | 17.4 |
| 10.0 | 0.011 | 0.001 | 0.001 | 0.000 | 0.000 | 0.000 | 0.000 | 0.133 | 2180 | 84.5 |
| 10.2 | 0.057 | 0.003 | 0.004 | 0.002 | 0.001 | 0.001 | 0.000 | 1.165 | 6670 | 258 |
| 10.4 | 0.066 | 0.006 | 0.004 | 0.002 | 0.001 | 0.001 | 0.000 | 4.286 | 12800 | 495 |
| 10.6 | 0.033 | 0.009 | 0.002 | 0.001 | 0.000 | 0.001 | 0.000 | 6.377 | 15100 | 586 |
| 10.8 | 0.011 | 0.005 | 0.001 | 0.000 | 0.000 | 0.001 | 0.000 | 3.153 | 10800 | 419 |
| 11.0 | 0.001 | 0.001 | 0.000 | 0.000 | 0.000 | 0.000 | 0.000 | 0.416 | 4590 | 178 |
| 11.2 | 0.000 | 0.000 | 0.000 | 0.000 | 0.000 | 0.000 | 0.000 | 0.013 | 1130 | 43.9 |
| 11.6 | 0.004 | 0.000 | 0.000 | 0.000 | 0.000 | 0.000 | 0.000 | 0.001 | 95.5 | 3.35 |
| 11.8 | 0.082 | 0.000 | 0.000 | 0.001 | 0.002 | 0.000 | 0.000 | 0.011 | 273 | 9.46 |
| 12.0 | 0.352 | 0.001 | 0.002 | 0.005 | 0.009 | 0.002 | 0.001 | 0.049 | 548 | 19 |
| 12.2 | 0.460 | 0.001 | 0.003 | 0.009 | 0.010 | 0.003 | 0.002 | 0.062 | 745 | 26.1 |
| 12.4 | 0.476 | 0.002 | 0.007 | 0.012 | 0.006 | 0.003 | 0.002 | 0.063 | 776 | 27.4 |
| 12.6 | 0.431 | 0.002 | 0.006 | 0.014 | 0.003 | 0.004 | 0.002 | 0.044 | 657 | 23.3 |
| 12.8 | 0.262 | 0.001 | 0.006 | 0.010 | 0.001 | 0.003 | 0.001 | 0.015 | 466 | 16.7 |
| 13.0 | 0.178 | 0.002 | 0.013 | 0.006 | 0.001 | 0.002 | 0.001 | 0.007 | 315 | 11.4 |
| 13.2 | 0.159 | 0.002 | 0.018 | 0.004 | 0.001 | 0.002 | 0.001 | 0.004 | 222 | 8.18 |
| 13.4 | 0.081 | 0.001 | 0.011 | 0.002 | 0.000 | 0.001 | 0.000 | 0.002 | 152 | 5.69 |
| 13.6 | 0.064 | 0.001 | 0.011 | 0.002 | 0.000 | 0.001 | 0.000 | 0.001 | 109 | 4.13 |
| 13.8 | 0.058 | 0.001 | 0.010 | 0.001 | 0.000 | 0.000 | 0.000 | 0.001 | 94.7 | 3.65 |
| 14.0 | 0.064 | 0.001 | 0.014 | 0.001 | 0.000 | 0.000 | 0.000 | 0.000 | 94 | 3.67 |
| 14.2 | 0.076 | 0.002 | 0.018 | 0.001 | 0.000 | 0.001 | 0.000 | 0.000 | 82.5 | 3.24 |
| 14.4 | 0.025 | 0.001 | 0.006 | 0.000 | 0.000 | 0.000 | 0.000 | 0.000 | 49.4 | 1.95 |
| 14.6 | 0.002 | 0.000 | 0.001 | 0.000 | 0.000 | 0.000 | 0.000 | 0.000 | 17.8 | 0.703 |
| 21.4 | 0.000 | 0.000 | 0.000 | 0.000 | 0.001 | 0.000 | 0.000 | 0.000 | 424 | 5.59 |
| 21.6 | 0.000 | 0.000 | 0.000 | 0.000 | 0.079 | 0.000 | 0.000 | 0.000 | 2130 | 28.1 |
| 21.8 | 0.001 | 0.000 | 0.000 | 0.000 | 1.264 | 0.000 | 0.000 | 0.000 | 5900 | 77.8 |
| 22.0 | 0.004 | 0.002 | 0.000 | 0.000 | 3.942 | 0.000 | 0.000 | 0.000 | 9030 | 119 |
| 22.2 | 0.005 | 0.002 | 0.000 | 0.000 | 2.521 | 0.000 | 0.000 | 0.000 | 7640 | 101 |
| 22.4 | 0.001 | 0.000 | 0.000 | 0.000 | 0.337 | 0.000 | 0.000 | 0.000 | 3590 | 47.3 |
| 22.6 | 0.000 | 0.000 | 0.000 | 0.000 | 0.009 | 0.000 | 0.000 | 0.000 | 935 | 12.3 |

The peaks at 1.5 keV are below. A peak's place in LAK is the energy that has the same share of the electrons above it.

| Phase | Binding energy (eV) | In LAK (eV) | Height (b/eV per atom) | Made of |
| --- | --- | --- | --- | --- |
| Tl2SnS3 | 0.9 ± <0.1 | 0.9 | 375 | S p 52%, Tl s 15%, Sn d 14% |
| Tl2SnS3 | 3.0 ± <0.1 | 3.0 | 175 | S p 42%, Sn p 26%, Tl s 11% |
| Tl2SnS3 | 4.8 ± 0.1 | 4.7 | 207 | Tl s 51%, S p 17%, Sn p 10% |
| Tl2SnS3 | 7.1 ± 0.1 | 7.0 | 152 | Sn s 56%, S s 17%, S p 12% |
| Tl2SnS3 | 10.6 ± 0.1 | 10.7 | 15100 | Tl d 100% |
| Tl2SnS3 | 12.3 ± 0.1 | 12.4 | 782 | S s 69%, Tl d 25% |
| Tl2SnS3 | 22.0 ± 0.1 | 22.1 | 9030 | Sn d 100% |

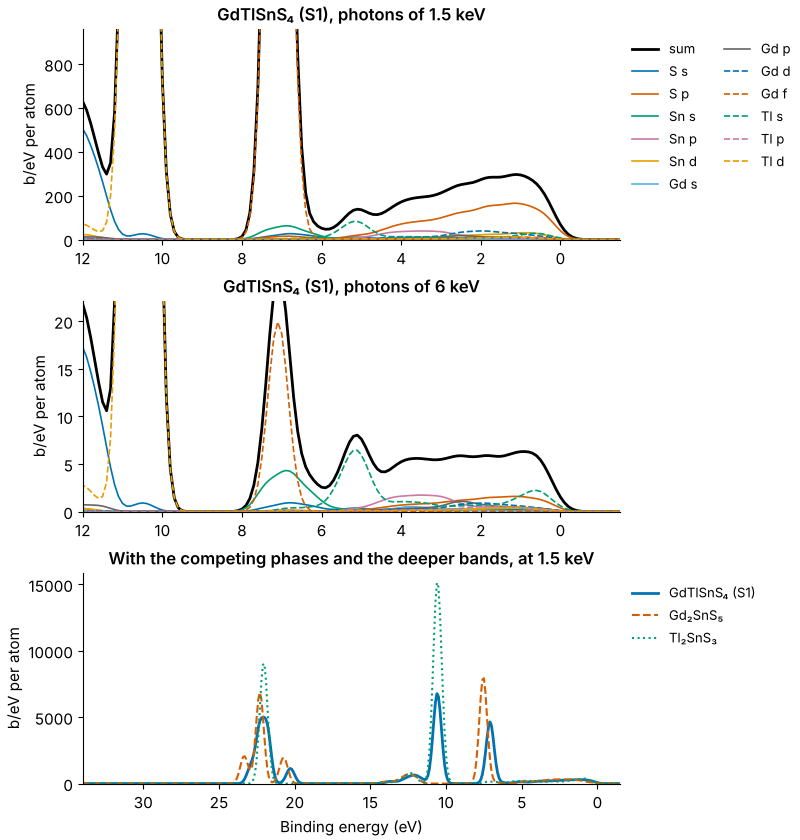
The valence photoemission of GdTlSnS4 (S1) in r²SCAN+U without spin–orbit coupling, by orbital at two photon energies, and beside its competing phases. Each crystal's energies are counted from its own valence top, or Fermi level if it has no gap, and lines are drawn 0.6 eV wide. The first two panels are scaled to the upper band, so a deeper peak may run off them.

Each is the whole time from the start to the converged result. Like runs can differ several times over from one machine to another.

```
```

## Surface energies, cleavage and equilibrium shape of GdTlSnS₄, polymorph S1

### Set-up

The slabs are cut from polymorph S1, as DFT relaxed it. Some spins start up and the others down, as in the crystal's lowest order. No other order or filling of the orbitals was tried in the slabs. U is 4.9 eV on Gd, as calculated for this crystal. The crystal's cell and atoms were relaxed without U, and are kept. Miller indices refer to the conventional Pmc2_1 cell with a = 3.804, b = 15.874 and c = 11.244 Å, α = 90.0°, β = 90.0° and γ = 90.0°.

A face's energy γ is what it costs to make a unit of its area, found from a slab with two faces: γ = (E_slab − N e_crystal)/2A, where the slab has N atoms and A is the area of one side. It sets which faces a crystal shows, where it cleaves, and how much small particles or thin films pay for their surface.

The many faces and cuts are ranked first in PET-OMat, an open machine-learned potential trained on PBE and PBE+U, with the D3 dispersion correction added. The faces tried are the lattice's densest planes and those whose planes of atoms lie furthest apart. Each is cut between every two planes of atoms, through a plane whose atoms can be shared between the two sides, and along the path that breaks the weakest bonds, which needn't be flat. Every slab has the crystal's own composition. The lowest cuts are relaxed with their middle held, first in their own symmetry and then after a random shake of 0.1 Å.

### The ranking in PET-OMat

| Face | Spacing of lattice planes (Å) | Widest empty space between planes of atoms (Å) | Faces of its kind, with their opposites |
| --- | --- | --- | --- |
| (010) | 15.87 | 1.19 | 2 |
| (001) | 11.24 | 0.88 | 2 |
| (011) | 9.18 | 0.83 | 4 |
| (021) | 6.48 | 0.83 | 4 |
| (012) | 5.30 | 1.16 | 4 |
| (031) | 4.79 | 0.86 | 4 |
| (032) | 3.85 | 0.36 | 4 |
| (100) | 3.80 | 1.90 | 2 |
| (041) | 3.74 | 0.55 | 4 |
| (110) | 3.70 | 0.38 | 4 |
| (104) | 2.26 | 0.92 | 4 |

For the cuts that were relaxed the program returned the following, with energies in J/m². Each relaxation has at most 90 steps, and a shake is kept only if it gains over 0.02 J/m² and 4%. A result is rejected if an atom moves over 3 Å, atoms come too close, the slab swells by 2.4 Å or its surface energy falls below −0.03 J/m², which may also drop a real reconstruction. Broken bonds are counted for one surface cell, whose area is given. A bond's cutoff is put in the widest gap among that pair's distances in the crystal, between 1.15 and 1.4 times the shortest, which gives 3.58 Å for Gd–S, 3.02 Å for Sn–S and 3.90 Å for Tl–S.

| Face | Atoms | Area (Å²) | Like sides | Broken bonds | Largest move (Å) | As cut | Relaxed | Shaken |
| --- | --- | --- | --- | --- | --- | --- | --- | --- |
| (010) | 28 | 42.8 | yes | 6 Tl–S | 0.17 | 0.369 | 0.329 | 0.329 |
| (010) | 28 | 42.8 | no | 2 Gd–S, 4 Tl–S | 1.12 | 0.667 | 0.487 | 0.487 |
| (010) | 28 | 42.8 | no | 6 Tl–S, 1 Sn–S | 1.53 | 0.689 | 0.548 | 0.548 |
| (010) | 28 | 42.8 | no | 1 Sn–S, 6 Tl–S | 1.33 | 0.752 | 0.555 | 0.555 |
| (001) | 112 | 120.8 | no | 8 Tl–S, 8 Gd–S, 2 Sn–S | 2.02 | 0.879 | 0.646 | 0.576 |
| (001) | 56 | 60.4 | no | 3 Tl–S, 4 Gd–S, 1 Sn–S | 0.85 | 0.901 | 0.613 | 0.613 |
| (011) | 56 | 74.0 | no | 9 Tl–S, 1 Sn–S, 4 Gd–S | 1.17 | 0.987 | 0.617 | 0.617 |
| (011) | 56 | 74.0 | no | 5 Tl–S, 1 Sn–S, 4 Gd–S | 0.54 | 0.790 | 0.649 | 0.648 |
| (021) | 56 | 104.7 | no | 11 Tl–S, 1 Sn–S, 4 Gd–S | 0.52 | 0.710 | 0.650 | 0.650 |
| (011) | 56 | 74.0 | no | 5 Tl–S, 3 Sn–S, 3 Gd–S | 2.44 | 0.918 | 0.661 | rejected |
| (011) | 56 | 74.0 | no | 7 Tl–S, 6 Gd–S | 0.77 | 0.884 | 0.682 | 0.682 |
| (011) | 112 | 148.0 | no | 14 Tl–S, 3 Sn–S, 8 Gd–S | 1.19 | 0.976 | 0.691 | 0.686 |
| (104) | 112 | 300.3 | no | 10 Sn–S, 18 Gd–S, 16 Tl–S | 2.32 | 0.892 | 0.696 | 0.697 |
| (021) | 112 | 209.4 | no | 20 Gd–S, 14 Tl–S | 1.50 | 0.984 | 0.699 | 0.699 |
| (021) | 56 | 104.7 | no | 11 Tl–S, 3 Sn–S, 3 Gd–S | 0.83 | 0.804 | 0.708 | 0.708 |
| (012) | 56 | 128.1 | no | 3 Sn–S, 8 Gd–S, 8 Tl–S | 2.60 | 1.090 | 0.713 | 0.700 |
| (001) | 56 | 60.4 | no | 3 Tl–S, 6 Gd–S | 1.96 | 1.016 | 0.722 | 0.722 |
| (011) | 56 | 74.0 | no | 6 Gd–S, 5 Tl–S | 2.19 | 1.106 | 0.843 | 0.723 |
| (104) | 112 | 300.3 | no | 14 Sn–S, 16 Gd–S, 16 Tl–S | 2.05 | 1.014 | 0.724 | 0.724 |
| (012) | 56 | 128.1 | no | 3 Sn–S, 8 Gd–S, 8 Tl–S | 2.63 | 1.047 | 0.726 | 0.726 |
| (032) | 84 | 176.2 | no | 7 Sn–S, 10 Gd–S, 12 Tl–S | 2.13 | 1.133 | 0.840 | 0.744 |
| (110) | 84 | 183.5 | no | 10 Tl–S, 6 Sn–S, 12 Gd–S | 2.41 | 1.100 | 0.751 | 0.751 |
| (032) | 84 | 176.2 | no | 11 Gd–S, 6 Sn–S, 14 Tl–S | 2.83 | 1.154 | 0.759 | 0.755 |
| (110) | 84 | 183.5 | yes | 12 Gd–S, 6 Sn–S, 10 Tl–S | 1.55 | 1.096 | 0.760 (cut to 15 steps, as more were rejected) | rejected |
| (021) | 56 | 104.7 | no | 11 Tl–S, 6 Gd–S | 0.85 | 0.947 | 0.855 | 0.777 |
| (104) | 112 | 300.3 | no | 16 Tl–S, 6 Sn–S, 26 Gd–S | 1.64 | 1.010 | 0.786 (cut to 15 steps, as more were rejected) | rejected |
| (110) | 84 | 183.5 | yes | 10 Tl–S, 12 Gd–S, 6 Sn–S | 0.82 | 1.069 | 0.797 (cut to 15 steps, as more were rejected) | rejected |
| (100) | 84 | 178.5 | no | 8 Tl–S, 6 Sn–S, 12 Gd–S | 1.68 | 1.127 | 0.799 (cut to 15 steps, as more were rejected) | rejected |
| (032) | 168 | 352.4 | no | 14 Sn–S, 20 Gd–S, 24 Tl–S | 2.14 | 1.138 | 0.808 | rejected |
| (110) | 84 | 183.5 | yes | 6 Sn–S, 14 Gd–S, 8 Tl–S | 1.56 | 1.124 | 0.808 (cut to 15 steps, as more were rejected) | rejected |
| (012) | 56 | 128.1 | no | 10 Tl–S, 6 Sn–S, 6 Gd–S | 2.43 | 1.111 | 0.811 | rejected |
| (110) | 84 | 183.5 | no | 10 Tl–S, 12 Gd–S, 7 Sn–S | 1.69 | 1.134 | 0.815 (cut to 15 steps, as more were rejected) | rejected |
| (032) | 168 | 352.4 | no | 14 Sn–S, 20 Gd–S, 24 Tl–S | 2.58 | 1.154 | 0.817 | rejected |
| (041) | 84 | 181.4 | no | 6 Sn–S, 11 Gd–S, 15 Tl–S | 1.90 | 1.125 | 0.821 | 0.813 |
| (110) | 84 | 183.5 | no | 10 Tl–S, 6 Sn–S, 12 Gd–S | 1.50 | 1.120 | 0.828 (cut to 15 steps, as more were rejected) | rejected |
| (012) | 56 | 128.1 | no | 6 Tl–S, 1 Sn–S, 10 Gd–S | 1.64 | 1.031 | 0.830 | 0.830 |
| (012) | 56 | 128.1 | no | 10 Tl–S, 2 Sn–S, 8 Gd–S | 1.14 | 0.964 | 0.835 | 0.835 |
| (021) | 112 | 209.4 | no | 14 Tl–S, 20 Gd–S | 0.72 | 1.014 | 0.844 (cut to 15 steps, as more were rejected) | 0.818 |
| (031) | 112 | 283.6 | no | 11 Sn–S, 16 Tl–S, 18 Gd–S | 1.90 | 1.059 | 0.844 (cut to 15 steps, as more were rejected) | rejected |
| (041) | 168 | 362.9 | no | 12 Sn–S, 22 Gd–S, 30 Tl–S | 2.10 | 1.146 | 0.848 (cut to 40 steps, as more were rejected) | rejected |
| (010) | 28 | 42.8 | yes | 8 Gd–S | 0.83 | 1.431 | 0.849 | 0.849 |
| (041) | 84 | 181.4 | no | 10 Gd–S, 13 Tl–S, 7 Sn–S | 1.84 | 1.145 | 0.854 (cut to 15 steps, as more were rejected) | rejected |
| (041) | 168 | 362.9 | no | 28 Tl–S, 20 Gd–S, 14 Sn–S | 1.83 | 1.145 | 0.856 (cut to 15 steps, as more were rejected) | rejected |
| (031) | 56 | 141.8 | no | 9 Tl–S, 6 Sn–S, 8 Gd–S | 1.88 | 1.082 | 0.871 (cut to 15 steps, as more were rejected) | rejected |
| (110) | 84 | 183.5 | yes | 8 Tl–S, 6 Sn–S, 16 Gd–S | 0.97 | 1.278 | 0.916 (cut to 15 steps, as more were rejected) | rejected |

A face's best cut is its lowest, though a tie within 5% goes to one with like sides, and then to the one with fewest atoms.

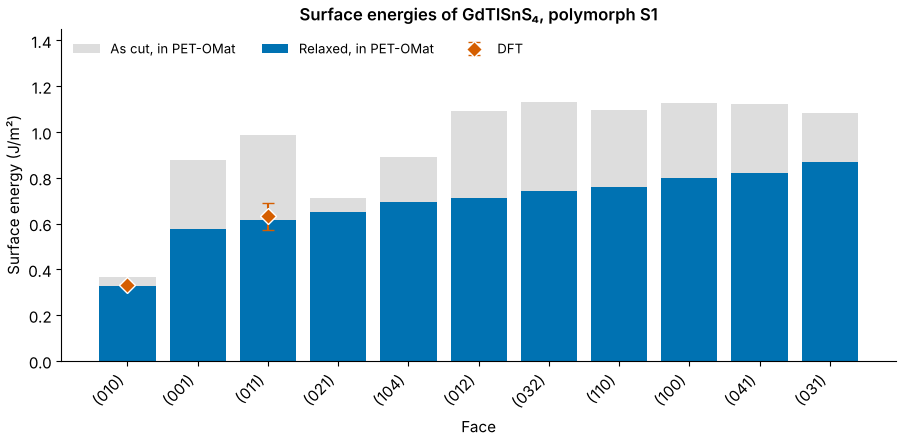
The energy of each face's best cut, before and after relaxing in PET-OMat, and in DFT for the faces that were run there, with their numerical errors where those are larger than the markers.

### The equilibrium shape

By Wulff's construction, the shape of least surface energy for its volume has each face at a distance from the centre in proportion to its γ. A face whose plane lies outside the others' doesn't appear. Where a slab's sides differ, both get their mean energy.

| Face | γ (J/m²) | Share of the area |
| --- | --- | --- |
| (010) | 0.329 | 47% |
| (001) | 0.576 | 14% |
| (011) | 0.617 | 5% |
| (021) | 0.650 | none |
| (104) | 0.696 | 19% |
| (012) | 0.713 | none |
| (032) | 0.744 | none |
| (110) | 0.760 | 15% |
| (100) | 0.799 | none |
| (041) | 0.821 | none |
| (031) | 0.871 | none |

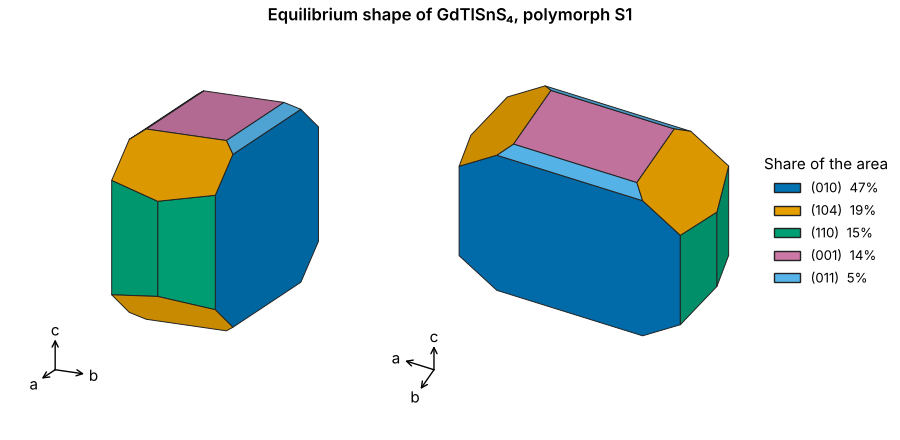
The equilibrium shape by Wulff's construction from PET-OMat's surface energies, seen from two directions. Faces that symmetry makes equal share a colour with their opposites, and the arrows are the cell's edges.

The mean over the area is Σ share × γ = 0.511 J/m², and the faces' spread about it is 35% of that. With the distances in units of γ, the shape has an area of 5.863 and a volume of 0.9994, so its shape factor A/V^(2/3) is 5.87, against (36π)^(1/3) = 4.84 for a sphere. The crystal has 24.25 Å³ an atom, so a particle whose volume is that of a cube of side L has a surface energy per atom of 31.92 meV/Å² × 5.87 × 24.25 Å³/L, which is 91 meV for 5 nm, 23 meV for 20 nm and 5 meV for 100 nm.

### Slabs in DFT

The faces (010) and (011) are calculated in r²SCAN+rVV10+U, in VASP with a 600 eV cutoff. Each run starts from PET-OMat's slab. After each DFT point, the next geometry is the least of PET-OMat's energy with its slope corrected to DFT's forces, within 0.2 Å.

#### The (010) face

The slab has 28 atoms in 1 repeat of the crystal, and as cut is 16.1 Å thick between its outermost atoms, with 15.4 Å of vacuum. Its surface cell is 3.804 by 11.244 Å at 90.0°, with an area of 42.77 Å², and its k-mesh is 6×2×1. The cut breaks 6 Tl–S bonds in each surface cell. A symmetry turns one side into the other, so the slab has no dipole. The 14 atoms nearest the middle are held.

The crystal itself is calculated first, in a cell with the same surface vectors and a 6×2×2 mesh, so that errors of the mesh cancel. VASP printed:

```
  FREE ENERGIE OF THE ION-ELECTRON SYSTEM (eV)
  ---------------------------------------------------
  free  energy   TOTEN  =      -625.73224746 eV

  energy  without entropy=     -625.73224746  energy(sigma->0) =     -625.73224746

 POSITION                                       TOTAL-FORCE (eV/Angst)
 -----------------------------------------------------------------------------------
      0.00000     10.08423      1.04211         0.000000      0.006165     -0.027297
      1.90198      2.11612      9.67836         0.000000      0.002050     -0.002922
      0.00000      4.33103     15.28099         0.000000      0.034495     -0.054662
      0.00000      4.46207      6.76470         0.000000      0.006165      0.027297
      0.00000      6.89245      1.49342         0.000000      0.083220     -0.054098
      0.00000      9.07649      4.65435         0.000000     -0.009890     -0.018107
      0.00000      9.95318      8.39996         0.000000      0.034495      0.054662
      1.90198      2.02425      0.59315         0.000000      0.053852      0.016925
      1.90198      0.48619      3.66367         0.000000     -0.054544     -0.028344
      1.90198      6.10835      4.14314         0.000000     -0.054544      0.028344
      0.00000     10.68880     11.95264         0.000000     -0.004492     -0.001796
      1.90198      7.64640      7.21366         0.000000      0.053852     -0.016925
      0.00000      5.06664     11.72831         0.000000     -0.004492      0.001796
      0.00000      3.45433      3.15246         0.000000     -0.009890      0.018107
      1.90198      7.73828     14.00260         0.000000      0.002050      0.002922
      0.00000      1.27029      6.31339         0.000000      0.083220      0.054098
      0.00000      6.20530     13.80667         0.000000      0.010584      0.024618
      0.00000      1.12719      2.04761         0.000000     -0.018376     -0.053633
      0.00000      0.58314      9.87429         0.000000      0.010584     -0.024618
      0.00000      6.74934      5.75920         0.000000     -0.018376      0.053633
      1.90198      4.86312      1.51824        -0.000000     -0.147518     -0.059976
      1.90198     10.48528      6.28857        -0.000000     -0.147518      0.059976
      1.90198      3.04095      5.26025         0.000000      0.039587     -0.035826
      1.90198      8.66310      2.54656         0.000000      0.039587      0.035826
      1.90198      5.25783      9.14486         0.000000      0.011343      0.010921
      1.90198     10.87998     14.53610         0.000000      0.011343     -0.010921
      1.90198      2.95354     12.89427        -0.000000     -0.006477     -0.010190
      1.90198      8.57570     10.78669        -0.000000     -0.006477      0.010190
 -----------------------------------------------------------------------------------
    total drift:                                0.000000      0.010892      0.000474
```

Its 28 atoms have −625.7322 eV, or −22.34758 eV each, and its largest force is 0.159 eV/Å. Those leftover forces are taken off the slab's, and the work that they do is added back to its energy, so that only the face moves the atoms.

The slab's point 1:

```
       N       E                     dE             d eps       ncg     rms          rms(c)
DAV:   1    -0.623815605049E+03   -0.62382E+03   -0.75430E+00  8344   0.147E+01    0.660E+01
DAV:   2    -0.623915823840E+03   -0.10022E+00   -0.11742E+00 11496   0.740E+00    0.477E+01
DAV:   3    -0.623916238884E+03   -0.41504E-03   -0.28692E-01 11192   0.383E+00    0.268E+01
DAV:   4    -0.623934989345E+03   -0.18750E-01   -0.14488E-01 10872   0.300E+00    0.667E+01
DAV:   5    -0.623928314221E+03    0.66751E-02   -0.16214E-01 10936   0.331E+00    0.199E+00
DAV:   6    -0.623934134764E+03   -0.58205E-02   -0.61388E-02 11496   0.158E+00    0.386E+00
DAV:   7    -0.623936761708E+03   -0.26269E-02   -0.27422E-02 11520   0.724E-01    0.360E+00
DAV:   8    -0.623938301016E+03   -0.15393E-02   -0.17402E-02 11520   0.567E-01    0.300E+00
DAV:   9    -0.623939043921E+03   -0.74291E-03   -0.13087E-02 11448   0.368E-01    0.224E+00
DAV:  10    -0.623939668481E+03   -0.62456E-03   -0.10645E-02 11088   0.487E-01    0.252E-01
DAV:  11    -0.623940560059E+03   -0.89158E-03   -0.71339E-03 11264   0.326E-01    0.256E-01
DAV:  12    -0.623941090837E+03   -0.53078E-03   -0.46657E-03  9984   0.262E-01    0.218E-01
DAV:  13    -0.623941498931E+03   -0.40809E-03   -0.38362E-03  9296   0.190E-01    0.168E-01
DAV:  14    -0.623941823739E+03   -0.32481E-03   -0.24537E-03  8848   0.201E-01    0.105E-01
DAV:  15    -0.623942138780E+03   -0.31504E-03   -0.17357E-03  9456   0.156E-01    0.147E-01
DAV:  16    -0.623942349229E+03   -0.21045E-03   -0.11108E-03  7840   0.143E-01    0.423E-02
DAV:  17    -0.623942519643E+03   -0.17041E-03   -0.71822E-04  7584   0.104E-01    0.656E-02
DAV:  18    -0.623942617283E+03   -0.97640E-04   -0.50702E-04  6744   0.101E-01    0.390E-02
DAV:  19    -0.623942718255E+03   -0.10097E-03   -0.35262E-04  6528   0.800E-02    0.283E-02
DAV:  20    -0.623942830744E+03   -0.11249E-03   -0.26104E-04  6352   0.778E-02    0.616E-03
DAV:  21    -0.623942867814E+03   -0.37070E-04   -0.16652E-04  5728   0.652E-02    0.717E-03
DAV:  22    -0.623942937192E+03   -0.69378E-04   -0.13602E-04  6224   0.605E-02    0.847E-03
DAV:  23    -0.623942978471E+03   -0.41279E-04   -0.83053E-05  5624   0.547E-02    0.786E-03
DAV:  24    -0.623943015611E+03   -0.37140E-04   -0.67663E-05  5448   0.494E-02    0.500E-03
DAV:  25    -0.623943028939E+03   -0.13328E-04   -0.43231E-05  5096   0.481E-02    0.440E-03
DAV:  26    -0.623943037086E+03   -0.81471E-05   -0.32108E-05  5048   0.418E-02
   1 F= -.62394304E+03 E0= -.62394304E+03  d E =-.620691E-92  mag=     0.0000

  FREE ENERGIE OF THE ION-ELECTRON SYSTEM (eV)
  ---------------------------------------------------
  free  energy   TOTEN  =      -623.94303709 eV

  energy  without entropy=     -623.94303709  energy(sigma->0) =     -623.94303709

 POSITION                                       TOTAL-FORCE (eV/Angst)
 -----------------------------------------------------------------------------------
      0.00000      4.91526      7.72147         0.000000      0.015850      0.062436
      1.90198      7.66454     10.00423        -0.000000     -0.016819     -0.015991
      0.00000      4.33270     11.29249        -0.000000      0.027885     -0.057037
      1.90198      1.97732     12.43452        -0.000000      0.027167      0.013094
      0.00000     10.08423     12.89794         0.000000      0.003261     -0.237513
      0.00000      6.89245     13.34926        -0.000000      0.225945      0.149584
      0.00000      3.45433     15.00830         0.000000     -0.048239      0.063204
      1.90198      0.48619     15.51951         0.000000     -0.106373     -0.069702
      1.90198      6.10835     15.99897         0.000000     -0.106373      0.069702
      0.00000      9.07649     16.51018        -0.000000     -0.048239     -0.063204
      0.00000      1.27029     18.16922        -0.000000      0.225945     -0.149584
      0.00000      4.46207     18.62054         0.000000      0.003261      0.237513
      1.90198      7.59948     19.08395        -0.000000      0.027167     -0.013094
      0.00000      9.95486     20.22599         0.000000      0.027885      0.057037
      1.90198      2.04238     21.51425        -0.000000     -0.016819      0.015991
      0.00000     10.53742     23.79701        -0.000000      0.015850     -0.062436
      0.00000      6.15741      9.71076         0.000000     -0.025947     -0.013305
      0.00000      1.12719     13.90344         0.000000      0.193268      0.057282
      0.00000      6.74934     17.61504         0.000000      0.193268     -0.057282
      0.00000      0.53526     21.80772         0.000000     -0.025947      0.013305
      1.90198      4.86312     13.37407         0.000000     -0.105715     -0.313077
      1.90198      8.66310     14.40240        -0.000000     -0.268400      0.130308
      1.90198      3.04095     17.11608         0.000000     -0.268400     -0.130308
      1.90198     10.48528     18.14441        -0.000000     -0.105715      0.313077
      1.90198      2.99895      8.83699        -0.000000      0.046323     -0.008185
      1.90198     10.77134     10.64733         0.000000      0.031793     -0.001264
      1.90198      5.14918     20.87115        -0.000000      0.031793      0.001264
      1.90198      8.62111     22.68149        -0.000000      0.046323      0.008185
 -----------------------------------------------------------------------------------
    total drift:                                0.000000     -0.003283     -0.000003
```

The slab's point 2, which is its lowest:

```
       N       E                     dE             d eps       ncg     rms          rms(c)
DAV:   1    -0.623756377595E+03   -0.62376E+03   -0.55914E+01  7736   0.136E+01    0.705E-01
DAV:   2    -0.623936736047E+03   -0.18036E+00   -0.14576E+00 10568   0.585E+00    0.224E-01
DAV:   3    -0.623944744975E+03   -0.80089E-02   -0.63892E-02 10856   0.154E+00    0.214E-01
DAV:   4    -0.623944925771E+03   -0.18080E-03   -0.63367E-03 10720   0.461E-01    0.177E-01
DAV:   5    -0.623944533529E+03    0.39224E-03   -0.29523E-03 10376   0.258E-01    0.565E-02
DAV:   6    -0.623944637865E+03   -0.10434E-03   -0.78620E-04  9792   0.136E-01    0.373E-02
DAV:   7    -0.623944621160E+03    0.16705E-04   -0.13273E-04  8576   0.848E-02    0.377E-02
DAV:   8    -0.623944629959E+03   -0.87994E-05   -0.29651E-05  5304   0.496E-02    0.286E-02
DAV:   9    -0.623944642200E+03   -0.12241E-04   -0.13768E-04  7816   0.523E-02    0.787E-03
DAV:  10    -0.623944649650E+03   -0.74500E-05   -0.12253E-05  5112   0.400E-02
   1 F= -.62394465E+03 E0= -.62394465E+03  d E =-.166397E-86  mag=     0.0000

  FREE ENERGIE OF THE ION-ELECTRON SYSTEM (eV)
  ---------------------------------------------------
  free  energy   TOTEN  =      -623.94464965 eV

  energy  without entropy=     -623.94464965  energy(sigma->0) =     -623.94464965

 POSITION                                       TOTAL-FORCE (eV/Angst)
 -----------------------------------------------------------------------------------
      0.00000      4.92423      7.72795         0.000000      0.008597     -0.007238
      1.90198      7.66985      9.99708        -0.000000      0.003124      0.006062
      0.00000      4.33457     11.29266         0.000000      0.037923     -0.045488
      1.90198      1.97551     12.43434        -0.000000      0.052586      0.016525
      0.00000     10.08423     12.89794        -0.000000      0.011147     -0.243016
      0.00000      6.89245     13.34926        -0.000000      0.223521      0.147267
      0.00000      3.45433     15.00830         0.000000     -0.050748      0.054892
      1.90198      0.48619     15.51951        -0.000000     -0.104569     -0.067203
      1.90198      6.10835     15.99897        -0.000000     -0.104569      0.067203
      0.00000      9.07649     16.51018         0.000000     -0.050748     -0.054892
      0.00000      1.27029     18.16922         0.000000      0.223521     -0.147267
      0.00000      4.46207     18.62054        -0.000000      0.011147      0.243016
      1.90198      7.59766     19.08414        -0.000000      0.052586     -0.016525
      0.00000      9.95673     20.22582         0.000000      0.037923      0.045488
      1.90198      2.04769     21.52140        -0.000000      0.003124     -0.006062
      0.00000     10.54638     23.79053        -0.000000      0.008597      0.007238
      0.00000      6.16303      9.71369         0.000000      0.019969      0.026900
      0.00000      1.12719     13.90344         0.000000      0.170483      0.072108
      0.00000      6.74934     17.61504         0.000000      0.170483     -0.072108
      0.00000      0.54088     21.80479         0.000000      0.019969     -0.026900
      1.90198      4.86312     13.37407        -0.000000     -0.096202     -0.301367
      1.90198      8.66310     14.40240        -0.000000     -0.261124      0.116562
      1.90198      3.04095     17.11608        -0.000000     -0.261124     -0.116562
      1.90198     10.48528     18.14441        -0.000000     -0.096202      0.301367
      1.90198      3.02500      8.85013         0.000000     -0.020875     -0.014712
      1.90198     10.79113     10.64483         0.000000      0.006169     -0.005410
      1.90198      5.16897     20.87365        -0.000000      0.006169      0.005410
      1.90198      8.64716     22.66835         0.000000     -0.020875      0.014712
 -----------------------------------------------------------------------------------
    total drift:                                0.000000      0.019533      0.000073

 magnetization (x)

# of ion       s       p       d       f       tot
--------------------------------------------------
    1       -0.000  -0.001   0.000   0.000  -0.001
    2       -0.000   0.000   0.000   0.000   0.000
    3       -0.001  -0.013   0.000   0.000  -0.014
    4       -0.000  -0.006   0.000   0.000  -0.006
    5        0.002   0.013   0.000   0.000   0.015
    6       -0.000   0.001   0.000   0.000   0.001
    7        0.000   0.001   0.000   0.000   0.001
    8       -0.000   0.003   0.000   0.000   0.003
    9       -0.000   0.003   0.000   0.000   0.003
   10        0.000   0.001   0.000   0.000   0.001
   11       -0.000   0.001   0.000   0.000   0.001
   12        0.002   0.013   0.000   0.000   0.015
   13       -0.000  -0.006   0.000   0.000  -0.006
   14       -0.001  -0.013   0.000   0.000  -0.014
   15       -0.000   0.000   0.000   0.000   0.000
   16       -0.000  -0.001   0.000   0.000  -0.001
   17        0.000   0.001  -0.000  -0.000   0.000
   18       -0.001  -0.001  -0.000  -0.000  -0.002
   19       -0.001  -0.001  -0.000  -0.000  -0.002
   20        0.000   0.001  -0.000  -0.000   0.000
   21       -0.031  -0.358   0.054   6.858   6.523
   22        0.031   0.359  -0.054  -6.858  -6.522
   23        0.031   0.359  -0.054  -6.858  -6.522
   24       -0.031  -0.358   0.054   6.858   6.523
   25        0.000  -0.000  -0.000  -0.000  -0.000
   26       -0.000   0.001   0.000   0.000   0.001
   27       -0.000   0.001   0.000   0.000   0.001
   28        0.000  -0.000  -0.000  -0.000  -0.000
--------------------------------------------------
tot         -0.001  -0.000  -0.001  -0.001  -0.003
```

For each point the relaxation's driver returned the following. Its force is the largest on a free atom, after the crystal's are taken off.

| Point | Energy (eV) | Work added back (eV) | Largest force (eV/Å) | Surface energy (J/m²) | Expected further fall (J/m²) | Electronic cycles |
| --- | --- | --- | --- | --- | --- | --- |
| 1 | −623.9430 | −0.0171 | 0.064 | 0.3319 | 0.0004 | 26 |
| 2 | −623.9446 | −0.0171 | 0.015 | 0.3316 | 0.0001 | 10 |

At the lowest point, γ = (E_slab + W − N e_crystal)/2A = (−623.9446 + (−0.0171) − 28 × (−22.34758))/(2 × 42.77) = 0.02070 eV/Å², or 0.332 J/m². PET-OMat gave 0.329. The largest force on a held atom is 0.32 eV/Å. The relaxation ends here, since the forces on free atoms are under 0.04 eV/Å.

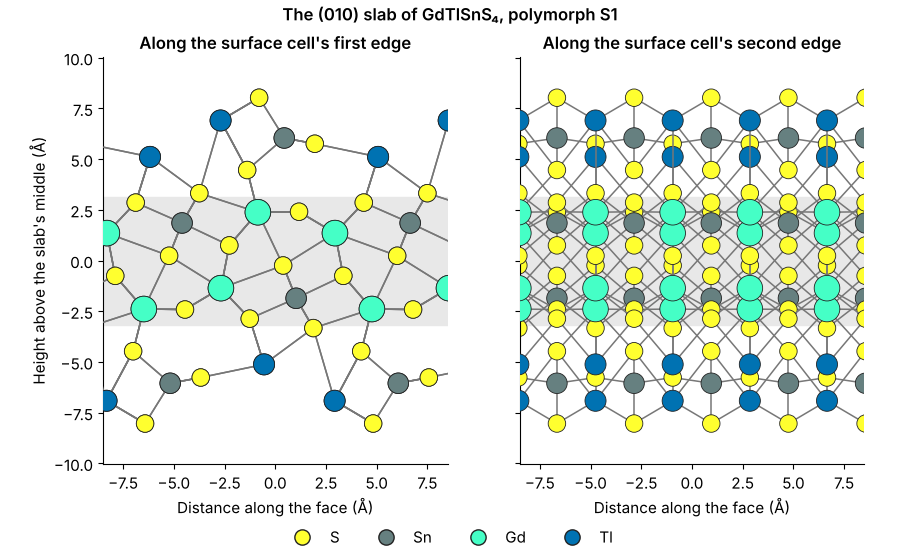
The (010) slab at its lowest point in DFT, seen edge on from two directions, with vacuum above and below. The grey band spans the atoms that were held where the crystal has them.

To test the thickness, the same cut is relaxed in PET-OMat with more repeats and a deeper skin of free atoms, in the cut's own symmetry. It returned:

| Atoms | Thickness (Å) | Energy (eV) | Crystal's energy per atom (eV) | γ (J/m²) |
| --- | --- | --- | --- | --- |
| 28 | 16.10 | −182.3313 | −6.574580 | 0.3291 |
| 56 | 31.97 | −366.4586 | −6.574580 | 0.3217 |
| 84 | 47.85 | −550.5480 | −6.574580 | 0.3215 |

To test the mesh, the first point is run again on 8×3×1, with the crystal on 8×3×2. The crystal's energy and then the slab's:

```
  FREE ENERGIE OF THE ION-ELECTRON SYSTEM (eV)
  ---------------------------------------------------
  free  energy   TOTEN  =      -625.73904746 eV

  energy  without entropy=     -625.73904746  energy(sigma->0) =     -625.73904746

  FREE ENERGIE OF THE ION-ELECTRON SYSTEM (eV)
  ---------------------------------------------------
  free  energy   TOTEN  =      -623.94972368 eV

  energy  without entropy=     -623.94972368  energy(sigma->0) =     -623.94972368
```

With −0.0178 eV of work added back, they give 0.3318 J/m² against 0.3319, a change of −0.0001.

Once relaxed it has S outermost. The atom that moved most is Tl 27, by 0.16 Å. The atoms are numbered in the order of VASP's output. In the table x and y lie in the face and z is the height above the slab's middle, all in Å. The move is from the atom's place in the crystal, and a positive outward move is away from the middle. Neighbours are counted out to the bonds' cutoffs.

| Atom | x | y | z | Move | Outward | Neighbours in the crystal, as cut and relaxed |
| --- | --- | --- | --- | --- | --- | --- |
| S 1 | 0.000 | 4.924 | −8.031 | 0.144 | −0.018 | 5, 3, 3 |
| S 2 | 1.902 | 7.670 | −5.762 | 0.070 | −0.013 | 4, 3, 3 |
| S 3 | 0.000 | 4.335 | −4.467 | 0.030 | −0.030 | 5, 5, 5 |
| S 4 | 1.902 | 1.976 | −3.325 | 0.051 | +0.015 | 5, 5, 5 |
| S 5 | 0.000 | 10.084 | −2.861 | held |  | 5, 5, 5 |
| S 6 | 0.000 | 6.892 | −2.410 | held |  | 4, 4, 4 |
| S 7 | 0.000 | 3.454 | −0.751 | held |  | 5, 5, 5 |
| S 8 | 1.902 | 0.486 | −0.240 | held |  | 5, 5, 5 |
| S 9 | 1.902 | 6.108 | 0.240 | held |  | 5, 5, 5 |
| S 10 | 0.000 | 9.076 | 0.751 | held |  | 5, 5, 5 |
| S 11 | 0.000 | 1.270 | 2.410 | held |  | 4, 4, 4 |
| S 12 | 0.000 | 4.462 | 2.861 | held |  | 5, 5, 5 |
| S 13 | 1.902 | 7.598 | 3.325 | 0.051 | +0.015 | 5, 5, 5 |
| S 14 | 0.000 | 9.957 | 4.467 | 0.030 | −0.030 | 5, 5, 5 |
| S 15 | 1.902 | 2.048 | 5.762 | 0.070 | −0.013 | 4, 3, 3 |
| S 16 | 0.000 | 10.546 | 8.031 | 0.144 | −0.018 | 5, 3, 3 |
| Sn 17 | 0.000 | 6.163 | −6.046 | 0.086 | +0.075 | 4, 4, 4 |
| Sn 18 | 0.000 | 1.127 | −1.856 | held |  | 6, 6, 6 |
| Sn 19 | 0.000 | 6.749 | 1.856 | held |  | 6, 6, 6 |
| Sn 20 | 0.000 | 0.541 | 6.046 | 0.086 | +0.075 | 4, 4, 4 |
| Gd 21 | 1.902 | 4.863 | −2.385 | held |  | 8, 8, 8 |
| Gd 22 | 1.902 | 8.663 | −1.357 | held |  | 8, 8, 8 |
| Gd 23 | 1.902 | 3.041 | 1.357 | held |  | 8, 8, 8 |
| Gd 24 | 1.902 | 10.485 | 2.385 | held |  | 8, 8, 8 |
| Tl 25 | 1.902 | 3.025 | −6.909 | 0.076 | +0.026 | 6, 5, 5 |
| Tl 26 | 1.902 | 10.791 | −5.114 | 0.155 | −0.127 | 6, 4, 4 |
| Tl 27 | 1.902 | 5.169 | 5.114 | 0.155 | −0.127 | 6, 4, 4 |
| Tl 28 | 1.902 | 8.647 | 6.909 | 0.076 | +0.026 | 6, 5, 5 |

These are the cut slab's bonds that have an atom within 2 Å of the outermost ones, with the same pairs of atoms after relaxing.

| Bond | Count | Mean and range as cut (Å) | Relaxed (Å) |
| --- | --- | --- | --- |
| Sn–S | 8 | 2.414 (2.37 to 2.45) | 2.411 (2.34 to 2.44) |
| Tl–S | 10 | 3.307 (3.07 to 3.69) | 3.257 (2.91 to 3.73) |

The surface stress f is the face's pull on the crystal along it. VASP printed these stresses for the slab's lowest point and then for the crystal, where a negative one is tension. x and y are those of the coordinates above, in which the surface cell's edges are (3.804, 0.000) and (0.000, 11.244) Å.

```
  Direction    XX          YY          ZZ          XY          YZ          ZX
  in kB      -1.59216     2.13989     0.95151     0.00000     0.00000     0.00000

  Direction    XX          YY          ZZ          XY          YZ          ZX
  in kB       0.95584     0.59967     2.58290     0.00000     0.00000     0.00000
```

With the slab's cell of 1348.1 Å³, and the 679.0 Å³ that its atoms fill in the crystal, f = −0.01 (σ_slab V_slab − σ_crystal V_crystal)/2A in N/m. So f_xx = −0.01 × (−1.592 × 1348.1 − (0.956) × 679.0)/(2 × 42.77) = 0.33 N/m, and likewise f_yy = −0.29 and f_xy = 0.00. Its principal values are −0.29 and 0.33 N/m. A positive value means that the face would shrink, and each is the mean of the slab's two sides.

At point 1, one step from the lowest, the slab's stress was:

```
  Direction    XX          YY          ZZ          XY          YZ          ZX
  in kB      -1.71779     1.80633     0.55778     0.00000     0.00000     0.00000
```

That step changes a principal value by at most 0.05 N/m.

At the starting geometry the slab's stress and the crystal's on the finer mesh were:

```
  Direction    XX          YY          ZZ          XY          YZ          ZX
  in kB      -1.80681     1.77108     0.55436     0.00000     0.00000     0.00000

  Direction    XX          YY          ZZ          XY          YZ          ZX
  in kB       0.80206     0.55663     2.59098     0.00000     0.00000     0.00000
```

There f_xx, f_yy and f_xy are 0.35, −0.24 and 0.00 N/m on the usual mesh, and 0.35, −0.23 and 0.00 on the finer. The largest change of a principal value is 0.00 N/m.

The error bar of this face's principal stresses, in N/m, is 0.053 for the last step and 0.002 for the mesh, which combine as √(0.053² + 0.002²) = 0.053. It leaves out the thickness and the held atoms.

By Tersoff and Hamann's rule, an STM's current follows the density of the states between the Fermi level and the bias, at the tip. The tip is set to follow the density that those states have on average 2.5 Å above the outermost atom, or 8 times their largest near 5 Å if that is more. From VASP's partial densities the program returned:

| States | Window on the slab's zero (eV) | Levels in it | Density followed (e/Å³) | Lowest and highest tip (Å) | Corrugation (Å) |
| --- | --- | --- | --- | --- | --- |
| filled | −1.32 to −0.81 | 50 | 3.93e−05 | −0.69 and 3.19 | 3.88 |
| empty | 0.43 to 0.94 | 14 | 3.17e−06 | −0.04 and 3.22 | 3.26 |

The tip is kept between −2.0 and 5 Å. An image that rests on few levels depends on the k-mesh. A crystal with a gap would have to be doped, or be a thin film on a conductor, to be imaged.

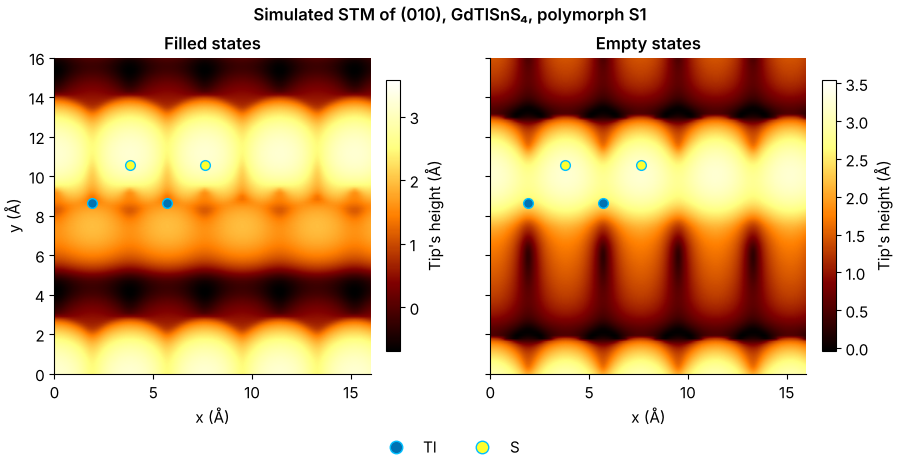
The (010) slab's upper side in a simulated constant-current STM, from its filled and empty states within 0.5 eV of the gap. Heights are from the outermost atom, and the atoms within 1.2 Å of that are marked in the left half.

#### The (011) face

The slab has 56 atoms in 2 repeats of the crystal, and as cut is 17.8 Å thick between its outermost atoms, with 15.4 Å of vacuum. Its surface cell is 3.804 by 19.453 Å at 90.0°, with an area of 74.00 Å², and its k-mesh is 6×2×1. The cut breaks 9 Tl–S bonds, 1 Sn–S bond and 4 Gd–S bonds in each surface cell. For speed the projectors are applied in real space, here and in the crystal's run. Its two sides differ, so a dipole correction is applied, and the energy is the mean of the two. The 21 atoms nearest the middle are held.

The crystal itself is calculated first, in a cell with the same surface vectors and a 6×2×3 mesh, so that errors of the mesh cancel. VASP printed:

```
  FREE ENERGIE OF THE ION-ELECTRON SYSTEM (eV)
  ---------------------------------------------------
  free  energy   TOTEN  =      -625.74970887 eV

  energy  without entropy=     -625.74970887  energy(sigma->0) =     -625.74970887

 POSITION                                       TOTAL-FORCE (eV/Angst)
 -----------------------------------------------------------------------------------
      0.00000      8.16378      1.92694         0.000000      0.025963     -0.010697
      1.90198     15.96378      0.41674         0.000000      0.004790      0.000977
      0.00000     12.67217      5.46260        -0.000000      0.065211     -0.004859
      0.00000     19.69739      0.64693         0.000000     -0.018705      0.020943
      0.00000     12.45004      8.75886         0.000000      0.092655      0.035721
      0.00000      4.63362      3.19256        -0.000000      0.008020     -0.020702
      0.00000     21.53697      6.07301        -0.000000     -0.026219      0.059905
      1.90198     10.37075      4.26592         0.000000      0.019983      0.053826
      1.90198      6.97611      4.78567        -0.000000     -0.007527     -0.060463
      1.90198      3.33513      0.47501         0.000000     -0.054540     -0.027161
      0.00000     19.06310      8.72682         0.000000     -0.000771     -0.005517
      1.90198     21.17165      3.50492         0.000000      0.044147      0.036709
      0.00000     15.99644      4.00935         0.000000     -0.004949     -0.002558
      0.00000      9.10892      6.91224        -0.000000     -0.022190      0.000697
      1.90198     15.68483      7.50405         0.000000     -0.000668      0.004843
      0.00000      5.26712      6.95710         0.000000      0.002956      0.099258
      0.00000     14.95862      6.13985         0.000000     -0.014641      0.021168
      0.00000      8.66537      4.37461         0.000000      0.031425     -0.048071
      0.00000     21.41725      8.45465         0.000000      0.024826     -0.006789
      0.00000      2.38689      1.93219         0.000000     -0.055775      0.013695
      1.90198     11.25679      7.11722        -0.000000     -0.031945     -0.152924
      1.90198      4.11437      5.28678        -0.000000     -0.133663     -0.080872
      1.90198      7.14998      7.79325        -0.000000      0.051845      0.012113
      1.90198      6.11467      1.63689        -0.000000     -0.005774      0.052927
      1.90198     18.21510      2.67207         0.000000     -0.002260      0.016355
      1.90198     10.56600      1.20052         0.000000      0.016178      0.003294
      1.90198     13.82357      2.95896        -0.000000      0.004437     -0.012017
      1.90198     18.79313      6.32853        -0.000000     -0.012808      0.000199
 -----------------------------------------------------------------------------------
    total drift:                                0.000000      0.005198      0.006227
```

Its 28 atoms have −625.7497 eV, or −22.34820 eV each, and its largest force is 0.156 eV/Å. Those leftover forces are taken off the slab's, and the work that they do is added back to its energy, so that only the face moves the atoms.

The slab's point 1:

```
       N       E                     dE             d eps       ncg     rms          rms(c)
DAV:   1    -0.124548417969E+04   -0.12455E+04   -0.15877E-04 11864   0.523E-02    0.119E-01
DAV:   2    -0.124548420581E+04   -0.26124E-04   -0.93035E-05 10224   0.595E-02    0.943E-02
DAV:   3    -0.124548427851E+04   -0.72702E-04   -0.80351E-05 10376   0.463E-02    0.512E-02
DAV:   4    -0.124548434489E+04   -0.66379E-04   -0.78729E-05 10648   0.493E-02    0.214E-02
DAV:   5    -0.124548440413E+04   -0.59238E-04   -0.71836E-05 10928   0.467E-02    0.631E-03
DAV:   6    -0.124548442076E+04   -0.16628E-04   -0.37894E-05  9800   0.459E-02
   1 F= -.12454844E+04 E0= -.12454836E+04  d E =-.162694E-02  mag=     0.0503

  FREE ENERGIE OF THE ION-ELECTRON SYSTEM (eV)
  ---------------------------------------------------
  free  energy   TOTEN  =     -1245.48442076 eV

  energy  without entropy=    -1245.48279381  energy(sigma->0) =    -1245.48360729

 dipolmoment           0.000000      0.000000      0.398834 electrons x Angstroem

 POSITION                                       TOTAL-FORCE (eV/Angst)
 -----------------------------------------------------------------------------------
      0.00000     16.72318      8.07316        -0.000000      0.062278      0.299549
      1.90198     10.31552      7.54295         0.000000     -0.087469      0.006233
      1.90198      7.01587      8.34034         0.000000     -0.095559     -0.113377
      0.00000     12.78161      8.98095        -0.000000      0.067416      0.000753
      0.00000      2.40849      9.18174        -0.000000     -0.122597      0.177959
      0.00000      9.40358     10.56611         0.000000      0.003525     -0.114233
      0.00000      5.78229     10.67499         0.000000     -0.073705     -0.086559
      1.90198     15.25976     11.28199         0.000000      0.069202     -0.131729
      0.00000     19.28534     12.53297        -0.000000      0.064480     -0.154957
      0.00000     12.42631     12.49655        -0.000000      0.023583     -0.104142
      1.90198      3.42006     12.29420         0.000000     -0.208297     -0.109054
      1.90198      9.83459     13.35126         0.000000      0.026830     -0.243898
      0.00000      6.74375     13.52318         0.000000      0.364380     -0.005446
      0.00000     14.66324     14.80320         0.000000      0.102313     -0.117015
      0.00000     11.13308     16.06882         0.000000     -0.089310     -0.206147
      1.90198      8.21801     16.38117        -0.000000     -0.153696      0.054291
      0.00000      3.04279     16.88560         0.000000      0.348499     -0.192788
      1.90198     16.87021     17.14218         0.000000      0.054722     -0.256765
      1.90198     13.47557     17.66192        -0.000000     -0.133348     -0.219027
      0.00000     19.17163     18.33885         0.000000      0.353819     -0.612347
      0.00000      8.58332     18.94927         0.000000      0.004011     -0.260299
      0.00000     15.60837     19.78849         0.000000     -0.169522     -0.292884
      0.00000     11.76657     19.83335         0.000000     -0.205705      0.172678
      1.90198      2.78503     20.37633         0.000000      0.081972     -0.110922
      0.00000      6.51825     21.81302        -0.000000      0.039855     -0.227203
      0.00000     19.01211     21.50976        -0.000000      0.094317      0.023420
      1.90198      9.82413     22.53175        -0.000000     -0.033127     -0.091611
      1.90198     16.22191     22.43882        -0.000000      0.009276     -0.136832
      0.00000     13.30783     22.79454         0.000000     -0.060162     -0.020681
      0.00000      1.65325     24.29237        -0.000000      0.060030     -0.096855
      0.00000     17.83774     25.08315         0.000000     -0.022356      0.020815
      1.90198     14.76683     25.61125        -0.000000     -0.054965     -0.033320
      0.00000      8.79701      8.15963         0.000000      0.042334      0.018454
      0.00000     15.07203      9.71608        -0.000000      0.121189      0.033342
      0.00000      1.94935     11.63740         0.000000     -0.111103      0.084992
      0.00000      8.88635     14.80845         0.000000      0.063128      0.489966
      0.00000     15.16482     17.25086        -0.000000      0.046740      0.391448
      0.00000      2.00498     19.01610         0.000000     -0.260170      0.546438
      0.00000      8.92097     21.29670        -0.000000     -0.159168      0.155819
      0.00000     15.58020     24.12780         0.000000     -0.000439      0.302646
      1.90198      4.38697      9.52600         0.000000      0.050824      0.023494
      1.90198     11.64501     10.68051        -0.000000     -0.009631     -0.017873
      1.90198      7.56643     11.61780         0.000000     -0.088737      0.115047
      1.90198     12.61413     14.51314         0.000000      0.246290      0.326635
      1.90198     10.61382     18.16304        -0.000000      0.147694     -0.023577
      1.90198     17.74850     20.01191         0.000000     -0.055799      0.025063
      1.90198     13.71810     20.78996         0.000000      0.010153      0.183442
      1.90198     19.10168     23.59100         0.000000      0.039162      0.232914
      1.90198     18.53469      9.50679        -0.000000     -0.203004     -0.105725
      1.90198     17.06546     14.07677        -0.000000     -0.078465     -0.088575
      1.90198      5.26146     15.54832        -0.000000     -0.175562     -0.021288
      1.90198      0.86993     15.83521         0.000000     -0.159670      0.052302
      1.90198      5.83949     19.20479         0.000000      0.196624      0.322740
      1.90198      3.49731     23.64352        -0.000000      0.016810      0.071347
      1.90198     12.10320     24.80932         0.000000      0.100859      0.035171
      1.90198      6.82953     23.97519         0.000000     -0.100751      0.028171
 -----------------------------------------------------------------------------------
    total drift:                                0.000000     -0.012147     -0.017099
```

The slab's point 2, which is its lowest:

```
       N       E                     dE             d eps       ncg     rms          rms(c)
DAV:   1    -0.124561825869E+04   -0.12456E+04   -0.16514E-04 12432   0.533E-02    0.323E-01
DAV:   2    -0.124561829240E+04   -0.33711E-04   -0.11525E-04 11888   0.475E-02    0.193E-01
DAV:   3    -0.124561833920E+04   -0.46800E-04   -0.10622E-04 11136   0.372E-02    0.124E-01
DAV:   4    -0.124561836801E+04   -0.28809E-04   -0.90842E-05 11168   0.448E-02    0.716E-02
DAV:   5    -0.124561839464E+04   -0.26635E-04   -0.10618E-04 12576   0.382E-02    0.258E-02
DAV:   6    -0.124561840543E+04   -0.10783E-04   -0.62261E-05 10656   0.485E-02
   1 F= -.12456184E+04 E0= -.12456184E+04  d E =-.830746E-07  mag=     0.0000

  FREE ENERGIE OF THE ION-ELECTRON SYSTEM (eV)
  ---------------------------------------------------
  free  energy   TOTEN  =     -1245.61840543 eV

  energy  without entropy=    -1245.61840534  energy(sigma->0) =    -1245.61840539

 dipolmoment           0.000000      0.000000      0.293352 electrons x Angstroem

 POSITION                                       TOTAL-FORCE (eV/Angst)
 -----------------------------------------------------------------------------------
      0.00000     16.68618      8.16518         0.000000     -0.173454     -0.121557
      1.90198     10.15961      7.51170         0.000000      0.008147      0.026792
      1.90198      6.85206      8.23008         0.000000     -0.000759     -0.036027
      0.00000     12.74407      9.04157        -0.000000      0.020446      0.003329
      0.00000      2.29430      9.16414        -0.000000      0.038712     -0.025242
      0.00000      9.28665     10.53217        -0.000000     -0.042982     -0.014042
      0.00000      5.67851     10.66283         0.000000      0.018022      0.088288
      1.90198     15.36624     11.32146        -0.000000     -0.064854      0.013742
      0.00000     19.08534     12.36195        -0.000000     -0.136589      0.094616
      0.00000     12.38710     12.47256        -0.000000      0.095814      0.080748
      1.90198      3.22006     12.26267        -0.000000     -0.016521      0.009562
      1.90198      9.83459     13.35126        -0.000000     -0.139097     -0.364304
      0.00000      6.74375     13.52318         0.000000      0.198401      0.084024
      0.00000     14.66324     14.80320        -0.000000     -0.016002     -0.178179
      0.00000     11.13308     16.06882        -0.000000     -0.105622     -0.214730
      1.90198      8.21801     16.38117        -0.000000     -0.173739     -0.003251
      0.00000      3.04279     16.88560         0.000000      0.289193     -0.266292
      1.90198     16.87021     17.14218         0.000000      0.055307     -0.105895
      1.90198     13.47557     17.66192         0.000000     -0.112370     -0.204041
      0.00000     19.17163     18.33885         0.000000      0.332336     -0.344868
      0.00000      8.58332     18.94927         0.000000     -0.038997     -0.278985
      0.00000     15.60837     19.78849        -0.000000     -0.224015     -0.070415
      0.00000     11.76657     19.83335         0.000000     -0.125304      0.195931
      1.90198      2.87171     20.32675        -0.000000     -0.102068      0.044566
      0.00000      6.32576     21.66973        -0.000000      0.047147      0.134432
      0.00000     19.00197     21.56606         0.000000      0.122077      0.059037
      1.90198      9.66941     22.50639         0.000000     -0.014689      0.008582
      1.90198     16.22564     22.50473         0.000000     -0.042854      0.011847
      0.00000     13.29772     22.81364        -0.000000     -0.027881      0.068446
      0.00000      1.63014     24.31496        -0.000000     -0.014939      0.024437
      0.00000     17.81131     25.19356        -0.000000     -0.009422      0.009378
      1.90198     14.69067     25.65149         0.000000      0.053947      0.061288
      0.00000      8.64575      8.13374        -0.000000      0.035125     -0.039033
      0.00000     15.03572      9.79729         0.000000     -0.018872      0.011004
      0.00000      1.77444     11.58126         0.000000      0.002850     -0.041475
      0.00000      8.88635     14.80845        -0.000000      0.164949      0.499314
      0.00000     15.16482     17.25086        -0.000000      0.042682      0.370691
      0.00000      2.00498     19.01610         0.000000     -0.230078      0.459903
      0.00000      8.73603     21.30583         0.000000      0.012778     -0.040423
      0.00000     15.56830     24.22104         0.000000     -0.107692     -0.033852
      1.90198      4.27613      9.50845        -0.000000     -0.062645      0.036690
      1.90198     11.53562     10.70655         0.000000      0.017909     -0.160638
      1.90198      7.46696     11.63577         0.000000      0.050713     -0.025931
      1.90198     12.61413     14.51314         0.000000      0.292958      0.273599
      1.90198     10.61382     18.16304        -0.000000      0.254813      0.137856
      1.90198     17.73671     20.07342        -0.000000     -0.039030     -0.249445
      1.90198     13.69570     20.82307        -0.000000      0.091659     -0.074007
      1.90198     19.05336     23.68092        -0.000000      0.016909     -0.016090
      1.90198     18.42261      9.46214         0.000000      0.128278      0.038948
      1.90198     17.06546     14.07677         0.000000     -0.025114     -0.097371
      1.90198      5.26146     15.54832        -0.000000     -0.226216      0.036704
      1.90198      0.86993     15.83521         0.000000     -0.135502      0.075119
      1.90198      5.83949     19.20479         0.000000      0.108225      0.071366
      1.90198      3.42495     23.64522         0.000000      0.005445     -0.010789
      1.90198     12.06051     24.78306        -0.000000     -0.011391     -0.024514
      1.90198      6.62953     23.89423         0.000000     -0.066143      0.011154
 -----------------------------------------------------------------------------------
    total drift:                                0.000000      0.119839     -0.133942

 magnetization (x)

# of ion       s       p       d       f       tot
--------------------------------------------------
    1       -0.000  -0.001   0.000   0.000  -0.001
    2       -0.000  -0.004   0.000   0.000  -0.004
    3       -0.001  -0.005   0.000   0.000  -0.006
    4       -0.001  -0.017   0.000   0.000  -0.019
    5       -0.001  -0.017   0.000   0.000  -0.018
    6        0.000   0.002   0.000   0.000   0.002
    7       -0.001  -0.005   0.000   0.000  -0.006
    8       -0.000  -0.000   0.000   0.000  -0.000
    9        0.000   0.000   0.000   0.000   0.000
   10       -0.000  -0.003   0.000   0.000  -0.003
   11       -0.000  -0.006   0.000   0.000  -0.006
   12        0.001   0.006   0.000   0.000   0.007
   13        0.001   0.016   0.000   0.000   0.017
   14        0.002   0.016   0.000   0.000   0.017
   15        0.000   0.001   0.000   0.000   0.001
   16       -0.000  -0.006   0.000   0.000  -0.007
   17        0.000   0.000   0.000   0.000   0.000
   18       -0.000  -0.005   0.000   0.000  -0.006
   19       -0.000   0.002   0.000   0.000   0.002
   20       -0.001  -0.009   0.000   0.000  -0.010
   21       -0.001  -0.012   0.000   0.000  -0.013
   22        0.000   0.001   0.000   0.000   0.001
   23       -0.000  -0.005   0.000   0.000  -0.005
   24       -0.000  -0.000   0.000   0.000  -0.000
   25       -0.000  -0.000   0.000   0.000  -0.000
   26       -0.001  -0.006   0.000   0.000  -0.007
   27       -0.000   0.000   0.000   0.000   0.000
   28       -0.000   0.003   0.000   0.000   0.003
   29        0.002   0.016   0.000   0.000   0.018
   30        0.001   0.011   0.000   0.000   0.012
   31        0.002   0.021   0.000   0.000   0.022
   32        0.000  -0.001   0.000   0.000  -0.001
   33        0.001   0.000  -0.001  -0.000   0.000
   34        0.000   0.001  -0.001  -0.000   0.000
   35        0.001  -0.000   0.000  -0.000   0.000
   36       -0.001  -0.001  -0.000  -0.000  -0.002
   37       -0.000  -0.001  -0.000  -0.000  -0.002
   38        0.000   0.000  -0.000  -0.000   0.000
   39        0.000   0.001  -0.000  -0.000   0.000
   40       -0.001  -0.002   0.000   0.000  -0.003
   41       -0.030  -0.354   0.055   6.851   6.522
   42       -0.031  -0.359   0.054   6.857   6.521
   43        0.031   0.357  -0.054  -6.856  -6.522
   44        0.031   0.359  -0.054  -6.858  -6.522
   45       -0.031  -0.358   0.055   6.857   6.523
   46       -0.031  -0.358   0.054   6.856   6.521
   47        0.031   0.360  -0.053  -6.859  -6.522
   48        0.031   0.358  -0.053  -6.857  -6.521
   49       -0.001   0.000  -0.000  -0.000  -0.001
   50        0.000   0.001   0.000   0.000   0.001
   51        0.001   0.001   0.000   0.000   0.002
   52       -0.000  -0.000  -0.000  -0.000  -0.000
   53       -0.000  -0.000  -0.000  -0.000  -0.001
   54       -0.001   0.004  -0.000   0.000   0.003
   55       -0.000   0.003   0.000   0.000   0.003
   56       -0.000   0.001   0.000   0.000   0.001
--------------------------------------------------
tot         -0.002   0.003   0.003  -0.008  -0.004
```

For each point the relaxation's driver returned the following. Its force is the largest on a free atom, after the crystal's are taken off.

| Point | Energy (eV) | Work added back (eV) | Largest force (eV/Å) | Surface energy (J/m²) | Expected further fall (J/m²) | Electronic cycles |
| --- | --- | --- | --- | --- | --- | --- |
| 1 | −1245.4836 | −0.0316 | 0.304 | 0.6478 | 0.0179 | 6 |
| 2 | −1245.6184 | −0.0422 | 0.214 | 0.6321 | 0.0076 | 6 |

At the lowest point, γ = (E_slab + W − N e_crystal)/2A = (−1245.6184 + (−0.0422) − 56 × (−22.34820))/(2 × 74.00) = 0.03945 eV/Å², or 0.632 J/m². PET-OMat gave 0.617. The largest force on a held atom is 0.53 eV/Å. The relaxation was stopped before it finished, and a further step is expected to gain 0.008 J/m², so this is an upper bound.

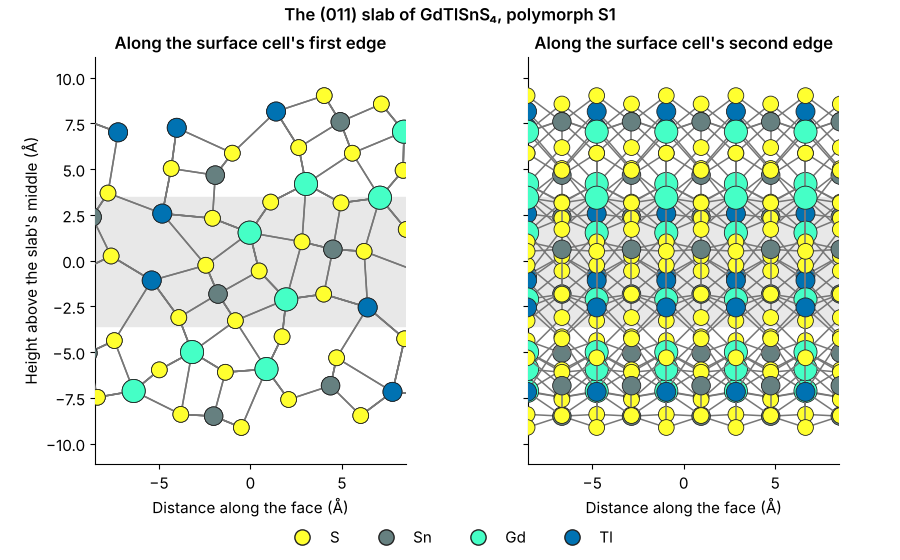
The (011) slab at its lowest point in DFT, seen edge on from two directions, with vacuum above and below. The grey band spans the atoms that were held where the crystal has them.

To test the thickness, the same cut is relaxed in PET-OMat with more repeats and a deeper skin of free atoms, in the cut's own symmetry. It returned:

| Atoms | Thickness (Å) | Energy (eV) | Crystal's energy per atom (eV) | γ (J/m²) |
| --- | --- | --- | --- | --- |
| 56 | 17.85 | −362.4905 | −6.574882 | 0.6174 |
| 84 | 27.02 | −546.9552 | −6.574882 | 0.5775 |
| 112 | 36.20 | −731.2169 | −6.574882 | 0.5597 |

Once relaxed it has S outermost. The atom that moved most is Tl 56, by 1.34 Å. The atoms are numbered in the order of VASP's output. In the table x and y lie in the face and z is the height above the slab's middle, all in Å. The move is from the atom's place in the crystal, and a positive outward move is away from the middle. Neighbours are counted out to the bonds' cutoffs.

| Atom | x | y | z | Move | Outward | Neighbours in the crystal, as cut and relaxed |
| --- | --- | --- | --- | --- | --- | --- |
| S 1 | 0.000 | 16.686 | −8.468 | 0.826 | −0.455 | 5, 1, 3 |
| S 2 | 1.902 | 10.160 | −9.122 | 0.501 | +0.455 | 5, 3, 3 |
| S 3 | 1.902 | 6.852 | −8.403 | 0.285 | +0.256 | 5, 4, 4 |
| S 4 | 0.000 | 12.744 | −7.592 | 0.141 | +0.122 | 5, 3, 3 |
| S 5 | 0.000 | 2.294 | −7.469 | 0.645 | +0.610 | 5, 5, 5 |
| S 6 | 0.000 | 9.287 | −6.101 | 0.195 | +0.081 | 5, 5, 5 |
| S 7 | 0.000 | 5.679 | −5.971 | 0.411 | −0.005 | 4, 4, 4 |
| S 8 | 1.902 | 15.366 | −5.312 | 0.339 | −0.117 | 4, 4, 4 |
| S 9 | 0.000 | 19.085 | −4.271 | 0.069 | +0.066 | 5, 5, 5 |
| S 10 | 0.000 | 12.387 | −4.161 | 0.064 | −0.013 | 4, 4, 4 |
| S 11 | 1.902 | 3.220 | −4.371 | 1.051 | +1.030 | 4, 4, 4 |
| S 12 | 1.902 | 9.835 | −3.282 | held |  | 5, 5, 5 |
| S 13 | 0.000 | 6.744 | −3.110 | held |  | 5, 5, 5 |
| S 14 | 0.000 | 14.663 | −1.830 | held |  | 5, 5, 5 |
| S 15 | 0.000 | 11.133 | −0.565 | held |  | 5, 5, 5 |
| S 16 | 1.902 | 8.218 | −0.252 | held |  | 5, 5, 5 |
| S 17 | 0.000 | 3.043 | 0.252 | held |  | 5, 5, 5 |
| S 18 | 1.902 | 16.870 | 0.509 | held |  | 5, 5, 5 |
| S 19 | 1.902 | 13.476 | 1.029 | held |  | 5, 5, 5 |
| S 20 | 0.000 | 19.172 | 1.705 | held |  | 5, 5, 5 |
| S 21 | 0.000 | 8.583 | 2.316 | held |  | 5, 5, 5 |
| S 22 | 0.000 | 15.608 | 3.155 | held |  | 5, 5, 5 |
| S 23 | 0.000 | 11.767 | 3.200 | held |  | 4, 4, 4 |
| S 24 | 1.902 | 2.872 | 3.693 | 0.150 | −0.054 | 4, 4, 4 |
| S 25 | 0.000 | 6.326 | 5.036 | 0.226 | +0.067 | 5, 5, 5 |
| S 26 | 0.000 | 19.002 | 4.933 | 0.087 | −0.069 | 4, 4, 4 |
| S 27 | 1.902 | 9.669 | 5.873 | 0.164 | +0.038 | 4, 4, 4 |
| S 28 | 1.902 | 16.226 | 5.871 | 0.111 | −0.022 | 5, 5, 5 |
| S 29 | 0.000 | 13.298 | 6.180 | 0.127 | +0.115 | 5, 5, 5 |
| S 30 | 0.000 | 1.630 | 7.682 | 0.345 | +0.336 | 5, 4, 4 |
| S 31 | 0.000 | 17.811 | 8.560 | 0.186 | −0.051 | 5, 3, 3 |
| S 32 | 1.902 | 14.691 | 9.018 | 0.098 | +0.095 | 5, 3, 3 |
| Sn 33 | 0.000 | 8.646 | −8.500 | 0.062 | −0.058 | 6, 5, 5 |
| Sn 34 | 0.000 | 15.036 | −6.836 | 0.088 | +0.043 | 4, 4, 4 |
| Sn 35 | 0.000 | 1.774 | −5.052 | 0.605 | +0.574 | 4, 4, 4 |
| Sn 36 | 0.000 | 8.886 | −1.825 | held |  | 6, 6, 6 |
| Sn 37 | 0.000 | 15.165 | 0.617 | held |  | 6, 6, 6 |
| Sn 38 | 0.000 | 2.005 | 2.383 | held |  | 4, 4, 4 |
| Sn 39 | 0.000 | 8.736 | 4.672 | 0.274 | −0.025 | 4, 4, 4 |
| Sn 40 | 0.000 | 15.568 | 7.588 | 0.299 | +0.237 | 6, 6, 6 |
| Gd 41 | 1.902 | 4.276 | −7.125 | 0.546 | −0.521 | 8, 5, 6 |
| Gd 42 | 1.902 | 11.536 | −5.927 | 0.300 | +0.111 | 8, 8, 8 |
| Gd 43 | 1.902 | 7.467 | −4.998 | 0.347 | −0.142 | 8, 8, 8 |
| Gd 44 | 1.902 | 12.614 | −2.120 | held |  | 8, 8, 8 |
| Gd 45 | 1.902 | 10.614 | 1.530 | held |  | 8, 8, 8 |
| Gd 46 | 1.902 | 17.737 | 3.440 | 0.082 | +0.080 | 8, 8, 8 |
| Gd 47 | 1.902 | 13.696 | 4.190 | 0.160 | +0.154 | 8, 8, 8 |
| Gd 48 | 1.902 | 19.053 | 7.048 | 0.061 | −0.008 | 8, 7, 7 |
| Tl 49 | 1.902 | 18.423 | −7.171 | 0.677 | +0.567 | 6, 5, 7 |
| Tl 50 | 1.902 | 17.065 | −2.557 | held |  | 6, 6, 6 |
| Tl 51 | 1.902 | 5.261 | −1.085 | held |  | 6, 6, 6 |
| Tl 52 | 1.902 | 0.870 | −0.798 | held |  | 6, 6, 5 |
| Tl 53 | 1.902 | 5.839 | 2.571 | held |  | 6, 6, 6 |
| Tl 54 | 1.902 | 3.425 | 7.012 | 0.791 | +0.393 | 6, 5, 3 |
| Tl 55 | 1.902 | 12.061 | 8.150 | 0.305 | +0.059 | 6, 4, 4 |
| Tl 56 | 1.902 | 6.630 | 7.261 | 1.339 | −1.117 | 6, 1, 3 |

These are the cut slab's bonds that have an atom within 2 Å of the outermost ones, with the same pairs of atoms after relaxing.

| Bond | Count | Mean and range as cut (Å) | Relaxed (Å) |
| --- | --- | --- | --- |
| Gd–S | 16 | 2.876 (2.78 to 3.01) | 2.883 (2.63 to 3.48) |
| Sn–S | 14 | 2.523 (2.37 to 2.58) | 2.530 (2.32 to 2.67) |
| Tl–S | 12 | 3.195 (3.07 to 3.35) | 3.262 (2.70 to 3.84) |

No surface stress is taken from this slab, since a held atom is under more than 0.5 eV/Å or has lost a neighbour.

By Tersoff and Hamann's rule, an STM's current follows the density of the states between the Fermi level and the bias, at the tip. The tip is set to follow the density that those states have on average 2.5 Å above the outermost atom, or 8 times their largest near 5 Å if that is more. From VASP's partial densities the program returned:

| States | Window on the slab's zero (eV) | Levels in it | Density followed (e/Å³) | Lowest and highest tip (Å) | Corrugation (Å) |
| --- | --- | --- | --- | --- | --- |
| filled | −0.42 to 0.09 | 54 | 3.61e−05 | −0.36 and 3.23 | 3.59 |
| empty | 0.26 to 0.77 | 10 | 8.97e−07 | −1.84 and 1.88 | at least 3.72 |

The tip is kept between −2.0 and 5 Å. An image that rests on few levels depends on the k-mesh. A crystal with a gap would have to be doped, or be a thin film on a conductor, to be imaged.

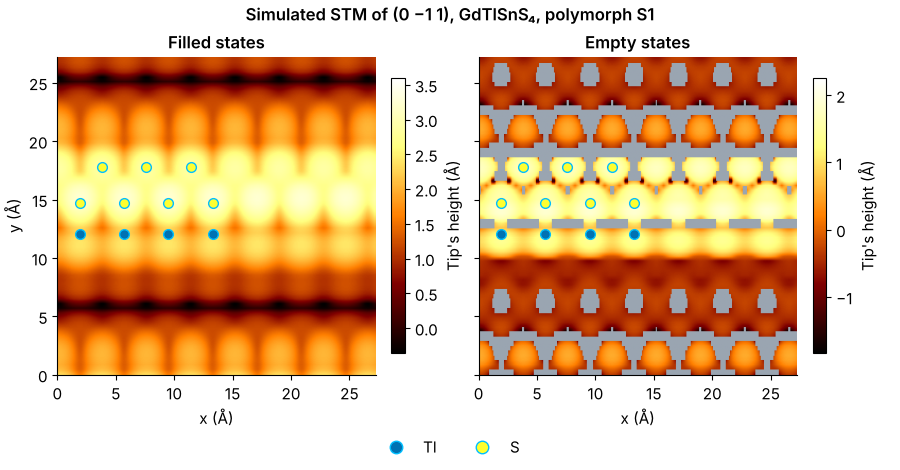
The (011) slab's upper side, which is (0 −1 1), in a simulated constant-current STM, from its filled and empty states within 0.5 eV of the gap. Heights are from the outermost atom, and the atoms within 1.2 Å of that are marked in the left half. In the grey areas the tip came within 1.5 Å of an atom, or within 0.15 Å of its lowest allowed height, before it reached that current, and gaps of under about 1 Å between such areas are grey too.

### What the slabs give

| Face | DFT (J/m²) | PET-OMat (J/m²) | Ratio | 2γ in DFT (meV/Å²) |
| --- | --- | --- | --- | --- |
| (010) | 0.332 | 0.329 | 1.01 | 41.4 |
| (011) | 0.632 | 0.617 | 1.02 | 78.9 |

The errors of (010) in J/m² are 0.000 for further relaxation, 0.008 for the thickness and 0.000 for the mesh, which combine as √(0.000² + 0.008² + 0.000²) = 0.008. The errors of (011) in J/m² are 0.008 for further relaxation, 0.058 for the thickness and 0.000 for the mesh, which combine as √(0.008² + 0.058² + 0.000²) = 0.059. The mesh's was found on (010), and is taken for every face. The error bars cover further relaxation, the thickness and the mesh. They don't cover any difference between the slab's and the crystal's filling of the orbitals or the functional's own error.

The least work that parts the crystal along (010) is that of making two faces, 2γ = 0.663 J/m². A real crack takes more.

### Result

Of the 2 faces calculated in r²SCAN+rVV10+U, the lowest is (010) at 0.33 ± 0.01 J/m², with S outermost. Its cut breaks 6 Tl–S bonds in each surface cell. Making two such faces takes 2γ = 0.66 J/m², or 41 meV/Å². Next comes (011) at 0.63 ± 0.06 J/m². PET-OMat gives 0.33 and 0.62 for these. The error bars cover further relaxation, the thickness and the mesh. They don't cover any difference between the slab's and the crystal's filling of the orbitals or the functional's own error. In PET-OMat the 11 faces run from 0.33 to 0.87 J/m².

By PET-OMat's energies the equilibrium crystal has the most area on (010) (47% of its area), (104) (19%) and (110) (15%), with a mean of 0.51 J/m².

### Limits

The faces are clean, in vacuum and at 0 K, and have the crystal's own composition. A rearrangement that one shake missed, a reconstruction in a larger cell, another termination or adsorbed molecules could lower them. The relaxation of (011) ended with forces of up to 0.21 eV/Å. Its next step was expected to gain 0.008 J/m², and later ones could gain more. The two sides of (011) differ, so its energy is their mean. In PET-OMat an atom moves over 2 Å on (001), (104), (012) and (032), which may be a reaction. DFT didn't check that, and the ranking depends on it. Spin–orbit coupling is left out, though it is strong in Tl.

## Band edges against the vacuum of GdTlSnS₄, polymorph S1

### Set-up

The slabs are cut from polymorph S1, as DFT relaxed it. Some spins start up and the others down, as in the crystal's lowest order. No other order or filling of the orbitals was tried in the slabs. U is 4.9 eV on Gd, as calculated for this crystal. The crystal's cell and atoms were relaxed without U, and are kept. The slabs are those of the surface energies, with the same indices.

A crystal's levels have no zero of their own, so a slab ties them to the vacuum. A thin slab's own levels are moved by its faces and by confinement, so the crystal's edges are carried into it instead, by the potential at the cores of the atoms in its middle. The ionisation energy runs from the valence top to the vacuum, and the electron affinity from the conduction bottom. Both depend on the face, through its dipole.

### The crystal

In r²SCAN+rVV10+U on a 5×2×1 mesh, VASP printed the potential at each atom's core, and the levels at the k-points of the two edges:

```
 average (electrostatic) potential at core
       1-139.3101       2-140.4176       3-139.7003       4-139.3101       5-138.9160
       6-139.5803       7-139.7003       8-139.4841       9-139.5953      10-139.5953
      11-139.4719      12-139.4841      13-139.4719      14-139.5803      15-140.4176
      16-138.9160      17 -82.4536      18 -81.9907      19 -82.4536      20 -81.9907
      21 -86.9565      22 -86.9565      23 -86.9718      24 -86.9718      25 -54.0436
      26 -54.0436      27 -54.1678      28 -54.1678

 spin component 2
 k-point     1 :       0.0000    0.0000    0.0000
  band No.  band energies     occupation 
    140       3.6055      1.00000
    141       3.7786      1.00000
    142       3.9405      1.00000
    143       5.1926      0.00000
    144       5.6495      0.00000
    145       5.7270      0.00000

 spin component 1
 k-point     1 :       0.0000    0.0000    0.0000
  band No.  band energies     occupation 
    140       3.6061      1.00000
    141       3.7998      1.00000
    142       3.8945      1.00000
    143       5.1627      0.00000
    144       5.5756      0.00000
    145       5.7497      0.00000
```

The highest filled level is 3.941 eV and the lowest empty one 5.163, on the crystal's own zero. The gap on this mesh is 1.222 eV.

### The (010) face

The slab has 28 atoms in 1 repeat of the crystal, and as cut is 16.1 Å thick. No thicker one was run in DFT.

This is VASP's electrostatic energy of an electron, averaged over planes, on the slab's own zero. Each pair is a height above the slab's middle in Å and the energy in eV.

```
−15.26 5.013; −14.76 5.013; −14.26 5.013; −13.76 5.013; −13.26 5.013; −12.76 5.012; −12.26 5.012; −11.76 5.012; −11.26 5.012; −10.76 5.010; −10.26 5.002; −9.76 4.962; −9.26 4.769; −8.76 3.878; −8.26 0.630; −7.76 −0.264; −7.26 0.619; −6.76 −1.052; −6.26 −4.303; −5.76 −6.645; −5.26 −2.999; −4.76 −2.377; −4.26 −1.440; −3.76 −0.378; −3.26 −5.538; −2.76 −9.938; −2.26 −10.684; −1.76 −8.182; −1.26 −6.112; −0.76 −6.383; −0.26 −5.948; 0.24 −5.941; 0.74 −6.402; 1.24 −6.099; 1.74 −8.085; 2.24 −10.634; 2.74 −10.048; 3.24 −5.760; 3.74 −0.501; 4.24 −1.328; 4.74 −2.416; 5.24 −2.853; 5.74 −6.602; 6.24 −4.456; 6.74 −1.153; 7.24 0.591; 7.74 −0.214; 8.24 0.515; 8.74 3.821; 9.24 4.754; 9.74 4.959; 10.24 5.001; 10.74 5.010; 11.24 5.012; 11.74 5.012; 12.24 5.012; 12.74 5.013; 13.24 5.013; 13.74 5.013; 14.24 5.013; 14.74 5.013; 15.24 5.013
```

The vacuum level, read 1.5 Å from the cell's edge, is 5.013 eV. It changes by 0.000 eV over the next 0.7 Å inward.

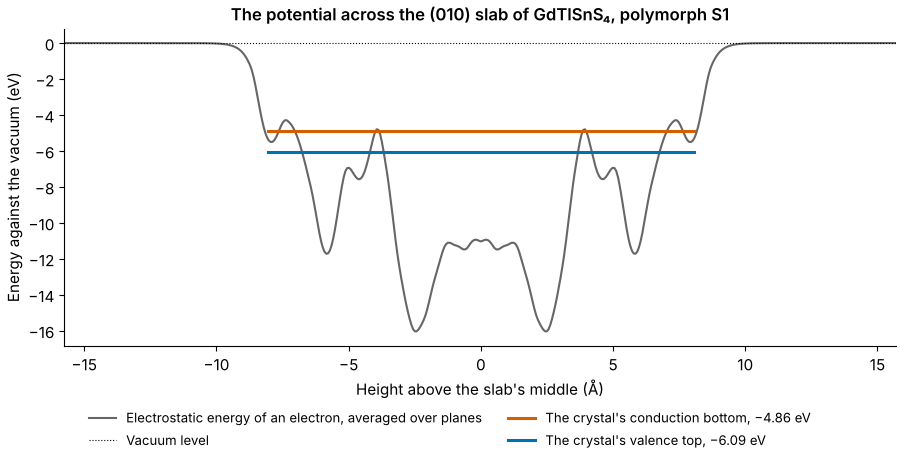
The potential across the (010) slab in r²SCAN+rVV10+U, with the crystal's band edges placed on it.

VASP printed the potential at each atom's core, and the levels at the k-points of the slab's highest filled one and its lowest empty one:

```
 average (electrostatic) potential at core
       1-143.8633       2-144.8389       3-144.2692       4-144.5081       5-144.5591
       6-143.8084       7-144.5694       8-144.6114       9-144.6114      10-144.5694
      11-143.8084      12-144.5591      13-144.5081      14-144.2692      15-144.8389
      16-143.8633      17 -86.9445      18 -87.0085      19 -87.0085      20 -86.9445
      21 -91.8349      22 -92.0317      23 -92.0317      24 -91.8349      25 -58.7415
      26 -59.3582      27 -59.3582      28 -58.7415

 spin component 1
 k-point     1 :       0.0000    0.0000    0.0000
  band No.  band energies     occupation 
    140      -0.9870      1.00000
    141      -0.8206      1.00000
    142      -0.8187      1.00000
    143       0.4377      0.00000
    144       0.5753      0.00000
    145       1.0607      0.00000
```

The potential at each atom's core, in eV, is compared with that at the same site of the crystal. The atoms marked as inner give the shift between the two zeros, and the others show how far the face's influence reaches.

| Atom | Height (Å) | In the slab | In the crystal | Shift | Inner |
| --- | --- | --- | --- | --- | --- |
| S 1 | −8.03 | −143.863 | −139.472 | −4.391 |  |
| Tl 25 | −6.91 | −58.742 | −54.168 | −4.574 |  |
| Sn 17 | −6.05 | −86.945 | −82.454 | −4.491 |  |
| S 2 | −5.76 | −144.839 | −140.418 | −4.421 |  |
| Tl 26 | −5.11 | −59.358 | −54.044 | −5.315 |  |
| S 3 | −4.47 | −144.269 | −139.700 | −4.569 |  |
| S 4 | −3.32 | −144.508 | −139.484 | −5.024 |  |
| S 5 | −2.86 | −144.559 | −139.310 | −5.249 | yes |
| S 6 | −2.41 | −143.808 | −138.916 | −4.892 | yes |
| Gd 21 | −2.39 | −91.835 | −86.957 | −4.878 | yes |
| Sn 18 | −1.86 | −87.008 | −81.991 | −5.018 | yes |
| Gd 22 | −1.36 | −92.032 | −86.972 | −5.060 | yes |
| S 7 | −0.75 | −144.569 | −139.580 | −4.989 | yes |
| S 8 | −0.24 | −144.611 | −139.595 | −5.016 | yes |
| S 9 | 0.24 | −144.611 | −139.595 | −5.016 | yes |
| S 10 | 0.75 | −144.569 | −139.580 | −4.989 | yes |
| Gd 23 | 1.36 | −92.032 | −86.972 | −5.060 | yes |
| Sn 19 | 1.86 | −87.008 | −81.991 | −5.018 | yes |
| Gd 24 | 2.39 | −91.835 | −86.957 | −4.878 | yes |
| S 11 | 2.41 | −143.808 | −138.916 | −4.892 | yes |
| S 12 | 2.86 | −144.559 | −139.310 | −5.249 | yes |
| S 13 | 3.32 | −144.508 | −139.484 | −5.024 |  |
| S 14 | 4.47 | −144.269 | −139.700 | −4.569 |  |
| Tl 27 | 5.11 | −59.358 | −54.044 | −5.315 |  |
| S 15 | 5.76 | −144.839 | −140.418 | −4.421 |  |
| Sn 20 | 6.05 | −86.945 | −82.454 | −4.491 |  |
| Tl 28 | 6.91 | −58.742 | −54.168 | −4.574 |  |
| S 16 | 8.03 | −143.863 | −139.472 | −4.391 |  |

The 14 inner atoms' mean shift is −5.015 eV, with a scatter of 0.114.

So the crystal's valence top lies at 3.941 + (−5.015) = −1.074 eV on the slab's zero. The ionisation energy is 5.013 − (−1.074) = 6.087 eV. The electron affinity is that less the gap, 6.087 − 1.222 = 4.865 eV.

To test the mesh, the slab's starting geometry is run on 6×2×1 and on 8×3×1. The cores' potentials and the planar averages, on each in turn:

```
 average (electrostatic) potential at core
       1-143.8598       2-144.8402       3-144.2540       4-144.4911       5-144.5603
       6-143.7990       7-144.5570       8-144.6032       9-144.6032      10-144.5570
      11-143.7990      12-144.5603      13-144.4911      14-144.2540      15-144.8402
      16-143.8598      17 -86.9409      18 -86.9972      19 -86.9972      20 -86.9409
      21 -91.8217      22 -92.0248      23 -92.0248      24 -91.8217      25 -58.7625
      26 -59.3538      27 -59.3538      28 -58.7625

−14.26 5.008; −12.76 5.007; −11.26 5.007; −9.76 4.957; −8.26 0.578; −6.76 −1.048; −5.26 −3.022; −3.76 −0.369; −2.26 −10.675; −0.76 −6.373; 0.74 −6.392; 2.24 −10.625; 3.74 −0.492; 5.24 −2.876; 6.74 −1.147; 8.24 0.464; 9.74 4.953; 11.24 5.007; 12.74 5.007; 14.24 5.008

 average (electrostatic) potential at core
       1-143.8621       2-144.8441       3-144.2558       4-144.4931       5-144.5616
       6-143.7998       7-144.5584       8-144.6049       9-144.6049      10-144.5584
      11-143.7998      12-144.5616      13-144.4931      14-144.2558      15-144.8441
      16-143.8621      17 -86.9423      18 -86.9978      19 -86.9978      20 -86.9423
      21 -91.8225      22 -92.0257      23 -92.0257      24 -91.8225      25 -58.7633
      26 -59.3546      27 -59.3546      28 -58.7633

−14.26 5.008; −12.76 5.008; −11.26 5.008; −9.76 4.958; −8.26 0.577; −6.76 −1.049; −5.26 −3.024; −3.76 −0.370; −2.26 −10.675; −0.76 −6.374; 0.74 −6.393; 2.24 −10.626; 3.74 −0.493; 5.24 −2.877; 6.74 −1.148; 8.24 0.464; 9.74 4.955; 11.24 5.008; 12.74 5.008; 14.24 5.008
```

The vacuum level less the inner cores' mean is 5.008 − (−121.195) = 126.203 eV on the first, and 5.008 − (−121.196) = 126.204 on the second.

At each point of the relaxation the driver returned the mean vacuum level and the held cores' mean potential, in eV.

| Point | Vacuum | Cores | Difference |
| --- | --- | --- | --- |
| 1 | 5.008 | −121.195 | 126.203 |
| 2 | 5.013 | −121.203 | 126.216 |

For both energies the error in eV is 0.114 for the inner cores' scatter, 0.013 for the last step of the relaxation and 0.001 for the mesh, which combine as √(0.114² + 0.013² + 0.001²) = 0.115. The slab's highest filled level lies 0.26 eV above the crystal's valence top. Within the atoms' spheres it is 84% S p, 5% Sn d and 4% Tl p, with 97% on the 29% of the atoms that lie within 2.5 Å of the outermost. The slab's lowest empty level lies 0.29 eV above the crystal's conduction bottom. Within the atoms' spheres it is 42% Sn s, 28% S p and 9% Gd d, with 16% on the 29% of the atoms that lie within 2.5 Å of the outermost.

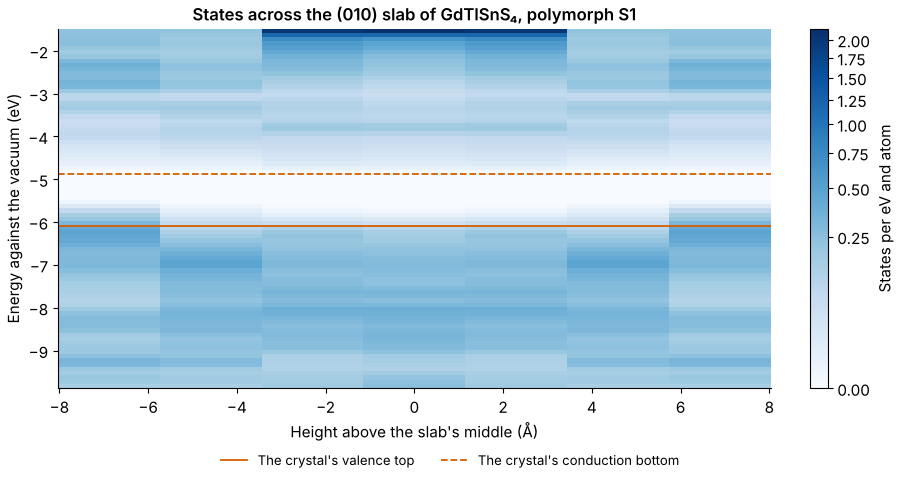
The density of states in slices across the (010) slab in r²SCAN+rVV10+U, counting only what lies within the atoms' spheres, with each atom shared between its two nearest slices. It comes from a 6×2×1 mesh with each level broadened by a Gaussian of 0.1 eV, so edges are blurred and a wide band can show false dips. The colour scale is stretched at its low end, so that faint states show.

These are the states per eV and atom near the edges, by slices of height in Å, for the upper half of the slab. Energies are in eV from the crystal's valence top.

| Energy | −1.1 to 1.1 | 1.1 to 3.4 | 3.4 to 5.7 | 5.7 to 8.0 |
| --- | --- | --- | --- | --- |
| −2.34 | 0.289 | 0.261 | 0.300 | 0.267 |
| −2.14 | 0.334 | 0.315 | 0.330 | 0.269 |
| −1.94 | 0.378 | 0.374 | 0.313 | 0.185 |
| −1.74 | 0.262 | 0.268 | 0.232 | 0.108 |
| −1.54 | 0.323 | 0.325 | 0.281 | 0.146 |
| −1.34 | 0.240 | 0.270 | 0.291 | 0.160 |
| −1.14 | 0.257 | 0.246 | 0.334 | 0.221 |
| −0.94 | 0.288 | 0.293 | 0.467 | 0.301 |
| −0.74 | 0.265 | 0.276 | 0.414 | 0.294 |
| −0.54 | 0.231 | 0.231 | 0.312 | 0.310 |
| −0.34 | 0.175 | 0.214 | 0.217 | 0.421 |
| −0.14 | 0.158 | 0.201 | 0.137 | 0.473 |
| 0.06 | 0.041 | 0.058 | 0.071 | 0.312 |
| 0.26 | 0.004 | 0.006 | 0.017 | 0.154 |
| 0.46 | 0.000 | 0.000 | 0.001 | 0.017 |
| 0.66 | 0.000 | 0.000 | 0.000 | 0.000 |
| 0.86 | 0.000 | 0.000 | 0.000 | 0.000 |
| 1.06 | 0.000 | 0.000 | 0.000 | 0.000 |
| 1.26 | 0.000 | 0.000 | 0.000 | 0.000 |
| 1.46 | 0.011 | 0.013 | 0.006 | 0.004 |
| 1.66 | 0.025 | 0.032 | 0.020 | 0.013 |
| 1.86 | 0.048 | 0.057 | 0.050 | 0.027 |
| 2.06 | 0.066 | 0.075 | 0.093 | 0.075 |
| 2.26 | 0.181 | 0.188 | 0.114 | 0.071 |
| 2.46 | 0.102 | 0.114 | 0.086 | 0.053 |
| 2.66 | 0.099 | 0.109 | 0.151 | 0.121 |
| 2.86 | 0.087 | 0.113 | 0.145 | 0.152 |
| 3.06 | 0.055 | 0.073 | 0.076 | 0.096 |
| 3.26 | 0.087 | 0.122 | 0.217 | 0.317 |
| 3.46 | 0.131 | 0.171 | 0.197 | 0.289 |
| 3.66 | 0.206 | 0.273 | 0.231 | 0.328 |

### The (011) face

The slab has 56 atoms in 2 repeats of the crystal, and as cut is 17.8 Å thick. No thicker one was run in DFT.

This is VASP's electrostatic energy of an electron, averaged over planes, on the slab's own zero. Each pair is a height above the slab's middle in Å and the energy in eV.

```
−16.13 5.139; −15.63 5.139; −15.13 5.140; −14.63 5.140; −14.13 5.140; −13.63 5.140; −13.13 5.140; −12.63 5.140; −12.13 5.140; −11.63 5.137; −11.13 5.121; −10.63 5.046; −10.13 4.705; −9.63 3.211; −9.13 −0.367; −8.63 −4.071; −8.13 −4.645; −7.63 −6.247; −7.13 −5.974; −6.63 −5.116; −6.13 −6.976; −5.63 −6.783; −5.13 −5.636; −4.63 −5.581; −4.13 −4.987; −3.63 −1.489; −3.13 −2.978; −2.63 −2.362; −2.13 −4.525; −1.63 −4.966; −1.13 −2.551; −0.63 −3.774; −0.13 −4.379; 0.37 −4.913; 0.87 −4.571; 1.37 −3.940; 1.87 −4.775; 2.37 −5.126; 2.87 −6.188; 3.37 −7.253; 3.87 −4.632; 4.37 −2.932; 4.87 −4.333; 5.37 −2.542; 5.87 −3.920; 6.37 −3.232; 6.87 −2.998; 7.37 −5.314; 7.87 −4.360; 8.37 −1.638; 8.87 −0.409; 9.37 3.003; 9.87 5.199; 10.37 5.717; 10.87 5.830; 11.37 5.853; 11.87 5.858; 12.37 5.859; 12.87 5.859; 13.37 5.859; 13.87 5.858; 14.37 5.858; 14.87 5.858; 15.37 5.858; 15.87 5.857; 16.37 5.853
```

The vacuum level, read 1.5 Å from the cell's edge, is 5.140 eV below the slab and 5.858 above it. It changes by 0.000 eV over the next 0.7 Å inward.

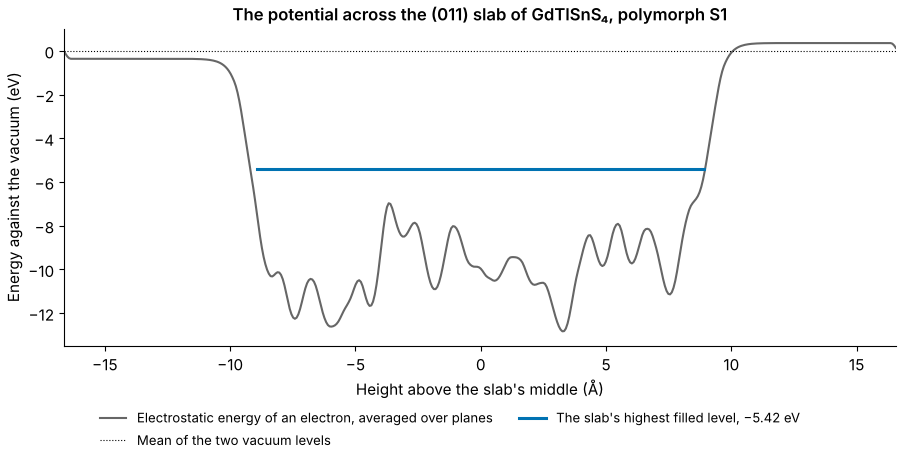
The potential across the (011) slab in r²SCAN+rVV10+U, with the slab's own highest filled level. The step at the cell's edge is the dipole correction.

VASP printed the potential at each atom's core, and the levels at the k-points of the slab's highest filled one and its lowest empty one:

```
 average (electrostatic) potential at core
       1-143.4028       2-144.5871       3-144.8287       4-143.8900       5-144.5572
       6-144.9259       7-144.3562       8-144.4002       9-143.8975      10-143.6020
      11-145.2397      12-144.5147      13-144.3346      14-143.7876      15-144.2242
      16-144.2521      17-143.9367      18-143.7714      19-143.8490      20-144.0183
      21-144.2652      22-143.6670      23-143.2247      24-144.7827      25-144.2161
      26-142.7362      27-144.8947      28-143.1821      29-143.1375      30-142.8336
      31-142.4126      32-143.0031      33 -87.2692      34 -86.5431      35 -87.2080
      36 -86.7950      37 -86.2600      38 -86.8204      39 -86.9741      40 -85.5663
      41 -92.1917      42 -91.8280      43 -92.0774      44 -91.6149      45 -91.4143
      46 -90.8894      47 -91.1210      48 -90.3574      49 -58.0874      50 -58.5536
      51 -58.9423      52 -58.7560      53 -58.9272      54 -58.1618      55 -57.9081
      56 -58.8183

 spin component 2
 k-point     1 :       0.0000    0.0000    0.0000
  band No.  band energies     occupation 
    282      -0.2017      1.00000
    283      -0.0429      1.00000
    284       0.0833      1.00000
    285       0.2761      0.00000
    286       0.8523      0.00000
    287       0.9260      0.00000

 spin component 1
 k-point     1 :       0.0000    0.0000    0.0000
  band No.  band energies     occupation 
    282      -0.2221      1.00000
    283      -0.0527      1.00000
    284       0.0602      1.00000
    285       0.2733      0.00000
    286       0.8025      0.00000
    287       0.8886      0.00000
```

The potential at each atom's core, in eV, is compared with that at the same site of the crystal. The atoms marked as inner give the shift between the two zeros, and the others show how far the face's influence reaches.

| Atom | Height (Å) | In the slab | In the crystal | Shift | Inner |
| --- | --- | --- | --- | --- | --- |
| S 2 | −9.12 | −144.587 | −139.484 | −5.103 |  |
| Sn 33 | −8.50 | −87.269 | −81.991 | −5.278 |  |
| S 1 | −8.47 | −143.403 | −139.472 | −3.931 |  |
| S 3 | −8.40 | −144.829 | −139.595 | −5.233 |  |
| S 4 | −7.59 | −143.890 | −139.700 | −4.190 |  |
| S 5 | −7.47 | −144.557 | −139.700 | −4.857 |  |
| Tl 49 | −7.17 | −58.087 | −54.168 | −3.920 |  |
| Gd 41 | −7.12 | −92.192 | −86.957 | −5.235 |  |
| Sn 34 | −6.84 | −86.543 | −82.454 | −4.090 |  |
| S 6 | −6.10 | −144.926 | −139.580 | −5.346 |  |
| S 7 | −5.97 | −144.356 | −138.916 | −5.440 |  |
| Gd 42 | −5.93 | −91.828 | −86.957 | −4.871 |  |
| S 8 | −5.31 | −144.400 | −140.418 | −3.983 |  |
| Sn 35 | −5.05 | −87.208 | −82.454 | −4.754 |  |
| Gd 43 | −5.00 | −92.077 | −86.972 | −5.106 |  |
| S 11 | −4.37 | −145.240 | −140.418 | −4.822 |  |
| S 9 | −4.27 | −143.898 | −139.472 | −4.426 |  |
| S 10 | −4.16 | −143.602 | −138.916 | −4.686 |  |
| S 12 | −3.28 | −144.515 | −139.595 | −4.919 | yes |
| S 13 | −3.11 | −144.335 | −139.310 | −5.024 | yes |
| Tl 50 | −2.56 | −58.554 | −54.044 | −4.510 | yes |
| Gd 44 | −2.12 | −91.615 | −86.972 | −4.643 | yes |
| S 14 | −1.83 | −143.788 | −139.310 | −4.477 | yes |
| Sn 36 | −1.82 | −86.795 | −81.991 | −4.804 | yes |
| Tl 51 | −1.09 | −58.942 | −54.044 | −4.899 | yes |
| Tl 52 | −0.80 | −58.756 | −54.168 | −4.588 | yes |
| S 15 | −0.56 | −144.224 | −139.580 | −4.644 | yes |
| S 16 | −0.25 | −144.252 | −139.484 | −4.768 | yes |
| S 17 | 0.25 | −143.937 | −139.472 | −4.465 | yes |
| S 18 | 0.51 | −143.771 | −139.484 | −4.287 | yes |
| Sn 37 | 0.62 | −86.260 | −81.991 | −4.269 | yes |
| S 19 | 1.03 | −143.849 | −139.595 | −4.254 | yes |
| Gd 45 | 1.53 | −91.414 | −86.957 | −4.458 | yes |
| S 20 | 1.71 | −144.018 | −139.700 | −4.318 | yes |
| S 21 | 2.32 | −144.265 | −139.700 | −4.565 | yes |
| Sn 38 | 2.38 | −86.820 | −82.454 | −4.367 | yes |
| Tl 53 | 2.57 | −58.927 | −54.168 | −4.759 | yes |
| S 22 | 3.16 | −143.667 | −139.580 | −4.087 | yes |
| S 23 | 3.20 | −143.225 | −138.916 | −4.309 | yes |
| Gd 46 | 3.44 | −90.889 | −86.957 | −3.933 |  |
| S 24 | 3.69 | −144.783 | −140.418 | −4.365 |  |
| Gd 47 | 4.19 | −91.121 | −86.972 | −4.149 |  |
| Sn 39 | 4.67 | −86.974 | −82.454 | −4.521 |  |
| S 26 | 4.93 | −142.736 | −138.916 | −3.820 |  |
| S 25 | 5.04 | −144.216 | −139.472 | −4.744 |  |
| S 28 | 5.87 | −143.182 | −139.595 | −3.587 |  |
| S 27 | 5.87 | −144.895 | −140.418 | −4.477 |  |
| S 29 | 6.18 | −143.137 | −139.310 | −3.827 |  |
| Tl 54 | 7.01 | −58.162 | −54.044 | −4.118 |  |
| Gd 48 | 7.05 | −90.357 | −86.972 | −3.386 |  |
| Tl 56 | 7.26 | −58.818 | −54.168 | −4.651 |  |
| Sn 40 | 7.59 | −85.566 | −81.991 | −3.576 |  |
| S 30 | 7.68 | −142.834 | −139.310 | −3.523 |  |
| Tl 55 | 8.15 | −57.908 | −54.044 | −3.864 |  |
| S 31 | 8.56 | −142.413 | −139.580 | −2.832 |  |
| S 32 | 9.02 | −143.003 | −139.484 | −3.519 |  |

The 21 inner atoms' mean shift is −4.544 eV, with a scatter of 0.185 about a slope that, if it went on, would drop 0.72 eV from the middle to a side.

No band edges are taken from this face, since its two sides differ, and its middle holds a field of about 0.08 V/Å, in a slab 18 Å thick. Its own highest filled level lies 5.06 and 5.77 eV under the vacuum below and above.

### The hybrid's correction

A semilocal functional usually puts a crystal's filled levels too high and its gap too narrow. The effect of the hybrid HSE06 is found on a thin slab of 28 atoms cut on (010) and relaxed in PET-OMat, and on the crystal. Each is run in both functionals at one geometry, cutoff (500 eV) and mesh, so that those errors cancel. The slab gives the move of the valence top against the vacuum, and the crystal the change of the gap. The hybrid has no U.

The thin slab in r²SCAN+rVV10+U, with its cycles, its levels at the two edges and its planar average:

```
       N       E                     dE             d eps       ncg     rms          rms(c)
DAV:   1    -0.623906487947E+03   -0.62391E+03   -0.97360E+00  3780   0.158E+01    0.703E+01
DAV:   2    -0.623891054315E+03    0.15434E-01   -0.11964E+00  4170   0.628E+00    0.406E+01
DAV:   3    -0.623770260312E+03    0.12079E+00   -0.50663E-01  4170   0.468E+00    0.186E+01
DAV:   4    -0.623787450091E+03   -0.17190E-01   -0.31410E-01  4185   0.206E+00    0.128E+01
DAV:   5    -0.623811103455E+03   -0.23653E-01   -0.94038E-02  4320   0.155E+00    0.402E+00
DAV:   6    -0.623788830721E+03    0.22273E-01   -0.81851E-02  4125   0.185E+00    0.311E+00
DAV:   7    -0.623790649884E+03   -0.18192E-02   -0.36575E-02  4215   0.609E-01    0.416E-01
DAV:   8    -0.623791876060E+03   -0.12262E-02   -0.10555E-02  4110   0.409E-01    0.180E+00
DAV:   9    -0.623792395507E+03   -0.51945E-03   -0.59365E-03  4170   0.279E-01    0.155E+00
DAV:  10    -0.623792670358E+03   -0.27485E-03   -0.35118E-03  3840   0.147E-01    0.117E+00
DAV:  11    -0.623792862014E+03   -0.19166E-03   -0.23222E-03  3735   0.129E-01    0.664E-01
DAV:  12    -0.623793034766E+03   -0.17275E-03   -0.13346E-03  3540   0.925E-02    0.448E-01
DAV:  13    -0.623793175070E+03   -0.14030E-03   -0.86517E-04  3555   0.820E-02    0.259E-01
DAV:  14    -0.623793287124E+03   -0.11205E-03   -0.53867E-04  3075   0.641E-02    0.998E-02
DAV:  15    -0.623793366300E+03   -0.79176E-04   -0.35070E-04  2985   0.525E-02    0.780E-02
DAV:  16    -0.623793427751E+03   -0.61451E-04   -0.22190E-04  2565   0.460E-02    0.334E-02
DAV:  17    -0.623793461300E+03   -0.33549E-04   -0.14008E-04  2415   0.396E-02    0.579E-03
DAV:  18    -0.623793482258E+03   -0.20957E-04   -0.87773E-05  2145   0.384E-02    0.122E-02
DAV:  19    -0.623793499313E+03   -0.17056E-04   -0.58798E-05  2085   0.333E-02    0.247E-02
DAV:  20    -0.623793530337E+03   -0.31023E-04   -0.48494E-05  2220   0.358E-02    0.259E-02
DAV:  21    -0.623793541452E+03   -0.11115E-04   -0.31150E-05  2205   0.318E-02    0.276E-02
DAV:  22    -0.623793542045E+03   -0.59376E-06   -0.18741E-05  2115   0.294E-02
   1 F= -.62379354E+03 E0= -.62379354E+03  d E =-.161057-111  mag=     0.0000

 spin component 1
 k-point     1 :       0.0000    0.0000    0.0000
  band No.  band energies     occupation 
    140      -0.9837      1.00000
    141      -0.8111      1.00000
    142      -0.8092      1.00000
    143       0.4572      0.00000
    144       0.5921      0.00000
    145       1.0669      0.00000

−15.26 4.994; −14.76 4.995; −14.26 4.995; −13.76 4.995; −13.26 4.995; −12.76 4.996; −12.26 4.996; −11.76 4.997; −11.26 4.997; −10.76 4.996; −10.26 4.989; −9.76 4.949; −9.26 4.753; −8.76 3.846; −8.26 0.576; −7.76 −0.268; −7.26 0.602; −6.76 −1.047; −6.26 −4.224; −5.76 −6.602; −5.26 −3.019; −4.76 −2.374; −4.26 −1.432; −3.76 −0.362; −3.26 −5.520; −2.76 −9.914; −2.26 −10.654; −1.76 −8.152; −1.26 −6.081; −0.76 −6.353; −0.26 −5.921; 0.24 −5.914; 0.74 −6.373; 1.24 −6.068; 1.74 −8.055; 2.24 −10.604; 2.74 −10.024; 3.24 −5.742; 3.74 −0.485; 4.24 −1.319; 4.74 −2.413; 5.24 −2.872; 5.74 −6.564; 6.24 −4.374; 6.74 −1.146; 7.24 0.575; 7.74 −0.216; 8.24 0.462; 8.74 3.788; 9.24 4.737; 9.74 4.946; 10.24 4.988; 10.74 4.996; 11.24 4.997; 11.74 4.997; 12.24 4.996; 12.74 4.996; 13.24 4.995; 13.74 4.995; 14.24 4.995; 14.74 4.995; 15.24 4.994
```

The crystal in r²SCAN+rVV10+U:

```
       N       E                     dE             d eps       ncg     rms          rms(c)
DAV:   1    -0.625784501203E+03   -0.62578E+03   -0.99891E+00  7830   0.163E+01    0.690E+01
DAV:   2    -0.625756285420E+03    0.28216E-01   -0.11866E+00  8265   0.666E+00    0.397E+01
DAV:   3    -0.625627740996E+03    0.12854E+00   -0.55395E-01  8235   0.535E+00    0.177E+01
DAV:   4    -0.625641169979E+03   -0.13429E-01   -0.16655E-01  8055   0.154E+00    0.192E+01
DAV:   5    -0.625724594935E+03   -0.83425E-01   -0.32069E-01  8355   0.375E+00    0.632E+01
DAV:   6    -0.625638959942E+03    0.85635E-01   -0.42834E-01  8145   0.437E+00    0.895E+00
DAV:   7    -0.625647766265E+03   -0.88063E-02   -0.10992E-01  8100   0.135E+00    0.200E+00
DAV:   8    -0.625649099775E+03   -0.13335E-02   -0.17395E-02  8535   0.635E-01    0.605E-01
DAV:   9    -0.625649178462E+03   -0.78687E-04   -0.68485E-03  8595   0.315E-01    0.170E-01
DAV:  10    -0.625649348046E+03   -0.16958E-03   -0.43587E-03  8400   0.188E-01    0.335E-01
DAV:  11    -0.625649526739E+03   -0.17869E-03   -0.24222E-03  7710   0.131E-01    0.327E-01
DAV:  12    -0.625649653303E+03   -0.12656E-03   -0.14844E-03  7605   0.101E-01    0.160E-01
DAV:  13    -0.625649731418E+03   -0.78115E-04   -0.91730E-04  6990   0.778E-02    0.246E-02
DAV:  14    -0.625649766797E+03   -0.35379E-04   -0.56495E-04  6210   0.569E-02    0.191E-02
DAV:  15    -0.625649801723E+03   -0.34926E-04   -0.36612E-04  5430   0.496E-02    0.239E-02
DAV:  16    -0.625649822658E+03   -0.20935E-04   -0.22811E-04  4680   0.389E-02    0.200E-02
DAV:  17    -0.625649837468E+03   -0.14810E-04   -0.14347E-04  4050   0.348E-02    0.196E-02
DAV:  18    -0.625649848964E+03   -0.11495E-04   -0.92233E-05  3870   0.294E-02    0.105E-02
DAV:  19    -0.625649855296E+03   -0.63327E-05   -0.59625E-05  3780   0.277E-02
   1 F= -.62564986E+03 E0= -.62564986E+03  d E =-.831885E-66  mag=     0.0000

 spin component 2
 k-point     1 :       0.0000    0.0000    0.0000
  band No.  band energies     occupation 
    140       3.6060      1.00000
    141       3.7790      1.00000
    142       3.9408      1.00000
    143       5.1935      0.00000
    144       5.6502      0.00000
    145       5.7277      0.00000

 spin component 1
 k-point     1 :       0.0000    0.0000    0.0000
  band No.  band energies     occupation 
    140       3.6065      1.00000
    141       3.8003      1.00000
    142       3.8950      1.00000
    143       5.1635      0.00000
    144       5.5762      0.00000
    145       5.7504      0.00000
```

The thin slab in HSE06, with its cycles, its levels at the two edges and its planar average:

```
       N       E                     dE             d eps       ncg     rms          rms(c)
DAV:   1    -0.235682489288E+03   -0.23568E+03   -0.99481E+00  3690   0.377E+01    0.124E+01
DAV:   2    -0.235921764533E+03   -0.23928E+00   -0.14887E+00  3360   0.526E+00    0.167E+01
DAV:   3    -0.236015564257E+03   -0.93800E-01   -0.32496E-01  4080   0.351E+00    0.198E+01
DAV:   4    -0.235864936322E+03    0.15063E+00   -0.18252E-01  3780   0.440E+00    0.985E+00
DAV:   5    -0.235858704081E+03    0.62322E-02   -0.89891E-02  3750   0.133E+00    0.482E+00
DAV:   6    -0.235854491456E+03    0.42126E-02   -0.27618E-02  4320   0.920E-01    0.232E+00
DAV:   7    -0.235852974488E+03    0.15170E-02   -0.12903E-02  4230   0.560E-01    0.911E-01
DAV:   8    -0.235853269285E+03   -0.29480E-03   -0.43063E-03  3990   0.237E-01    0.309E-01
DAV:   9    -0.235853267104E+03    0.21810E-05   -0.82472E-04  4260   0.963E-02    0.421E-01
DAV:  10    -0.235853237947E+03    0.29157E-04   -0.98707E-04  4230   0.106E-01    0.977E-02
DAV:  11    -0.235853299074E+03   -0.61127E-04   -0.24928E-04  3420   0.418E-02    0.649E-02
DAV:  12    -0.235853321387E+03   -0.22312E-04   -0.62882E-05  4170   0.366E-02    0.243E-02
DAV:  13    -0.235853343534E+03   -0.22147E-04   -0.41244E-05  4110   0.153E-02    0.829E-03
DAV:  14    -0.235853357900E+03   -0.14365E-04   -0.73254E-06  2910   0.953E-03    0.575E-03
DAV:  15    -0.235853382165E+03   -0.24265E-04   -0.41064E-06  2400   0.966E-03    0.625E-03
DAV:  16    -0.235853396463E+03   -0.14298E-04   -0.19814E-06  2220   0.728E-03    0.458E-03
DAV:  17    -0.235853411155E+03   -0.14692E-04   -0.96148E-07  1980   0.645E-03    0.407E-03
DAV:  18    -0.235853420910E+03   -0.97552E-05   -0.74098E-07  2070   0.566E-03    0.116E-03
DAV:  19    -0.235853428190E+03   -0.72792E-05   -0.40012E-07  1770   0.502E-03    0.715E-04
DAV:  20    -0.235853443414E+03   -0.15224E-04   -0.15398E-06  2130   0.509E-03    0.897E-04
DAV:  21    -0.235853447797E+03   -0.43828E-05   -0.38615E-07  2040   0.435E-03    0.554E-04
DAV:  22    -0.235853452130E+03   -0.43336E-05   -0.31624E-07  1860   0.385E-03    0.750E-04
DAV:  23    -0.235853454537E+03   -0.24068E-05   -0.24352E-07  1980   0.380E-03
   1 F= -.23585345E+03 E0= -.23585345E+03  d E =-.145044E-99  mag=     0.0000

 spin component 1
 k-point     1 :       0.0000    0.0000    0.0000
  band No.  band energies     occupation 
    140      -1.2671      1.00000
    141      -1.1844      1.00000
    142      -1.1821      1.00000
    143       0.6583      0.00000
    144       0.8156      0.00000
    145       1.3070      0.00000

−15.26 4.981; −14.76 4.981; −14.26 4.981; −13.76 4.981; −13.26 4.981; −12.76 4.981; −12.26 4.981; −11.76 4.981; −11.26 4.980; −10.76 4.978; −10.26 4.969; −9.76 4.928; −9.26 4.730; −8.76 3.823; −8.26 0.551; −7.76 −0.298; −7.26 0.575; −6.76 −1.073; −6.26 −4.259; −5.76 −6.634; −5.26 −3.032; −4.76 −2.375; −4.26 −1.421; −3.76 −0.331; −3.26 −5.475; −2.76 −9.865; −2.26 −10.600; −1.76 −8.093; −1.26 −6.018; −0.76 −6.292; −0.26 −5.857; 0.24 −5.851; 0.74 −6.311; 1.24 −6.005; 1.74 −7.996; 2.24 −10.551; 2.74 −9.974; 3.24 −5.697; 3.74 −0.453; 4.24 −1.307; 4.74 −2.414; 5.24 −2.885; 5.74 −6.595; 6.24 −4.409; 6.74 −1.172; 7.24 0.549; 7.74 −0.246; 8.24 0.437; 8.74 3.765; 9.24 4.714; 9.74 4.924; 10.24 4.969; 10.74 4.978; 11.24 4.980; 11.74 4.981; 12.24 4.981; 12.74 4.981; 13.24 4.981; 13.74 4.981; 14.24 4.981; 14.74 4.981; 15.24 4.981
```

The crystal in HSE06:

```
       N       E                     dE             d eps       ncg     rms          rms(c)
DAV:   1    -0.236346742969E+03   -0.23635E+03   -0.88295E+00  7120   0.415E+01    0.103E+01
DAV:   2    -0.236671107273E+03   -0.32436E+00   -0.24026E+00  7880   0.681E+00    0.184E+01
DAV:   3    -0.236735848886E+03   -0.64742E-01   -0.26336E-01  8440   0.252E+00    0.196E+01
DAV:   4    -0.236660770287E+03    0.75079E-01   -0.76713E-02  7440   0.291E+00    0.106E+01
DAV:   5    -0.236623847685E+03    0.36923E-01   -0.74736E-02  8360   0.188E+00    0.471E+00
DAV:   6    -0.236605945855E+03    0.17902E-01   -0.65853E-02  8280   0.123E+00    0.147E+00
DAV:   7    -0.236607775429E+03   -0.18296E-02   -0.32894E-02  8420   0.692E-01    0.257E+00
DAV:   8    -0.236608650642E+03   -0.87521E-03   -0.48366E-03  8140   0.304E-01    0.137E+00
DAV:   9    -0.236608270501E+03    0.38014E-03   -0.23625E-03  8260   0.243E-01    0.360E-01
DAV:  10    -0.236608358588E+03   -0.88087E-04   -0.10961E-03  7740   0.108E-01    0.978E-02
DAV:  11    -0.236608393050E+03   -0.34462E-04   -0.44296E-04  8520   0.778E-02    0.158E-01
DAV:  12    -0.236608414284E+03   -0.21234E-04   -0.22904E-04  7860   0.459E-02    0.292E-02
DAV:  13    -0.236608428087E+03   -0.13803E-04   -0.12874E-04  7520   0.302E-02    0.292E-02
DAV:  14    -0.236608436361E+03   -0.82740E-05   -0.73427E-05  6340   0.215E-02    0.203E-02
DAV:  15    -0.236608440972E+03   -0.46102E-05   -0.43706E-05  5540   0.198E-02    0.101E-02
DAV:  16    -0.236608443893E+03   -0.29218E-05   -0.26089E-05  4940   0.170E-02    0.111E-02
DAV:  17    -0.236608445711E+03   -0.18179E-05   -0.16217E-05  4500   0.138E-02
   1 F= -.23660845E+03 E0= -.23660845E+03  d E =-.241719E-62  mag=     0.0000

 spin component 2
 k-point     1 :       0.0000    0.0000    0.0000
  band No.  band energies     occupation 
    140       3.3267      1.00000
    141       3.4994      1.00000
    142       3.6558      1.00000
    143       5.3935      0.00000
    144       5.8653      0.00000
    145       5.9269      0.00000

 spin component 1
 k-point     1 :       0.0000    0.0000    0.0000
  band No.  band energies     occupation 
    140       3.3163      1.00000
    141       3.5194      1.00000
    142       3.5891      1.00000
    143       5.3659      0.00000
    144       5.7953      0.00000
    145       5.9497      0.00000
```

| eV | r²SCAN+rVV10+U | HSE06 |
| --- | --- | --- |
| Slab (4×1×1): vacuum level | 4.995 | 4.981 |
| Slab: highest filled level | −0.809 | −1.182 |
| Slab: their difference | 5.804 | 6.163 |
| Crystal (5×2×1): highest filled level | 3.941 | 3.656 |
| Crystal: lowest empty level | 5.163 | 5.366 |
| Crystal: gap on that mesh | 1.222 | 1.710 |

HSE06 changes the ionisation energy by 6.163 − 5.804 = +0.359 eV, and the gap by +0.488 eV, to 1.71. The electron affinity therefore changes by −0.129 eV. These changes are applied to every face, which assumes that the thin slab's levels respond as the crystal's do. As a test, the thin slab's own gap goes from 1.266 to 1.840 eV, a change that differs from the crystal's by 0.086 eV. That is taken as the error of the shift, though it tests the gap and not the valence top alone.

### The alignment

| Face | Ionisation energy, r²SCAN+rVV10+U (eV) | Electron affinity (eV) | Ionisation energy, shifted by HSE06 (eV) | Electron affinity (eV) |
| --- | --- | --- | --- | --- |
| (010) | 6.09 | 4.86 | 6.45 | 4.74 |

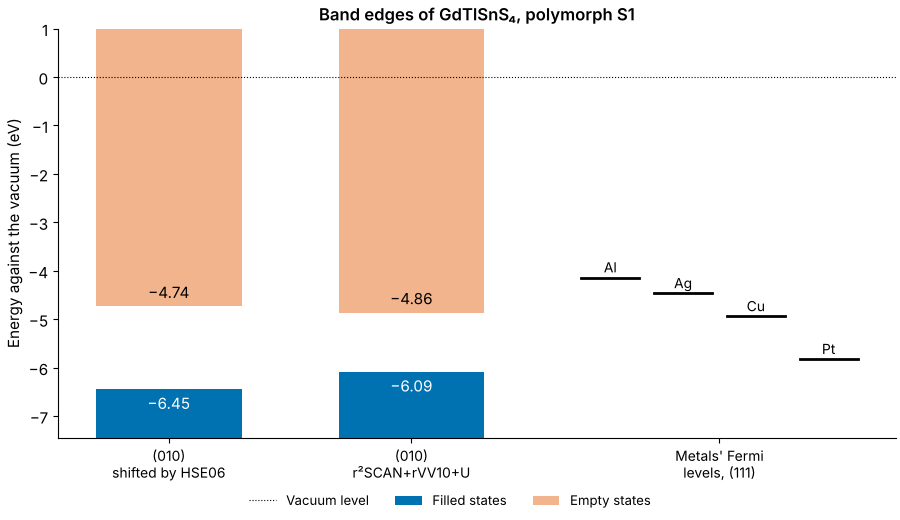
The band edges against the vacuum, face by face, beside the Fermi levels of metals as calculated in r²SCAN+rVV10.

In r²SCAN+rVV10+U the (010) slab has a filled level 0.26 eV above the valence top, with 97% of it on the outer 29% of the atoms.

By the Schottky–Mott rule a metal of work function Φ has a barrier of Φ less the affinity for electrons, and of the ionisation energy less Φ for holes. A negative barrier means that carriers spill in. Real interfaces have states of their own, which draw the barriers toward a common value. The metals' work functions come from (111) slabs, calculated in r²SCAN+rVV10 by the same method. For each, the Fermi level and the planar average were:

```
Al, 9 layers, 20×20×1 mesh

 E-fermi :   4.0038     XC(G=0):  -7.6679     alpha+bet : -9.9940

−14.64 8.146; −13.14 8.146; −11.64 8.032; −10.14 3.371; −8.64 −3.695; −7.14 −11.490; −5.64 3.044; −4.14 −6.661; −2.64 −9.401; −1.14 3.188; 0.36 −9.142; 1.86 −6.858; 3.36 3.047; 4.86 −11.383; 6.36 −4.547; 7.86 2.814; 9.36 −13.411; 10.86 7.278; 12.36 8.130; 13.86 8.147; 15.36 8.145
```

So Al has 8.146 − (4.004) = 4.14 eV.

```
Ag, 9 layers, 20×20×1 mesh

 E-fermi :   3.0705     XC(G=0):  -8.9833     alpha+bet : -6.3007

−15.12 7.538; −13.62 7.537; −12.12 7.489; −10.62 5.384; −9.12 −10.134; −7.62 −4.396; −6.12 2.654; −4.62 −13.264; −3.12 0.235; −1.62 −0.237; −0.12 −13.071; 1.38 2.918; 2.88 −5.026; 4.38 −9.917; 5.88 3.656; 7.38 −9.875; 8.88 −4.741; 10.38 3.585; 11.88 7.450; 13.38 7.536; 14.88 7.538
```

So Ag has 7.538 − (3.070) = 4.47 eV.

```
Cu, 10 layers, 22×22×1 mesh

 E-fermi :   1.7365     XC(G=0):  -9.4817     alpha+bet : -7.3724

−14.81 6.679; −13.31 6.674; −11.81 6.627; −10.31 4.255; −8.81 −5.879; −7.31 −8.695; −5.81 −1.137; −4.31 0.255; −2.81 −7.567; −1.31 −7.301; 0.19 0.661; 1.69 −1.623; 3.19 −9.003; 4.69 −5.147; 6.19 1.355; 7.69 −3.765; 9.19 −9.046; 10.69 5.743; 12.19 6.656; 13.69 6.675; 15.19 6.680
```

So Cu has 6.679 − (1.736) = 4.94 eV.

```
Pt, 9 layers, 20×20×1 mesh

 E-fermi :   4.3449     XC(G=0): -10.1580     alpha+bet : -9.2344

−14.69 10.172; −13.19 10.170; −11.69 10.127; −10.19 6.765; −8.69 −10.223; −7.19 −10.721; −5.69 3.965; −4.19 −12.144; −2.69 −10.215; −1.19 3.995; 0.31 −12.902; 1.81 −9.117; 3.31 3.831; 4.81 −13.684; 6.31 −8.427; 7.81 4.113; 9.31 −14.334; 10.81 9.616; 12.31 10.164; 13.81 10.171; 15.31 10.172
```

So Pt has 10.172 − (4.345) = 5.83 eV.

The barriers are those on (010) in the HSE06-shifted levels, whose ionisation energy is 6.45 eV and affinity 4.74 eV.

| Metal | Φ on (111) (eV) | Barrier for electrons (eV) | Barrier for holes (eV) |
| --- | --- | --- | --- |
| Al | 4.14 | −0.59 | 2.30 |
| Ag | 4.47 | −0.27 | 1.98 |
| Cu | 4.94 | 0.21 | 1.50 |
| Pt | 5.83 | 1.09 | 0.62 |

### Result

On (010), the lowest of the faces that give band edges in DFT, the ionisation energy is 6.45 ± 0.14 eV and the electron affinity 4.74 ± 0.14 eV in the HSE06-shifted levels, with a gap of 1.71 eV. The error in eV is 0.114 for the inner cores' scatter, 0.013 for the last step of the relaxation, 0.001 for the mesh and 0.086 for the hybrid's shift, which combine as √(0.114² + 0.013² + 0.001² + 0.086²) = 0.143, and leaves out the functional's own. In r²SCAN+rVV10+U they are 6.09 and 4.86 eV.

By the Schottky–Mott rule, which ignores the interface's own states, the barrier for electrons from Al is none, and that for holes from Pt is 0.62 eV. Water's redox levels weren't simulated, so nothing is claimed about splitting it.

### Limits

The faces are clean and in vacuum. Water, adsorbates or another termination add dipoles, which would move these levels. Spin–orbit coupling is left out, and would move an edge that lies on a heavy element. An edge that lies in a shell with a U moves with that U, whose own error isn't in the bar, and multiplets are left out. (011) gives no band edges, since its two sides differ, and its middle holds a field of about 0.08 V/Å, in a slab 18 Å thick.

Further known sources of error: the cell's limited size.

## Adsorption of small molecules on GdTlSnS₄, polymorph S1

### Set-up

The slabs are cut from polymorph S1, as DFT relaxed it. Its indices are those of the surface energies.

The adsorption energy is E = E_both − E_slab − E_molecule, which is negative where the molecule binds. It bears on how the crystal takes to air, and on its use as a sensor or a catalyst.

The face is (010), on its best cut. It is in a slab of 56 atoms whose surface cell is 7.61 by 11.24 Å at 90.0°, with one molecule in it. The sites are searched in PET-MAD, an open machine-learned potential trained on r²SCAN, with the D3 dispersion correction added. In each try the molecule is turned at random, lowered at a random place until it touches, and relaxed together with 10 of the slab's atoms. Those over 4 Å under the top are held. So are the magnetic atoms and their nearest neighbours, out to 1.15 times each one's shortest distance, where PET-OMat had relaxed them, since PET-MAD has no spin. Any binding to them is therefore unsure, in either direction. Water is also started split, as OH and H. A molecule counts as split if its own bonds have changed. After each try the molecule is taken away and the face relaxed again. If that lies over 0.05 eV under the clean face, the molecule has also set off a change of the face, and E_slab is the changed face's energy. A try doesn't count if it gains over 6 eV, if it only swaps an H with the slab, or if the molecule or a piece of it ends over 4.5 Å from the slab.

### The search

PET-MAD returned −302.9056 eV for the clean slab, and the following for the molecules alone.

| Molecule | Energy (eV) | Bonds (Å) |
| --- | --- | --- |
| H₂O | −15.3019 | O–H 0.96, O–H 0.96 |
| CO₂ | −24.7570 | C–O 1.16, C–O 1.16 |
| CO | −16.0395 | O–C 1.13 |
| NH₃ | −20.7768 | N–H 1.01, N–H 1.01, N–H 1.01 |

#### H₂O

The contacts are the shortest distance from each of the molecule's elements to the slab, and name the molecule's atom first. The height is its mean above the face's outermost atom.

| Started | Ended | Energy (eV) | E_slab (eV) | Adsorption energy (eV) | Its bonds (Å) | Closest contacts (Å) | Height (Å) | Face's largest move (Å) | Counts |
| --- | --- | --- | --- | --- | --- | --- | --- | --- | --- |
| whole | whole | −318.6324 | −302.9056 | −0.425 | O–H 0.96, O–H 0.97 | H–S 2.46, O–Tl 3.26 | −0.45 | 0.28 | yes |
| split | whole | −318.6286 | −302.9056 | −0.421 | O–H 0.96, O–H 0.97 | H–S 2.57, O–Tl 3.29 | −0.36 | 0.23 | yes |
| whole | whole | −318.6282 | −302.9056 | −0.421 | O–H 0.96, O–H 0.97 | H–S 2.47, O–Tl 3.27 | −0.41 | 0.37 | yes |
| whole | whole | −318.6267 | −302.9056 | −0.419 | O–H 0.96, O–H 0.96 | H–S 2.65, O–Tl 3.34 | −0.36 | 0.37 | yes |
| whole | whole | −318.6213 | −302.9056 | −0.414 | O–H 0.96, O–H 0.97 | H–S 2.41, O–Tl 2.89 | 1.94 | 0.21 | yes |
| whole | whole | −318.6195 | −302.9056 | −0.412 | O–H 0.96, O–H 0.96 | H–S 2.59, O–S 3.35 | −0.19 | 0.37 | yes |
| whole | whole | −318.6188 | −302.9056 | −0.411 | O–H 0.96, O–H 0.97 | H–S 2.38, O–Tl 2.90 | 1.98 | 0.33 | yes |
| whole | whole | −318.6168 | −302.9056 | −0.409 | O–H 0.96, O–H 0.97 | H–S 2.49, O–Tl 2.86 | 1.89 | 0.18 | yes |
| whole | whole | −318.6064 | −302.9056 | −0.399 | O–H 0.96, O–H 0.97 | H–S 2.39, O–Tl 2.90 | 2.02 | 0.36 | yes |
| whole | whole | −318.5788 | −302.9056 | −0.371 | O–H 0.96, O–H 0.96 | H–S 2.99, O–Sn 3.19 | 0.16 | 0.37 | yes |
| whole | whole | −318.5771 | −302.9056 | −0.370 | O–H 0.96, O–H 0.97 | H–S 2.39, O–Tl 2.87 | 2.17 | 0.82 | yes |
| whole | whole | −318.5540 | −302.9056 | −0.346 | O–H 0.96, O–H 0.97 | H–S 2.36, O–Tl 3.17 | 0.17 | 0.28 | yes |
| whole | whole | −318.5460 | −302.9056 | −0.338 | O–H 0.96, O–H 0.96 | H–S 2.87, O–Tl 3.16 | −0.28 | 0.17 | yes |
| whole | whole | −318.5427 | −302.9056 | −0.335 | O–H 0.96, O–H 0.96 | H–S 2.95, O–Tl 3.13 | −0.32 | 0.11 | yes |
| whole | whole | −318.4036 | −302.9056 | −0.196 | O–H 0.96, O–H 0.96 | H–S 2.48, O–S 3.32 | 2.98 | 0.14 | yes |
| split | whole | −318.3878 | −302.9056 | −0.180 | O–H 0.97, O–H 0.98 | H–S 2.26, O–Tl 2.64 | −2.56 | 2.25 | yes |
| split | split | −318.0771 | −302.9056 | 0.130 | O–H 0.97 | H–S 1.38, O–Tl 2.30 | −0.22 | 2.01 | yes |
| split | split | −318.0321 | −302.9056 | 0.175 | O–H 0.96 | H–S 1.40, O–Sn 2.04 | −0.14 | 1.23 | yes |
| split | split | −317.8182 | −302.9056 | 0.389 | O–H 0.98 | H–S 1.40, O–Sn 2.01 | −0.61 | 1.73 | yes |
| split | split | −317.2950 | −302.9056 | 0.912 | O–H 0.96 | H–S 1.35, O–Tl 2.49 | −1.21 | 0.48 | yes |
| split | split | −317.2936 | −302.9056 | 0.914 | O–H 0.96 | H–S 1.35, O–Tl 2.50 | −1.21 | 0.50 | yes |
| split | split | −317.2364 | −302.9056 | 0.971 | O–H 0.96 | H–S 1.37, O–Tl 2.16 | 1.22 | 0.69 | yes |
| split | split | −317.2239 | −302.9056 | 0.984 | O–H 0.99 | H–S 1.34, O–S 1.69 | 0.46 | 1.21 | yes |
| split | split | −316.9498 | −302.9056 | 1.258 | O–H 0.96 | H–S 1.35, O–Tl 2.45 | −1.97 | 0.56 | yes |
| split | split | −316.7000 | −302.9056 | 1.508 | O–H 0.99 | H–S 1.36, O–S 1.67 | −0.19 | 1.05 | yes |
| split | split | −316.1952 | −302.9056 | 2.012 | O–H 0.97 | H–Sn 1.70, O–S 1.73 | 0.04 | 1.36 | yes |
| split | split | −316.1304 | −302.9056 | 2.077 | O–H 0.96 | H–Sn 1.71, O–S 1.73 | 0.34 | 1.58 | yes |
| split | split | −316.1082 | −302.9056 | 2.099 | O–H 0.97 | H–Tl 1.80, O–Tl 2.16 | −1.93 | 0.82 | yes, though still falling |

#### CO₂

| Started | Ended | Energy (eV) | E_slab (eV) | Adsorption energy (eV) | Its bonds (Å) | Closest contacts (Å) | Height (Å) | Face's largest move (Å) | Counts |
| --- | --- | --- | --- | --- | --- | --- | --- | --- | --- |
| whole | whole | −327.9887 | −302.9056 | −0.326 | C–O 1.16, C–O 1.17 | O–Tl 3.17, C–S 3.31 | 2.68 | 0.16 | yes |
| whole | whole | −327.9836 | −302.9056 | −0.321 | C–O 1.16, C–O 1.16 | O–Tl 3.32, C–S 3.44 | 2.83 | 0.28 | yes |
| whole | whole | −327.9741 | −302.9056 | −0.312 | C–O 1.16, C–O 1.17 | O–S 3.61, C–S 3.80 | 1.11 | 0.32 | yes |
| whole | whole | −327.9634 | −302.9056 | −0.301 | C–O 1.16, C–O 1.16 | C–S 3.57, O–S 3.61 | 1.28 | 0.26 | yes |
| whole | whole | −327.9618 | −302.9056 | −0.299 | C–O 1.16, C–O 1.16 | C–S 3.44, O–S 3.54 | 0.47 | 0.28 | yes |
| whole | whole | −327.9585 | −302.9056 | −0.296 | C–O 1.16, C–O 1.16 | O–Tl 3.62, C–S 3.76 | 0.71 | 0.35 | yes |
| whole | whole | −327.9540 | −302.9056 | −0.291 | C–O 1.16, C–O 1.17 | O–Tl 3.33, C–S 3.36 | 2.82 | 0.09 | yes |
| whole | whole | −327.9460 | −302.9056 | −0.283 | C–O 1.16, C–O 1.16 | C–S 3.41, O–S 3.55 | 0.59 | 0.22 | yes |
| whole | whole | −327.9257 | −302.9056 | −0.263 | C–O 1.16, C–O 1.16 | O–Tl 3.37, C–S 3.70 | 2.94 | 0.19 | yes |
| whole | whole | −327.9186 | −302.9056 | −0.256 | C–O 1.16, C–O 1.16 | C–S 3.50, O–S 3.67 | 3.26 | 0.16 | yes |
| whole | whole | −327.9180 | −302.9056 | −0.255 | C–O 1.16, C–O 1.16 | C–S 3.54, O–Tl 3.66 | 0.65 | 0.13 | yes |
| whole | whole | −327.9109 | −302.9056 | −0.248 | C–O 1.16, C–O 1.17 | O–Tl 3.63, C–Tl 4.17 | 1.01 | 0.15 | yes |
| whole | whole | −327.9100 | −302.9056 | −0.247 | C–O 1.16, C–O 1.16 | O–Tl 3.67, C–Tl 3.92 | 0.75 | 0.16 | yes |
| whole | whole | −327.9029 | −302.9056 | −0.240 | C–O 1.16, C–O 1.16 | O–S 3.34, C–S 3.36 | 3.34 | 0.13 | yes |

#### CO

| Started | Ended | Energy (eV) | E_slab (eV) | Adsorption energy (eV) | Its bonds (Å) | Closest contacts (Å) | Height (Å) | Face's largest move (Å) | Counts |
| --- | --- | --- | --- | --- | --- | --- | --- | --- | --- |
| whole | whole | −319.1268 | −302.9056 | −0.182 | O–C 1.13 | C–Tl 3.13, O–S 3.75 | 2.61 | 0.14 | yes |
| whole | whole | −319.1265 | −302.9056 | −0.181 | O–C 1.13 | C–Tl 3.12, O–S 3.83 | 2.59 | 0.10 | yes |
| whole | whole | −319.1087 | −302.9056 | −0.164 | O–C 1.13 | C–S 3.21, O–S 3.63 | 2.68 | 0.13 | yes |
| whole | whole | −319.0834 | −302.9056 | −0.138 | O–C 1.13 | C–S 3.71, O–S 3.75 | 0.74 | 0.12 | yes |
| whole | whole | −319.0772 | −302.9056 | −0.132 | O–C 1.13 | C–S 3.84, O–S 3.90 | 1.03 | 0.14 | yes |
| whole | whole | −319.0709 | −302.9056 | −0.126 | O–C 1.13 | C–S 3.59, O–S 3.95 | 0.84 | 0.17 | yes |
| whole | whole | −319.0666 | −302.9056 | −0.122 | O–C 1.12 | C–S 3.52, O–S 3.85 | 0.60 | 0.19 | yes |
| whole | whole | −319.0650 | −302.9056 | −0.120 | O–C 1.13 | O–Tl 3.72, C–S 3.87 | 0.51 | 0.16 | yes |
| whole | whole | −319.0575 | −302.9056 | −0.112 | O–C 1.13 | C–S 3.48, O–S 3.78 | 0.72 | 0.21 | yes |
| whole | whole | −319.0495 | −302.9056 | −0.104 | O–C 1.12 | C–Tl 3.71, O–Tl 4.05 | 0.66 | 0.09 | yes |
| whole | whole | −319.0388 | −302.9056 | −0.094 | O–C 1.13 | C–S 3.52, O–S 3.79 | 3.35 | 0.11 | yes |
| whole | whole | −319.0322 | −302.9056 | −0.087 | O–C 1.13 | C–S 3.37, O–S 3.78 | 3.17 | 0.15 | yes |
| whole | whole | −319.0210 | −302.9056 | −0.076 | O–C 1.13 | C–Tl 3.95, O–Tl 4.00 | 0.72 | 0.12 | yes |
| whole | whole | −319.0124 | −302.9056 | −0.067 | O–C 1.13 | C–S 3.46, O–S 3.63 | 3.49 | 0.11 | yes |

#### NH₃

| Started | Ended | Energy (eV) | E_slab (eV) | Adsorption energy (eV) | Its bonds (Å) | Closest contacts (Å) | Height (Å) | Face's largest move (Å) | Counts |
| --- | --- | --- | --- | --- | --- | --- | --- | --- | --- |
| whole | whole | −324.1941 | −302.9056 | −0.512 | N–H 1.01, N–H 1.01, N–H 1.01 | N–Sn 2.43, H–Sn 2.89 | 0.17 | 0.44 | yes |
| whole | whole | −324.1879 | −302.9056 | −0.506 | N–H 1.01, N–H 1.01, N–H 1.01 | N–Sn 2.44, H–Sn 2.91 | 0.11 | 0.41 | yes |
| whole | whole | −324.1204 | −302.9056 | −0.438 | N–H 1.01, N–H 1.01, N–H 1.01 | H–S 2.83, N–Tl 3.20 | −0.12 | 0.31 | yes |
| whole | whole | −324.1193 | −302.9056 | −0.437 | N–H 1.01, N–H 1.01, N–H 1.01 | H–S 2.84, N–Tl 3.22 | −0.12 | 0.33 | yes |
| whole | whole | −324.1191 | −302.9056 | −0.437 | N–H 1.01, N–H 1.01, N–H 1.01 | H–S 2.79, N–Tl 3.12 | −0.13 | 0.36 | yes |
| whole | whole | −324.1191 | −302.9056 | −0.437 | N–H 1.01, N–H 1.01, N–H 1.01 | H–S 2.72, N–Tl 3.18 | −0.15 | 0.34 | yes |
| whole | whole | −324.1164 | −302.9056 | −0.434 | N–H 1.01, N–H 1.01, N–H 1.01 | H–S 2.80, N–Tl 3.22 | −0.12 | 0.30 | yes |
| whole | whole | −324.1067 | −302.9056 | −0.424 | N–H 1.01, N–H 1.01, N–H 1.01 | H–S 2.69, N–Tl 2.78 | 2.38 | 0.51 | yes |
| whole | whole | −324.1035 | −302.9056 | −0.421 | N–H 1.01, N–H 1.01, N–H 1.01 | N–Tl 2.79, H–S 2.81 | 2.31 | 0.46 | yes |
| whole | whole | −324.0335 | −302.9056 | −0.351 | N–H 1.01, N–H 1.01, N–H 1.01 | H–S 2.98, N–Tl 3.14 | 0.36 | 0.46 | yes |
| whole | whole | −323.8840 | −302.9056 | −0.202 | N–H 1.01, N–H 1.01, N–H 1.01 | H–S 2.82, N–Tl 3.42 | 2.28 | 0.26 | yes |
| whole | whole | −323.8789 | −302.9056 | −0.197 | N–H 1.01, N–H 1.01, N–H 1.01 | H–S 2.89, N–S 3.31 | 3.22 | 0.20 | yes |
| whole | whole | −323.8173 | −302.9056 | −0.135 | N–H 1.01, N–H 1.01, N–H 1.01 | H–S 2.86, N–S 3.61 | 2.89 | 0.22 | yes |
| whole | whole | −323.8090 | −302.9056 | −0.127 | N–H 1.01, N–H 1.01, N–H 1.01 | H–S 3.27, N–S 4.02 | 3.26 | 0.25 | yes |

For the most strongly bound try, NH₃, E = −324.1941 − (−302.9056) − (−20.7768) = −0.512 eV.

### The check in DFT

These lowest tries are run as they are in r²SCAN+rVV10+U, with a dipole correction, a 600 eV cutoff and a 3×2×1 mesh. Forces remain, since DFT relaxes nothing here and the held atoms never moved. Some spins start up and the others down, as in the crystal's lowest order. No other order or filling of the orbitals was tried in the slabs. U is 4.9 eV on Gd, as calculated for this crystal. The crystal's cell and atoms were relaxed without U, and are kept. For the clean slab VASP printed:

```
       N       E                     dE             d eps       ncg     rms          rms(c)
DAV:   1    -0.124792468123E+04   -0.12479E+04   -0.13214E-01 10488   0.217E+00    0.163E+00
DAV:   2    -0.124791899511E+04    0.56861E-02   -0.76519E-02 11016   0.109E+00    0.174E+00
DAV:   3    -0.124791473767E+04    0.42574E-02   -0.83240E-03 10048   0.427E-01    0.183E+00
DAV:   4    -0.124790584152E+04    0.88961E-02   -0.27565E-03  8760   0.381E-01    0.124E+00
DAV:   5    -0.124790004890E+04    0.57926E-02   -0.10527E-02 10200   0.366E-01    0.456E-01
DAV:   6    -0.124789921367E+04    0.83523E-03   -0.63008E-03  9336   0.257E-01    0.217E-01
DAV:   7    -0.124789679797E+04    0.24157E-02   -0.37020E-03  8264   0.348E-01    0.330E-01
DAV:   8    -0.124789663405E+04    0.16392E-03   -0.30967E-03  9232   0.242E-01    0.316E-01
DAV:   9    -0.124789646978E+04    0.16427E-03   -0.52714E-04  7272   0.151E-01    0.116E-01
DAV:  10    -0.124789632347E+04    0.14631E-03   -0.24536E-04  5744   0.107E-01    0.106E-01
DAV:  11    -0.124789631484E+04    0.86224E-05   -0.28422E-04  6344   0.102E-01
   1 F= -.12478963E+04 E0= -.12478963E+04  d E =-.594784E-31  mag=     0.0000

  FREE ENERGIE OF THE ION-ELECTRON SYSTEM (eV)
  ---------------------------------------------------
  free  energy   TOTEN  =     -1247.89631484 eV

  energy  without entropy=    -1247.89631484  energy(sigma->0) =    -1247.89631484

 dipolmoment           0.000000      0.000000      0.063519 electrons x Angstroem
```

With NH₃:

```
       N       E                     dE             d eps       ncg     rms          rms(c)
DAV:   1    -0.126837517442E+04   -0.12684E+04   -0.16180E+01  9288   0.149E+01    0.941E+01
DAV:   2    -0.126849552846E+04   -0.12035E+00   -0.22552E+00 11704   0.708E+00    0.637E+01
DAV:   3    -0.126841214210E+04    0.83386E-01   -0.77768E-01 11488   0.444E+00    0.315E+01
DAV:   4    -0.126846726603E+04   -0.55124E-01   -0.37109E-01 11112   0.364E+00    0.796E+01
DAV:   5    -0.126845140144E+04    0.15865E-01   -0.38364E-01 11056   0.410E+00    0.341E+00
DAV:   6    -0.126846157874E+04   -0.10177E-01   -0.17240E-01 11760   0.205E+00    0.470E+00
DAV:   7    -0.126846889454E+04   -0.73158E-02   -0.66261E-02 11744   0.933E-01    0.719E+00
DAV:   8    -0.126846938898E+04   -0.49444E-03   -0.39532E-02 11728   0.659E-01    0.822E+00
DAV:   9    -0.126846957824E+04   -0.18926E-03   -0.31408E-02 11760   0.445E-01    0.733E+00
DAV:  10    -0.126847056222E+04   -0.98398E-03   -0.21609E-02 10552   0.361E-01    0.558E+00
DAV:  11    -0.126847153069E+04   -0.96847E-03   -0.15989E-02 10896   0.341E-01    0.402E+00
DAV:  12    -0.126847281839E+04   -0.12877E-02   -0.11262E-02 10168   0.268E-01    0.386E+00
DAV:  13    -0.126847367568E+04   -0.85729E-03   -0.82463E-03  8584   0.212E-01    0.355E+00
DAV:  14    -0.126847447427E+04   -0.79859E-03   -0.61941E-03  8296   0.194E-01    0.296E+00
DAV:  15    -0.126847518470E+04   -0.71043E-03   -0.50672E-03  8376   0.183E-01    0.207E+00
DAV:  16    -0.126847558163E+04   -0.39693E-03   -0.35033E-03  6840   0.153E-01    0.123E+00
DAV:  17    -0.126847601271E+04   -0.43108E-03   -0.26064E-03  5744   0.147E-01    0.861E-01
DAV:  18    -0.126847645719E+04   -0.44447E-03   -0.21372E-03  6216   0.119E-01    0.294E-01
DAV:  19    -0.126847667156E+04   -0.21437E-03   -0.15112E-03  5080   0.130E-01    0.235E-01
DAV:  20    -0.126847689529E+04   -0.22372E-03   -0.12036E-03  5280   0.101E-01    0.790E-02
DAV:  21    -0.126847700853E+04   -0.11324E-03   -0.89459E-04  4960   0.112E-01    0.500E-02
DAV:  22    -0.126847710089E+04   -0.92363E-04   -0.69676E-04  4888   0.894E-02    0.573E-02
DAV:  23    -0.126847718914E+04   -0.88243E-04   -0.54164E-04  4936   0.971E-02    0.850E-02
DAV:  24    -0.126847728701E+04   -0.97874E-04   -0.42504E-04  5048   0.818E-02    0.744E-02
DAV:  25    -0.126847736457E+04   -0.77556E-04   -0.33110E-04  4960   0.899E-02    0.517E-02
DAV:  26    -0.126847745074E+04   -0.86178E-04   -0.31200E-04  5136   0.703E-02    0.334E-02
DAV:  27    -0.126847749346E+04   -0.42710E-04   -0.20867E-04  4888   0.872E-02
   1 F= -.12684775E+04 E0= -.12684775E+04  d E =-.654635E-61  mag=     0.0000

  FREE ENERGIE OF THE ION-ELECTRON SYSTEM (eV)
  ---------------------------------------------------
  free  energy   TOTEN  =     -1268.47749346 eV

  energy  without entropy=    -1268.47749346  energy(sigma->0) =    -1268.47749346

 dipolmoment           0.000000      0.000000     -0.305686 electrons x Angstroem

 POSITION                                       TOTAL-FORCE (eV/Angst)
 -----------------------------------------------------------------------------------
      6.64424      1.98551     24.42019        -0.116250     -0.053526      0.043199
      0.66777      1.99101     24.58094         0.117479     -0.007633      0.091288
      7.52963      3.16791     23.68673         0.005032      0.113564     -0.038965
      7.51520      2.18907     23.94247         0.013800     -0.021576      0.029800
      0.00000      4.91526      7.98709        -0.000156      0.015905      0.061427
      1.90198      7.66454     10.26985         0.000185     -0.019543     -0.016152
      0.00000      4.33270     11.55811        -0.000079      0.030582     -0.053288
      1.90198      1.97732     12.70014        -0.002318      0.033467      0.011153
      0.00000     10.08423     13.16356        -0.000392     -0.001550     -0.238519
      0.00000      6.89245     13.61488        -0.000178      0.221079      0.153401
      0.00000      3.45433     15.27392        -0.001146     -0.036104      0.065355
      1.90198      0.48619     15.78513         0.008664     -0.097742     -0.091955
      1.90198      6.10835     16.26459         0.000244     -0.101426      0.100972
      0.00000      9.07649     16.77580         0.001596     -0.088164     -0.056867
      0.00000      1.27029     18.43484         0.092852      0.197245     -0.442019
      0.00000      4.46207     18.88616        -0.007846      0.067576      0.177110
      1.90198      7.59948     19.34957         0.049215      0.109235     -0.062138
      0.00000      9.95486     20.49161        -0.045759      0.205000      0.020839
      1.97799      2.03069     21.42215         0.021898      0.049458      0.129415
      0.30369     10.37816     23.94967         0.019057     -0.026932      0.005542
      3.80397      4.91526      7.98709        -0.000110      0.016174      0.061829
      5.70595      7.66454     10.26985        -0.000278     -0.019487     -0.016119
      3.80397      4.33270     11.55811        -0.000095      0.029702     -0.052686
      5.70595      1.97732     12.70014         0.000422      0.032364      0.012915
      3.80397     10.08423     13.16356         0.001908     -0.005467     -0.241693
      3.80397      6.89245     13.61488        -0.000048      0.220748      0.154937
      3.80397      3.45433     15.27392         0.000571     -0.037976      0.073318
      5.70595      0.48619     15.78513         0.004553     -0.098897     -0.084677
      5.70595      6.10835     16.26459        -0.002719     -0.101211      0.101009
      3.80397      9.07649     16.77580        -0.004818     -0.076814     -0.048240
      3.80397      1.27029     18.43484        -0.018264      0.186101     -0.403693
      3.80397      4.46207     18.88616        -0.024618      0.040162      0.215399
      5.70595      7.59948     19.34957        -0.002555      0.062046     -0.082614
      3.80397      9.95486     20.49161        -0.072008     -0.272488     -0.263493
      5.80761      2.00109     21.29864        -0.059952      0.050331      0.057144
      4.14098     10.87114     23.98744        -0.015224     -0.100991     -0.080294
      0.00000      6.15741      9.97638        -0.000234     -0.027268     -0.016828
      0.00000      1.12719     14.16906         0.001298      0.181019      0.078858
      0.00000      6.74934     17.88066        -0.018707      0.204758     -0.187405
      0.08921      0.61975     22.10181         0.005333      0.082581      0.143419
      3.80397      6.15741      9.97638        -0.000007     -0.026497     -0.017397
      3.80397      1.12719     14.16906        -0.004320      0.172800      0.075170
      3.80397      6.74934     17.88066         0.001658      0.221828     -0.186635
      3.90399      0.63495     21.89227         0.018656      0.211130      0.197664
      1.90198      4.86312     13.63969        -0.003122     -0.117828     -0.324794
      1.90198      8.66310     14.66802        -0.000721     -0.255297      0.122972
      1.90198      3.04095     17.38170        -0.039544     -0.384255     -0.125142
      1.90198     10.48528     18.41003        -0.126253     -0.030820      0.380688
      5.70595      4.86312     13.63969         0.002759     -0.117188     -0.323173
      5.70595      8.66310     14.66802         0.001031     -0.256764      0.123155
      5.70595      3.04095     17.38170         0.034624     -0.375330     -0.121873
      5.70595     10.48528     18.41003         0.152644     -0.025349      0.398015
      1.90198      2.99895      9.10261        -0.000179      0.046665     -0.009400
      1.90198     10.77134     10.91295         0.000222      0.032370      0.000348
      1.89025      5.23567     21.06145         0.000020     -0.094558      0.203223
      2.33207      8.66886     22.90913        -0.019802      0.030457      0.047377
      5.70595      2.99895      9.10261         0.000095      0.046618     -0.009441
      5.70595     10.77134     10.91295        -0.000475      0.031906      0.000386
      5.68241      5.19737     21.06081         0.011988     -0.073846      0.192497
      5.90970      8.67740     22.75059         0.020376      0.009656      0.065677
 -----------------------------------------------------------------------------------
    total drift:                                0.005734      0.007505     -0.005839
```

For NH₃ alone:

```
  FREE ENERGIE OF THE ION-ELECTRON SYSTEM (eV)
  ---------------------------------------------------
  free  energy   TOTEN  =       -20.19720939 eV

  energy  without entropy=      -20.19720939  energy(sigma->0) =      -20.19720939
```

So E = −1268.4775 − (−1247.8963) − (−20.1972) = −0.384 eV, against PET-MAD's −0.512. The largest force on the molecule's atoms is 0.15 eV/Å.

With H₂O:

```
       N       E                     dE             d eps       ncg     rms          rms(c)
DAV:   1    -0.126432535374E+04   -0.12643E+04   -0.27614E+01  9704   0.190E+01    0.961E+01
DAV:   2    -0.126410943642E+04    0.21592E+00   -0.57028E+00 11344   0.123E+01    0.559E+01
DAV:   3    -0.126327867477E+04    0.83076E+00   -0.27103E+00 11400   0.735E+00    0.222E+01
DAV:   4    -0.126335902325E+04   -0.80348E-01   -0.11629E+00 11696   0.354E+00    0.259E+01
DAV:   5    -0.126353995872E+04   -0.18094E+00   -0.44171E-01 11680   0.369E+00    0.587E+01
DAV:   6    -0.126335405663E+04    0.18590E+00   -0.68653E-01 11280   0.441E+00    0.243E+00
DAV:   7    -0.126338890011E+04   -0.34843E-01   -0.37763E-01 11648   0.210E+00    0.235E+00
DAV:   8    -0.126339349684E+04   -0.45967E-02   -0.81103E-02 11552   0.127E+00    0.256E+00
DAV:   9    -0.126339398701E+04   -0.49017E-03   -0.36600E-02 10936   0.609E-01    0.198E+00
DAV:  10    -0.126339109892E+04    0.28881E-02   -0.31900E-02 11568   0.460E-01    0.865E-01
DAV:  11    -0.126339268338E+04   -0.15845E-02   -0.24285E-02 10984   0.417E-01    0.126E+00
DAV:  12    -0.126339423292E+04   -0.15495E-02   -0.13646E-02 10368   0.311E-01    0.903E-01
DAV:  13    -0.126339534834E+04   -0.11154E-02   -0.96171E-03  8592   0.230E-01    0.577E-01
DAV:  14    -0.126339617517E+04   -0.82683E-03   -0.71595E-03  8136   0.183E-01    0.211E-01
DAV:  15    -0.126339690086E+04   -0.72569E-03   -0.54933E-03  7760   0.182E-01    0.153E-01
DAV:  16    -0.126339729683E+04   -0.39597E-03   -0.39444E-03  5912   0.141E-01    0.536E-02
DAV:  17    -0.126339764671E+04   -0.34988E-03   -0.29614E-03  5232   0.136E-01    0.344E-02
DAV:  18    -0.126339790747E+04   -0.26076E-03   -0.22441E-03  4968   0.111E-01    0.338E-02
DAV:  19    -0.126339816210E+04   -0.25463E-03   -0.17340E-03  5128   0.111E-01    0.432E-02
DAV:  20    -0.126339839531E+04   -0.23322E-03   -0.13604E-03  5256   0.108E-01    0.449E-02
DAV:  21    -0.126339854024E+04   -0.14493E-03   -0.10151E-03  4880   0.100E-01    0.131E-02
DAV:  22    -0.126339866277E+04   -0.12252E-03   -0.79965E-04  5112   0.918E-02    0.206E-02
DAV:  23    -0.126339874612E+04   -0.83351E-04   -0.60986E-04  4912   0.930E-02    0.278E-02
DAV:  24    -0.126339881917E+04   -0.73048E-04   -0.48051E-04  4984   0.796E-02    0.165E-02
DAV:  25    -0.126339887025E+04   -0.51082E-04   -0.37770E-04  4920   0.893E-02
   1 F= -.12633989E+04 E0= -.12633989E+04  d E =-.929414E-66  mag=     0.0000

  FREE ENERGIE OF THE ION-ELECTRON SYSTEM (eV)
  ---------------------------------------------------
  free  energy   TOTEN  =     -1263.39887025 eV

  energy  without entropy=    -1263.39887025  energy(sigma->0) =    -1263.39887025

 dipolmoment           0.000000      0.000000     -0.040522 electrons x Angstroem

 POSITION                                       TOTAL-FORCE (eV/Angst)
 -----------------------------------------------------------------------------------
      6.84694      3.42824     23.27666        -0.041246     -0.019596      0.032985
      0.61587      3.59704     23.89668         0.078984     -0.056782      0.052176
      7.50209      4.10227     23.51111        -0.039347      0.118556     -0.087828
      0.00000      4.91526      7.98709         0.000052      0.015092      0.056551
      1.90198      7.66454     10.26985         0.000094     -0.018678     -0.018620
      0.00000      4.33270     11.55811        -0.000317      0.026296     -0.055899
      1.90198      1.97732     12.70014        -0.000753      0.024795      0.013677
      0.00000     10.08423     13.16356         0.000858      0.002581     -0.234048
      0.00000      6.89245     13.61488        -0.000684      0.228529      0.145378
      0.00000      3.45433     15.27392         0.000537     -0.053217      0.057020
      1.90198      0.48619     15.78513         0.003137     -0.118891     -0.063233
      1.90198      6.10835     16.26459        -0.002325     -0.076187      0.061682
      0.00000      9.07649     16.77580        -0.008711     -0.044730     -0.043077
      0.00000      1.27029     18.43484         0.004786      0.142230     -0.234146
      0.00000      4.46207     18.88616        -0.026011      0.066801      0.231755
      1.90198      7.59948     19.34957         0.000562      0.195836     -0.077205
      0.00000      9.95486     20.49161        -0.018769     -0.178427     -0.108975
      1.96226      2.09303     21.49040         0.032109      0.100029      0.084523
      0.10399     10.86726     24.01312        -0.007096     -0.062466     -0.092919
      3.80397      4.91526      7.98709         0.000020      0.015086      0.056299
      5.70595      7.66454     10.26985         0.000113     -0.018685     -0.018749
      3.80397      4.33270     11.55811         0.000328      0.026629     -0.055989
      5.70595      1.97732     12.70014         0.000088      0.025409      0.012976
      3.80397     10.08423     13.16356         0.000083      0.003315     -0.232588
      3.80397      6.89245     13.61488         0.001234      0.228301      0.146463
      3.80397      3.45433     15.27392        -0.000809     -0.056748      0.051420
      5.70595      0.48619     15.78513         0.004140     -0.118881     -0.066092
      5.70595      6.10835     16.26459         0.003020     -0.068729      0.073579
      3.80397      9.07649     16.77580         0.005951     -0.047507     -0.036081
      3.80397      1.27029     18.43484         0.037086      0.143495     -0.253185
      3.80397      4.46207     18.88616        -0.033704      0.007989      0.062078
      5.70595      7.59948     19.34957         0.042325      0.237928     -0.103577
      3.80397      9.95486     20.49161         0.006138     -0.158711     -0.099302
      5.75524      2.10675     21.51679        -0.022172      0.063811      0.047017
      3.90626     10.80645     24.01045        -0.002800     -0.016212     -0.067944
      0.00000      6.15741      9.97638        -0.000013     -0.026158     -0.016427
      0.00000      1.12719     14.16906        -0.002191      0.198452      0.058308
      0.00000      6.74934     17.88066         0.034047      0.103747     -0.109114
      0.05901      0.63183     21.89858         0.012540      0.105471      0.228670
      3.80397      6.15741      9.97638        -0.000030     -0.026163     -0.016440
      3.80397      1.12719     14.16906         0.000643      0.203261      0.059545
      3.80397      6.74934     17.88066        -0.049600      0.073169     -0.109314
      3.85708      0.62272     21.92039        -0.012097      0.122602      0.252721
      1.90198      4.86312     13.63969         0.000919     -0.102910     -0.308915
      1.90198      8.66310     14.66802        -0.001441     -0.280959      0.123880
      1.90198      3.04095     17.38170         0.023183     -0.187164     -0.069881
      1.90198     10.48528     18.41003         0.021253     -0.129578      0.211009
      5.70595      4.86312     13.63969        -0.000952     -0.104497     -0.313448
      5.70595      8.66310     14.66802         0.001598     -0.276349      0.122815
      5.70595      3.04095     17.38170        -0.026555     -0.190255     -0.074003
      5.70595     10.48528     18.41003        -0.011846     -0.111999      0.194875
      1.90198      2.99895      9.10261         0.000105      0.047908     -0.009210
      1.90198     10.77134     10.91295        -0.000069      0.031792     -0.000800
      1.85862      5.22670     21.15225        -0.022975     -0.069947      0.208907
      1.99500      8.82371     23.01573        -0.003216      0.023883      0.052103
      5.70595      2.99895      9.10261         0.000102      0.047953     -0.009146
      5.70595     10.77134     10.91295         0.000162      0.031938     -0.000841
      5.63945      5.27304     21.10242         0.036128     -0.066536      0.230429
      5.83499      8.82131     23.01332        -0.016597      0.024078      0.058156
 -----------------------------------------------------------------------------------
    total drift:                               -0.003225      0.031956     -0.021811
```

For H₂O alone:

```
  FREE ENERGIE OF THE ION-ELECTRON SYSTEM (eV)
  ---------------------------------------------------
  free  energy   TOTEN  =       -15.06444121 eV

  energy  without entropy=      -15.06444121  energy(sigma->0) =      -15.06444121
```

So E = −1263.3989 − (−1247.8963) − (−15.0644) = −0.438 eV, against PET-MAD's −0.425. The largest force on the molecule's atoms is 0.15 eV/Å.

With CO₂:

```
       N       E                     dE             d eps       ncg     rms          rms(c)
DAV:   1    -0.127313748456E+04   -0.12731E+04   -0.16045E+01  8896   0.149E+01    0.953E+01
DAV:   2    -0.127333287604E+04   -0.19539E+00   -0.25654E+00 11832   0.694E+00    0.670E+01
DAV:   3    -0.127329756570E+04    0.35310E-01   -0.69629E-01 11632   0.400E+00    0.351E+01
DAV:   4    -0.127334041786E+04   -0.42852E-01   -0.27500E-01 11400   0.331E+00    0.779E+01
DAV:   5    -0.127332611439E+04    0.14303E-01   -0.31911E-01 11496   0.334E+00    0.436E+00
DAV:   6    -0.127333242251E+04   -0.63081E-02   -0.11442E-01 11784   0.193E+00    0.512E+00
DAV:   7    -0.127333583430E+04   -0.34118E-02   -0.40178E-02 11664   0.752E-01    0.512E+00
DAV:   8    -0.127333790983E+04   -0.20755E-02   -0.22990E-02 11040   0.580E-01    0.435E+00
DAV:   9    -0.127334015346E+04   -0.22436E-02   -0.16064E-02 10408   0.385E-01    0.498E+00
DAV:  10    -0.127333744556E+04    0.27079E-02   -0.15753E-02 11136   0.522E-01    0.146E+00
DAV:  11    -0.127333820805E+04   -0.76249E-03   -0.18707E-02 11680   0.389E-01    0.742E-01
DAV:  12    -0.127333893293E+04   -0.72488E-03   -0.77410E-03 10496   0.340E-01    0.702E-01
DAV:  13    -0.127333944570E+04   -0.51277E-03   -0.48882E-03  9144   0.193E-01    0.329E-01
DAV:  14    -0.127333982492E+04   -0.37922E-03   -0.36985E-03  8792   0.197E-01    0.216E-01
DAV:  15    -0.127334013061E+04   -0.30569E-03   -0.26353E-03  6960   0.147E-01    0.161E-01
DAV:  16    -0.127334045241E+04   -0.32181E-03   -0.20303E-03  6664   0.148E-01    0.550E-02
DAV:  17    -0.127334066911E+04   -0.21670E-03   -0.15316E-03  6048   0.120E-01    0.286E-02
DAV:  18    -0.127334088195E+04   -0.21284E-03   -0.11903E-03  5792   0.123E-01    0.267E-02
DAV:  19    -0.127334104590E+04   -0.16395E-03   -0.88481E-04  5360   0.100E-01    0.229E-02
DAV:  20    -0.127334120892E+04   -0.16302E-03   -0.69281E-04  5264   0.104E-01    0.131E-02
DAV:  21    -0.127334131588E+04   -0.10697E-03   -0.53227E-04  5200   0.886E-02    0.135E-02
DAV:  22    -0.127334139657E+04   -0.80687E-04   -0.42068E-04  4992   0.884E-02    0.135E-02
DAV:  23    -0.127334144203E+04   -0.45464E-04   -0.32521E-04  4896   0.790E-02
   1 F= -.12733414E+04 E0= -.12733414E+04  d E =-.567733E-65  mag=     0.0000

  FREE ENERGIE OF THE ION-ELECTRON SYSTEM (eV)
  ---------------------------------------------------
  free  energy   TOTEN  =     -1273.34144203 eV

  energy  without entropy=    -1273.34144203  energy(sigma->0) =    -1273.34144203

 dipolmoment           0.000000      0.000000      0.055035 electrons x Angstroem

 POSITION                                       TOTAL-FORCE (eV/Angst)
 -----------------------------------------------------------------------------------
      6.00828      9.79505     26.72333        -0.021637     -0.045135     -0.022126
      6.09386     10.81600     27.25748         0.004950      0.161104      0.066633
      5.92045      8.74978     26.21677        -0.010412     -0.118697     -0.088962
      0.00000      4.91526      7.98709        -0.000153      0.015831      0.059132
      1.90198      7.66454     10.26985        -0.000086     -0.017424     -0.018790
      0.00000      4.33270     11.55811         0.000047      0.027157     -0.056834
      1.90198      1.97732     12.70014        -0.000264      0.028125      0.011227
      0.00000     10.08423     13.16356         0.000210      0.003521     -0.236709
      0.00000      6.89245     13.61488         0.000368      0.225641      0.148348
      0.00000      3.45433     15.27392        -0.000152     -0.048040      0.061592
      1.90198      0.48619     15.78513         0.001308     -0.107175     -0.070739
      1.90198      6.10835     16.26459        -0.001109     -0.096560      0.078864
      0.00000      9.07649     16.77580        -0.000752     -0.054324     -0.056272
      0.00000      1.27029     18.43484         0.001232      0.220290     -0.182106
      0.00000      4.46207     18.88616        -0.009620      0.011673      0.178037
      1.90198      7.59948     19.34957         0.012431      0.101976     -0.067459
      0.00000      9.95486     20.49161        -0.008783     -0.090578     -0.133916
      1.94764      2.05075     21.69551         0.009016      0.114478     -0.019232
      0.13440     10.61641     24.02484        -0.049474      0.004036     -0.064166
      3.80397      4.91526      7.98709        -0.000210      0.015849      0.059222
      5.70595      7.66454     10.26985        -0.000150     -0.017412     -0.018708
      3.80397      4.33270     11.55811        -0.000357      0.027246     -0.056881
      5.70595      1.97732     12.70014        -0.000435      0.028045      0.011243
      3.80397     10.08423     13.16356        -0.000125      0.003781     -0.236219
      3.80397      6.89245     13.61488        -0.000827      0.225638      0.148666
      3.80397      3.45433     15.27392        -0.000385     -0.048126      0.061273
      5.70595      0.48619     15.78513         0.002458     -0.107622     -0.070897
      5.70595      6.10835     16.26459        -0.000158     -0.100656      0.071530
      3.80397      9.07649     16.77580        -0.000907     -0.054489     -0.054306
      3.80397      1.27029     18.43484         0.018323      0.216523     -0.185710
      3.80397      4.46207     18.88616        -0.003904      0.015422      0.182068
      5.70595      7.59948     19.34957         0.012638      0.102595     -0.048914
      3.80397      9.95486     20.49161        -0.011041     -0.069511     -0.088865
      5.74566      2.05522     21.72105         0.001863      0.099503     -0.020927
      3.87085     10.61949     24.04815         0.046903     -0.014709     -0.083155
      0.00000      6.15741      9.97638        -0.000214     -0.028004     -0.018117
      0.00000      1.12719     14.16906        -0.000655      0.193025      0.062305
      0.00000      6.74934     17.88066        -0.015525      0.177842     -0.113151
      0.04367      0.56699     22.00621         0.003840      0.037614      0.214015
      3.80397      6.15741      9.97638        -0.000138     -0.028049     -0.018724
      3.80397      1.12719     14.16906        -0.000545      0.193860      0.062304
      3.80397      6.74934     17.88066         0.007758      0.173337     -0.110912
      3.84776      0.55904     22.02060         0.008793      0.050925      0.211307
      1.90198      4.86312     13.63969        -0.000126     -0.109734     -0.317805
      1.90198      8.66310     14.66802        -0.001381     -0.266945      0.128771
      1.90198      3.04095     17.38170         0.001916     -0.269674     -0.121093
      1.90198     10.48528     18.41003        -0.001233     -0.092738      0.316219
      5.70595      4.86312     13.63969         0.000342     -0.108512     -0.317148
      5.70595      8.66310     14.66802         0.000889     -0.268154      0.130675
      5.70595      3.04095     17.38170        -0.002818     -0.267775     -0.121895
      5.70595     10.48528     18.41003         0.010248     -0.104717      0.307515
      1.90198      2.99895      9.10261        -0.000104      0.048240     -0.007827
      1.90198     10.77134     10.91295        -0.000193      0.032592      0.000258
      1.89270      5.19795     21.09477         0.006235     -0.051598      0.166180
      2.00676      8.67851     22.87504        -0.009292     -0.036172      0.087050
      5.70595      2.99895      9.10261        -0.000128      0.048389     -0.007741
      5.70595     10.77134     10.91295        -0.000054      0.032588      0.000353
      5.70007      5.20339     21.10298        -0.001370     -0.039692      0.153782
      5.80462      8.67352     23.04869         0.002945      0.025376      0.057739
 -----------------------------------------------------------------------------------
    total drift:                                0.008902     -0.009022     -0.043571
```

For CO₂ alone:

```
  FREE ENERGIE OF THE ION-ELECTRON SYSTEM (eV)
  ---------------------------------------------------
  free  energy   TOTEN  =       -25.19075556 eV

  energy  without entropy=      -25.19075556  energy(sigma->0) =      -25.19075556
```

So E = −1273.3414 − (−1247.8963) − (−25.1908) = −0.254 eV, against PET-MAD's −0.326. The largest force on the molecule's atoms is 0.17 eV/Å.

With H₂O, split:

```
       N       E                     dE             d eps       ncg     rms          rms(c)
DAV:   1    -0.126249342866E+04   -0.12625E+04   -0.15568E+01  8920   0.144E+01    0.955E+01
DAV:   2    -0.126268198023E+04   -0.18855E+00   -0.24769E+00 11664   0.684E+00    0.642E+01
DAV:   3    -0.126264920878E+04    0.32771E-01   -0.64462E-01 11432   0.397E+00    0.311E+01
DAV:   4    -0.126268327938E+04   -0.34071E-01   -0.25039E-01 11368   0.290E+00    0.697E+01
DAV:   5    -0.126268025917E+04    0.30202E-02   -0.24356E-01 11184   0.301E+00    0.121E+00
DAV:   6    -0.126268637025E+04   -0.61111E-02   -0.10582E-01 11720   0.178E+00    0.400E+00
DAV:   7    -0.126269040119E+04   -0.40309E-02   -0.38601E-02 11776   0.709E-01    0.545E+00
DAV:   8    -0.126269134195E+04   -0.94077E-03   -0.21922E-02 11472   0.602E-01    0.698E+00
DAV:   9    -0.126269278620E+04   -0.14442E-02   -0.15506E-02 10232   0.360E-01    0.732E+00
DAV:  10    -0.126269196147E+04    0.82473E-03   -0.12302E-02 10896   0.419E-01    0.731E+00
DAV:  11    -0.126269140043E+04    0.56104E-03   -0.11868E-02 11424   0.313E-01    0.655E+00
DAV:  12    -0.126269198228E+04   -0.58185E-03   -0.67808E-03 10032   0.325E-01    0.630E+00
DAV:  13    -0.126269229675E+04   -0.31448E-03   -0.46576E-03  8688   0.184E-01    0.606E+00
DAV:  14    -0.126269254244E+04   -0.24568E-03   -0.34489E-03  7792   0.210E-01    0.547E+00
DAV:  15    -0.126269275597E+04   -0.21353E-03   -0.28782E-03  7512   0.145E-01    0.482E+00
DAV:  16    -0.126269300676E+04   -0.25079E-03   -0.20954E-03  7016   0.172E-01    0.412E+00
DAV:  17    -0.126269315455E+04   -0.14779E-03   -0.14917E-03  5616   0.121E-01    0.401E+00
DAV:  18    -0.126269326187E+04   -0.10732E-03   -0.11280E-03  5232   0.117E-01    0.399E+00
DAV:  19    -0.126269334156E+04   -0.79696E-04   -0.86161E-04  5128   0.127E-01    0.366E+00
DAV:  20    -0.126269347691E+04   -0.13535E-03   -0.10527E-03  6632   0.172E-01    0.284E+00
DAV:  21    -0.126269355162E+04   -0.74713E-04   -0.60092E-04  5144   0.112E-01    0.278E+00
DAV:  22    -0.126269360658E+04   -0.54953E-04   -0.43096E-04  4864   0.969E-02
   1 F= -.12626936E+04 E0= -.12626936E+04  d E =-.173207E-15  mag=     0.0000

  FREE ENERGIE OF THE ION-ELECTRON SYSTEM (eV)
  ---------------------------------------------------
  free  energy   TOTEN  =     -1262.69360658 eV

  energy  without entropy=    -1262.69360658  energy(sigma->0) =    -1262.69360658

 dipolmoment           0.000000      0.000000      0.153509 electrons x Angstroem

 POSITION                                       TOTAL-FORCE (eV/Angst)
 -----------------------------------------------------------------------------------
      5.84417      8.71547     24.13138        -0.013059      0.068763      0.045489
      1.47736     10.94924     24.21204         0.033442      0.016491     -0.010082
      6.00990      7.97631     23.53256         0.024440     -0.029113     -0.111230
      0.00000      4.91526      7.98709        -0.000035      0.015280      0.060138
      1.90198      7.66454     10.26985        -0.000878     -0.018236     -0.018454
      0.00000      4.33270     11.55811        -0.000115      0.025500     -0.053273
      1.90198      1.97732     12.70014         0.001918      0.025386      0.012440
      0.00000     10.08423     13.16356         0.001003      0.001035     -0.234296
      0.00000      6.89245     13.61488         0.000323      0.228467      0.150966
      0.00000      3.45433     15.27392         0.000942     -0.059061      0.055020
      1.90198      0.48619     15.78513        -0.006893     -0.115466     -0.062827
      1.90198      6.10835     16.26459         0.001318     -0.090541      0.068304
      0.00000      9.07649     16.77580        -0.001272     -0.028954     -0.042108
      0.00000      1.27029     18.43484        -0.007843      0.179297     -0.074776
      0.00000      4.46207     18.88616         0.033324     -0.101494     -0.077655
      1.90198      7.59948     19.34957        -0.057862      0.083217     -0.038951
      0.00000      9.95486     20.49161        -0.067380      0.094820     -0.023425
      1.99182      2.02087     21.68931        -0.032073      0.130164     -0.038261
      0.09919     10.97278     24.18354        -0.015332     -0.022812     -0.061539
      3.80397      4.91526      7.98709        -0.000101      0.014722      0.059402
      5.70595      7.66454     10.26985         0.000793     -0.018297     -0.018555
      3.80397      4.33270     11.55811        -0.000094      0.025727     -0.053827
      5.70595      1.97732     12.70014        -0.002455      0.025842      0.011267
      3.80397     10.08423     13.16356        -0.000597      0.005263     -0.227060
      3.80397      6.89245     13.61488        -0.000485      0.229557      0.147091
      3.80397      3.45433     15.27392        -0.001146     -0.051002      0.052436
      5.70595      0.48619     15.78513         0.009261     -0.115056     -0.068308
      5.70595      6.10835     16.26459        -0.002610     -0.079288      0.071404
      3.80397      9.07649     16.77580        -0.000165     -0.048195     -0.043419
      3.80397      1.27029     18.43484         0.022741      0.168030     -0.178780
      3.80397      4.46207     18.88616         0.006207     -0.007122      0.098803
      5.70595      7.59948     19.34957         0.057178      0.105583      0.001593
      3.80397      9.95486     20.49161         0.076181      0.179541     -0.630225
      5.69112      2.01503     21.78542        -0.003225      0.112662     -0.038922
      3.72231     10.48541     24.09856        -0.018063     -0.035335     -0.136700
      0.00000      6.15741      9.97638         0.000269     -0.017739     -0.016110
      0.00000      1.12719     14.16906        -0.001909      0.198442      0.060635
      0.00000      6.74934     17.88066         0.019407      0.111389     -0.075344
      0.04203      0.62062     21.92169         0.030793      0.077807      0.221320
      3.80397      6.15741      9.97638         0.000012     -0.019713     -0.015338
      3.80397      1.12719     14.16906         0.001664      0.208448      0.063034
      3.80397      6.74934     17.88066        -0.004747      0.134718     -0.093588
      3.83265      0.45287     22.12187        -0.034163     -0.043632      0.290797
      1.90198      4.86312     13.63969         0.002554     -0.109738     -0.314453
      1.90198      8.66310     14.66802         0.001462     -0.272683      0.125838
      1.90198      3.04095     17.38170         0.023927     -0.202477     -0.120412
      1.90198     10.48528     18.41003         0.112080     -0.119116      0.308266
      5.70595      4.86312     13.63969        -0.001974     -0.111261     -0.315973
      5.70595      8.66310     14.66802        -0.001349     -0.271617      0.126154
      5.70595      3.04095     17.38170        -0.023850     -0.208969     -0.141274
      5.70595     10.48528     18.41003        -0.124529     -0.120320      0.300672
      1.90198      2.99895      9.10261         0.000027      0.050106     -0.010401
      1.90198     10.77134     10.91295        -0.000591      0.030087      0.000981
      1.90841      5.17368     21.11388         0.017812      0.082057      0.289850
      0.58347      8.23264     22.84209        -0.017423     -0.203737      0.156610
      5.70595      2.99895      9.10261        -0.000235      0.049809     -0.010018
      5.70595     10.77134     10.91295         0.000468      0.030415      0.000761
      5.73280      5.12900     21.07839        -0.004222      0.040585      0.343371
      3.95105      7.86673     22.45316        -0.032872     -0.228237      0.232941
 -----------------------------------------------------------------------------------
    total drift:                                0.002932      0.006900     -0.038330
```

So E = −1262.6936 − (−1247.8963) − (−15.0644) = 0.267 eV, against PET-MAD's 0.130. The largest force on the molecule's atoms is 0.12 eV/Å.

### Result

| Molecule | PET-MAD (eV) | DFT at that geometry, where checked (eV) | Closest contacts (Å) |
| --- | --- | --- | --- |
| NH₃ | −0.51 | −0.38 | N–Sn 2.43, H–Sn 2.89 |
| H₂O | −0.42 | −0.44 | H–S 2.46, O–Tl 3.26 |
| CO₂ | −0.33 | −0.25 | O–Tl 3.17, C–S 3.31 |
| CO | −0.18 |  | C–Tl 3.13, O–S 3.75 |
| H₂O, split | 0.13 | 0.27 | H–S 1.38, O–Tl 2.30 |

DFT differs from PET-MAD by +0.13, −0.01, +0.07 and +0.14 eV. The largest in size, 0.14 eV, is taken as PET-MAD's error bar for the molecules that were checked.

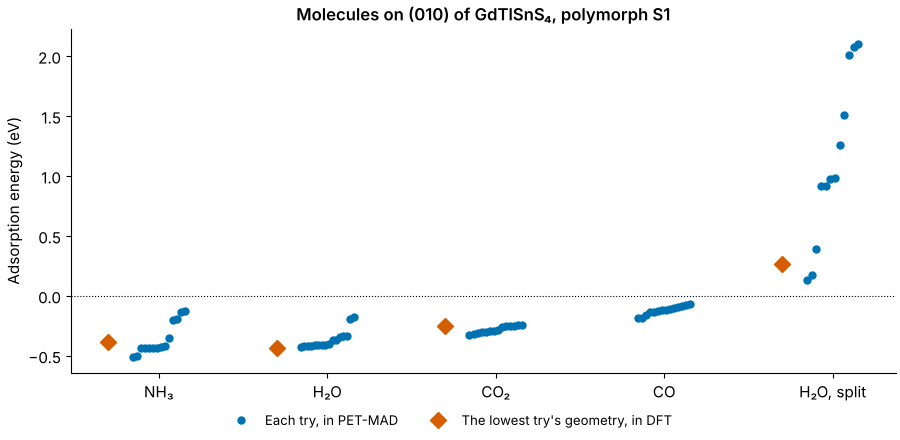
The adsorption energy at the end of each try that counts. Below zero the molecule is bound.

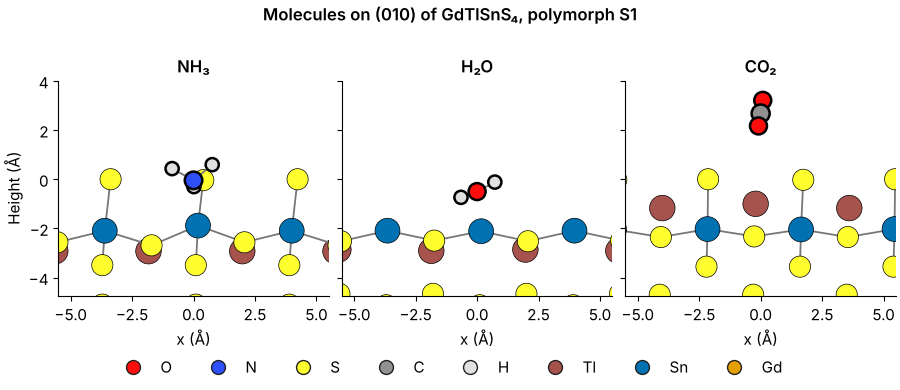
The geometries of the most strongly bound molecules in PET-MAD, seen along y, with a slice of the slab 7.2 Å deep. The molecule's atoms have heavy outlines and are drawn in front, and heights are from the face's outermost atom, which can lie outside the slice.

### Limits

These are static energies at 0 K for one molecule in each cell, with no zero-point energy or entropy. No barrier to splitting was calculated, and a search from random starts can miss the lowest site. Molecules with a spin, such as O₂, were left out, as PET-MAD has none. CO₂ was only started straight, and its lowest try stayed nearly so. Bent and bonded to the face, it might bind far more strongly. Under H₂O, split, an atom of the face moves 2.0 Å. Spin–orbit coupling is left out, though it is strong in Tl.
